# Simulated properties of Ba5Eu2Se4O16, polymorph S1 (part 1 of 2)

The nominal charges in Ba5Eu2Se4O16 are Ba +2, Eu +3, Se +4 and O -2. A structure search gave the polymorphs and their orderings their names. “The learned potential” is the interatomic potential of that search. PET-MAD and PET-OMat are open learned potentials, and are named wherever they're used. Our DFT code, like VASP, is a plane-wave DFT code. These logs supplement a report on the compound, whose other calculations supply the inputs that aren't derived here.

S1, an ordered state, as partly relaxed in r²SCAN+rVV10 with no U, in fractional coordinates:
P21; a 8.883, b 9.145, c 12.318, α 90.0, β 108.2, γ 90.0
Ba 2a 0.841 0.599 0.677
Ba 2a 0.857 0.094 0.683
Ba 2a 0.499 0.622 0.999
Ba 2a 0.322 0.586 0.659
Ba 2a 0.326 0.076 0.667
Eu 2a 0.500 0.337 0.501
Eu 2a 0.001 0.345 0.501
Se 2a 0.166 0.340 0.847
Se 2a 0.347 0.862 0.174
Se 2a 0.660 0.862 0.830
Se 2a 0.830 0.338 0.152
O 2a 0.035 0.097 0.503
O 2a 0.546 0.586 0.512
O 2a 0.898 0.879 0.298
O 2a 0.511 0.321 0.698
O 2a 0.476 0.328 0.302
O 2a 0.102 0.871 0.702
O 2a 0.830 0.842 0.799
O 2a 0.819 0.347 0.789
O 2a 0.366 0.880 0.879
O 2a 0.363 0.379 0.883
O 2a 0.820 0.153 0.155
O 2a 0.627 0.547 0.827
O 2a 0.826 0.655 0.161
O 2a 0.640 0.048 0.833
O 2a 0.244 0.798 0.490
O 2a 0.758 0.886 0.517
Ba has 8 to 10 O at 2.70–3.28 Å (uncounted ones from 3.35); Eu has 6 O at 2.25–2.40 Å; Se has 3 O at 1.68–1.73 Å.
By those neighbours, the Ba polyhedra share corners, edges and faces with one another and form a three-dimensional network; the Eu polyhedra share corners with one another and form sheets; no two Se share an anion. All the bonds between cations and anions together form a three-dimensional network.

A calculation below may use another cell or other axes, or relax the structure again.

## Magnetism of Ba5Eu2Se4O16, polymorph S1

The report has this polymorph's magnetic study, which fixed its Hubbard U as follows.

Our DFT code, linear response in r²SCAN+U, polymorph S1, in a first state, with U in = Eu 4.0 eV, cell repeated 1×1×1
Crystal: 54 atoms, lattice volume = 950.685 Å³
Eu (atom 50 and its equivalents): n₀ = 6.1384, χ₀ = -0.0873 eV⁻¹, χ = -0.0668 eV⁻¹, U = 3.502 eV
Eu (atom 52 and its equivalents): n₀ = 6.1600, χ₀ = -0.0979 eV⁻¹, χ = -0.0720 eV⁻¹, U = 3.673 eV

Our DFT code, linear response in r²SCAN+U, polymorph S1, in the lowest state of that study, with U in = Eu 3.59 eV, cell repeated 1×1×1
Crystal: 54 atoms, lattice volume = 950.685 Å³
Eu (atom 50 and its equivalents): n₀ = 6.1541, χ₀ = -0.1013 eV⁻¹, χ = -0.0735 eV⁻¹, U = 3.724 eV
Eu (atom 52 and its equivalents): n₀ = 6.1717, χ₀ = -0.1083 eV⁻¹, χ = -0.0766 eV⁻¹, U = 3.810 eV

U by element, polymorph S1. The U used comes from the state before the last search, as the mean over that element's sites, and the last column is how far it moves when recalculated in that search's lowest state
element  U used (eV)  from             change (eV)
Eu       3.59         linear response  0.18

## Charges and bonding of Ba5Eu2Se4O16 in polymorph S1

It is one ordered structure, in space group P21.

Bader's analysis divides space at the surfaces across which the electron density has no gradient, so that each nucleus has a basin. The basins were found in the density of all electrons, rebuilt from the projector-augmented waves, with the weights of Yu and Trinkle in critic2. The smooth valence density was then added up in them, since a grid can't resolve the cusps at the nuclei.

The cell has 54 atoms, and these vectors in Å, which fix the axes x, y and z and all fractional coordinates: a₁ = (8.8829, 0.0000, 0.0046); a₂ = (0.0000, 9.1449, 0.0000); a₃ = (-3.8481, 0.0000, 11.7012). The density is that of r²SCAN+rVV10 in VASP at 600 eV, on a 3×3×2 mesh of k-points, and is tabulated on a grid of 128×144×180 points. A Hubbard U − J of 6.7 eV on the f shell of Eu is added, as calculated in VASP for this composition, chosen within the range tried to match HSE06's gap, and the structure is kept as it was relaxed, without a U and with the relaxation's own spins. That relaxation ended with no gap. The spins are in the lowest collinear order that was found for a cell of 54 atoms, with opposed sublattices.

```
       N       E                     dE             d eps       ncg     rms          rms(c)
DAV:   1    -0.848705405032E+03   -0.84871E+03   -0.25894E-03 19515   0.176E-01    0.705E-02
DAV:   2    -0.848705470431E+03   -0.65399E-04   -0.58089E-04 13425   0.710E-02    0.579E-02
DAV:   3    -0.848705515705E+03   -0.45273E-04   -0.22349E-04 10680   0.430E-02    0.520E-02
DAV:   4    -0.848705572773E+03   -0.57068E-04   -0.12363E-04  9795   0.474E-02    0.341E-02
DAV:   5    -0.848705605792E+03   -0.33019E-04   -0.58103E-05  9480   0.341E-02
   1 F= -.84870561E+03 E0= -.84870561E+03  d E =-.440596E-11  mag=    -0.0000
```

This is critic2's table, with the atoms in order of atomic number. Volumes are in bohr³, each of 0.14818 Å³. The last column has the valence electrons in each basin, and the columns cp, ncp and mult, which label the sites, aren't used. Nor are Pop and Lap, the sums of the whole density and its Laplacian, which the cusps spoil.

```
* Integrated atomic properties
# Integrable properties 1 to 4
# Id   cp   ncp   Name  Z   mult     Volume            Pop             Lap          electrons
  1    1    1      O    8   --   1.05321554E+02  9.40343798E+00 -1.13162272E+00  7.43340428E+00
  2    2    2      O    8   --   1.12985866E+02  9.44851412E+00  3.96879906E-01  7.43650063E+00
  3    3    2      O    8   --   1.12985925E+02  9.44851863E+00  3.96850718E-01  7.43650039E+00
  4    4    1      O    8   --   1.05321734E+02  9.40344253E+00 -1.13146935E+00  7.43340625E+00
  5    5    3      O    8   --   9.64824922E+01  9.21729434E+00  4.51953544E-01  7.22443875E+00
  6    6    4      O    8   --   9.45921452E+01  9.18760391E+00 -2.87741661E+00  7.21601915E+00
  7    7    5      O    8   --   9.31930231E+01  9.21318654E+00 -2.42433980E-01  7.21654968E+00
  8    8    6      O    8   --   9.41490783E+01  9.21741034E+00 -2.57829862E-01  7.22721732E+00
  9    9    4      O    8   --   9.45922694E+01  9.18759985E+00 -2.87957686E+00  7.21601681E+00
  10   10   3      O    8   --   9.64825221E+01  9.21729565E+00  4.51928887E-01  7.22443754E+00
  11   11   6      O    8   --   9.41491222E+01  9.21740771E+00 -2.57896050E-01  7.22721819E+00
  12   12   5      O    8   --   9.31930992E+01  9.21318649E+00 -2.45858615E-01  7.21654860E+00
  13   13   7      O    8   --   1.24345609E+02  9.16248924E+00  2.83572955E-01  7.17766710E+00
  14   14   7      O    8   --   1.24345534E+02  9.16248847E+00  2.83557680E-01  7.17766640E+00
  15   15   8      O    8   --   1.23063135E+02  9.34231643E+00  4.64974577E-01  7.17948459E+00
  16   16   8      O    8   --   1.23062800E+02  9.34231448E+00  4.64990408E-01  7.17948241E+00
  17   17   9      O    8   --   9.62630400E+01  9.24082111E+00  6.26348278E-01  7.19763577E+00
  18   18   9      O    8   --   9.62632627E+01  9.24082459E+00  6.26289029E-01  7.19763798E+00
  19   19   10     O    8   --   9.66395638E+01  9.16746290E+00  3.00322524E-01  7.19142390E+00
  20   20   10     O    8   --   9.66397313E+01  9.16746639E+00  3.00264963E-01  7.19142549E+00
  21   21   11     O    8   --   1.25777596E+02  9.36929580E+00  1.32313853E-01  7.18535314E+00
  22   22   12     O    8   --   1.16360339E+02  9.21637608E+00  7.43649612E-01  7.19912634E+00
  23   23   12     O    8   --   1.16360547E+02  9.21637991E+00  7.43607840E-01  7.19912889E+00
  24   24   11     O    8   --   1.25776986E+02  9.36928986E+00  1.32157725E-01  7.18535080E+00
  25   25   13     O    8   --   1.24779855E+02  9.20282465E+00  2.41759836E-01  7.19537767E+00
  26   26   14     O    8   --   1.18999252E+02  9.35101192E+00  5.29675634E-01  7.19748905E+00
  27   27   14     O    8   --   1.18999307E+02  9.35101420E+00  5.29585883E-01  7.19749102E+00
  28   28   13     O    8   --   1.24779178E+02  9.20282188E+00  2.41654344E-01  7.19537438E+00
  29   29   15     O    8   --   1.05771926E+02  9.44410700E+00  3.69984525E+00  7.41390892E+00
  30   30   16     O    8   --   1.05774360E+02  9.43207568E+00  7.15830743E+00  7.41211596E+00
  31   31   15     O    8   --   1.05771476E+02  9.44409712E+00  3.69595617E+00  7.41389966E+00
  32   32   16     O    8   --   1.05773939E+02  9.43206737E+00  7.15712072E+00  7.41210753E+00
  33   33   17     Se   34  --   1.22791906E+02  3.12243289E+01 -4.02711752E-01  4.02110445E+00
  34   34   18     Se   34  --   1.04938479E+02  3.07987464E+01 -1.96126761E-01  4.04230243E+00
  35   35   19     Se   34  --   1.03671404E+02  3.06088688E+01 -1.50693409E+00  4.04415664E+00
  36   36   20     Se   34  --   1.21731594E+02  3.07680191E+01  7.49752678E-02  4.02507464E+00
  37   37   18     Se   34  --   1.04938468E+02  3.07987447E+01 -1.96133927E-01  4.04230154E+00
  38   38   17     Se   34  --   1.22791021E+02  3.12243239E+01 -4.02664966E-01  4.02109879E+00
  39   39   20     Se   34  --   1.21732424E+02  3.07680250E+01  7.49280930E-02  4.02507894E+00
  40   40   19     Se   34  --   1.03671240E+02  3.06088652E+01 -1.50692444E+00  4.04415234E+00
  41   41   21     Ba   56  --   1.68537061E+02  5.29669735E+01 -7.70459740E-01  8.39468693E+00
  42   42   21     Ba   56  --   1.68537198E+02  5.29669744E+01 -7.70359788E-01  8.39468785E+00
  43   43   22     Ba   56  --   1.68149942E+02  5.25533507E+01 -1.36547536E+00  8.39299224E+00
  44   44   22     Ba   56  --   1.68150059E+02  5.25533522E+01 -1.36534307E+00  8.39299153E+00
  45   45   23     Ba   56  --   1.61451899E+02  5.31864142E+01  1.72056137E-01  8.36562964E+00
  46   46   23     Ba   56  --   1.61451956E+02  5.31864144E+01  1.72152062E-01  8.36563004E+00
  47   47   24     Ba   56  --   1.59606648E+02  5.21364934E+01 -3.71133332E-01  8.41029617E+00
  48   48   24     Ba   56  --   1.59606686E+02  5.21364938E+01 -3.71138737E-01  8.41029771E+00
  49   49   25     Ba   56  --   1.60107128E+02  5.38250416E+01  2.67762588E-01  8.41063123E+00
  50   50   25     Ba   56  --   1.60107087E+02  5.38250420E+01  2.67760537E-01  8.41062944E+00
  51   51   26     Eu   63  --   1.02438638E+02  5.96501786E+01  6.33886724E-01  1.48861415E+01
  52   52   26     Eu   63  --   1.02438629E+02  5.96501777E+01  6.35789801E-01  1.48861378E+01
  53   53   27     Eu   63  --   9.98473174E+01  6.02961806E+01 -7.05099205E+00  1.49032885E+01
  54   54   27     Eu   63  --   9.98472103E+01  6.02961785E+01 -7.05237692E+00  1.49032881E+01
------------------------------------------------------------------------------------------------
  Sum                            6.41554026E+03  1.31326163E+03 -8.45963299E-11  4.08000003E+02
```

critic2 took 6.4 s, reading the grids included, with 16 threads (AMD EPYC).

The basins hold 408.000 of the cell's 408 valence electrons, and fill 950.68 of its 950.68 Å³. An atom's charge is the valence count that the calculation gives it, less the electrons N in its basin. Its radius is that of a sphere of the basin's volume.

The moments are sums of VASP's spin density in soft-edged spheres round the atoms, as large as can be without overlapping (radii Eu 1.02 Å). They miss the spin between the spheres, so they can lie below VASP's projected moments.

| Site | Atoms | Fractional position | Valence | N | Charge (e) | Volume (Å³) | Radius (Å) | Moment in a sphere (μB) |
| --- | --- | --- | --- | --- | --- | --- | --- | --- |
| Ba1 | 2 | 0.841 0.599 0.677 | 10 | 8.395 | +1.605 | 24.97 | 1.81 | 0.00, 0.00 |
| Ba2 | 2 | 0.857 0.094 0.683 | 10 | 8.393 | +1.607 | 24.92 | 1.81 | 0.00, 0.00 |
| Ba3 | 2 | 0.499 0.622 0.999 | 10 | 8.366 | +1.634 | 23.92 | 1.79 | 0.00, 0.00 |
| Ba4 | 2 | 0.322 0.586 0.659 | 10 | 8.410 | +1.590 | 23.65 | 1.78 | 0.00, 0.00 |
| Ba5 | 2 | 0.326 0.076 0.667 | 10 | 8.411 | +1.589 | 23.73 | 1.78 | 0.00, 0.00 |
| Eu1 | 2 | 0.500 0.337 0.501 | 17 | 14.886 | +2.114 | 15.18 | 1.54 | +5.92, +5.92 |
| Eu2 | 2 | 0.001 0.345 0.501 | 17 | 14.903 | +2.097 | 14.80 | 1.52 | -5.92, -5.92 |
| Se1 | 2 | 0.166 0.340 0.847 | 6 | 4.021 | +1.979 | 18.20 | 1.63 | 0.00, 0.00 |
| Se2 | 2 | 0.347 0.862 0.174 | 6 | 4.042 | +1.958 | 15.55 | 1.55 | 0.00, 0.00 |
| Se3 | 2 | 0.660 0.862 0.830 | 6 | 4.044 | +1.956 | 15.36 | 1.54 | 0.00, 0.00 |
| Se4 | 2 | 0.830 0.338 0.152 | 6 | 4.025 | +1.975 | 18.04 | 1.63 | 0.00, 0.00 |
| O1 | 2 | 0.035 0.097 0.503 | 6 | 7.433 | -1.433 | 15.61 | 1.55 | +0.04, +0.04 |
| O2 | 2 | 0.546 0.586 0.512 | 6 | 7.436 | -1.436 | 16.74 | 1.59 | -0.04, -0.04 |
| O3 | 2 | 0.898 0.879 0.298 | 6 | 7.224 | -1.224 | 14.30 | 1.51 | +0.01, +0.01 |
| O4 | 2 | 0.511 0.321 0.698 | 6 | 7.216 | -1.216 | 14.02 | 1.50 | -0.01, -0.01 |
| O5 | 2 | 0.476 0.328 0.302 | 6 | 7.216 | -1.216 | 13.81 | 1.49 | -0.01, -0.01 |
| O6 | 2 | 0.102 0.871 0.702 | 6 | 7.227 | -1.227 | 13.95 | 1.49 | +0.01, +0.01 |
| O7 | 2 | 0.830 0.842 0.799 | 6 | 7.178 | -1.178 | 18.43 | 1.64 | 0.00, 0.00 |
| O8 | 2 | 0.819 0.347 0.789 | 6 | 7.179 | -1.179 | 18.24 | 1.63 | 0.00, 0.00 |
| O9 | 2 | 0.366 0.880 0.879 | 6 | 7.198 | -1.198 | 14.26 | 1.50 | 0.00, 0.00 |
| O10 | 2 | 0.363 0.379 0.883 | 6 | 7.191 | -1.191 | 14.32 | 1.51 | 0.00, 0.00 |
| O11 | 2 | 0.820 0.153 0.155 | 6 | 7.185 | -1.185 | 18.64 | 1.64 | 0.00, 0.00 |
| O12 | 2 | 0.627 0.547 0.827 | 6 | 7.199 | -1.199 | 17.24 | 1.60 | 0.00, 0.00 |
| O13 | 2 | 0.826 0.655 0.161 | 6 | 7.195 | -1.195 | 18.49 | 1.64 | 0.00, 0.00 |
| O14 | 2 | 0.640 0.048 0.833 | 6 | 7.197 | -1.197 | 17.63 | 1.61 | 0.00, 0.00 |
| O15 | 2 | 0.244 0.798 0.490 | 6 | 7.414 | -1.414 | 15.67 | 1.55 | 0.00, 0.00 |
| O16 | 2 | 0.758 0.886 0.517 | 6 | 7.412 | -1.412 | 15.67 | 1.55 | 0.00, 0.00 |

For an error bar the charges were found again in r²SCAN+U with lighter settings: 500 eV, a 1×1×1 mesh, a grid of 108×108×150 points and no rVV10.

```
* Integrated atomic properties
# Integrable properties 1 to 4
# Id   cp   ncp   Name  Z   mult     Volume            Pop             Lap          electrons
  1    1    1      O    8   --   1.05399068E+02  9.34946434E+00  2.76143169E+00  7.44297031E+00
  2    2    2      O    8   --   1.12897785E+02  9.46345013E+00  5.85494404E+00  7.44363842E+00
  3    3    2      O    8   --   1.12897785E+02  9.46345013E+00  5.85494404E+00  7.44363842E+00
  4    4    1      O    8   --   1.05399068E+02  9.34946434E+00  2.76143169E+00  7.44297031E+00
  5    5    3      O    8   --   9.65989049E+01  9.35878538E+00  1.87199097E+00  7.22514493E+00
  6    6    4      O    8   --   9.46860562E+01  9.15777175E+00  2.66053143E+00  7.21519293E+00
  7    7    5      O    8   --   9.33450954E+01  9.12729034E+00 -2.05576504E+00  7.21593630E+00
  8    8    6      O    8   --   9.43084475E+01  9.34080702E+00  1.78104290E+00  7.22795793E+00
  9    9    4      O    8   --   9.46860562E+01  9.15777175E+00  2.66053143E+00  7.21519293E+00
  10   10   3      O    8   --   9.65989049E+01  9.35878538E+00  1.87199097E+00  7.22514493E+00
  11   11   6      O    8   --   9.43084475E+01  9.34080702E+00  1.78104290E+00  7.22795793E+00
  12   12   5      O    8   --   9.33450954E+01  9.12729034E+00 -2.05576504E+00  7.21593630E+00
  13   13   7      O    8   --   1.24925719E+02  9.27136108E+00  1.92313811E+00  7.18011924E+00
  14   14   7      O    8   --   1.24925719E+02  9.27136108E+00  1.92313811E+00  7.18011924E+00
  15   15   8      O    8   --   1.23589200E+02  9.08937144E+00  6.63729336E-01  7.18159949E+00
  16   16   8      O    8   --   1.23589200E+02  9.08937144E+00  6.63729336E-01  7.18159949E+00
  17   17   9      O    8   --   9.64130932E+01  9.20374412E+00  9.30508014E-01  7.20095015E+00
  18   18   9      O    8   --   9.64130932E+01  9.20374412E+00  9.30508014E-01  7.20095015E+00
  19   19   10     O    8   --   9.67950372E+01  9.21965595E+00  4.02856181E+00  7.19413997E+00
  20   20   10     O    8   --   9.67950372E+01  9.21965595E+00  4.02856181E+00  7.19413997E+00
  21   21   11     O    8   --   1.25006016E+02  9.09158345E+00  1.89972223E-01  7.17935504E+00
  22   22   12     O    8   --   1.15592951E+02  9.30263520E+00  2.31780234E-02  7.19586164E+00
  23   23   12     O    8   --   1.15592951E+02  9.30263520E+00  2.31780235E-02  7.19586164E+00
  24   24   11     O    8   --   1.25006016E+02  9.09158345E+00  1.89972223E-01  7.17935504E+00
  25   25   13     O    8   --   1.23744697E+02  9.24168069E+00 -1.13783210E+00  7.18975197E+00
  26   26   14     O    8   --   1.18252723E+02  9.43184233E+00 -1.87332891E+00  7.19406510E+00
  27   27   14     O    8   --   1.18252723E+02  9.43184233E+00 -1.87332891E+00  7.19406510E+00
  28   28   13     O    8   --   1.23744697E+02  9.24168069E+00 -1.13783210E+00  7.18975197E+00
  29   29   15     O    8   --   1.06097236E+02  9.37228863E+00 -9.20313805E+00  7.42308147E+00
  30   30   16     O    8   --   1.06115207E+02  9.38398873E+00 -1.17923119E+01  7.42146449E+00
  31   31   15     O    8   --   1.06097236E+02  9.37228863E+00 -9.20313805E+00  7.42308147E+00
  32   32   16     O    8   --   1.06115207E+02  9.38398873E+00 -1.17923119E+01  7.42146449E+00
  33   33   17     Se   34  --   1.23391253E+02  3.48759633E+01 -2.80452504E+00  4.02773210E+00
  34   34   18     Se   34  --   1.04973898E+02  3.06859872E+01 -2.28224810E+00  4.04361376E+00
  35   35   19     Se   34  --   1.03743650E+02  3.05845945E+01 -1.07783353E+00  4.04498499E+00
  36   36   20     Se   34  --   1.22286920E+02  3.04111397E+01 -2.65095135E-01  4.03150754E+00
  37   37   18     Se   34  --   1.04973898E+02  3.06859872E+01 -2.28224810E+00  4.04361376E+00
  38   38   17     Se   34  --   1.23391253E+02  3.48759633E+01 -2.80452505E+00  4.02773210E+00
  39   39   20     Se   34  --   1.22286920E+02  3.04111397E+01 -2.65095134E-01  4.03150754E+00
  40   40   19     Se   34  --   1.03743650E+02  3.05845945E+01 -1.07783353E+00  4.04498499E+00
  41   41   21     Ba   56  --   1.68242467E+02  5.12910178E+01 -2.94487617E+00  8.39333359E+00
  42   42   21     Ba   56  --   1.68242467E+02  5.12910178E+01 -2.94487617E+00  8.39333359E+00
  43   43   22     Ba   56  --   1.68032338E+02  5.16599096E+01  1.16151078E+00  8.39230988E+00
  44   44   22     Ba   56  --   1.68032338E+02  5.16599096E+01  1.16151078E+00  8.39230988E+00
  45   45   23     Ba   56  --   1.61513371E+02  6.26454268E+01  1.46789117E+00  8.36531593E+00
  46   46   23     Ba   56  --   1.61513371E+02  6.26454268E+01  1.46789117E+00  8.36531593E+00
  47   47   24     Ba   56  --   1.59642923E+02  5.47482488E+01 -3.06178261E+00  8.41048794E+00
  48   48   24     Ba   56  --   1.59642923E+02  5.47482488E+01 -3.06178261E+00  8.41048794E+00
  49   49   25     Ba   56  --   1.60273133E+02  5.70136561E+01 -2.07256456E+00  8.41170327E+00
  50   50   25     Ba   56  --   1.60273133E+02  5.70136561E+01 -2.07256457E+00  8.41170327E+00
  51   51   26     Eu   63  --   1.01983784E+02  6.03706630E+01  2.27675575E+00  1.48644182E+01
  52   52   26     Eu   63  --   1.01983784E+02  6.03706630E+01  2.27675575E+00  1.48644182E+01
  53   53   27     Eu   63  --   9.93712786E+01  6.45844051E+01  1.27057612E+01  1.48832935E+01
  54   54   27     Eu   63  --   9.93712786E+01  6.45844051E+01  1.27057612E+01  1.48832935E+01
  55    --   --    ??   --  --   5.47881017E-01  6.72876427E-05  2.70353677E-01  6.76140576E-05
  56    --   --    ??   --  --   5.47881017E-01  6.72876427E-05  2.70353677E-01  6.76140576E-05
------------------------------------------------------------------------------------------------
  Sum                            6.41554026E+03  1.35455360E+03 -1.18297983E-10  4.07999995E+02
```

critic2 took 7.1 s, reading the grids included, with 16 threads (AMD EPYC).

Then they were found with those settings in the hybrid HSE06, with no U.

```
       N       E                     dE             d eps       ncg     rms          rms(c)
DAV:   1    -0.500460920185E+03   -0.50046E+03   -0.14138E+01  1440   0.172E+01    0.398E+01
DAV:   2    -0.500678948343E+03   -0.21803E+00   -0.17458E+00  1856   0.637E+00    0.420E+01
DAV:   3    -0.500684014854E+03   -0.50665E-02   -0.18784E-01  1840   0.260E+00    0.296E+01
DAV:   4    -0.500687293117E+03   -0.32783E-02   -0.55221E-02  1680   0.117E+00    0.227E+01
DAV:   5    -0.500688044359E+03   -0.75124E-03   -0.17534E-02  1376   0.471E-01    0.170E+01
DAV:   6    -0.500689024135E+03   -0.97978E-03   -0.97081E-03  1024   0.351E-01    0.126E+01
DAV:   7    -0.500690271842E+03   -0.12477E-02   -0.57227E-03   912   0.300E-01    0.943E+00
DAV:   8    -0.500691567047E+03   -0.12952E-02   -0.48034E-03   816   0.298E-01    0.704E+00
DAV:   9    -0.500692682740E+03   -0.11157E-02   -0.27194E-03   768   0.272E-01    0.525E+00
DAV:  10    -0.500693695887E+03   -0.10131E-02   -0.18286E-03   720   0.251E-01    0.393E+00
DAV:  11    -0.500694628410E+03   -0.93252E-03   -0.13998E-03   720   0.225E-01    0.294E+00
DAV:  12    -0.500695488427E+03   -0.86002E-03   -0.10683E-03   704   0.208E-01    0.219E+00
DAV:  13    -0.500696288129E+03   -0.79970E-03   -0.85569E-04   672   0.190E-01    0.164E+00
DAV:  14    -0.500697026587E+03   -0.73846E-03   -0.64915E-04   656   0.179E-01    0.124E+00
DAV:  15    -0.500697734787E+03   -0.70820E-03   -0.72957E-04   656   0.164E-01    0.929E-01
DAV:  16    -0.500698394504E+03   -0.65972E-03   -0.52608E-04   656   0.157E-01    0.701E-01
DAV:  17    -0.500699014121E+03   -0.61962E-03   -0.48477E-04   624   0.147E-01    0.533E-01
DAV:  18    -0.500699636241E+03   -0.62212E-03   -0.83125E-04   656   0.139E-01    0.408E-01
DAV:  19    -0.500700190255E+03   -0.55401E-03   -0.40897E-04   608   0.136E-01    0.320E-01
DAV:  20    -0.500700710244E+03   -0.51999E-03   -0.39214E-04   624   0.128E-01
   1 F= -.50070071E+03 E0= -.50070071E+03  d E =-.861054E-14  mag=     0.0000
```

```
* Integrated atomic properties
# Integrable properties 1 to 4
# Id   cp   ncp   Name  Z   mult     Volume            Pop             Lap          electrons
  1    1    1      O    8   --   1.05677589E+02  9.35587763E+00  2.82874144E+00  7.44942876E+00
  2    2    2      O    8   --   1.13163317E+02  9.46846410E+00  5.38067106E+00  7.44846001E+00
  3    3    2      O    8   --   1.13163317E+02  9.46846436E+00  5.38066734E+00  7.44845988E+00
  4    4    1      O    8   --   1.05677589E+02  9.35587769E+00  2.82874168E+00  7.44942889E+00
  5    5    3      O    8   --   9.69358605E+01  9.37345750E+00  1.81761176E+00  7.23977543E+00
  6    6    4      O    8   --   9.49695560E+01  9.17140831E+00  2.57142048E+00  7.22874118E+00
  7    7    5      O    8   --   9.36277545E+01  9.14114411E+00 -2.02836623E+00  7.22967484E+00
  8    8    6      O    8   --   9.46485219E+01  9.35557930E+00  1.74153337E+00  7.24267526E+00
  9    9    4      O    8   --   9.49695334E+01  9.17140807E+00  2.57142668E+00  7.22874078E+00
  10   10   3      O    8   --   9.69358556E+01  9.37345763E+00  1.81760167E+00  7.23977547E+00
  11   11   6      O    8   --   9.46485141E+01  9.35557928E+00  1.74154450E+00  7.24267500E+00
  12   12   5      O    8   --   9.36277366E+01  9.14114412E+00 -2.02837564E+00  7.22967460E+00
  13   13   7      O    8   --   1.25523403E+02  9.28983482E+00  2.04271833E+00  7.19844989E+00
  14   14   7      O    8   --   1.25523382E+02  9.28983488E+00  2.04271420E+00  7.19844978E+00
  15   15   8      O    8   --   1.24192832E+02  9.10741698E+00  5.62204516E-01  7.19943630E+00
  16   16   8      O    8   --   1.24192793E+02  9.10741681E+00  5.62209845E-01  7.19943635E+00
  17   17   9      O    8   --   9.68682137E+01  9.22187865E+00  1.03439365E+00  7.21881974E+00
  18   18   9      O    8   --   9.68682190E+01  9.22187874E+00  1.03438390E+00  7.21882005E+00
  19   19   10     O    8   --   9.72514474E+01  9.23790481E+00  4.17613339E+00  7.21213525E+00
  20   20   10     O    8   --   9.72514524E+01  9.23790490E+00  4.17613369E+00  7.21213507E+00
  21   21   11     O    8   --   1.25837896E+02  9.11007173E+00  9.46448775E-02  7.19761326E+00
  22   22   12     O    8   --   1.16157362E+02  9.32020114E+00  2.09858217E-01  7.21322247E+00
  23   23   12     O    8   --   1.16157369E+02  9.32020106E+00  2.09856079E-01  7.21322244E+00
  24   24   11     O    8   --   1.25837904E+02  9.11007180E+00  9.46465632E-02  7.19761309E+00
  25   25   13     O    8   --   1.24554481E+02  9.26007695E+00 -1.25449048E+00  7.20797870E+00
  26   26   14     O    8   --   1.18808885E+02  9.44945066E+00 -2.08695600E+00  7.21152803E+00
  27   27   14     O    8   --   1.18808885E+02  9.44945065E+00 -2.08695350E+00  7.21152794E+00
  28   28   13     O    8   --   1.24554454E+02  9.26007680E+00 -1.25448999E+00  7.20797862E+00
  29   29   15     O    8   --   1.06219387E+02  9.37289784E+00 -9.16416237E+00  7.42394351E+00
  30   30   16     O    8   --   1.06219315E+02  9.38468523E+00 -1.16877401E+01  7.42238542E+00
  31   31   15     O    8   --   1.06219402E+02  9.37289837E+00 -9.16418283E+00  7.42394357E+00
  32   32   16     O    8   --   1.06219348E+02  9.38468620E+00 -1.16877551E+01  7.42238607E+00
  33   33   17     Se   34  --   1.22679385E+02  3.48388763E+01 -2.58915638E+00  3.99131730E+00
  34   34   18     Se   34  --   1.03991926E+02  3.06504594E+01 -2.31811807E+00  4.00861618E+00
  35   35   19     Se   34  --   1.02758349E+02  3.05485582E+01 -1.16465937E+00  4.00949380E+00
  36   36   20     Se   34  --   1.21566396E+02  3.03738502E+01 -2.80091045E-01  3.99486931E+00
  37   37   18     Se   34  --   1.03991920E+02  3.06504595E+01 -2.31812449E+00  4.00861585E+00
  38   38   17     Se   34  --   1.22679378E+02  3.48388771E+01 -2.58917610E+00  3.99131744E+00
  39   39   20     Se   34  --   1.21566406E+02  3.03738511E+01 -2.80088062E-01  3.99486948E+00
  40   40   19     Se   34  --   1.02758342E+02  3.05485589E+01 -1.16465038E+00  4.00949371E+00
  41   41   21     Ba   56  --   1.67419364E+02  5.12727877E+01 -2.67055439E+00  8.37513882E+00
  42   42   21     Ba   56  --   1.67419371E+02  5.12727878E+01 -2.67054984E+00  8.37513887E+00
  43   43   22     Ba   56  --   1.67214989E+02  5.16418736E+01  8.52534793E-01  8.37439274E+00
  44   44   22     Ba   56  --   1.67214989E+02  5.16418735E+01  8.52536722E-01  8.37439259E+00
  45   45   23     Ba   56  --   1.60716284E+02  6.26306291E+01  1.10530038E+00  8.35050967E+00
  46   46   23     Ba   56  --   1.60716287E+02  6.26306291E+01  1.10530285E+00  8.35050971E+00
  47   47   24     Ba   56  --   1.58922127E+02  5.47289931E+01 -2.88640416E+00  8.39124485E+00
  48   48   24     Ba   56  --   1.58922131E+02  5.47289931E+01 -2.88640492E+00  8.39124494E+00
  49   49   25     Ba   56  --   1.59567153E+02  5.69942848E+01 -1.69339462E+00  8.39226070E+00
  50   50   25     Ba   56  --   1.59567151E+02  5.69942848E+01 -1.69340120E+00  8.39226066E+00
  51   51   26     Eu   63  --   1.02147292E+02  6.03805280E+01  2.24061463E+00  1.48738293E+01
  52   52   26     Eu   63  --   1.02147364E+02  6.03805841E+01  2.24059519E+00  1.48738292E+01
  53   53   27     Eu   63  --   9.95412425E+01  6.45951433E+01  1.27352952E+01  1.48939939E+01
  54   54   27     Eu   63  --   9.95412537E+01  6.45951088E+01  1.27352774E+01  1.48939952E+01
  55    --   --    ??   --  --   5.89792320E-01  5.99723064E-05  4.30466566E-01  6.27528449E-05
  56    --   --    ??   --  --   5.89793406E-01  5.99723530E-05  4.30464367E-01  6.27528918E-05
------------------------------------------------------------------------------------------------
  Sum                            6.41554026E+03  1.35455281E+03 -1.21964550E-10  4.07999995E+02
```

The error bar is the root of the sum of the squares of the two changes in each element's mean. It covers the settings and the choice between these two functionals, and not the choice of how to divide space.

| Element | First run (e) | Lighter settings (e) | HSE06 (e) | ± |
| --- | --- | --- | --- | --- |
| Ba | +1.605 | +1.605 | +1.623 | 0.018 |
| Eu | +2.105 | +2.126 | +2.116 | 0.023 |
| Se | +1.967 | +1.963 | +1.999 | 0.036 |
| O | -1.256 | -1.258 | -1.272 | 0.013 |

Hirshfeld's rule divides space otherwise. It shares the density at each point among the atoms in proportion to their free, neutral densities, and usually gives smaller charges. Here it was applied to the smooth valence density of the first run.

```
* Integrated atomic properties
# Integrable properties 1 to 4
# Id   cp   ncp   Name  Z   mult     Volume            Pop             Lap          electrons
  1    1    1      O    8   --   5.98686292E+01  8.43161997E+00 -2.63930612E+00  6.46209240E+00
  2    2    2      O    8   --   6.18469588E+01  8.48134846E+00 -2.59658219E+00  6.46986360E+00
  3    3    2      O    8   --   6.18469588E+01  8.48135167E+00 -2.59658439E+00  6.46986056E+00
  4    4    1      O    8   --   5.98686292E+01  8.43162095E+00 -2.63930753E+00  6.46209048E+00
  5    5    3      O    8   --   5.78708250E+01  8.26304842E+00 -2.58096041E+00  6.25705338E+00
  6    6    4      O    8   --   5.73751324E+01  8.24956976E+00 -2.54699128E+00  6.26439281E+00
  7    7    5      O    8   --   5.68390970E+01  8.27244198E+00 -2.56677788E+00  6.26232584E+00
  8    8    6      O    8   --   5.70809837E+01  8.25907711E+00 -2.60185799E+00  6.25582313E+00
  9    9    4      O    8   --   5.73751324E+01  8.24956810E+00 -2.54698523E+00  6.26439338E+00
  10   10   3      O    8   --   5.78708250E+01  8.26305122E+00 -2.58096091E+00  6.25705327E+00
  11   11   6      O    8   --   5.70809837E+01  8.25907501E+00 -2.60185642E+00  6.25582487E+00
  12   12   5      O    8   --   5.68390970E+01  8.27244244E+00 -2.56677423E+00  6.26232509E+00
  13   13   7      O    8   --   6.94672907E+01  8.29558495E+00 -2.26804061E+00  6.29436196E+00
  14   14   7      O    8   --   6.94672907E+01  8.29558525E+00 -2.26804014E+00  6.29436240E+00
  15   15   8      O    8   --   6.88492471E+01  8.47113471E+00 -2.29451205E+00  6.29201113E+00
  16   16   8      O    8   --   6.88492471E+01  8.47113608E+00 -2.29451216E+00  6.29201166E+00
  17   17   9      O    8   --   6.07249263E+01  8.34321714E+00 -2.41297401E+00  6.28515804E+00
  18   18   9      O    8   --   6.07249263E+01  8.34321792E+00 -2.41297362E+00  6.28515720E+00
  19   19   10     O    8   --   6.10943617E+01  8.27587625E+00 -2.37820630E+00  6.28458659E+00
  20   20   10     O    8   --   6.10943617E+01  8.27587757E+00 -2.37820619E+00  6.28458604E+00
  21   21   11     O    8   --   6.93475943E+01  8.48354606E+00 -2.30237141E+00  6.28358249E+00
  22   22   12     O    8   --   6.56493296E+01  8.32130038E+00 -2.35935908E+00  6.28876969E+00
  23   23   12     O    8   --   6.56493296E+01  8.32130204E+00 -2.35936187E+00  6.28876969E+00
  24   24   11     O    8   --   6.93475943E+01  8.48354361E+00 -2.30236759E+00  6.28358396E+00
  25   25   13     O    8   --   6.82748316E+01  8.31159862E+00 -2.31814985E+00  6.28862628E+00
  26   26   14     O    8   --   6.68250281E+01  8.45872189E+00 -2.35383104E+00  6.28980296E+00
  27   27   14     O    8   --   6.68250281E+01  8.45872295E+00 -2.35383304E+00  6.28980300E+00
  28   28   13     O    8   --   6.82748316E+01  8.31159821E+00 -2.31814815E+00  6.28862556E+00
  29   29   15     O    8   --   6.02191493E+01  8.49585184E+00 -2.59109529E+00  6.46600677E+00
  30   30   16     O    8   --   6.00983235E+01  8.48715709E+00 -2.58716383E+00  6.46748522E+00
  31   31   15     O    8   --   6.02191493E+01  8.49584809E+00 -2.59109678E+00  6.46600384E+00
  32   32   16     O    8   --   6.00983235E+01  8.48715442E+00 -2.58716643E+00  6.46748206E+00
  33   33   17     Se   34  --   1.56058039E+02  3.26398951E+01  2.79890699E+00  5.49832039E+00
  34   34   18     Se   34  --   1.43879413E+02  3.21942172E+01  2.75600808E+00  5.50240006E+00
  35   35   19     Se   34  --   1.43273872E+02  3.20055915E+01  2.76216522E+00  5.50577102E+00
  36   36   20     Se   34  --   1.54816599E+02  3.21818087E+01  2.80241328E+00  5.50130219E+00
  37   37   18     Se   34  --   1.43879413E+02  3.21942160E+01  2.75600774E+00  5.50239929E+00
  38   38   17     Se   34  --   1.56058039E+02  3.26398949E+01  2.79890966E+00  5.49831937E+00
  39   39   20     Se   34  --   1.54816599E+02  3.21818096E+01  2.80240994E+00  5.50130139E+00
  40   40   19     Se   34  --   1.43273872E+02  3.20055899E+01  2.76216814E+00  5.50576894E+00
  41   41   21     Ba   56  --   2.66579315E+02  5.41739695E+01  4.04641605E+00  9.59257225E+00
  42   42   21     Ba   56  --   2.66579315E+02  5.41739679E+01  4.04641585E+00  9.59257087E+00
  43   43   22     Ba   56  --   2.67585283E+02  5.37671346E+01  4.08192725E+00  9.59704781E+00
  44   44   22     Ba   56  --   2.67585283E+02  5.37671349E+01  4.08192793E+00  9.59704640E+00
  45   45   23     Ba   56  --   2.74239641E+02  5.45112763E+01  4.44196966E+00  9.66677622E+00
  46   46   23     Ba   56  --   2.74239641E+02  5.45112753E+01  4.44196865E+00  9.66677542E+00
  47   47   24     Ba   56  --   2.23808752E+02  5.33466886E+01  4.10250990E+00  9.61372735E+00
  48   48   24     Ba   56  --   2.23808752E+02  5.33466878E+01  4.10250849E+00  9.61372749E+00
  49   49   25     Ba   56  --   2.25074894E+02  5.50299518E+01  4.06816455E+00  9.60788987E+00
  50   50   25     Ba   56  --   2.25074894E+02  5.50299529E+01  4.06816454E+00  9.60788857E+00
  51   51   26     Eu   63  --   1.78165176E+02  6.11179449E+01  3.80415128E+00  1.63438952E+01
  52   52   26     Eu   63  --   1.78165176E+02  6.11179467E+01  3.80414852E+00  1.63438939E+01
  53   53   27     Eu   63  --   1.72857440E+02  6.17612426E+01  3.73354555E+00  1.63583653E+01
  54   54   27     Eu   63  --   1.72857440E+02  6.17612441E+01  3.73354673E+00  1.63583683E+01
------------------------------------------------------------------------------------------------
  Sum                            6.41554026E+03  1.31326163E+03 -1.17014398E-10  4.08000003E+02
```

critic2 took 14.6 s, reading the grids included, with 16 threads (AMD EPYC).

| Element | Valence | Mean N | Hirshfeld charge (e) | Bader charge (e) |
| --- | --- | --- | --- | --- |
| Ba | 10 | 9.616 | +0.384 | +1.605 |
| Eu | 17 | 16.351 | +0.649 | +2.105 |
| Se | 6 | 5.502 | +0.498 | +1.967 |
| O | 6 | 6.326 | -0.326 | -1.256 |

The nominal charges are oxidation states that were assumed with the composition, and not calculated, so they need not be this structure's. Against them the mean Bader charges are Ba +1.61 for +2 (80%), Eu +2.11 for +3 (70%), Se +1.97 for +4 (49%) and O -1.26 for -2 (63%).

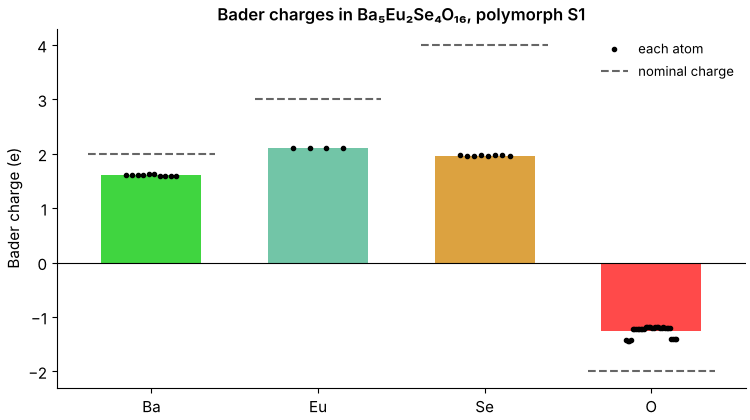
The Bader charge of each atom (dots) and each element's mean (bars), with the assumed nominal charges (dashed).

Neighbours are pairs with no third atom in the sphere that they span, and within 1.2 times either atom's nearest distance, with each distance scaled by the two covalent radii. A contact with under a fifth of the density of the densest one between the same elements is left out, as is one whose line dips twice. Along each pair's straight line the density of all electrons was interpolated, and its least value found. That lies close to the bond critical point of an unbent bond. It is low where closed shells touch, and higher where electrons are shared. Its place divides the distance into two radii.

| Pair | Distance (Å) | In the cell | Least density (e/Å³) | First radius (Å) | Second radius (Å) |
| --- | --- | --- | --- | --- | --- |
| Se2–O8 | 1.685 | 2 | 1.486 | 0.81 | 0.88 |
| Se3–O7 | 1.685 | 2 | 1.487 | 0.81 | 0.88 |
| Se4–O11 | 1.694 | 2 | 1.466 | 0.81 | 0.88 |
| Se1–O13 | 1.702 | 2 | 1.440 | 0.82 | 0.89 |
| Se1–O10 | 1.704 | 2 | 1.429 | 0.82 | 0.89 |
| Se3–O14 | 1.706 | 2 | 1.426 | 0.82 | 0.89 |
| Se2–O12 | 1.708 | 2 | 1.421 | 0.82 | 0.89 |
| Se4–O9 | 1.710 | 2 | 1.410 | 0.82 | 0.89 |
| Se2–O4 | 1.724 | 2 | 1.365 | 0.83 | 0.90 |
| Se3–O5 | 1.726 | 2 | 1.360 | 0.83 | 0.90 |
| Se1–O3 | 1.733 | 2 | 1.334 | 0.83 | 0.90 |
| Se4–O6 | 1.734 | 2 | 1.330 | 0.83 | 0.90 |
| Eu2–O16 | 2.255 | 2 | 0.515 | 1.20 | 1.06 |
| Eu2–O15 | 2.256 | 2 | 0.514 | 1.20 | 1.06 |
| Eu1–O15 | 2.272 | 2 | 0.495 | 1.20 | 1.07 |
| Eu1–O16 | 2.273 | 2 | 0.493 | 1.20 | 1.07 |
| Eu2–O1 | 2.285 | 2 | 0.480 | 1.21 | 1.07 |
| Eu1–O2 | 2.315 | 2 | 0.449 | 1.23 | 1.09 |
| Eu1–O2 | 2.324 | 2 | 0.441 | 1.23 | 1.09 |
| Eu2–O1 | 2.328 | 2 | 0.437 | 1.23 | 1.09 |
| Eu2–O3 | 2.375 | 2 | 0.342 | 1.28 | 1.09 |
| Eu2–O6 | 2.392 | 2 | 0.327 | 1.29 | 1.10 |
| Eu1–O5 | 2.396 | 2 | 0.338 | 1.29 | 1.10 |
| Eu1–O4 | 2.397 | 2 | 0.341 | 1.27 | 1.13 |
| Ba1–O7 | 2.699 | 2 | 0.211 | 1.46 | 1.24 |
| Ba3–O10 | 2.713 | 2 | 0.204 | 1.47 | 1.25 |
| Ba1–O8 | 2.716 | 2 | 0.207 | 1.47 | 1.25 |
| Ba2–O16 | 2.723 | 2 | 0.215 | 1.47 | 1.25 |
| Ba3–O9 | 2.730 | 2 | 0.198 | 1.47 | 1.26 |
| Ba2–O8 | 2.732 | 2 | 0.197 | 1.48 | 1.26 |
| Ba5–O4 | 2.738 | 2 | 0.194 | 1.48 | 1.26 |
| Ba5–O1 | 2.743 | 2 | 0.209 | 1.48 | 1.26 |
| Ba2–O7 | 2.754 | 2 | 0.193 | 1.49 | 1.27 |
| Ba4–O16 | 2.760 | 2 | 0.203 | 1.49 | 1.27 |
| Ba2–O15 | 2.765 | 2 | 0.198 | 1.49 | 1.27 |
| Ba1–O1 | 2.768 | 2 | 0.199 | 1.49 | 1.27 |
| Ba4–O15 | 2.769 | 2 | 0.198 | 1.50 | 1.27 |
| Ba1–O2 | 2.773 | 2 | 0.195 | 1.50 | 1.28 |
| Ba5–O2 | 2.777 | 2 | 0.197 | 1.50 | 1.28 |
| Ba3–O12 | 2.782 | 2 | 0.182 | 1.50 | 1.28 |
| Ba4–O5 | 2.795 | 2 | 0.172 | 1.51 | 1.29 |
| Ba3–O14 | 2.802 | 2 | 0.175 | 1.51 | 1.29 |
| Ba5–O5 | 2.821 | 2 | 0.168 | 1.52 | 1.30 |
| Ba3–O10 | 2.834 | 2 | 0.164 | 1.53 | 1.30 |
| Ba3–O9 | 2.846 | 2 | 0.160 | 1.54 | 1.31 |
| Ba5–O6 | 2.863 | 2 | 0.154 | 1.55 | 1.32 |
| Ba4–O12 | 2.869 | 2 | 0.151 | 1.55 | 1.32 |
| Ba4–O3 | 2.887 | 2 | 0.145 | 1.56 | 1.33 |
| Ba3–O11 | 2.893 | 2 | 0.144 | 1.56 | 1.33 |
| Ba4–O4 | 2.901 | 2 | 0.141 | 1.57 | 1.33 |
| Ba5–O14 | 2.917 | 2 | 0.139 | 1.58 | 1.34 |
| Ba2–O13 | 2.930 | 2 | 0.134 | 1.58 | 1.35 |
| Ba5–O13 | 2.930 | 2 | 0.136 | 1.58 | 1.35 |
| Ba2–O6 | 2.940 | 2 | 0.132 | 1.59 | 1.35 |
| Ba3–O13 | 2.976 | 2 | 0.122 | 1.61 | 1.37 |
| Ba4–O11 | 3.000 | 2 | 0.117 | 1.62 | 1.38 |
| Ba1–O3 | 3.010 | 2 | 0.113 | 1.63 | 1.38 |
| Ba1–O12 | 3.067 | 2 | 0.101 | 1.66 | 1.41 |
| Ba4–O2 | 3.084 | 2 | 0.109 | 1.63 | 1.45 |
| Ba2–O14 | 3.090 | 2 | 0.096 | 1.67 | 1.42 |
| Ba5–O9 | 3.090 | 2 | 0.095 | 1.67 | 1.42 |
| Ba2–O1 | 3.103 | 2 | 0.105 | 1.64 | 1.46 |
| Ba1–O11 | 3.117 | 2 | 0.092 | 1.68 | 1.43 |
| Ba4–O1 | 3.183 | 2 | 0.092 | 1.69 | 1.50 |
| Ba1–O16 | 3.230 | 2 | 0.084 | 1.71 | 1.52 |
| Ba4–O10 | 3.264 | 2 | 0.068 | 1.76 | 1.50 |
| Ba3–Se3 | 3.615 | 2 | 0.065 | 1.77 | 1.84 |
| Ba3–Se2 | 3.621 | 2 | 0.064 | 1.77 | 1.85 |
| Ba3–Ba5 | 3.942 | 2 | 0.032 | 1.97 | 1.97 |

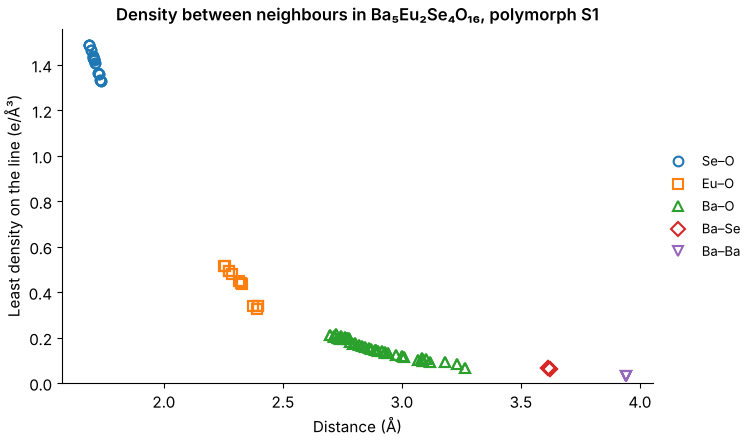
The least electron density on the straight line between each pair of neighbours, against their distance.

This is the density in e/Å³ along the densest contact of each pair of elements, against the share of the way from the first atom to the second.

| Share | Se–O, 1.68 Å | Eu–O, 2.25 Å | Ba–O, 2.72 Å | Ba–Se, 3.62 Å | Ba–Ba, 3.94 Å |
| --- | --- | --- | --- | --- | --- |
| 0.15 | 77.5 | 50.6 | 25.1 | 7.08 | 4.76 |
| 0.20 | 34.1 | 14.3 | 6.93 | 2.29 | 1.79 |
| 0.25 | 13.1 | 5.64 | 2.74 | 1.2 | 0.88 |
| 0.30 | 5.28 | 3.22 | 1.58 | 0.601 | 0.394 |
| 0.35 | 2.63 | 1.97 | 0.975 | 0.282 | 0.167 |
| 0.40 | 1.76 | 1.19 | 0.581 | 0.134 | 0.0738 |
| 0.45 | 1.51 | 0.746 | 0.352 | 0.0759 | 0.04 |
| 0.50 | 1.5 | 0.549 | 0.24 | 0.0656 | 0.0321 |
| 0.55 | 1.64 | 0.523 | 0.216 | 0.0877 | 0.0413 |
| 0.60 | 1.93 | 0.639 | 0.27 | 0.146 | 0.0774 |
| 0.65 | 2.38 | 0.924 | 0.412 | 0.262 | 0.174 |
| 0.70 | 3.06 | 1.46 | 0.708 | 0.472 | 0.406 |
| 0.75 | 3.98 | 2.37 | 1.3 | 0.825 | 0.893 |
| 0.80 | 5.1 | 3.82 | 2.42 | 1.44 | 1.79 |
| 0.85 | 6.94 | 5.84 | 4.34 | 3.87 | 4.75 |

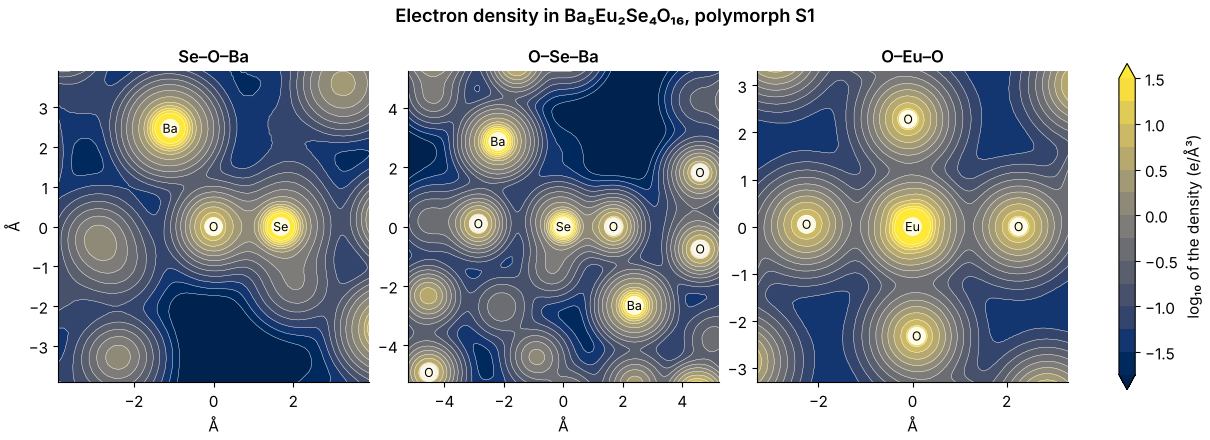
The density of all electrons in planes through Se–O–Ba, O–Se–Ba and O–Eu–O, with contours a quarter of a decade apart. Atoms within 0.35 Å of a plane are labelled.

The electron localisation function, ELF, is near 1 where electrons pair, 0.5 in a uniform gas, and near 0 between closed shells. It was found from the smooth valence orbitals, as the mean of the two spins', on a grid of 54×56×80 points, so it is only qualitative near a nucleus, and means nothing inside the cores. These are its values along the same lines.

| Share | Se–O | Eu–O | Ba–O | Ba–Se | Ba–Ba |
| --- | --- | --- | --- | --- | --- |
| 0.25 | 0.61 | 0.78 | 0.88 | 0.91 | 0.89 |
| 0.30 | 0.67 | 0.77 | 0.90 | 0.85 | 0.78 |
| 0.35 | 0.71 | 0.71 | 0.86 | 0.67 | 0.46 |
| 0.40 | 0.74 | 0.55 | 0.72 | 0.25 | 0.10 |
| 0.45 | 0.75 | 0.32 | 0.40 | 0.05 | 0.02 |
| 0.50 | 0.76 | 0.17 | 0.14 | 0.04 | 0.01 |
| 0.55 | 0.77 | 0.20 | 0.11 | 0.22 | 0.02 |
| 0.60 | 0.78 | 0.41 | 0.25 | 0.73 | 0.13 |
| 0.65 | 0.77 | 0.66 | 0.54 | 0.93 | 0.51 |
| 0.70 | 0.74 | 0.82 | 0.74 | 0.97 | 0.80 |
| 0.75 | 0.66 | 0.84 | 0.82 | 0.98 | 0.89 |

| Pair | Mean ELF where the density is least |
| --- | --- |
| Se–O | 0.75 |
| Eu–O | 0.13 |
| Ba–O | 0.07 |
| Ba–Se | 0.04 |
| Ba–Ba | 0.01 |

Its maxima above 0.6 that lie over 0.45 Å from every nucleus mark bonding pairs, lone pairs, or the closed outer shell of an anion or a cation. One this close to a heavy atom can lie inside its core. In a void with almost no density the function is unreliable. Those over 0.5 Å beyond the nearest atom's covalent radius aren't listed. This is the highest beside each site.

| Nearest site | ELF | Fractional position | Distance (Å) | Next nearest | Its distance (Å) |
| --- | --- | --- | --- | --- | --- |
| Se1 | 0.98 | 0.889 0.875 0.112 | 0.86 | O13 | 2.22 |
| Se2 | 0.98 | 0.648 0.321 0.888 | 0.86 | O12 | 2.18 |
| Se4 | 0.98 | 0.130 0.893 0.888 | 0.85 | O9 | 2.14 |
| Se3 | 0.98 | 0.648 0.821 0.888 | 0.84 | O14 | 2.17 |
| Ba1 | 0.92 | 0.167 0.018 0.362 | 0.88 | O8 | 2.46 |
| Ba2 | 0.92 | 0.759 0.107 0.662 | 0.83 | O15 | 2.56 |
| Ba4 | 0.92 | 0.389 0.589 0.625 | 0.83 | O2 | 2.26 |
| Ba5 | 0.91 | 0.704 0.661 0.362 | 0.86 | O4 | 2.34 |
| Ba3 | 0.91 | 0.556 0.179 0.975 | 0.84 | O14 | 2.42 |
| O11 | 0.88 | 0.130 0.625 0.862 | 0.61 | Se4 | 2.00 |
| O13 | 0.88 | 0.130 0.125 0.862 | 0.62 | Se1 | 2.01 |
| O7 | 0.88 | 0.870 0.804 0.838 | 0.61 | Se3 | 1.92 |
| O8 | 0.88 | 0.130 0.821 0.175 | 0.58 | Se2 | 1.97 |
| O4 | 0.88 | 0.463 0.286 0.712 | 0.61 | Se2 | 1.95 |
| O12 | 0.88 | 0.333 0.071 0.200 | 0.60 | Se2 | 1.95 |
| O10 | 0.88 | 0.370 0.429 0.912 | 0.57 | Se1 | 1.92 |
| O9 | 0.88 | 0.630 0.446 0.112 | 0.61 | Se4 | 1.96 |
| O14 | 0.88 | 0.685 0.071 0.875 | 0.59 | Se3 | 1.98 |
| O5 | 0.88 | 0.537 0.304 0.300 | 0.59 | Se3 | 2.04 |
| O3 | 0.87 | 0.056 0.429 0.700 | 0.61 | Se1 | 1.94 |
| O6 | 0.87 | 0.074 0.929 0.700 | 0.58 | Se4 | 1.94 |
| O15 | 0.85 | 0.185 0.768 0.488 | 0.58 | Eu2 | 1.84 |
| O1 | 0.85 | 0.056 0.036 0.500 | 0.59 | Eu2 | 1.82 |
| O16 | 0.85 | 0.704 0.893 0.538 | 0.61 | Eu1 | 1.80 |
| O2 | 0.85 | 0.519 0.643 0.512 | 0.58 | Eu1 | 1.78 |
| Eu2 | 0.84 | 0.037 0.786 0.488 | 0.68 | O15 | 1.83 |
| Eu1 | 0.84 | 0.463 0.393 0.512 | 0.65 | O16 | 1.88 |

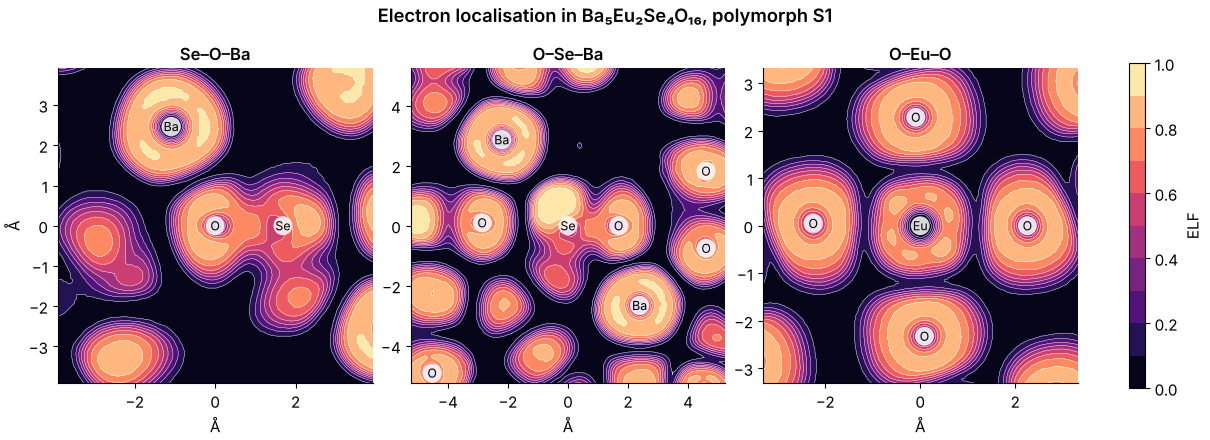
The electron localisation function of the valence electrons in planes through Se–O–Ba, O–Se–Ba and O–Eu–O. Atoms within 0.35 Å of a plane are labelled, and values inside their cores mean nothing. Any specks or ragged edges where the density is low are numerical noise.

VASP averages an electron's electrostatic energy in the smooth density over a small sphere round each nucleus. Between atoms of one element, a lower energy tends to bind the core electrons more tightly. It isn't a core level, which also feels exchange and correlation, and the true shape of the atom's own shells inside its sphere. So calculated core levels can split by more or less. These are VASP's values in eV, with the atoms in order of atomic number.

```
 average (electrostatic) potential at core
       1-117.9305       2-117.7437       3-117.7438       4-117.9306       5-120.1050
       6-119.9972       7-119.9741       8-120.1204       9-119.9971      10-120.1050
      11-120.1204      12-119.9741      13-119.7544      14-119.7544      15-119.7732
      16-119.7732      17-119.8807      18-119.8807      19-119.8519      20-119.8519
      21-119.7828      22-119.8265      23-119.8265      24-119.7827      25-119.8049
      26-119.8042      27-119.8043      28-119.8049      29-117.8050      30-117.8135
      31-117.8050      32-117.8136      33 -61.0092      34 -61.0328      35 -61.0019
      36 -61.0145      37 -61.0328      38 -61.0092      39 -61.0145      40 -61.0019
      41 -87.2680      42 -87.2680      43 -87.1728      44 -87.1728      45 -87.4940
      46 -87.4940      47 -87.1833      48 -87.1833      49 -87.2525      50 -87.2525
      51 -94.7854      52 -94.7853      53 -94.8160      54 -94.8160
```

| Site | Energy at the core (eV) | Below the element's mean (eV) | Madelung potential of the Bader charges (V) | Of the nominal charges (V) |
| --- | --- | --- | --- | --- |
| Ba1 | -87.268 | -0.01 | -14.73 | -20.57 |
| Ba2 | -87.173 | -0.10 | -14.80 | -20.59 |
| Ba3 | -87.494 | +0.22 | -11.83 | -13.08 |
| Ba4 | -87.183 | -0.09 | -15.27 | -22.30 |
| Ba5 | -87.252 | -0.02 | -15.00 | -21.80 |
| Eu1 | -94.785 | -0.02 | -23.20 | -36.12 |
| Eu2 | -94.816 | +0.02 | -22.86 | -36.08 |
| Se1 | -61.009 | -0.01 | -22.10 | -40.03 |
| Se2 | -61.033 | +0.02 | -22.13 | -40.64 |
| Se3 | -61.002 | -0.01 | -22.09 | -40.58 |
| Se4 | -61.014 | 0.00 | -22.01 | -39.98 |
| O1 | -117.931 | -1.44 | +12.88 | +14.47 |
| O2 | -117.744 | -1.63 | +12.39 | +13.96 |
| O3 | -120.105 | +0.73 | +12.91 | +21.43 |
| O4 | -119.997 | +0.62 | +12.70 | +21.30 |
| O5 | -119.974 | +0.60 | +12.65 | +21.18 |
| O6 | -120.120 | +0.75 | +12.98 | +21.46 |
| O7 | -119.754 | +0.38 | +13.58 | +25.87 |
| O8 | -119.773 | +0.40 | +13.50 | +25.52 |
| O9 | -119.881 | +0.51 | +14.57 | +26.93 |
| O10 | -119.852 | +0.48 | +14.45 | +26.92 |
| O11 | -119.783 | +0.41 | +13.71 | +26.00 |
| O12 | -119.826 | +0.45 | +13.87 | +25.77 |
| O13 | -119.805 | +0.43 | +13.97 | +26.10 |
| O14 | -119.804 | +0.43 | +13.91 | +26.00 |
| O15 | -117.805 | -1.57 | +12.46 | +14.18 |
| O16 | -117.814 | -1.56 | +12.44 | +14.18 |

The Madelung potentials are Ewald sums over point charges at the other nuclei. A higher one binds electrons more tightly, but it leaves out the atom's own charge and the shapes of its neighbours, so it need not follow small shifts. Their energy, E = ½ Σ qV, is -12.08 eV per atom with the Bader charges and -32.61 with the nominal ones.

## Elastic constants of Ba5Eu2Se4O16, polymorph S1

The elastic tensor says how hard the crystal is to deform in each way, and so whether it is mechanically stable, how stiff a polycrystal or a film of it would be, and how fast sound travels in it. It is found here by straining the cell a little, relaxing the atoms and reading the stress.

### The set-up

The calculations are in VASP, with the projector augmented-wave method, plane waves up to 600 eV and r²SCAN+rVV10 with a Hubbard U of 6.7 eV on Eu's f shell (fitted to HSE06's gap). The cell has 54 atoms, and its k-mesh is 3×2×2, centred on Γ. There is no spin–orbit coupling. Every distorted cell keeps that mesh and the same Fourier grids, of which the finer is 128×144×180, so that the errors of the grids cancel between cells. VASP calculates one fixed geometry at a time, which is called a point, and a quasi-Newton optimiser outside it moves the atoms between points, with a first guess at the curvatures that it corrects as it goes. The U comes from a separate calculation on this compound, and is held fixed as the cell is strained. No error bar here covers its uncertainty. The spins are in the lowest collinear order that fits this cell. A larger cell may hold a lower one. The cell's moment is 0.00 μB, and the moments within the atoms' spheres are 5.92, 5.92, -5.92, -5.92 μB on Eu.

The U and these settings move the minimum a little, so the cell was relaxed again, from where an earlier relaxation had ended, and then the atoms alone. The points' volumes were 950.68, 933.37, 947.62, 948.66, 949.07, 948.63, 948.52, 948.52, 948.52, 948.52, 948.52, 948.52, 948.52, 948.52, 948.52, 948.52 and 948.52 Å³. The second is a deliberate change, which tests the stress against the energy. A soft crystal's stress depends strongly on where its atoms sit, so the limit on forces is 3 meV/Å, or 6 after eight points. VASP's input for the last of these points was:

```
ENCUT = 600
PREC = Normal
LASPH = True
GGA_COMPAT = False
LMAXMIX = 6
LREAL = False
ISIF = 2
ALGO = Normal
EDIFF = 2.7e-06
NELM = 100
NELMIN = 14
NBANDS = 265
ISMEAR = 0
SIGMA = 0.03
NGXF = 128
NGYF = 144
NGZF = 180
NGX = 60
NGY = 60
NGZ = 80
AMIX = 0.2
AMIX_MAG = 0.6
BMIX_MAG = 0.3
AMIN = 0.03
ISPIN = 2
MAGMOM = 0.0 0.0 0.0 0.0 0.0 0.0 0.0 0.0 0.0 0.0 0.0 0.0 0.0 0.0 0.0 0.0 0.0 0.0 0.0 0.0 0.0 0.0 0.0 0.0 0.0 0.0 0.0 0.0 0.0 0.0 0.0 0.0 0.0 0.0 0.0 0.0 0.0 0.0 0.0 0.0 0.0 0.0 0.0 0.0 0.0 0.0 0.0 0.0 0.0 0.0 5.775 5.775 -5.78 -5.78
LDAU = True
LDAUTYPE = 2
LDAUL = -1 -1 -1 3
LDAUU = 0.0 0.0 0.0 6.7
LDAUJ = 0 0 0 0
METAGGA = R2SCAN
LUSE_VDW = True
IVDW_NL = 2
BPARAM = 11.95
CPARAM = 0.0093
```

At the first point the electrons settled in these cycles, whose columns are the step, the energy in eV, its change, the change of the band energy, the number of evaluations, and the residuals of the orbitals and of the density:

```
DAV:   1     0.739243339753E+04    0.73924E+04   -0.17796E+05  8480   0.194E+03
DAV:   2     0.126414366140E+04   -0.61283E+04   -0.58864E+04 11530   0.799E+02
DAV:   3    -0.619647391287E+03   -0.18838E+04   -0.17119E+04 13870   0.401E+02
DAV:   4    -0.980053896443E+03   -0.36041E+03   -0.35086E+03 15080   0.203E+02
DAV:   5    -0.100128596114E+04   -0.21232E+02   -0.20990E+02 15740   0.638E+01
DAV:   6    -0.100246618237E+04   -0.11802E+01   -0.11733E+01 15930   0.142E+01    0.102E+02
DAV:   7    -0.869456685955E+03    0.13301E+03   -0.25890E+01 12460   0.214E+01    0.967E+01
DAV:   8    -0.863547369214E+03    0.59093E+01   -0.66942E+00 16080   0.852E+00    0.926E+01
DAV:   9    -0.853524644618E+03    0.10023E+02   -0.22970E+01 14530   0.200E+01    0.825E+01
DAV:  10    -0.845662493031E+03    0.78622E+01   -0.81294E+01 15460   0.597E+01    0.918E+01
DAV:  11    -0.850143105830E+03   -0.44806E+01   -0.20397E+01 13940   0.156E+01    0.129E+02
DAV:  12    -0.849515641671E+03    0.62746E+00   -0.95915E+00 14820   0.170E+01    0.127E+02
DAV:  13    -0.849537703467E+03   -0.22062E-01   -0.19782E+00 14530   0.518E+00    0.115E+02
DAV:  14    -0.845650445490E+03    0.38873E+01   -0.85631E+00 14420   0.175E+01    0.822E+01
DAV:  15    -0.846032907043E+03   -0.38246E+00   -0.24412E+00 14340   0.553E+00    0.679E+01
DAV:  16    -0.846371544366E+03   -0.33864E+00   -0.34137E-01 15720   0.361E+00    0.706E+01
DAV:  17    -0.845588968800E+03    0.78258E+00   -0.75235E+00 14030   0.200E+01    0.608E+01
DAV:  18    -0.845920305045E+03   -0.33134E+00   -0.19955E+00 14820   0.570E+00    0.586E+01
DAV:  19    -0.845724548158E+03    0.19576E+00   -0.18569E-01 15230   0.168E+00    0.622E+01
DAV:  20    -0.847095138262E+03   -0.13706E+01   -0.45577E+00 14080   0.182E+01    0.542E+01
DAV:  21    -0.848683202427E+03   -0.15881E+01   -0.56441E+00 14170   0.814E+00    0.439E+01
DAV:  22    -0.848938419745E+03   -0.25522E+00   -0.15082E+00 14355   0.982E+00    0.495E+01
DAV:  23    -0.849042246963E+03   -0.10383E+00   -0.39960E-01 14530   0.264E+00    0.563E+01
DAV:  24    -0.849100814246E+03   -0.58567E-01   -0.14996E-01 14560   0.303E+00    0.568E+01
DAV:  25    -0.849318670876E+03   -0.21786E+00   -0.22016E+00 14390   0.972E+00    0.600E+01
DAV:  26    -0.849311469667E+03    0.72012E-02   -0.45833E-01 14260   0.206E+00    0.659E+01
DAV:  27    -0.848999444325E+03    0.31203E+00   -0.18940E-01 14390   0.591E+00    0.629E+01
DAV:  28    -0.848423029205E+03    0.57642E+00   -0.81133E-01 13870   0.963E+00    0.558E+01
DAV:  29    -0.848501703734E+03   -0.78675E-01   -0.35895E-01 13650   0.219E+00    0.447E+01
DAV:  30    -0.848520466857E+03   -0.18763E-01   -0.90390E-02 15430   0.236E+00    0.412E+01
DAV:  31    -0.848616627314E+03   -0.96160E-01   -0.14152E-01 15040   0.276E+00    0.382E+01
DAV:  32    -0.848714271556E+03   -0.97644E-01   -0.78340E-02 14770   0.187E+00    0.368E+01
DAV:  33    -0.848700480125E+03    0.13791E-01   -0.57997E-02 14660   0.197E+00    0.369E+01
DAV:  34    -0.848677426042E+03    0.23054E-01   -0.17569E-01 14410   0.365E+00    0.342E+01
DAV:  35    -0.848642930513E+03    0.34496E-01   -0.18210E-01 15070   0.220E+00    0.288E+01
DAV:  36    -0.848651538978E+03   -0.86085E-02   -0.47889E-02 13900   0.655E-01    0.274E+01
DAV:  37    -0.848653166107E+03   -0.16271E-02   -0.65954E-03 16480   0.316E-01    0.269E+01
DAV:  38    -0.848635435174E+03    0.17731E-01   -0.32872E-02 15015   0.105E+00    0.246E+01
DAV:  39    -0.848622893215E+03    0.12542E-01   -0.22090E-02 15120   0.874E-01    0.221E+01
DAV:  40    -0.848605944330E+03    0.16949E-01   -0.33033E-02 15600   0.118E+00    0.186E+01
DAV:  41    -0.848617850203E+03   -0.11906E-01   -0.21809E-02 15110   0.680E-01    0.138E+01
DAV:  42    -0.848615569451E+03    0.22808E-02   -0.22135E-02 15270   0.851E-01    0.114E+01
DAV:  43    -0.848613837276E+03    0.17322E-02   -0.10114E-02 15510   0.508E-01    0.957E+00
DAV:  44    -0.848612473429E+03    0.13638E-02   -0.78946E-03 15620   0.588E-01    0.739E+00
DAV:  45    -0.848615769779E+03   -0.32964E-02   -0.32395E-03 15400   0.207E-01    0.690E+00
DAV:  46    -0.848618218471E+03   -0.24487E-02   -0.12103E-03 14330   0.177E-01    0.663E+00
DAV:  47    -0.848631149715E+03   -0.12931E-01   -0.10065E-02 14640   0.505E-01    0.467E+00
DAV:  48    -0.848635867244E+03   -0.47175E-02   -0.37123E-03 15340   0.320E-01    0.463E+00
DAV:  49    -0.848639113750E+03   -0.32465E-02   -0.96218E-04 14930   0.155E-01    0.462E+00
DAV:  50    -0.848644292382E+03   -0.51786E-02   -0.61818E-03 14050   0.616E-01    0.438E+00
DAV:  51    -0.848646010984E+03   -0.17186E-02   -0.28536E-03 14960   0.235E-01    0.358E+00
DAV:  52    -0.848650768121E+03   -0.47571E-02   -0.17236E-02 14850   0.985E-01    0.416E+00
DAV:  53    -0.848654973912E+03   -0.42058E-02   -0.80478E-03 14940   0.449E-01    0.419E+00
DAV:  54    -0.848657169073E+03   -0.21952E-02   -0.15478E-03 14840   0.193E-01    0.415E+00
DAV:  55    -0.848659916329E+03   -0.27473E-02   -0.89913E-04 13450   0.257E-01    0.404E+00
DAV:  56    -0.848662627219E+03   -0.27109E-02   -0.16692E-03 14970   0.296E-01    0.337E+00
DAV:  57    -0.848663672211E+03   -0.10450E-02   -0.13483E-03 15000   0.200E-01    0.264E+00
DAV:  58    -0.848664215797E+03   -0.54359E-03   -0.23802E-04 11230   0.789E-02    0.241E+00
DAV:  59    -0.848665987735E+03   -0.17719E-02   -0.44555E-04 11610   0.178E-01    0.211E+00
DAV:  60    -0.848669792381E+03   -0.38046E-02   -0.14280E-03 14150   0.361E-01    0.172E+00
DAV:  61    -0.848670995793E+03   -0.12034E-02   -0.89814E-04 12480   0.153E-01    0.145E+00
DAV:  62    -0.848670024144E+03    0.97165E-03   -0.86524E-04 12550   0.218E-01    0.117E+00
DAV:  63    -0.848670308831E+03   -0.28469E-03   -0.23805E-04 11530   0.626E-02    0.748E-01
DAV:  64    -0.848671557676E+03   -0.12488E-02   -0.25398E-04 10780   0.157E-01    0.433E-01
DAV:  65    -0.848673912208E+03   -0.23545E-02   -0.10293E-03 12980   0.322E-01    0.106E+00
DAV:  66    -0.848675603690E+03   -0.16915E-02   -0.10545E-03 13140   0.254E-01    0.123E+00
DAV:  67    -0.848676168097E+03   -0.56441E-03   -0.37687E-04 11110   0.997E-02    0.117E+00
DAV:  68    -0.848676517125E+03   -0.34903E-03   -0.71168E-05  9730   0.642E-02    0.114E+00
DAV:  69    -0.848676772587E+03   -0.25546E-03   -0.41741E-05  7810   0.464E-02    0.110E+00
DAV:  70    -0.848678332740E+03   -0.15602E-02   -0.63455E-04 11690   0.283E-01    0.852E-01
DAV:  71    -0.848679756271E+03   -0.14235E-02   -0.10879E-03 13830   0.326E-01    0.601E-01
DAV:  72    -0.848680122253E+03   -0.36598E-03   -0.61103E-04 11810   0.107E-01    0.196E-01
DAV:  73    -0.848680380827E+03   -0.25857E-03   -0.87586E-05  9930   0.805E-02    0.314E-01
DAV:  74    -0.848680961259E+03   -0.58043E-03   -0.27907E-04 10870   0.176E-01    0.449E-01
DAV:  75    -0.848681662584E+03   -0.70132E-03   -0.89548E-04 12840   0.288E-01    0.552E-01
DAV:  76    -0.848681886462E+03   -0.22388E-03   -0.53893E-04 11720   0.100E-01    0.583E-01
DAV:  77    -0.848682026216E+03   -0.13975E-03   -0.87500E-05  9230   0.959E-02    0.559E-01
DAV:  78    -0.848682100591E+03   -0.74374E-04   -0.76995E-05  9110   0.486E-02    0.541E-01
DAV:  79    -0.848682268407E+03   -0.16782E-03   -0.19778E-04 10090   0.152E-01    0.471E-01
DAV:  80    -0.848682304903E+03   -0.36495E-04   -0.73264E-05  9170   0.407E-02    0.406E-01
DAV:  81    -0.848682323484E+03   -0.18581E-04   -0.94236E-06  5810   0.275E-02    0.378E-01
DAV:  82    -0.848682320324E+03    0.31600E-05   -0.67918E-06  5700   0.273E-02
```

For each point the next listing has VASP's last cycle, its energy in eV and its stress, and then the largest force. The stress is in kbar, in the order xx, yy, zz, xy, yz, zx, and is positive in compression. Below, stresses are multiplied by −0.1, to be in GPa and positive in tension, and are put in the order xx, yy, zz, yz, xz, xy.

```
point 1
DAV:  82    -0.848682320324E+03    0.31600E-05   -0.67918E-06  5700   0.273E-02
   1 F= -.84868232E+03 E0= -.84868232E+03  d E =-.370944E-25  mag=    -0.0007
  in kB      -1.03098    -1.19070    -8.66461     0.00000     0.00000     0.76257
  largest force 194.5 meV/Å
point 2
DAV:  42    -0.848630430227E+03    0.23952E-05   -0.46960E-07  5150   0.485E-03
   1 F= -.84863043E+03 E0= -.84863043E+03  d E =-.154434E-26  mag=    -0.0000
  in kB       7.50994     7.45912    -1.33496     0.00000     0.00000     0.70931
  largest force 212.3 meV/Å
point 3
DAV:  30    -0.848706349755E+03    0.57637E-06   -0.44609E-06  6930   0.913E-03
   1 F= -.84870635E+03 E0= -.84870635E+03  d E =-.282424E-14  mag=    -0.0000
  in kB      -1.92593    -2.83786    -1.48221     0.00000     0.00000    -0.12112
  largest force 92.3 meV/Å
point 4
DAV:  22    -0.848708396999E+03    0.17239E-05   -0.83978E-06  7230   0.112E-02
   1 F= -.84870840E+03 E0= -.84870840E+03  d E =-.928454E-14  mag=    -0.0000
  in kB      -2.62020    -2.54755     0.13533     0.00000     0.00000    -0.20025
  largest force 81.6 meV/Å
point 5
DAV:  20    -0.848720235262E+03   -0.25986E-05   -0.71177E-06  7590   0.103E-02
   1 F= -.84872024E+03 E0= -.84872024E+03  d E =-.958752E-38  mag=    -0.0000
  in kB      -2.13960    -1.81110    -3.00719     0.00000     0.00000     0.07524
  largest force 32.7 meV/Å
point 6
DAV:  15    -0.848721501831E+03   -0.21127E-05   -0.75060E-06  7030   0.102E-02
   1 F= -.84872150E+03 E0= -.84872150E+03  d E =-.908559E-42  mag=    -0.0000
  in kB      -2.33239    -2.37228    -2.59528     0.00000     0.00000     0.04969
  largest force 18.2 meV/Å
point 7
DAV:  13    -0.848722098295E+03   -0.26073E-05   -0.43298E-06  6850   0.980E-03
   1 F= -.84872210E+03 E0= -.84872210E+03  d E =-.473326E-11  mag=    -0.0000
  in kB      -2.33246    -2.32944    -2.06119     0.00000     0.00000    -0.01885
  largest force 8.2 meV/Å
point 8
DAV:   6    -0.848722115368E+03   -0.21105E-05   -0.18031E-06  5610   0.842E-03
   1 F= -.84872212E+03 E0= -.84872212E+03  d E =-.475037E-11  mag=    -0.0000
  in kB      -2.33093    -2.33281    -2.05990     0.00000     0.00000    -0.01971
  largest force 8.4 meV/Å
point 9
DAV:  16    -0.848722184889E+03   -0.70147E-06   -0.79498E-06  6210   0.732E-03
   1 F= -.84872218E+03 E0= -.84872218E+03  d E =-.867196E-42  mag=    -0.0000
  in kB      -2.36466    -2.33718    -2.17300    -0.00000     0.00000     0.01902
  largest force 7.8 meV/Å
point 10
DAV:   9    -0.848722256404E+03   -0.25874E-05   -0.84725E-06  6970   0.137E-02
   1 F= -.84872226E+03 E0= -.84872226E+03  d E =-.357027E-42  mag=    -0.0000
  in kB      -2.34720    -2.34897    -2.19030     0.00000     0.00000     0.00241
  largest force 8.2 meV/Å
point 11
DAV:   9    -0.848722237048E+03   -0.26103E-05   -0.10139E-05  6880   0.132E-02
   1 F= -.84872224E+03 E0= -.84872224E+03  d E =-.126124E-42  mag=    -0.0000
  in kB      -2.36311    -2.35699    -2.20893     0.00000     0.00000    -0.02986
  largest force 14.1 meV/Å
point 12
DAV:  14    -0.848722272812E+03    0.94786E-06   -0.42664E-07  4870   0.580E-03
   1 F= -.84872227E+03 E0= -.84872227E+03  d E =-.205912E-42  mag=    -0.0000
  in kB      -2.37001    -2.36372    -2.20950     0.00000     0.00000    -0.03355
  largest force 2.7 meV/Å
point 13
DAV:  14    -0.848722200491E+03   -0.17401E-05   -0.92428E-06  7010   0.881E-03
   1 F= -.84872220E+03 E0= -.84872220E+03  d E =-.852590E-42  mag=    -0.0000
  in kB      -2.37345    -2.40053    -2.13705    -0.00000     0.00000     0.02566
  largest force 20.2 meV/Å
point 14
DAV:  15    -0.848722352653E+03   -0.26946E-05   -0.30860E-06  6270   0.947E-03
   1 F= -.84872235E+03 E0= -.84872235E+03  d E =-.289570E-42  mag=    -0.0000
  in kB      -2.36073    -2.35815    -2.18818     0.00000     0.00000    -0.02135
  largest force 4.5 meV/Å
point 15
DAV:  14    -0.848722371459E+03   -0.15303E-05   -0.50945E-07  5100   0.631E-03
   1 F= -.84872237E+03 E0= -.84872237E+03  d E =-.246188E-42  mag=    -0.0000
  in kB      -2.36028    -2.36937    -2.16610    -0.00000     0.00000     0.00888
  largest force 5.9 meV/Å
point 16
DAV:  14    -0.848722397245E+03   -0.26314E-05   -0.66861E-07  5220   0.895E-03
   1 F= -.84872240E+03 E0= -.84872240E+03  d E =-.265613E-42  mag=    -0.0000
  in kB      -2.36092    -2.35550    -2.16056     0.00000     0.00000    -0.00496
  largest force 3.8 meV/Å
point 17
DAV:  16    -0.848722412694E+03    0.18025E-05   -0.87323E-07  5080   0.720E-03
   1 F= -.84872241E+03 E0= -.84872241E+03  d E =-.267170E-42  mag=    -0.0000
  in kB      -2.36259    -2.36169    -2.16304     0.00000     0.00000    -0.00431
  largest force 4.9 meV/Å
```

The last point's cell, and its atoms' positions in Å and forces in eV/Å, follow. The atoms are in the order 32 O, 8 Se, 10 Ba and 4 Eu.

```
  volume of cell :      948.52
      direct lattice vectors                 reciprocal lattice vectors
     8.905181260 -0.000000000  0.006444945     0.112267335  0.000000000  0.037088991
    -0.000000000  9.153676468 -0.000000000    -0.000000000  0.109245723  0.000000000
    -3.843234407 -0.000000000 11.633362733    -0.000062197  0.000000000  0.085939121

 POSITION                                       TOTAL-FORCE (eV/Angst)
 -----------------------------------------------------------------------------------
     -1.58676      0.89313      5.85377         0.000256     -0.000036     -0.000271
      2.95629      5.36309      5.97228        -0.000375     -0.000243     -0.000244
      2.10565      0.78625      5.66752         0.000375     -0.000243      0.000244
      6.64871      5.46997      5.78604        -0.000256     -0.000036      0.000271
      6.84326      8.05554      3.48405         0.000281     -0.000162      0.000164
      1.90308      2.92784      8.11533        -0.000405      0.000054     -0.000032
      3.05771      3.00957      3.51883        -0.000520     -0.000202      0.000263
     -1.79243      7.97311      8.16160         0.000118      0.000185     -0.000484
      3.15886      7.50468      3.52448         0.000405      0.000054      0.000032
     -1.78132      3.47870      8.15576        -0.000281     -0.000162     -0.000164
      6.85438      3.39628      3.47821        -0.000118      0.000185      0.000484
      2.00424      7.58641      8.12098         0.000520     -0.000202     -0.000263
      4.33465      7.71335      9.33176        -0.000036      0.000065     -0.000671
      0.72730      3.13651      2.30805         0.000036      0.000065      0.000671
      4.27784      3.19020      9.20410         0.000464      0.000011      0.000054
      0.78411      7.76704      2.43571        -0.000464      0.000011     -0.000054
     -0.12159      8.07075     10.22260        -0.000363     -0.000423      0.000653
      5.18354      3.49391      1.41721         0.000363     -0.000423     -0.000653
     -0.15168      3.44829     10.26903         0.000272      0.000664     -0.000623
      5.21363      8.02512      1.37077        -0.000272      0.000664      0.000623
      6.66949      1.39682      1.82151         0.000011     -0.000208     -0.000422
      2.40194      5.00154      9.63579        -0.000234     -0.000032      0.000099
      2.66000      0.42470      2.00402         0.000234     -0.000032     -0.000099
     -1.60755      5.97366      9.81830        -0.000011     -0.000208      0.000422
      6.75517      5.99642      1.88489        -0.000419     -0.000027     -0.000255
      2.49942      0.43284      9.72076         0.000263      0.000156     -0.000308
      2.56252      5.00968      1.91904        -0.000263      0.000156      0.000308
     -1.69322      1.41958      9.75492         0.000419     -0.000027      0.000255
      0.29244      7.27778      5.71550        -0.000060     -0.000177     -0.000609
      4.75315      8.12964      6.03485        -0.000355      0.000147     -0.000449
      4.76951      2.70094      5.92431         0.000060     -0.000177      0.000609
      0.30880      3.55280      5.60495         0.000355      0.000147      0.000449
     -1.76919      3.11564      9.85107         0.000144     -0.000143      0.000363
      2.41033      7.88980      2.01726         0.000648      0.000292     -0.000059
      2.69647      7.89349      9.67393         0.000442     -0.000131     -0.000129
      6.80368      3.08318      1.77403         0.000158      0.000179     -0.000024
      2.65162      3.31296      9.62254        -0.000648      0.000292      0.000059
      6.83114      7.69247      1.78874        -0.000144     -0.000143     -0.000363
     -1.74173      7.66002      9.86578        -0.000158      0.000179      0.000024
      2.36548      3.31665      1.96588        -0.000442     -0.000131      0.000129
      4.87554      5.49292      7.88003        -0.000101     -0.000016      0.000046
      0.18641      0.91608      3.75978         0.000101     -0.000016     -0.000046
      5.00512      0.85832      7.95773        -0.000227     -0.000217     -0.000173
      0.05683      5.43516      3.68208         0.000227     -0.000217      0.000173
      0.61102      5.69067     11.62209         0.000123      0.000124     -0.000361
      4.45093      1.11383      0.01772        -0.000123      0.000124      0.000361
      0.34966      5.36472      7.66232        -0.000152     -0.000433     -0.000037
      4.71228      0.78788      3.97749         0.000152     -0.000433      0.000037
      0.34096      0.69900      7.75423         0.000346      0.000096     -0.000428
      4.72099      5.27584      3.88558        -0.000346      0.000096      0.000428
      2.52639      3.08030      5.83390         0.002522      0.002292     -0.000565
      2.53556      7.65714      5.80591        -0.002522      0.002292      0.000565
     -1.91580      3.16082      5.83001         0.004546     -0.001817     -0.000640
      6.97774      7.73766      5.80980        -0.004546     -0.001817      0.000640
 -----------------------------------------------------------------------------------
    total drift:                               -0.000004      0.007921      0.000007
```

This is the unstrained structure of polymorph S1. Reduced by its symmetry, with the conventional cell in Å and degrees and one atom of each site, it is:

```
P21; a 8.905, b 9.154, c 12.252, α 90.0, β 108.2, γ 90.0
Ba 2a 0.840 0.600 0.677
Ba 2a 0.857 0.094 0.684
Ba 2a 0.500 0.622 0.999
Ba 2a 0.323 0.586 0.658
Ba 2a 0.326 0.076 0.666
Eu 2a 0.500 0.337 0.501
Eu 2a 0.001 0.345 0.501
Se 2a 0.167 0.340 0.847
Se 2a 0.345 0.862 0.173
Se 2a 0.662 0.862 0.831
Se 2a 0.830 0.337 0.152
O 2a 0.039 0.098 0.503
O 2a 0.553 0.586 0.513
O 2a 0.897 0.880 0.299
O 2a 0.515 0.320 0.697
O 2a 0.474 0.329 0.302
O 2a 0.101 0.871 0.702
O 2a 0.833 0.843 0.802
O 2a 0.822 0.349 0.791
O 2a 0.365 0.882 0.879
O 2a 0.364 0.377 0.883
O 2a 0.816 0.153 0.156
O 2a 0.627 0.546 0.828
O 2a 0.828 0.655 0.162
O 2a 0.641 0.047 0.835
O 2a 0.245 0.795 0.491
O 2a 0.757 0.888 0.518
Ba has 8 or 10 O at 2.70–3.27 Å; Eu has 6 O at 2.27–2.38 Å; Se has 3 O at 1.68–1.73 Å.
```

Tensors and directions refer to the frame that has x along a and y along b. In it the conventional cell's vectors, in Å, are:

```
a = 8.9052 0.0000 0.0064
b = 0.0000 9.1537 0.0000
c = -3.8432 0.0000 11.6334
```

### The strained cells

Hooke's law in Voigt's notation is σ = C ε, where the indices 1 to 6 stand for xx, yy, zz, yz, xz and xy, and a shear is the engineering strain, twice the tensor's entry. The symmetry of this cell leaves 13 independent constants. Each strain gives six stresses, and 4 strains fix them all. Each is taken with both signs, and half the difference of the two stresses is used, which cancels the stress at rest and the term of second order. In each run the first point has the atoms carried along by the strain, and the later ones relax them at a fixed cell. The last geometry is calculated again, from its own orbitals, since the stress settles later than the energy. The forces' change between such repeats is their noise, and can take them a little over the limit.

Strain 1 is ε₁ = 1%.

```
point 1
DAV: 103    -0.848499313250E+03   -0.67044E-05   -0.37636E-05  6910   0.219E-02
   1 F= -.84849931E+03 E0= -.84849931E+03  d E =-.136271E-33  mag=    -0.0008
  in kB     -25.83336    -7.86533    -7.22893     0.00000     0.00000    -0.36883
  largest force 452.1 meV/Å
point 2
DAV: 144    -0.848641316483E+03   -0.99390E-05   -0.87519E-06  5830   0.164E-02
   1 F= -.84864132E+03 E0= -.84864132E+03  d E =-.355907E-30  mag=     0.0006
  in kB     -12.32126    -5.73464    -5.33303     0.00000     0.00000    -0.55247
  largest force 197.3 meV/Å
point 3
DAV:  30    -0.848650864498E+03    0.14810E-05   -0.15325E-06  5960   0.766E-03
   1 F= -.84865086E+03 E0= -.84865086E+03  d E =-.395544E-33  mag=    -0.0000
  in kB     -13.41123    -5.98588    -4.76192     0.00000     0.00000    -0.45898
  largest force 116.3 meV/Å
point 4
DAV:  54    -0.848654221577E+03   -0.96126E-06   -0.76819E-07  5270   0.507E-03
   1 F= -.84865422E+03 E0= -.84865422E+03  d E =-.963103E-33  mag=    -0.0000
  in kB     -13.02745    -5.63563    -4.59577     0.00000     0.00000    -0.40042
  largest force 10.1 meV/Å
point 5
DAV: 108    -0.848682854339E+03   -0.52111E-05   -0.18055E-05  6170   0.198E-02
   1 F= -.84868285E+03 E0= -.84868285E+03  d E =-.115836E-31  mag=    -0.0027
  in kB     -12.84180    -6.07631    -4.05336     0.00000     0.00000    -0.42853
  largest force 49.5 meV/Å
point 6
DAV:  24    -0.848690174657E+03   -0.55223E-06   -0.13304E-06  5990   0.638E-03
   1 F= -.84869017E+03 E0= -.84869017E+03  d E =-.859970E-32  mag=    -0.0000
  in kB     -12.70467    -6.83593    -4.83730     0.00000     0.00000    -0.50611
  largest force 34.5 meV/Å
point 7
DAV:  21    -0.848691420495E+03    0.98161E-06   -0.91545E-07  5530   0.585E-03
   1 F= -.84869142E+03 E0= -.84869142E+03  d E =-.552544E-32  mag=    -0.0000
  in kB     -12.76084    -6.78662    -4.61935     0.00000     0.00000    -0.36933
  largest force 14.3 meV/Å
point 8
DAV:  26    -0.848691920459E+03    0.18425E-05   -0.16546E-06  5750   0.834E-03
   1 F= -.84869192E+03 E0= -.84869192E+03  d E =-.154690E-34  mag=    -0.0000
  in kB     -12.80390    -6.59087    -4.60521     0.00000     0.00000    -0.32264
  largest force 8.6 meV/Å
point 9
DAV:  17    -0.848692280257E+03   -0.63037E-06   -0.55521E-07  5250   0.384E-03
   1 F= -.84869228E+03 E0= -.84869228E+03  d E =-.142367E-34  mag=    -0.0000
  in kB     -12.74777    -6.65377    -4.58288     0.00000     0.00000    -0.27335
  largest force 5.4 meV/Å
point 10
DAV:  18    -0.848692494830E+03   -0.64894E-06   -0.82788E-07  5240   0.498E-03
   1 F= -.84869249E+03 E0= -.84869249E+03  d E =-.333976E-34  mag=    -0.0000
  in kB     -12.76236    -6.71846    -4.62489     0.00000     0.00000    -0.29812
  largest force 2.1 meV/Å
point 11
DAV:  19    -0.848692847916E+03   -0.14025E-05   -0.27970E-07  4820   0.331E-03
   1 F= -.84869285E+03 E0= -.84869285E+03  d E =-.221497E-34  mag=    -0.0000
  in kB     -12.75266    -6.73600    -4.62418     0.00000     0.00000    -0.29766
  largest force 3.4 meV/Å
```

The last point's cell, positions and forces are:

```
  volume of cell :      958.01
      direct lattice vectors                 reciprocal lattice vectors
     8.994233100  0.000000000  0.006444900     0.111155777 -0.000000000  0.037088990
     0.000000000  9.153676500  0.000000000    -0.000000000  0.109245722  0.000000000
    -3.881666700 -0.000000000 11.633362700    -0.000061580  0.000000000  0.085939121

 POSITION                                       TOTAL-FORCE (eV/Angst)
 -----------------------------------------------------------------------------------
     -1.61177      0.89407      5.86006        -0.000911      0.000182      0.000234
      2.98580      5.36225      5.98203         0.002571      0.000151      0.002179
      2.12677      0.78541      5.65778        -0.002571      0.000151     -0.002179
      6.72434      5.47090      5.77975         0.000911      0.000182     -0.000234
      6.91337      8.06547      3.48693        -0.000507     -0.000219      0.001291
      1.91734      2.92537      8.11012        -0.000607      0.000072      0.000944
      3.09622      3.01087      3.52295         0.000159      0.000199     -0.001236
     -1.81190      7.97447      8.16138         0.000218     -0.000120     -0.000566
      3.19523      7.50221      3.52969         0.000607      0.000072     -0.000944
     -1.80080      3.48863      8.15288         0.000507     -0.000219     -0.001291
      6.92446      3.39763      3.47843        -0.000218     -0.000120      0.000566
      2.01635      7.58771      8.11686        -0.000159      0.000199      0.001236
      4.35767      7.72189      9.31415         0.000205     -0.000357     -0.000191
      0.75490      3.14505      2.32565        -0.000205     -0.000357      0.000191
      4.30026      3.19225      9.18856        -0.000130      0.000041     -0.000346
      0.81231      7.76908      2.45125         0.000130      0.000041      0.000346
     -0.12846      8.07418     10.21709        -0.000884      0.000575      0.000236
      5.24103      3.49734      1.42272         0.000884      0.000575     -0.000236
     -0.15804      3.44564     10.26105         0.000027     -0.000118      0.000701
      5.27061      8.02248      1.37876        -0.000027     -0.000118     -0.000701
      6.71921      1.39586      1.82318        -0.000989      0.000438      0.000284
      2.41625      4.99776      9.63370         0.000423     -0.000225     -0.000133
      2.69631      0.42092      2.00611        -0.000423     -0.000225      0.000133
     -1.60664      5.97270      9.81663         0.000989      0.000438     -0.000284
      6.81454      5.99653      1.89991         0.000235     -0.000115     -0.000028
      2.51119      0.43180      9.71975         0.000042      0.000153     -0.000164
      2.60138      5.00864      1.92005        -0.000042      0.000153      0.000164
     -1.70197      1.41969      9.73990        -0.000235     -0.000115      0.000028
      0.29373      7.29482      5.72032        -0.000324     -0.000384     -0.000949
      4.80142      8.11486      6.02896        -0.000512      0.000024      0.000611
      4.81883      2.71799      5.91949         0.000324     -0.000384      0.000949
      0.31115      3.53802      5.61085         0.000512      0.000024     -0.000611
     -1.77719      3.11472      9.84531        -0.000483      0.000368     -0.000713
      2.43837      7.88751      2.02635        -0.000513     -0.000074     -0.000135
      2.71936      7.89474      9.66515         0.000017     -0.000279     -0.000426
      6.86112      3.08071      1.77580         0.000723     -0.001172      0.000237
      2.67420      3.31067      9.61346         0.000513     -0.000074      0.000135
      6.88976      7.69156      1.79450         0.000483      0.000368      0.000713
     -1.74856      7.65755      9.86401        -0.000723     -0.001172     -0.000237
      2.39321      3.31790      1.97466        -0.000017     -0.000279      0.000426
      4.92342      5.49292      7.87126        -0.000785     -0.000096     -0.000033
      0.18914      0.91608      3.76855         0.000785     -0.000096      0.000033
      5.06805      0.85915      7.95580        -0.000928      0.000311      0.000143
      0.04451      5.43599      3.68400         0.000928      0.000311     -0.000143
      0.61688      5.68762     11.62140        -0.000291      0.000058     -0.000656
      4.49569      1.11078      0.01841         0.000291      0.000058      0.000656
      0.35640      5.36011      7.65952         0.001054      0.000042      0.000100
      4.75617      0.78327      3.98029        -0.001054      0.000042     -0.000100
      0.34498      0.69365      7.74569         0.000951     -0.000030      0.000195
      4.76758      5.27049      3.89411        -0.000951     -0.000030     -0.000195
      2.55272      3.07925      5.83368         0.000855      0.000318     -0.002106
      2.55985      7.65609      5.80613        -0.000855      0.000318      0.002106
     -1.93447      3.16028      5.82855         0.000193      0.000257     -0.000617
      7.04703      7.73712      5.81125        -0.000193      0.000257      0.000617
 -----------------------------------------------------------------------------------
    total drift:                               -0.000003      0.005036      0.000004
```

Strain 1 reversed is ε₁ = −1%.

```
point 1
DAV: 104    -0.848572897848E+03    0.83749E-05   -0.16484E-05  6050   0.172E-02
   1 F= -.84857290E+03 E0= -.84857290E+03  d E =-.325917E-21  mag=     0.0043
  in kB      20.06198     6.89997     5.04926     0.00000     0.00000     0.58903
  largest force 494.8 meV/Å
point 2
DAV:  58    -0.848647225673E+03    0.23213E-05   -0.16173E-05  8180   0.151E-02
   1 F= -.84864723E+03 E0= -.84864723E+03  d E =-.226267E-16  mag=     0.0000
  in kB      10.21705     1.14110     0.11652     0.00000     0.00000     0.33538
  largest force 87.1 meV/Å
point 3
DAV:  35    -0.848650190120E+03    0.36804E-06   -0.10916E-05  6690   0.113E-02
   1 F= -.84865019E+03 E0= -.84865019E+03  d E =-.111890E-15  mag=    -0.0000
  in kB       9.18777     1.68729     0.68567     0.00000     0.00000     0.55281
  largest force 41.8 meV/Å
point 4
DAV:  81    -0.848657411654E+03   -0.41183E-05   -0.86685E-05  7340   0.293E-02
   1 F= -.84865741E+03 E0= -.84865741E+03  d E =-.249482E-17  mag=    -0.0024
  in kB       7.32850     2.28754     1.04838     0.00000     0.00000     0.63069
  largest force 140.1 meV/Å
point 5
DAV:  31    -0.848684451217E+03    0.15299E-05   -0.23486E-06  6140   0.791E-03
   1 F= -.84868445E+03 E0= -.84868445E+03  d E =-.112041E-19  mag=    -0.0000
  in kB       9.33762     1.71814     0.12606     0.00000     0.00000     0.34432
  largest force 67.5 meV/Å
point 6
DAV:  33    -0.848686768687E+03   -0.11777E-05   -0.26836E-06  6020   0.703E-03
   1 F= -.84868677E+03 E0= -.84868677E+03  d E =-.287169E-17  mag=    -0.0000
  in kB       9.47714     2.16566     0.60346     0.00000     0.00000     0.50303
  largest force 21.7 meV/Å
point 7
DAV:  16    -0.848687141037E+03   -0.23368E-05   -0.54245E-06  6720   0.934E-03
   1 F= -.84868714E+03 E0= -.84868714E+03  d E =-.281507E-17  mag=    -0.0000
  in kB       9.19581     1.98932     0.55951     0.00000     0.00000     0.45140
  largest force 12.2 meV/Å
point 8
DAV:  17    -0.848687246475E+03    0.10279E-05   -0.80865E-07  5330   0.603E-03
   1 F= -.84868725E+03 E0= -.84868725E+03  d E =-.162636E-17  mag=    -0.0000
  in kB       9.20457     2.00730     0.55606     0.00000     0.00000     0.43450
  largest force 5.8 meV/Å
point 9
DAV:  14    -0.848687297929E+03   -0.19157E-05   -0.98894E-07  5400   0.604E-03
   1 F= -.84868730E+03 E0= -.84868730E+03  d E =-.198838E-17  mag=    -0.0000
  in kB       9.22371     2.01301     0.57789     0.00000     0.00000     0.44026
  largest force 6.6 meV/Å
point 10
DAV:  15    -0.848687337688E+03   -0.22887E-05   -0.10577E-06  5410   0.619E-03
   1 F= -.84868734E+03 E0= -.84868734E+03  d E =-.242494E-17  mag=    -0.0000
  in kB       9.21444     2.00873     0.58480     0.00000     0.00000     0.43962
  largest force 6.0 meV/Å
point 11
DAV:  17    -0.848687392972E+03   -0.47764E-06   -0.23503E-06  5640   0.536E-03
   1 F= -.84868739E+03 E0= -.84868739E+03  d E =-.226211E-17  mag=    -0.0000
  in kB       9.21484     1.99443     0.58499     0.00000     0.00000     0.43704
  largest force 1.8 meV/Å
point 12
DAV:  14    -0.848687425709E+03   -0.84675E-06   -0.26958E-07  4630   0.395E-03
   1 F= -.84868743E+03 E0= -.84868743E+03  d E =-.240524E-17  mag=    -0.0000
  in kB       9.22116     1.99179     0.58411     0.00000     0.00000     0.43593
  largest force 1.7 meV/Å
```

The last point's cell, positions and forces are:

```
  volume of cell :      939.04
      direct lattice vectors                 reciprocal lattice vectors
     8.816129500  0.000000000  0.006444900     0.113401348  0.000000000  0.037088991
    -0.000000000  9.153676500  0.000000000    -0.000000000  0.109245722  0.000000000
    -3.804802100 -0.000000000 11.633362700    -0.000062825 -0.000000000  0.085939121

 POSITION                                       TOTAL-FORCE (eV/Angst)
 -----------------------------------------------------------------------------------
     -1.56361      0.89180      5.84918         0.000087     -0.000232     -0.000248
      2.93520      5.36407      5.97177         0.000166     -0.000114     -0.000050
      2.07612      0.78723      5.66804        -0.000166     -0.000114      0.000050
      6.57494      5.46864      5.79063        -0.000087     -0.000232      0.000248
      6.77323      8.04598      3.48092         0.000090      0.000267      0.000062
      1.88906      2.93033      8.11934        -0.000216     -0.000016      0.000257
      3.02217      3.01003      3.51612        -0.000007      0.000078     -0.000121
     -1.77204      7.96952      8.16227        -0.000030     -0.000075     -0.000276
      3.12226      7.50716      3.52047         0.000216     -0.000016     -0.000257
     -1.76190      3.46914      8.15889        -0.000090      0.000267     -0.000062
      6.78336      3.39268      3.47754         0.000030     -0.000075      0.000276
      1.98916      7.58686      8.12369         0.000007      0.000078      0.000121
      4.30890      7.70601      9.34693        -0.000049     -0.000042     -0.000062
      0.70243      3.12917      2.29288         0.000049     -0.000042      0.000062
      4.25433      3.18679      9.22057        -0.000027     -0.000030     -0.000167
      0.75700      7.76363      2.41924         0.000027     -0.000030      0.000167
     -0.11406      8.06768     10.22843        -0.000033      0.000044     -0.000101
      5.12539      3.49085      1.41138         0.000033      0.000044      0.000101
     -0.14409      3.45149     10.27567        -0.000087      0.000162     -0.000031
      5.15541      8.02833      1.36414         0.000087      0.000162      0.000031
      6.61875      1.39767      1.81665         0.000060      0.000072     -0.000094
      2.38705      5.00482      9.63801         0.000065      0.000131     -0.000043
      2.62428      0.42798      2.00180        -0.000065      0.000131      0.000043
     -1.60743      5.97451      9.82316        -0.000060      0.000072      0.000094
      6.69487      5.99681      1.87020        -0.000091      0.000082      0.000208
      2.48504      0.43389      9.72213        -0.000081     -0.000068      0.000009
      2.52629      5.01073      1.91768         0.000081     -0.000068     -0.000009
     -1.68354      1.41997      9.76961         0.000091      0.000082     -0.000208
      0.29070      7.26072      5.70999         0.000317     -0.001090     -0.000389
      4.70462      8.14473      6.04115        -0.000340      0.001014      0.000413
      4.72063      2.68388      5.92982        -0.000317     -0.001090      0.000389
      0.30670      3.56789      5.59865         0.000340      0.001014     -0.000413
     -1.76019      3.11712      9.85698         0.000079      0.000044      0.000246
      2.38346      7.89161      2.00835         0.000216      0.000118      0.000012
      2.67119      7.89253      9.68132         0.000106     -0.000129     -0.000043
      6.74537      3.08546      1.77138         0.000100     -0.000114      0.000074
      2.62787      3.31477      9.63146        -0.000216      0.000118     -0.000012
      6.77152      7.69396      1.78283        -0.000079      0.000044     -0.000246
     -1.73404      7.66230      9.86843        -0.000100     -0.000114     -0.000074
      2.34013      3.31569      1.95849        -0.000106     -0.000129      0.000043
      4.82715      5.49237      7.88924         0.000127      0.000399     -0.000373
      0.18418      0.91553      3.75057        -0.000127      0.000399      0.000373
      4.94583      0.85759      7.96122        -0.000006     -0.000537     -0.000346
      0.06550      5.43443      3.67859         0.000006     -0.000537      0.000346
      0.60558      5.69381     11.62327        -0.000271     -0.000074     -0.000221
      4.40575      1.11697      0.01654         0.000271     -0.000074      0.000221
      0.34221      5.36962      7.66544        -0.000022      0.000095     -0.000248
      4.66912      0.79278      3.97437         0.000022      0.000095      0.000248
      0.33560      0.70425      7.76136        -0.000080      0.000022     -0.000252
      4.67573      5.28109      3.87845         0.000080      0.000022      0.000252
      2.50042      3.08112      5.83512        -0.000656      0.000303      0.000130
      2.51091      7.65796      5.80469         0.000656      0.000303     -0.000130
     -1.89657      3.16094      5.83166         0.000909     -0.000310      0.001385
      6.90790      7.73778      5.80815        -0.000909     -0.000310     -0.001385
 -----------------------------------------------------------------------------------
    total drift:                               -0.000005      0.005783      0.000011
```

Strain 2 is ε₂ = 1%.

```
point 1
DAV:  43    -0.848594387060E+03    0.10764E-04   -0.97076E-05  9376   0.338E-02
   1 F= -.84859439E+03 E0= -.84859439E+03  d E =-.193036E-26  mag=    -0.0130
  in kB     -17.58554   -31.55266   -13.71221     0.00000     0.00000     0.30042
  largest force 434.5 meV/Å
point 2
DAV:  86    -0.848686169851E+03   -0.43074E-06   -0.86629E-07  5650   0.556E-03
   1 F= -.84868617E+03 E0= -.84868617E+03  d E =-.557309E-13  mag=    -0.0000
  in kB      -6.35825   -12.18019    -4.61177     0.00000     0.00000     0.25784
  largest force 40.2 meV/Å
point 3
DAV:  21    -0.848688494606E+03   -0.16147E-05   -0.45292E-06  6950   0.826E-03
   1 F= -.84868849E+03 E0= -.84868849E+03  d E =-.190832E-11  mag=    -0.0000
  in kB      -6.88940   -13.71698    -4.42271     0.00000     0.00000     0.10451
  largest force 21.6 meV/Å
point 4
DAV:  27    -0.848690124978E+03    0.19296E-05   -0.73904E-07  5470   0.706E-03
   1 F= -.84869012E+03 E0= -.84869012E+03  d E =-.246204E-12  mag=    -0.0000
  in kB      -6.55193   -12.80065    -4.20129     0.00000     0.00000     0.04577
  largest force 9.7 meV/Å
point 5
DAV:  16    -0.848690330477E+03    0.11671E-06   -0.32966E-06  6320   0.725E-03
   1 F= -.84869033E+03 E0= -.84869033E+03  d E =-.205372E-12  mag=    -0.0000
  in kB      -6.42253   -12.57708    -4.09940     0.00000     0.00000     0.20463
  largest force 7.7 meV/Å
point 6
DAV:  14    -0.848690619841E+03   -0.23963E-05   -0.29399E-06  6080   0.780E-03
   1 F= -.84869062E+03 E0= -.84869062E+03  d E =-.438449E-12  mag=    -0.0000
  in kB      -6.52710   -12.80025    -4.21208     0.00000     0.00000     0.12030
  largest force 8.6 meV/Å
point 7
DAV:  16    -0.848690666228E+03    0.13396E-05   -0.29401E-06  6350   0.854E-03
   1 F= -.84869067E+03 E0= -.84869067E+03  d E =-.415770E-12  mag=    -0.0000
  in kB      -6.53745   -12.78671    -4.16772     0.00000     0.00000     0.14026
  largest force 7.1 meV/Å
point 8
DAV:  14    -0.848690717045E+03    0.79519E-07   -0.73001E-07  4800   0.456E-03
   1 F= -.84869072E+03 E0= -.84869072E+03  d E =-.389399E-12  mag=    -0.0000
  in kB      -6.53513   -12.76152    -4.17446     0.00000     0.00000     0.13094
  largest force 3.2 meV/Å
point 9
DAV:  18    -0.848690783281E+03   -0.12200E-05   -0.58434E-06  6080   0.721E-03
   1 F= -.84869078E+03 E0= -.84869078E+03  d E =-.440380E-12  mag=    -0.0000
  in kB      -6.51855   -12.73087    -4.17047     0.00000     0.00000     0.11039
  largest force 2.7 meV/Å
point 10
DAV:  14    -0.848690810130E+03   -0.22558E-06   -0.16213E-07  4500   0.231E-03
   1 F= -.84869081E+03 E0= -.84869081E+03  d E =-.439228E-12  mag=    -0.0000
  in kB      -6.53275   -12.75016    -4.19360     0.00000     0.00000     0.10690
  largest force 2.1 meV/Å
```

The last point's cell, positions and forces are:

```
  volume of cell :      958.01
      direct lattice vectors                 reciprocal lattice vectors
     8.905181300 -0.000000000  0.006444900     0.112267334 -0.000000000  0.037088991
     0.000000000  9.245213300  0.000000000     0.000000000  0.108164081  0.000000000
    -3.843234400  0.000000000 11.633362700    -0.000062196  0.000000000  0.085939121

 POSITION                                       TOTAL-FORCE (eV/Angst)
 -----------------------------------------------------------------------------------
     -1.59683      0.90335      5.84812        -0.000148     -0.000170      0.000053
      2.94366      5.41293      5.97332        -0.000645     -0.000163     -0.000562
      2.11829      0.79033      5.66649         0.000645     -0.000163      0.000562
      6.65878      5.52595      5.79169         0.000148     -0.000170     -0.000053
      6.83144      8.15189      3.48581         0.000129     -0.000238      0.000679
      1.87399      2.95580      8.11192         0.000503     -0.000043     -0.000653
      3.07710      3.03671      3.52394         0.000107     -0.000147      0.000028
     -1.78255      8.06925      8.15875         0.000252     -0.000167      0.000293
      3.18796      7.57840      3.52789        -0.000503     -0.000043      0.000653
     -1.76949      3.52928      8.15399        -0.000129     -0.000238     -0.000679
      6.84450      3.44664      3.48106        -0.000252     -0.000167     -0.000293
      1.98485      7.65931      8.11587        -0.000107     -0.000147     -0.000028
      4.32512      7.78843      9.30917        -0.000541     -0.000234     -0.000220
      0.73683      3.16582      2.33064         0.000541     -0.000234      0.000220
      4.26197      3.21839      9.17179         0.000474     -0.000219      0.000849
      0.79998      7.84100      2.46801        -0.000474     -0.000219     -0.000849
     -0.12748      8.16156     10.23790        -0.000624     -0.000285      0.000537
      5.18942      3.53895      1.40190         0.000624     -0.000285     -0.000537
     -0.16184      3.48927     10.29132         0.000265      0.000040     -0.000562
      5.22379      8.11187      1.34849        -0.000265      0.000040      0.000562
      6.65291      1.42859      1.84152        -0.000029      0.000253      0.000296
      2.39431      5.03501      9.62658        -0.000100     -0.000237      0.000107
      2.66763      0.41240      2.01323         0.000100     -0.000237     -0.000107
     -1.59097      6.05120      9.79829         0.000029      0.000253     -0.000296
      6.74120      6.07245      1.90726         0.000774     -0.000693     -0.000818
      2.49487      0.42127      9.70884         0.000299      0.000010     -0.000300
      2.56708      5.04388      1.93097        -0.000299      0.000010      0.000300
     -1.67926      1.44984      9.73255        -0.000774     -0.000693      0.000818
      0.29161      7.35352      5.70853         0.000508      0.000179     -0.000101
      4.75295      8.20395      6.04297        -0.000398     -0.000204      0.001003
      4.77034      2.73092      5.93127        -0.000508      0.000179      0.000101
      0.30899      3.58134      5.59684         0.000398     -0.000204     -0.001003
     -1.76745      3.14578      9.84439        -0.000432      0.001311     -0.000035
      2.42169      7.96745      2.03065         0.001150      0.000233      0.000480
      2.68916      7.97182      9.66235         0.000342      0.000187     -0.000294
      6.79941      3.11500      1.78037        -0.000273     -0.000619      0.000086
      2.64026      3.34485      9.60916        -0.001150      0.000233     -0.000480
      6.82940      7.76839      1.79542         0.000432      0.001311      0.000035
     -1.73746      7.73761      9.85943         0.000273     -0.000619     -0.000086
      2.37279      3.34922      1.97745        -0.000342      0.000187      0.000294
      4.87618      5.54225      7.88271        -0.000226      0.000046     -0.000033
      0.18577      0.91964      3.75710         0.000226      0.000046      0.000033
      5.00614      0.85982      7.95611        -0.000109     -0.000381      0.000058
      0.05580      5.48242      3.68369         0.000109     -0.000381     -0.000058
      0.61016      5.74729     11.62097        -0.000112     -0.000133     -0.000043
      4.45179      1.12468      0.01884         0.000112     -0.000133      0.000043
      0.35099      5.41601      7.64457         0.000161      0.000505      0.000445
      4.71095      0.79341      3.99524        -0.000161      0.000505     -0.000445
      0.34298      0.69731      7.74555         0.000322     -0.000345     -0.000400
      4.71897      5.31991      3.89426        -0.000322     -0.000345      0.000400
      2.52613      3.10749      5.83576         0.000582      0.000862      0.001672
      2.53582      7.73010      5.80405        -0.000582      0.000862     -0.001672
     -1.91443      3.18826      5.83082         0.001509      0.000652      0.001323
      6.97638      7.81087      5.80898        -0.001509      0.000652     -0.001323
 -----------------------------------------------------------------------------------
    total drift:                               -0.000006      0.000381      0.000012
```

Strain 2 reversed is ε₂ = −1%.

```
point 1
DAV:  93    -0.848604907624E+03    0.15463E-05   -0.14021E-05  7592   0.134E-02
   1 F= -.84860491E+03 E0= -.84860491E+03  d E =-.102211E-40  mag=    -0.0005
  in kB       5.83542    21.31768     2.23935     0.00000     0.00000     0.02498
  largest force 491.2 meV/Å
point 2
DAV:  19    -0.848644102559E+03    0.20043E-05   -0.17602E-05  8240   0.129E-02
   1 F= -.84864410E+03 E0= -.84864410E+03  d E =-.180804E-11  mag=    -0.0000
  in kB       1.72392     6.37378    -0.43331     0.00000     0.00000    -0.41095
  largest force 54.1 meV/Å
point 3
DAV:  89    -0.848684060902E+03   -0.89536E-05   -0.10751E-05  5744   0.145E-02
   1 F= -.84868406E+03 E0= -.84868406E+03  d E =-.632317E-23  mag=    -0.0011
  in kB       1.80263     7.26412     0.31311     0.00000     0.00000     0.19838
  largest force 60.4 meV/Å
point 4
DAV:  99    -0.848467516517E+03   -0.16323E-05   -0.13973E-06  5704   0.794E-03
   1 F= -.84846752E+03 E0= -.84846752E+03  d E =-.256869E-40  mag=    -0.0000
  in kB       4.54893     4.33819     0.82729     0.00000     0.00000     0.01615
  largest force 70.3 meV/Å
point 5
DAV:  93    -0.848470021298E+03    0.15995E-05   -0.11953E-05  7280   0.114E-02
   1 F= -.84847002E+03 E0= -.84847002E+03  d E =-.630968E-31  mag=    -0.0000
  in kB       3.81139     4.47470    -0.44172     0.00000     0.00000    -0.51529
  largest force 46.4 meV/Å
point 6
DAV:  20    -0.848470310484E+03   -0.26036E-05   -0.12242E-06  5840   0.635E-03
   1 F= -.84847031E+03 E0= -.84847031E+03  d E =-.177557E-34  mag=    -0.0000
  in kB       4.25627     5.56106     0.46740     0.00000     0.00000    -0.07854
  largest force 34.0 meV/Å
point 7
DAV:  47    -0.848473477930E+03   -0.80629E-06   -0.94145E-06  7260   0.104E-02
   1 F= -.84847348E+03 E0= -.84847348E+03  d E =-.211042E-33  mag=    -0.0000
  in kB       4.20483     5.29696     0.07865     0.00000     0.00000    -0.25800
  largest force 9.7 meV/Å
point 8
DAV:  17    -0.848473804824E+03   -0.24147E-05   -0.55145E-07  5250   0.412E-03
   1 F= -.84847380E+03 E0= -.84847380E+03  d E =-.135546E-32  mag=    -0.0000
  in kB       4.16449     5.30324     0.06452     0.00000     0.00000    -0.26314
  largest force 7.7 meV/Å
point 9
DAV:  24    -0.848474017082E+03   -0.11970E-05   -0.32472E-06  5860   0.525E-03
   1 F= -.84847402E+03 E0= -.84847402E+03  d E =-.890347E-33  mag=    -0.0000
  in kB       4.14115     5.28531     0.05649     0.00000     0.00000    -0.26610
  largest force 3.3 meV/Å
point 10
DAV:  15    -0.848474230378E+03    0.15952E-05   -0.11263E-06  5270   0.498E-03
   1 F= -.84847423E+03 E0= -.84847423E+03  d E =-.438262E-33  mag=    -0.0000
  in kB       4.16470     5.32113     0.07110     0.00000     0.00000    -0.25366
  largest force 4.2 meV/Å
point 11
DAV: 154    -0.848652522333E+03    0.22806E-05   -0.11901E-05  6320   0.210E-02
   1 F= -.84865252E+03 E0= -.84865252E+03  d E =-.103552E-11  mag=    -0.0002
  in kB       1.52774     8.40287    -0.49844     0.00000     0.00000    -0.06728
  largest force 142.0 meV/Å
point 12
DAV:  37    -0.848663767451E+03   -0.63132E-06   -0.12711E-06  5580   0.563E-03
   1 F= -.84866377E+03 E0= -.84866377E+03  d E =-.149144E-11  mag=    -0.0000
  in kB       2.72060     7.82638    -0.02942     0.00000     0.00000    -0.23018
  largest force 71.8 meV/Å
point 13
DAV:  36    -0.848667089905E+03    0.10922E-05   -0.30759E-06  6400   0.729E-03
   1 F= -.84866709E+03 E0= -.84866709E+03  d E =-.660878E-42  mag=    -0.0000
  in kB       2.77561     7.80025    -0.02950     0.00000     0.00000    -0.14719
  largest force 11.2 meV/Å
point 14
DAV:  43    -0.848668792401E+03    0.16637E-05   -0.16813E-06  5760   0.709E-03
   1 F= -.84866879E+03 E0= -.84866879E+03  d E =-.263832E-11  mag=    -0.0000
  in kB       2.84198     7.73093    -0.11326     0.00000     0.00000    -0.12914
  largest force 5.5 meV/Å
point 15
DAV:  35    -0.848669724369E+03   -0.21788E-05   -0.62411E-07  5190   0.359E-03
   1 F= -.84866972E+03 E0= -.84866972E+03  d E =-.169171E-11  mag=    -0.0000
  in kB       2.91422     7.71622    -0.07244     0.00000     0.00000    -0.13077
  largest force 6.7 meV/Å
```

The last point's cell, positions and forces are:

```
  volume of cell :      939.04
      direct lattice vectors                 reciprocal lattice vectors
     8.905181300  0.000000000  0.006444900     0.112267334  0.000000000  0.037088991
    -0.000000000  9.062139700  0.000000000    -0.000000000  0.110349215  0.000000000
    -3.843234400 -0.000000000 11.633362700    -0.000062196 -0.000000000  0.085939121

 POSITION                                       TOTAL-FORCE (eV/Angst)
 -----------------------------------------------------------------------------------
     -1.53900      0.88511      5.85785         0.003497     -0.000862      0.000109
      2.96855      5.31326      5.98110         0.003380      0.000453      0.005805
      2.09340      0.78219      5.65871        -0.003380      0.000453     -0.005805
      6.60094      5.41618      5.78195        -0.003497     -0.000862     -0.000109
      6.85755      7.96179      3.48362        -0.000549      0.000299     -0.000638
      1.94062      2.89849      8.11828         0.000385      0.000806     -0.000046
      3.03093      2.98234      3.51108        -0.000658      0.000433      0.000233
     -1.80123      7.87849      8.16369        -0.000856      0.000687      0.000628
      3.12133      7.42956      3.52153        -0.000385      0.000806      0.000046
     -1.79560      3.43072      8.15619         0.000549      0.000299      0.000638
      6.86318      3.34742      3.47611         0.000856      0.000687     -0.000628
      2.03102      7.51341      8.12873         0.000658      0.000433     -0.000233
      4.34882      7.63909      9.36137        -0.000280     -0.000419      0.000315
      0.71312      3.10802      2.27844         0.000280     -0.000419     -0.000315
      4.29617      3.15951      9.24639        -0.000909      0.000302      0.000077
      0.76578      7.69058      2.39342         0.000909      0.000302     -0.000077
     -0.11320      7.98012     10.20547         0.000273      0.000434     -0.000581
      5.17515      3.44905      1.43434        -0.000273      0.000434      0.000581
     -0.13935      3.40689     10.24118         0.000300     -0.000261      0.001021
      5.20129      7.93796      1.39862        -0.000300     -0.000261     -0.001021
      6.68132      1.36584      1.80247        -0.000358     -0.000421      0.000501
      2.41003      4.96605      9.64802        -0.000317     -0.000078      0.000151
      2.65192      0.43498      1.99179         0.000317     -0.000078     -0.000151
     -1.61937      5.89691      9.83734         0.000358     -0.000421     -0.000501
      6.76862      5.92148      1.86652         0.000388     -0.000583     -0.000237
      2.50875      0.44378      9.73660         0.000114     -0.000234      0.000730
      2.55320      4.97485      1.90321        -0.000114     -0.000234     -0.000730
     -1.70667      1.39041      9.77328        -0.000388     -0.000583      0.000237
      0.29248      7.20876      5.72637        -0.001111      0.004578     -0.000879
      4.75345      8.05357      6.02781         0.001294     -0.004588      0.000742
      4.76947      2.67769      5.91344         0.001111      0.004578      0.000879
      0.30850      3.52250      5.61200        -0.001294     -0.004588     -0.000742
     -1.76943      3.08631      9.85563        -0.000098      0.000059     -0.000935
      2.39761      7.81015      2.00066        -0.001869     -0.000058     -0.000216
      2.70803      7.81453      9.68959        -0.000681     -0.000153     -0.000893
      6.80550      3.05164      1.76880         0.000200      0.000315     -0.000821
      2.66434      3.27908      9.63915         0.001869     -0.000058      0.000216
      6.83138      7.61738      1.78418         0.000098      0.000059      0.000935
     -1.74355      7.58271      9.87101        -0.000200      0.000315      0.000821
      2.35391      3.28346      1.95022         0.000681     -0.000153      0.000893
      4.87225      5.44217      7.87812         0.000507     -0.000064     -0.001020
      0.18970      0.91110      3.76169        -0.000507     -0.000064      0.001020
      5.00028      0.85661      7.96511         0.001022      0.001140     -0.000419
      0.06167      5.38768      3.67469        -0.001022      0.001140      0.000419
      0.61165      5.63310     11.62530        -0.000144     -0.000227     -0.000579
      4.45029      1.10203      0.01451         0.000144     -0.000227      0.000579
      0.35615      5.31300      7.68435        -0.001340     -0.000481      0.000556
      4.70580      0.78193      3.95545         0.001340     -0.000481     -0.000556
      0.34152      0.69890      7.76058        -0.002412      0.000044      0.000371
      4.72043      5.22997      3.87923         0.002412      0.000044     -0.000371
      2.52619      3.05305      5.83104        -0.000164     -0.001482      0.002398
      2.53575      7.58412      5.80877         0.000164     -0.001482     -0.002398
     -1.91631      3.13264      5.82915        -0.000578      0.000360      0.001172
      6.97826      7.66371      5.81066         0.000578      0.000360     -0.001172
 -----------------------------------------------------------------------------------
    total drift:                                0.000000      0.013337      0.000001
```

Strain 3 is ε₃ = 1%, ε₄ = 1.5%.

```
point 1
DAV:  91    -0.848485726045E+03   -0.80633E-05   -0.22718E-06  5200   0.851E-03
   1 F= -.84848573E+03 E0= -.84848573E+03  d E =-.493490E-29  mag=    -0.0001
  in kB      -8.08223    -8.04600   -19.72611     0.92465    -7.16997    -1.20921
  largest force 432.9 meV/Å
point 2
DAV:   5    -0.848689394291E+03   -0.41100E-06   -0.15788E-06  6370   0.729E-03
   1 F= -.84868939E+03 E0= -.84868939E+03  d E =-.917437E-12  mag=    -0.0000
  in kB      -3.74916    -5.17351    -7.12863    -1.38187    -2.81632    -0.32201
  largest force 313.6 meV/Å
point 3
DAV:  35    -0.848710334209E+03    0.14657E-06   -0.98233E-07  5670   0.560E-03
   1 F= -.84871033E+03 E0= -.84871033E+03  d E =-.581117E-12  mag=    -0.0000
  in kB      -3.96892    -6.01893    -8.20275    -0.28210    -3.22603    -0.46167
  largest force 141.9 meV/Å
point 4
DAV:   5    -0.848711594733E+03   -0.77023E-07   -0.75361E-07  6140   0.489E-03
   1 F= -.84871159E+03 E0= -.84871159E+03  d E =-.466237E-12  mag=    -0.0000
  in kB      -3.98580    -6.01099    -8.19000    -0.35571    -3.23942    -0.46306
  largest force 127.8 meV/Å
point 5
DAV:   5    -0.848712870500E+03   -0.13920E-06   -0.12976E-06  6040   0.678E-03
   1 F= -.84871287E+03 E0= -.84871287E+03  d E =-.689584E-12  mag=    -0.0000
  in kB      -3.86688    -5.57630    -7.15541    -0.68714    -3.02326    -0.17990
  largest force 64.3 meV/Å
point 6
DAV:  21    -0.848711206362E+03   -0.24126E-05   -0.81626E-06  7240   0.120E-02
   1 F= -.84871121E+03 E0= -.84871121E+03  d E =-.251550E-12  mag=    -0.0000
  in kB      -4.31892    -6.29048    -8.35618    -0.57019    -3.17843    -0.63239
  largest force 61.4 meV/Å
point 7
DAV:  17    -0.848715428196E+03   -0.25432E-05   -0.21780E-05  7420   0.138E-02
   1 F= -.84871543E+03 E0= -.84871543E+03  d E =-.389593E-12  mag=    -0.0000
  in kB      -3.74504    -5.55056    -7.42149    -0.54742    -3.10186    -0.28928
  largest force 19.5 meV/Å
point 8
DAV:  16    -0.848715529119E+03   -0.19964E-05   -0.18994E-05  6800   0.109E-02
   1 F= -.84871553E+03 E0= -.84871553E+03  d E =-.405505E-12  mag=    -0.0000
  in kB      -3.88123    -5.66055    -7.61042    -0.60180    -3.11932    -0.33375
  largest force 33.9 meV/Å
point 9
DAV:  14    -0.848715610289E+03   -0.26472E-05   -0.24860E-05  6870   0.112E-02
   1 F= -.84871561E+03 E0= -.84871561E+03  d E =-.491018E-12  mag=    -0.0000
  in kB      -3.90400    -5.71158    -7.62610    -0.58987    -3.11473    -0.35596
  largest force 15.4 meV/Å
point 10
DAV:  14    -0.848715639790E+03   -0.41148E-06   -0.37729E-06  6500   0.564E-03
   1 F= -.84871564E+03 E0= -.84871564E+03  d E =-.416391E-12  mag=    -0.0000
  in kB      -3.87154    -5.68793    -7.58989    -0.57256    -3.11528    -0.33982
  largest force 9.3 meV/Å
point 11
DAV:  14    -0.848715671461E+03   -0.12750E-06   -0.62628E-07  5320   0.331E-03
   1 F= -.84871567E+03 E0= -.84871567E+03  d E =-.464112E-12  mag=    -0.0000
  in kB      -3.89690    -5.70224    -7.65553    -0.58272    -3.11200    -0.34853
  largest force 6.4 meV/Å
point 12
DAV:  14    -0.848715676440E+03   -0.64472E-07   -0.35640E-07  4950   0.335E-03
   1 F= -.84871568E+03 E0= -.84871568E+03  d E =-.458318E-12  mag=    -0.0000
  in kB      -3.89704    -5.71151    -7.64012    -0.58120    -3.11440    -0.35582
  largest force 4.5 meV/Å
point 13
DAV:  14    -0.848715680113E+03   -0.89196E-07   -0.17939E-07  4480   0.291E-03
   1 F= -.84871568E+03 E0= -.84871568E+03  d E =-.469541E-12  mag=    -0.0000
  in kB      -3.88796    -5.69955    -7.63994    -0.57767    -3.11701    -0.34486
  largest force 3.1 meV/Å
point 14
DAV:  14    -0.848715681045E+03   -0.17935E-07   -0.73667E-08  4465   0.131E-03
   1 F= -.84871568E+03 E0= -.84871568E+03  d E =-.470378E-12  mag=    -0.0000
  in kB      -3.88763    -5.70010    -7.64027    -0.57806    -3.11695    -0.34492
  largest force 2.9 meV/Å
```

The last point's cell, positions and forces are:

```
  volume of cell :      957.95
      direct lattice vectors                 reciprocal lattice vectors
     8.905181300  0.000048300  0.006509300     0.112267334 -0.000275429  0.036723818
     0.000000000  9.153676500  0.068652600     0.000000000  0.109251807 -0.000811275
    -3.843234400  0.087250200 11.749696300    -0.000062196 -0.000638198  0.085092978

 POSITION                                       TOTAL-FORCE (eV/Angst)
 -----------------------------------------------------------------------------------
     -1.59329      0.93780      5.90776         0.000060      0.000310     -0.000045
      2.96813      5.41480      6.08205         0.000104     -0.000644      0.000081
      2.09419      0.83973      5.72874         0.000179      0.000582     -0.000029
      6.65006      5.51490      5.87395        -0.000043     -0.000335      0.000127
      6.79424      8.05834      3.58994        -0.000013     -0.000255     -0.000038
      1.89432      2.98709      8.20446         0.000333     -0.000143     -0.000324
      3.06748      3.07023      3.59992         0.000227     -0.000276      0.000258
     -1.77094      8.02053      8.28754         0.000064      0.000014      0.000160
      3.16063      7.56553      3.64200         0.000174     -0.000123      0.000040
     -1.76278      3.53052      8.24701        -0.000406     -0.000175     -0.000222
      6.82153      3.40699      3.55076         0.000314      0.000082     -0.000379
      1.98761      7.64254      8.24576        -0.000066     -0.000276      0.000160
      4.32143      7.75020      9.45413         0.000080     -0.000108     -0.000220
      0.73617      3.19649      2.39451        -0.000028      0.000073     -0.000004
      4.27051      3.23379      9.29190         0.000511     -0.000359      0.000145
      0.79017      7.82984      2.54769         0.000223     -0.000362     -0.000588
     -0.12848      8.14501     10.38294        -0.000027     -0.000038      0.000185
      5.18099      3.49759      1.45424         0.000132     -0.000274     -0.000550
     -0.15765      3.50613     10.39104         0.000247      0.000096     -0.000407
      5.20901      8.00735      1.43195        -0.000068      0.000186     -0.000175
      6.66607      1.40915      1.88229         0.000479     -0.000359     -0.000380
      2.39671      5.04586      9.74841        -0.000032     -0.000036     -0.000067
      2.68204      0.47726      2.03978         0.000105      0.000103      0.000044
     -1.57549      6.02559      9.94706        -0.000250     -0.000382     -0.000096
      6.77613      6.00955      1.97391        -0.000121     -0.000405     -0.000154
      2.49314      0.47356      9.79937        -0.000003     -0.000139     -0.000207
      2.58242      5.05945      1.98517         0.000269     -0.000131      0.000024
     -1.68548      1.47204      9.84377         0.000372     -0.000288     -0.000096
      0.28930      7.33335      5.81398        -0.000337     -0.000154     -0.000106
      4.75308      8.17092      6.17858         0.000462      0.000047     -0.000249
      4.76914      2.74828      6.01961        -0.000646      0.000070      0.000312
      0.30550      3.59575      5.68538         0.000678     -0.000114      0.000339
     -1.76700      3.16703      9.94482        -0.000121     -0.000082     -0.000016
      2.41797      7.94359      2.12814         0.000238     -0.000164     -0.000115
      2.68466      7.93418      9.80139         0.000091      0.000019     -0.000034
      6.79538      3.09712      1.84269        -0.000447      0.000253      0.001411
      2.64575      3.35787      9.71559        -0.000414     -0.000198      0.000516
      6.82211      7.70747      1.88933         0.000319     -0.000033      0.000149
     -1.73480      7.70960      9.99469        -0.000376      0.000149      0.000199
      2.37454      3.36693      2.04313         0.000068     -0.000144     -0.000109
      4.87320      5.54268      7.97644         0.000188     -0.000354     -0.000007
      0.18653      0.96172      3.82719         0.000128     -0.000341      0.000130
      5.00833      0.90000      8.03576         0.000104     -0.000252      0.000061
      0.05269      5.48427      3.77511        -0.000249      0.000058      0.000016
      0.61854      5.76118     11.76346         0.000072      0.000002      0.000086
      4.46240      1.09887      0.01828         0.000212     -0.000327      0.000196
      0.34792      5.40957      7.76780        -0.000067     -0.000032     -0.000220
      4.71744      0.85175      4.04072         0.000303     -0.000372      0.000053
      0.33637      0.75334      7.82943         0.000001     -0.000345     -0.000135
      4.72667      5.33937      3.96329         0.000212      0.000047      0.000236
      2.52691      3.13184      5.91799        -0.001598      0.001502     -0.001324
      2.53418      7.70897      5.92479        -0.000606      0.001777      0.002275
     -1.91845      3.20908      5.91210        -0.001029      0.000956     -0.001298
      6.97536      7.78514      5.92361        -0.000005      0.001695      0.000389
 -----------------------------------------------------------------------------------
    total drift:                               -0.009256      0.001029      0.005150
```

Strain 3 reversed is ε₃ = −1%, ε₄ = −1.5%.

```
point 1
DAV:   5    -0.848647687838E+03   -0.27155E-06   -0.13931E-06  6190   0.708E-03
   1 F= -.84864769E+03 E0= -.84864769E+03  d E =-.802288E-17  mag=    -0.0000
  in kB       3.66480     1.84679    17.54497    -0.24395     7.23991     1.27155
  largest force 500.4 meV/Å
point 2
DAV:   5    -0.848697514353E+03   -0.13036E-06   -0.12766E-06  6270   0.594E-03
   1 F= -.84869751E+03 E0= -.84869751E+03  d E =-.110214E-41  mag=    -0.0000
  in kB       0.66347    -1.88369     3.39614     0.26064     2.82332    -0.10959
  largest force 73.7 meV/Å
point 3
DAV:  17    -0.848700621987E+03   -0.26308E-05   -0.14410E-05  7530   0.117E-02
   1 F= -.84870062E+03 E0= -.84870062E+03  d E =-.374431E-11  mag=    -0.0000
  in kB       0.70434    -1.14515     4.78973    -0.06642     3.47660     0.60893
  largest force 66.5 meV/Å
point 4
DAV:  16    -0.848704371420E+03   -0.23592E-05   -0.18802E-05  7300   0.122E-02
   1 F= -.84870437E+03 E0= -.84870437E+03  d E =-.850573E-11  mag=    -0.0000
  in kB       0.97689    -0.94059     4.37589    -0.03094     3.42822     0.35854
  largest force 27.8 meV/Å
point 5
DAV:  16    -0.848704596764E+03   -0.21073E-05   -0.19919E-05  7800   0.111E-02
   1 F= -.84870460E+03 E0= -.84870460E+03  d E =-.111822E-10  mag=    -0.0000
  in kB       0.99016    -1.40989     4.10647     0.04668     3.28766     0.30539
  largest force 20.7 meV/Å
point 6
DAV:  14    -0.848705207449E+03   -0.23151E-05   -0.19162E-05  7070   0.133E-02
   1 F= -.84870521E+03 E0= -.84870521E+03  d E =-.111916E-42  mag=    -0.0000
  in kB       0.92679    -1.21280     4.16806     0.03311     3.28147     0.36968
  largest force 26.7 meV/Å
point 7
DAV:  15    -0.848705069525E+03   -0.23310E-05   -0.22105E-05  7680   0.115E-02
   1 F= -.84870507E+03 E0= -.84870507E+03  d E =-.934006E-11  mag=    -0.0000
  in kB       0.90056    -1.11146     4.26133     0.00179     3.35529     0.35544
  largest force 23.8 meV/Å
point 8
DAV:  14    -0.848705244045E+03   -0.12524E-05   -0.10412E-05  6820   0.914E-03
   1 F= -.84870524E+03 E0= -.84870524E+03  d E =-.919563E-11  mag=    -0.0000
  in kB       0.92998    -1.19594     4.24609     0.00874     3.33349     0.34753
  largest force 8.3 meV/Å
point 9
DAV:  14    -0.848705252530E+03   -0.58374E-06   -0.30471E-06  5950   0.669E-03
   1 F= -.84870525E+03 E0= -.84870525E+03  d E =-.118215E-10  mag=    -0.0000
  in kB       0.92139    -1.20604     4.18334     0.01969     3.31414     0.36595
  largest force 10.8 meV/Å
point 10
DAV:  14    -0.848705270217E+03   -0.32523E-06   -0.12272E-06  5530   0.496E-03
   1 F= -.84870527E+03 E0= -.84870527E+03  d E =-.110672E-10  mag=    -0.0000
  in kB       0.92046    -1.18309     4.22767     0.01507     3.32548     0.36564
  largest force 5.6 meV/Å
point 11
DAV:  14    -0.848705272298E+03    0.14428E-07   -0.19264E-07  4480   0.256E-03
   1 F= -.84870527E+03 E0= -.84870527E+03  d E =-.111488E-10  mag=    -0.0000
  in kB       0.91993    -1.18193     4.22842     0.01490     3.32549     0.36562
  largest force 5.4 meV/Å
```

The last point's cell, positions and forces are:

```
  volume of cell :      938.98
      direct lattice vectors                 reciprocal lattice vectors
     8.905181300 -0.000048300  0.006380500     0.112267334  0.000280993  0.037465756
    -0.000000000  9.153676500 -0.068652600    -0.000000000  0.109251930  0.000827666
    -3.843234400 -0.087250200 11.517029100    -0.000062197  0.000651091  0.086812125

 POSITION                                       TOTAL-FORCE (eV/Angst)
 -----------------------------------------------------------------------------------
     -1.58688      0.85004      5.80281         0.000091      0.000129      0.000172
      2.94776      5.31277      5.86646        -0.000124     -0.000265      0.000490
      2.11631      0.73396      5.59953        -0.000002      0.000262     -0.000334
      6.65635      5.42541      5.69499        -0.000087     -0.000034     -0.000172
      6.88343      8.05535      3.37708        -0.000000      0.000675     -0.000143
      1.90827      2.86533      8.02692         0.000560     -0.000046      0.000166
      3.04470      2.94984      3.43668        -0.000227      0.000391      0.000151
     -1.81461      7.91775      8.03682        -0.000267      0.000242      0.000222
      3.15196      7.45006      3.40466         0.000406     -0.000055     -0.000431
     -1.80039      3.43482      8.06534        -0.000196      0.000051      0.000212
      6.88338      3.38550      3.40490         0.000104     -0.000214      0.000894
      2.03463      7.52357      7.99839         0.000925      0.000251      0.000123
      4.35476      7.67633      9.22279        -0.000484      0.000328      0.000834
      0.71541      3.08248      2.22164         0.000079      0.000390     -0.000107
      4.28393      3.14525      9.11058         0.000241      0.000378      0.000418
      0.77367      7.70998      2.32139         0.000164      0.000130      0.000224
     -0.11007      7.99143     10.05529        -0.000097      0.000146     -0.000547
      5.18586      3.48782      1.37824        -0.000085      0.000171      0.000418
     -0.14697      3.38526     10.14662         0.000341      0.000237     -0.000524
      5.21653      8.03622      1.30676        -0.000210      0.000377     -0.000453
      6.67110      1.38265      1.76315        -0.000128     -0.000834     -0.000546
      2.40556      4.95426      9.52067        -0.000185      0.000332     -0.000278
      2.63697      0.37635      1.96386         0.000160      0.000194      0.000088
     -1.63888      5.91963      9.69718         0.000224      0.000525      0.000300
      6.73891      5.98392      1.80098        -0.000563      0.000466      0.001155
      2.50647      0.38725      9.64181        -0.000068     -0.000137      0.000015
      2.54387      4.96294      1.85535         0.000398     -0.000080     -0.000849
     -1.70099      1.36480      9.65514         0.000159      0.000215      0.000289
      0.29253      7.24873      5.61981         0.000031      0.000080     -0.000088
      4.75582      8.06718      5.90440        -0.000106      0.000451     -0.000331
      4.77294      2.65456      5.82827         0.000003     -0.000053      0.000455
      0.31118      3.51315      5.51878         0.000125      0.000207     -0.000138
     -1.77202      3.06184      9.75509         0.000160      0.000074     -0.000124
      2.39782      7.84104      1.90323        -0.000503      0.000046      0.000106
      2.71341      7.84849      9.55162         0.000002      0.000139     -0.000347
      6.81098      3.06727      1.70553        -0.000266      0.001832     -0.000407
      2.65740      3.26549      9.52795         0.000200      0.000116      0.000197
      6.83795      7.67779      1.68869         0.000491     -0.001120      0.000411
     -1.74580      7.60821      9.73835         0.000609      0.000084     -0.000004
      2.35336      3.26993      1.88809         0.000318      0.000011      0.000320
      4.87907      5.45075      7.78269         0.000148      0.000043     -0.000224
      0.18703      0.87490      3.69578        -0.000199      0.000043     -0.000048
      5.00344      0.81273      7.88032        -0.000079      0.000400     -0.000016
      0.06090      5.38925      3.59134        -0.000242      0.000382      0.000101
      4.44592      5.70274     -0.03741         0.000309     -0.000068      0.000391
      4.44005      1.12484      0.01449        -0.000017      0.000349      0.000164
      0.34731      5.32449      7.55834         0.000131      0.000037     -0.000224
      4.70803      0.72783      3.91557         0.000007     -0.000076     -0.000084
      0.34563      0.63372      7.67866        -0.000136      0.000246      0.000159
      4.71965      5.21576      3.80578         0.000091      0.000285     -0.000049
      2.52690      3.02979      5.75192        -0.001005     -0.003148      0.001465
      2.53867      7.60393      5.68503        -0.000549     -0.000696     -0.005305
     -1.91190      3.11385      5.74936        -0.000366     -0.003316      0.004015
      6.97851      7.69162      5.69354        -0.000284     -0.000574     -0.002182
 -----------------------------------------------------------------------------------
    total drift:                                0.004604     -0.014347     -0.000715
```

Strain 4 is ε₅ = 1.5%, ε₆ = 1.5%.

```
point 1
DAV:  94    -0.848623379069E+03    0.14574E-05   -0.96233E-06  6752   0.891E-03
   1 F= -.84862338E+03 E0= -.84862338E+03  d E =-.282287E-28  mag=     0.0000
  in kB      -2.29641    -2.77605    -4.00482    -8.62000    -0.12766    -7.88176
  largest force 349.5 meV/Å
point 2
DAV:   5    -0.848695500323E+03   -0.18863E-06   -0.13926E-06  5550   0.671E-03
   1 F= -.84869550E+03 E0= -.84869550E+03  d E =-.664656E-14  mag=     0.0000
  in kB      -2.04465    -3.54691    -1.83134    -5.38831    -0.54050    -3.22482
  largest force 134.9 meV/Å
point 3
DAV:  25    -0.848699580905E+03   -0.45170E-06   -0.26487E-06  6250   0.853E-03
   1 F= -.84869958E+03 E0= -.84869958E+03  d E =-.281766E-14  mag=    -0.0000
  in kB      -2.20369    -3.79484    -2.88204    -6.01870    -0.32862    -3.86070
  largest force 74.0 meV/Å
point 4
DAV:  18    -0.848702016563E+03   -0.11939E-05   -0.11019E-05  7080   0.914E-03
   1 F= -.84870202E+03 E0= -.84870202E+03  d E =-.168852E-14  mag=    -0.0000
  in kB      -1.75675    -3.40407    -2.27544    -5.99839    -0.42771    -3.44047
  largest force 35.6 meV/Å
point 5
DAV:  14    -0.848702759059E+03   -0.26642E-05   -0.20459E-05  7290   0.117E-02
   1 F= -.84870276E+03 E0= -.84870276E+03  d E =-.661591E-14  mag=    -0.0000
  in kB      -1.95795    -3.44039    -2.30530    -5.78154    -0.50404    -3.41991
  largest force 32.7 meV/Å
point 6
DAV:  15    -0.848702853503E+03   -0.22326E-05   -0.18756E-05  7290   0.121E-02
   1 F= -.84870285E+03 E0= -.84870285E+03  d E =-.509552E-14  mag=    -0.0000
  in kB      -1.97940    -3.55598    -2.39646    -5.84290    -0.44427    -3.50934
  largest force 20.6 meV/Å
point 7
DAV:  14    -0.848702874965E+03   -0.13894E-05   -0.16057E-05  6940   0.115E-02
   1 F= -.84870287E+03 E0= -.84870287E+03  d E =-.277381E-14  mag=    -0.0000
  in kB      -1.92781    -3.51288    -2.38854    -5.90144    -0.44202    -3.49957
  largest force 22.5 meV/Å
point 8
DAV:  14    -0.848702951159E+03   -0.13168E-05   -0.90850E-06  6590   0.878E-03
   1 F= -.84870295E+03 E0= -.84870295E+03  d E =-.419689E-14  mag=    -0.0000
  in kB      -1.94964    -3.48412    -2.36931    -5.86243    -0.46646    -3.47881
  largest force 14.6 meV/Å
point 9
DAV:  14    -0.848702961387E+03   -0.20398E-06   -0.19883E-06  5780   0.465E-03
   1 F= -.84870296E+03 E0= -.84870296E+03  d E =-.536677E-14  mag=    -0.0000
  in kB      -1.97143    -3.53912    -2.40260    -5.83985    -0.45843    -3.49655
  largest force 7.5 meV/Å
point 10
DAV:  14    -0.848702988747E+03   -0.52576E-07   -0.73083E-07  5340   0.392E-03
   1 F= -.84870299E+03 E0= -.84870299E+03  d E =-.431081E-14  mag=    -0.0000
  in kB      -1.95073    -3.50767    -2.38500    -5.86136    -0.45305    -3.49191
  largest force 4.8 meV/Å
point 11
DAV:  14    -0.848702991252E+03   -0.21419E-06   -0.16366E-07  4520   0.287E-03
   1 F= -.84870299E+03 E0= -.84870299E+03  d E =-.432536E-14  mag=    -0.0000
  in kB      -1.95118    -3.50912    -2.38568    -5.86198    -0.45310    -3.49202
  largest force 3.5 meV/Å
```

The last point's cell, positions and forces are:

```
  volume of cell :      948.42
      direct lattice vectors                 reciprocal lattice vectors
     8.905229600  0.066788900  0.073233800     0.112001767 -0.000840014  0.036248978
     0.068652600  9.153676500 -0.000000000    -0.000819436  0.109251868  0.000006146
    -3.755984200 -0.028824300 11.604538400    -0.000706820  0.000005301  0.085944422

 POSITION                                       TOTAL-FORCE (eV/Angst)
 -----------------------------------------------------------------------------------
     -1.54467      0.87615      5.85455         0.000325     -0.000396      0.000300
      3.04580      5.37845      6.00290        -0.000156     -0.000346     -0.000098
      2.14507      0.80389      5.66482         0.000097     -0.000243      0.000153
      6.73968      5.52065      5.81646        -0.000202     -0.000023      0.000222
      6.93999      8.09816      3.52867         0.000845     -0.000224     -0.000553
      1.98530      2.93723      8.12971         0.000068      0.000333     -0.000181
      3.12708      3.03103      3.54020         0.000428     -0.000101     -0.000286
     -1.65797      7.96027      8.15247         0.000369     -0.000055     -0.000045
      3.26779      7.52677      3.54919        -0.000233      0.000367      0.000698
     -1.69222      3.49160      8.14318         0.000312     -0.000217     -0.000131
      6.92373      3.41382      3.51818        -0.000128      0.000201     -0.000406
      2.11418      7.59789      8.13706        -0.000192     -0.000081     -0.000103
      4.44441      7.73162      9.36016        -0.000095     -0.000076      0.000306
      0.79680      3.14233      2.31682         0.000342      0.000122      0.000347
      4.35429      3.21422      9.23890         0.000008      0.000250      0.000033
      0.88899      7.77030      2.45399         0.000476     -0.000333      0.000162
     -0.01369      8.09061     10.23894         0.000099     -0.000333     -0.000068
      5.24692      3.55061      1.45471        -0.000012     -0.000249     -0.000192
     -0.08025      3.44801     10.27696         0.000139      0.000218      0.000112
      5.30951      8.06968      1.40647        -0.000073      0.000510      0.000441
      6.69818      1.42943      1.84768        -0.000272      0.000048     -0.000050
      2.47585      5.02173      9.63719         0.000170     -0.000362     -0.000014
      2.68268      0.44573      2.03813        -0.000053     -0.000259     -0.000092
     -1.47933      5.97991      9.83455        -0.000037     -0.000393      0.000044
      6.83777      6.03406      1.93706        -0.000704     -0.000112     -0.000191
      2.54581      0.45340      9.72267        -0.000083      0.000188     -0.000147
      2.61770      5.03218      1.95291        -0.000027     -0.000298     -0.000262
     -1.63233      1.42950      9.74015         0.000294      0.000063      0.000499
      0.39390      7.28483      5.71595         0.002283     -0.000124      0.000389
      4.85398      8.15523      6.08551        -0.001604      0.000102      0.000235
      4.83771      2.74426      5.96267        -0.001048     -0.000122     -0.000259
      0.37337      3.54339      5.60251         0.001152     -0.000069     -0.000453
     -1.69635      3.12491      9.84035        -0.000078      0.000210     -0.000057
      2.51498      7.90859      2.04386         0.000330      0.000254      0.000421
      2.80379      7.91240      9.68879        -0.000030     -0.000031      0.000028
      6.86109      3.11246      1.81013        -0.000034     -0.000213      0.000727
      2.72358      3.33243      9.63837        -0.000206      0.000319      0.000039
      6.92366      7.72858      1.83238         0.000085     -0.000042      0.000048
     -1.62649      7.66430      9.86198         0.000025      0.000036     -0.000281
      2.43499      3.33729      1.98823        -0.000531     -0.000149     -0.000093
      4.94826      5.52313      7.90290         0.000310      0.000342      0.000145
      0.23458      0.92298      3.76320        -0.000152     -0.000216      0.000369
      5.06275      0.89165      8.00147         0.000344     -0.000737      0.000228
      0.12358      5.43397      3.67896        -0.000486     -0.000499      0.000573
      0.73071      5.70778     11.63035        -0.000384      0.000008     -0.000086
      4.45571      1.15928      0.05653        -0.000169      0.000154     -0.000014
      0.42831      5.37746      7.66340        -0.000479      0.000307      0.000486
      4.75872      0.81198      4.01279         0.000451     -0.000084      0.000152
      0.38195      0.71360      7.75939        -0.000743     -0.000401      0.000050
      4.80682      5.29180      3.91528         0.000458     -0.000385      0.000218
      2.59076      3.09524      5.85072        -0.002359      0.000599     -0.002565
      2.63544      7.67363      5.82291         0.000413      0.002954     -0.000450
     -1.84902      3.14555      5.81575        -0.000445     -0.001003     -0.002262
      7.07958      7.78976      5.86080         0.001194      0.000593      0.001911
 -----------------------------------------------------------------------------------
    total drift:                                0.006290      0.010700     -0.001310
```

Strain 4 reversed is ε₅ = −1.5%, ε₆ = −1.5%.

```
point 1
DAV: 160    -0.848610419258E+03    0.13566E-04   -0.70610E-06  5368   0.117E-02
   1 F= -.84861042E+03 E0= -.84861042E+03  d E =-.193534E-30  mag=     0.0003
  in kB      -0.06188    -1.80142     0.80522     8.96858     0.30326     7.87704
  largest force 353.1 meV/Å
point 2
DAV: 190    -0.848624539063E+03   -0.54345E-05   -0.10920E-04  8580   0.349E-02
   1 F= -.84862454E+03 E0= -.84862454E+03  d E =-.226964E-41  mag=     0.0009
  in kB      -1.14130    -1.61712    -1.32970     5.31579     0.80893     3.28779
  largest force 171.5 meV/Å
point 3
DAV:  49    -0.848642910061E+03    0.80961E-06   -0.29643E-06  6810   0.714E-03
   1 F= -.84864291E+03 E0= -.84864291E+03  d E =-.100128E-10  mag=    -0.0000
  in kB      -2.13687    -3.14967    -1.80668     6.62629     0.59406     4.09048
  largest force 96.7 meV/Å
point 4
DAV:  51    -0.848655738200E+03   -0.25954E-05   -0.92484E-07  5660   0.514E-03
   1 F= -.84865574E+03 E0= -.84865574E+03  d E =-.336436E-13  mag=    -0.0000
  in kB      -1.41552    -2.41137    -1.04860     6.55557     0.54757     3.70962
  largest force 57.2 meV/Å
point 5
DAV:  41    -0.848659329953E+03   -0.24828E-05   -0.40968E-06  6270   0.701E-03
   1 F= -.84865933E+03 E0= -.84865933E+03  d E =-.414173E-12  mag=    -0.0000
  in kB      -1.28485    -2.62666    -1.45607     6.16450     0.69069     3.70641
  largest force 38.6 meV/Å
point 6
DAV:  14    -0.848660129564E+03    0.22964E-05   -0.73611E-06  7520   0.106E-02
   1 F= -.84866013E+03 E0= -.84866013E+03  d E =-.128491E-12  mag=    -0.0000
  in kB      -1.31994    -2.68409    -1.35249     6.26497     0.68672     3.71026
  largest force 10.2 meV/Å
point 7
DAV:  44    -0.848661978896E+03   -0.13123E-05   -0.11911E-06  5760   0.606E-03
   1 F= -.84866198E+03 E0= -.84866198E+03  d E =-.133035E-12  mag=    -0.0000
  in kB      -1.26317    -2.79098    -1.33877     6.33234     0.65427     3.74039
  largest force 15.3 meV/Å
point 8
DAV:  14    -0.848700519264E+03   -0.64232E-07   -0.86166E-07  4960   0.532E-03
   1 F= -.84870052E+03 E0= -.84870052E+03  d E =-.207594E-39  mag=    -0.0000
  in kB      -1.00058    -3.72321    -0.88011     5.37701     0.57177     3.70433
  largest force 76.5 meV/Å
point 9
DAV:  14    -0.848702286846E+03   -0.61475E-07   -0.60576E-07  4960   0.379E-03
   1 F= -.84870229E+03 E0= -.84870229E+03  d E =-.212695E-38  mag=    -0.0000
  in kB      -1.29630    -3.54516    -1.28648     5.27683     0.67412     3.66064
  largest force 11.2 meV/Å
point 10
DAV:  14    -0.848702121640E+03   -0.15240E-05   -0.14263E-05  7220   0.111E-02
   1 F= -.84870212E+03 E0= -.84870212E+03  d E =-.104666E-38  mag=    -0.0000
  in kB      -1.25722    -3.64933    -1.28511     5.33461     0.65325     3.73335
  largest force 16.0 meV/Å
point 11
DAV:  14    -0.848702451445E+03   -0.11358E-05   -0.10698E-05  6910   0.966E-03
   1 F= -.84870245E+03 E0= -.84870245E+03  d E =-.196038E-38  mag=    -0.0000
  in kB      -1.25772    -3.57714    -1.24163     5.31239     0.65614     3.67396
  largest force 16.0 meV/Å
point 12
DAV:  14    -0.848702350218E+03   -0.13323E-05   -0.12594E-05  6610   0.858E-03
   1 F= -.84870235E+03 E0= -.84870235E+03  d E =-.175145E-38  mag=    -0.0000
  in kB      -1.22155    -3.58432    -1.23880     5.33601     0.65548     3.71168
  largest force 23.1 meV/Å
point 13
DAV:  14    -0.848702463065E+03   -0.69163E-06   -0.65257E-06  6200   0.643E-03
   1 F= -.84870246E+03 E0= -.84870246E+03  d E =-.150939E-38  mag=    -0.0000
  in kB      -1.25621    -3.56990    -1.25611     5.31125     0.65694     3.69454
  largest force 10.7 meV/Å
point 14
DAV:  14    -0.848702441750E+03   -0.36483E-06   -0.33525E-06  5970   0.560E-03
   1 F= -.84870244E+03 E0= -.84870244E+03  d E =-.214905E-38  mag=    -0.0000
  in kB      -1.26417    -3.55821    -1.26015     5.31154     0.65839     3.68262
  largest force 8.5 meV/Å
point 15
DAV:  14    -0.848702475115E+03   -0.11881E-06   -0.83440E-07  5320   0.370E-03
   1 F= -.84870248E+03 E0= -.84870248E+03  d E =-.226001E-38  mag=    -0.0000
  in kB      -1.25434    -3.56546    -1.25683     5.31116     0.65690     3.69623
  largest force 6.1 meV/Å
point 16
DAV:  14    -0.848702473143E+03   -0.13848E-06   -0.96010E-07  5300   0.452E-03
   1 F= -.84870247E+03 E0= -.84870247E+03  d E =-.174810E-38  mag=    -0.0000
  in kB      -1.26027    -3.56152    -1.25369     5.30867     0.65987     3.68806
  largest force 7.6 meV/Å
point 17
DAV:  14    -0.848702477411E+03   -0.69675E-07   -0.27793E-07  4725   0.318E-03
   1 F= -.84870248E+03 E0= -.84870248E+03  d E =-.227069E-38  mag=    -0.0000
  in kB      -1.26213    -3.56480    -1.25837     5.30934     0.65885     3.69340
  largest force 3.8 meV/Å
point 18
DAV:  14    -0.848702477996E+03   -0.72541E-08   -0.91644E-08  4420   0.146E-03
   1 F= -.84870248E+03 E0= -.84870248E+03  d E =-.228200E-38  mag=    -0.0000
  in kB      -1.26219    -3.56498    -1.25773     5.30922     0.65889     3.69351
  largest force 3.6 meV/Å
```

The last point's cell, positions and forces are:

```
  volume of cell :      948.42
      direct lattice vectors                 reciprocal lattice vectors
     8.905133000 -0.066788900 -0.060344000     0.112558164  0.000844187  0.037933176
    -0.068652600  9.153676500 -0.000000000     0.000819436  0.109251868  0.000006146
    -3.930484600  0.028824300 11.662187000     0.000582413  0.000004368  0.085943489

 POSITION                                       TOTAL-FORCE (eV/Angst)
 -----------------------------------------------------------------------------------
     -1.63417      0.91101      5.85736         0.000128      0.000243     -0.000117
      2.87003      5.34710      5.94527        -0.000089      0.000068     -0.000128
      2.06447      0.76923      5.66335        -0.000186     -0.000114     -0.000120
      6.56372      5.41867      5.75077        -0.000202     -0.000159      0.000048
      6.74368      8.01568      3.43929        -0.000209      0.000248     -0.000193
      1.81692      2.91532      8.10222         0.000095      0.000107      0.000083
      2.98532      2.98773      3.49514        -0.000161     -0.000040      0.000243
     -1.92674      7.97610      8.17403        -0.000183      0.000273      0.000143
      3.04438      7.48740      3.49797         0.000269      0.000053     -0.000244
     -1.87344      3.47813      8.16948         0.000155     -0.000288     -0.000064
      6.78283      3.37597      3.43745         0.000148     -0.000256     -0.000007
      1.90800      7.56832      8.10795         0.000226     -0.000191     -0.000118
      4.23208      7.69330      9.31805        -0.000098     -0.000079      0.000269
      0.65595      3.13532      2.29745        -0.000186      0.000135     -0.000076
      4.19876      3.16472      9.16566        -0.000012      0.000129      0.000003
      0.67656      7.76902      2.41229         0.000203     -0.000018      0.000357
     -0.22436      8.05385     10.20150        -0.000194     -0.000077     -0.000048
      5.12051      3.43868      1.37902        -0.000111      0.000255      0.000293
     -0.22559      3.44611     10.26035         0.000179      0.000077     -0.000099
      5.11653      7.97781      1.33555         0.000274     -0.000196     -0.000341
      6.63529      1.36302      1.79399        -0.000109     -0.000029     -0.000234
      2.32608      4.97946      9.63117        -0.000079      0.000029      0.000139
      2.63841      0.40658      1.96517         0.000081     -0.000310     -0.000084
     -1.73000      5.96835      9.81739         0.000096      0.000206     -0.000316
      6.67559      5.95942      1.83637         0.000073     -0.000046      0.000324
      2.45556      0.40796      9.71932        -0.000062     -0.000077     -0.000009
      2.50933      4.98881      1.88582        -0.000042      0.000103     -0.000035
     -1.75566      1.41009      9.75631        -0.000154     -0.000056      0.000522
      0.18766      7.29452      5.71739         0.000255      0.000225     -0.000014
      4.65422      8.08362      5.99623        -0.000249     -0.000164     -0.000110
      4.70353      2.65615      5.88486         0.000006      0.000081     -0.000058
      0.24253      3.56637      5.60125        -0.000009     -0.000137      0.000020
     -1.84425      3.10642      9.85969        -0.000027      0.000354     -0.000277
      2.30294      7.87485      1.98660        -0.000268     -0.000084     -0.000059
      2.59482      7.87036      9.66543        -0.000007      0.000012     -0.000054
      6.74531      3.05206      1.73745        -0.000025      0.000143     -0.000234
      2.57829      3.29178      9.60609         0.000123     -0.000087     -0.000122
      6.73803      7.65707      1.74554        -0.000086     -0.000174      0.000176
     -1.85317      7.65635      9.87410         0.000188     -0.000386      0.000079
      2.29398      3.29808      1.94130         0.000211      0.000105      0.000115
      4.79939      5.46812      7.85354        -0.000092      0.000070     -0.000067
      0.13830      0.91127      3.75942        -0.000065     -0.000233     -0.000054
      4.94665      0.82077      7.91440        -0.000239      0.000007      0.000048
     -0.01074      5.43842      3.68500        -0.000093      0.000366     -0.000130
      0.49187      5.67236     11.61311         0.000144      0.000053     -0.000165
      4.44888      1.06773     -0.02341         0.000099     -0.000179     -0.000158
      0.26655      5.35398      7.66312         0.000136      0.000102      0.000253
      4.66711      0.76478      3.94140        -0.000034     -0.000198     -0.000193
      0.30029      0.67173      7.75048         0.000201     -0.000240     -0.000033
      4.63824      5.26037      3.85153         0.000043      0.000080     -0.000127
      2.46217      3.06454      5.81807        -0.000369     -0.000681      0.003558
      2.43649      7.63814      5.78699        -0.000811      0.000894     -0.001743
     -1.98180      3.17668      5.84607         0.000871     -0.000266      0.001094
      6.87436      7.68593      5.75842         0.000250      0.000348     -0.001936
 -----------------------------------------------------------------------------------
    total drift:                                0.006545      0.006962      0.002740
```

### From the stresses to their changes

With a finite basis, VASP's normal stresses carry an offset, which its energies don't, and which falls as one over the volume. It can be read from any strain that changes the volume, provided that both its cells settled and stayed in the same state. Between the two signs, Simpson's rule gives the work per volume as (σ₊ + 4σ₀ + σ₋)·ε/3, and the excess of that over the rise in energy per volume, divided by the change in relative volume, is the offset.

| strain | work (MPa) | rise in energy (MPa) | change in relative volume | offset (GPa) |
| --- | --- | --- | --- | --- |
| 1 | 4.33 | -0.92 | 0.020 | 0.262 |

That offset, 0.262 GPa, times the unstrained volume over the cell's own, is taken off every normal stress from here on. That leaves the unstrained cell with a stress of -0.026 -0.026 -0.046 0.000 0.000 0.000 GPa.

Strain 1. Less the offset, the relaxed stress is 1.016 0.414 0.203 0.000 0.030 0.000 GPa, and the opposite strain's -1.187 -0.464 -0.323 0.000 -0.044 0.000. Half their difference is 1.101 0.439 0.263 0.000 0.037 0.000 GPa. From the first points, with the atoms clamped, it is 2.297 0.741 0.617 0.000 0.048 0.000 GPa. The atoms relaxed away from where the strain put them. Taking half the difference between the two signs, the root mean square and the largest shift of each element are, in mÅ: O 14.3 and 26.3; Se 10.1 and 11.0; Ba 8.5 and 11.4; Eu 1.5 and 1.6.

Strain 2. Less the offset, the relaxed stress is 0.394 1.015 0.160 0.000 -0.011 0.000 GPa, and the opposite strain's -0.556 -1.036 -0.258 0.000 0.013 0.000. Half their difference is 0.475 1.026 0.209 0.000 -0.012 0.000 GPa. From the first points, with the atoms clamped, it is 1.174 2.646 0.800 0.000 -0.014 0.000 GPa. The atoms relaxed away from where the strain put them. Taking half the difference between the two signs, the root mean square and the largest shift of each element are, in mÅ: O 25.0 and 41.1; Se 13.4 and 19.2; Ba 11.3 and 20.2; Eu 4.1 and 4.3.

Strain 3. Less the offset, the relaxed stress is 0.129 0.310 0.504 0.312 0.034 0.058 GPa, and the opposite strain's -0.357 -0.147 -0.688 -0.333 -0.037 -0.001. Half their difference is 0.243 0.229 0.596 0.322 0.036 0.030 GPa. From the first points, with the atoms clamped, it is 0.590 0.497 1.866 0.720 0.124 -0.058 GPa. The atoms relaxed away from where the strain put them. Taking half the difference between the two signs, the root mean square and the largest shift of each element are, in mÅ: O 32.2 and 57.2; Se 39.4 and 50.0; Ba 24.7 and 36.6; Eu 7.1 and 10.2.

Strain 4. Less the offset, the relaxed stress is -0.067 0.089 -0.024 0.045 0.349 0.586 GPa, and the opposite strain's -0.136 0.094 -0.136 -0.066 -0.369 -0.531. Half their difference is 0.034 -0.003 0.056 0.056 0.359 0.559 GPa. From the first points, with the atoms clamped, it is 0.112 0.049 0.241 0.022 0.788 0.879 GPa. The atoms relaxed away from where the strain put them. Taking half the difference between the two signs, the root mean square and the largest shift of each element are, in mÅ: O 24.7 and 42.1; Se 29.9 and 33.4; Ba 19.6 and 29.9; Eu 3.0 and 5.1.

### Checks

The energies give a second estimate of each strain's stiffness, ε·Cε/|ε|², which owes nothing to the stresses. It can be much noisier, since the number of plane waves changes in steps with the cell, and so is only a check against gross errors. The sag is the work done on a cell, by the trapezoid rule, less its rise in energy, as a mean over the two signs. It is near zero if the response is linear, and large if the atoms or electrons fell into another state.

| strain | stiffness from the stresses (GPa) | from the energies (GPa) | mean sag (meV/atom) | largest shift of an atom (mÅ) | largest stress that the fit misses (GPa) |
| --- | --- | --- | --- | --- | --- |
| 1 | 110.1 | 109.0 | 0.006 | 28.2 | 0.018 |
| 2 | 102.6 | 142.4 | -0.218 | 47.9 | 0.018 |
| 3 | 33.2 | 12.4 | 0.371 | 59.1 | 0.013 |
| 4 | 30.6 | 14.8 | 0.390 | 44.6 | 0.013 |

To test the k-mesh, strain 1's relaxed cells were calculated again on a 3×3×3 mesh, without relaxing further. Less the offset, the stress came out, in GPa, as:

```
strain 1          1.0156 0.3961 0.2088 0.0000 0.0517 0.0000
strain 1 reversed -1.2637 -0.4294 -0.3153 0.0000 -0.0381 0.0000
```

Divided by the strain's smallest component, 1%, the change in half their difference moves a constant by at most 3.83 GPa.

To test the strain's size, strain 4 was repeated at half of it.

For ε₅ = 0.75%, ε₆ = 0.75%, the points were:

```
point 1
DAV:  69    -0.848606321086E+03    0.33838E-05   -0.18047E-05  6650   0.201E-02
   1 F= -.84860632E+03 E0= -.84860632E+03  d E =-.214780E-40  mag=     0.0032
  in kB      -3.86327    -1.64418    -3.41098    -4.75159    -0.11457    -3.94215
  largest force 180.3 meV/Å
point 2
DAV:  33    -0.848647131788E+03    0.24604E-06   -0.51604E-06  8140   0.141E-02
   1 F= -.84864713E+03 E0= -.84864713E+03  d E =-.436055E-11  mag=    -0.0000
  in kB      -2.60576    -2.05289    -2.29367    -2.04064    -0.27758    -1.63116
  largest force 119.4 meV/Å
point 3
DAV:  48    -0.848690169716E+03    0.86943E-06   -0.42058E-06  6870   0.696E-03
   1 F= -.84869017E+03 E0= -.84869017E+03  d E =-.882621E-42  mag=    -0.0000
  in kB      -1.58346    -2.50414    -2.43444    -2.00326    -0.25509    -1.68675
  largest force 84.5 meV/Å
point 4
DAV:  33    -0.848690889778E+03   -0.11047E-05   -0.64162E-07  5490   0.721E-03
   1 F= -.84869089E+03 E0= -.84869089E+03  d E =-.681095E-41  mag=    -0.0000
  in kB      -2.07175    -2.71375    -2.49660    -2.85339    -0.14296    -1.75472
  largest force 179.8 meV/Å
point 5
DAV:  29    -0.848697196889E+03    0.14461E-05   -0.14817E-06  5740   0.704E-03
   1 F= -.84869720E+03 E0= -.84869720E+03  d E =-.294550E-42  mag=    -0.0000
  in kB      -1.95441    -2.60212    -2.55473    -2.34007    -0.21519    -1.82142
  largest force 21.7 meV/Å
point 6
DAV:  20    -0.848697798430E+03    0.26242E-05   -0.55690E-06  7350   0.955E-03
   1 F= -.84869780E+03 E0= -.84869780E+03  d E =-.143835E-42  mag=    -0.0000
  in kB      -1.97759    -2.62996    -2.43971    -2.31314    -0.23724    -1.79197
  largest force 14.6 meV/Å
point 7
DAV:  38    -0.848699697414E+03    0.12406E-07   -0.22076E-06  6150   0.740E-03
   1 F= -.84869970E+03 E0= -.84869970E+03  d E =-.103880E-10  mag=    -0.0000
  in kB      -1.98687    -2.64819    -2.41535    -2.30468    -0.22573    -1.79060
  largest force 5.3 meV/Å
point 8
DAV:  14    -0.848699806738E+03    0.64930E-06   -0.15603E-06  5760   0.509E-03
   1 F= -.84869981E+03 E0= -.84869981E+03  d E =-.562770E-11  mag=    -0.0000
  in kB      -2.01892    -2.68621    -2.41669    -2.33080    -0.21304    -1.79687
  largest force 9.6 meV/Å
point 9
DAV:  15    -0.848699955118E+03    0.24375E-05   -0.35998E-06  6230   0.876E-03
   1 F= -.84869996E+03 E0= -.84869996E+03  d E =-.517484E-11  mag=    -0.0000
  in kB      -2.02380    -2.69968    -2.42925    -2.33816    -0.20072    -1.81260
  largest force 4.5 meV/Å
point 10
DAV:  22    -0.848700324323E+03    0.17085E-05   -0.26111E-06  6190   0.768E-03
   1 F= -.84870032E+03 E0= -.84870032E+03  d E =-.469434E-11  mag=    -0.0000
  in kB      -2.02033    -2.70671    -2.42954    -2.32969    -0.20009    -1.80975
  largest force 5.0 meV/Å
```

For ε₅ = −0.75%, ε₆ = −0.75%, the points were:

```
point 1
DAV:   5    -0.848721953400E+03   -0.63068E-07   -0.10256E-06  6270   0.914E-03
   1 F= -.84872195E+03 E0= -.84872195E+03  d E =-.273774E-39  mag=    -0.0000
  in kB      -1.39825    -3.31907    -0.78980     4.11951    -0.04279     3.96243
  largest force 177.3 meV/Å
point 2
DAV: 146    -0.848511553980E+03   -0.98946E-05   -0.24664E-06  4990   0.941E-03
   1 F= -.84851155E+03 E0= -.84851155E+03  d E =-.118083E-36  mag=    -0.0016
  in kB      -1.94328    -2.83725    -2.06171     2.19531     0.44495     1.66369
  largest force 106.6 meV/Å
point 3
DAV:  71    -0.848494001875E+03    0.22207E-05   -0.32634E-06  6900   0.127E-02
   1 F= -.84849400E+03 E0= -.84849400E+03  d E =-.784302E-37  mag=    -0.0000
  in kB      -1.62813    -3.42567    -1.67553     2.57483     0.17778     2.13417
  largest force 74.4 meV/Å
point 4
DAV:  17    -0.848496907696E+03    0.75136E-06   -0.12323E-05  7580   0.105E-02
   1 F= -.84849691E+03 E0= -.84849691E+03  d E =-.754023E-37  mag=    -0.0000
  in kB      -1.29966    -2.90608    -1.81026     2.28798     0.41231     1.68143
  largest force 32.0 meV/Å
point 5
DAV:  23    -0.848496388862E+03    0.37296E-06   -0.12793E-06  5290   0.678E-03
   1 F= -.84849639E+03 E0= -.84849639E+03  d E =-.101461E-36  mag=    -0.0000
  in kB      -1.31761    -2.89608    -1.92960     2.19216     0.43734     1.62183
  largest force 53.2 meV/Å
point 6
DAV:  24    -0.848495173245E+03    0.49605E-06   -0.66659E-07  5470   0.618E-03
   1 F= -.84849517E+03 E0= -.84849517E+03  d E =-.984790E-37  mag=    -0.0000
  in kB      -1.32158    -2.87302    -1.93855     2.16879     0.43541     1.61646
  largest force 60.4 meV/Å
point 7
DAV:  15    -0.848495788884E+03    0.11856E-06   -0.30166E-07  4740   0.282E-03
   1 F= -.84849579E+03 E0= -.84849579E+03  d E =-.100302E-36  mag=    -0.0000
  in kB      -1.34275    -2.89571    -1.96602     2.16073     0.43738     1.60937
  largest force 59.8 meV/Å
point 8
DAV:  60    -0.848498053606E+03    0.24024E-05   -0.22818E-07  5010   0.318E-03
   1 F= -.84849805E+03 E0= -.84849805E+03  d E =-.684262E-37  mag=    -0.0000
  in kB      -1.40804    -2.84461    -1.91958     2.14866     0.42913     1.61714
  largest force 53.3 meV/Å
point 9
DAV:  18    -0.848498539984E+03   -0.41553E-06   -0.21247E-06  5700   0.457E-03
   1 F= -.84849854E+03 E0= -.84849854E+03  d E =-.103868E-36  mag=    -0.0000
  in kB      -1.43289    -2.85830    -1.93059     2.14456     0.42277     1.61488
  largest force 51.2 meV/Å
point 10
DAV:  15    -0.848498202131E+03   -0.26553E-05   -0.78598E-06  7130   0.934E-03
   1 F= -.84849820E+03 E0= -.84849820E+03  d E =-.106657E-36  mag=    -0.0000
  in kB      -1.41981    -2.84597    -1.92713     2.14997     0.42556     1.61912
  largest force 52.4 meV/Å
point 11
DAV:  14    -0.848498558230E+03   -0.15595E-05   -0.38563E-07  4690   0.392E-03
   1 F= -.84849856E+03 E0= -.84849856E+03  d E =-.123828E-36  mag=    -0.0000
  in kB      -1.43876    -2.85799    -1.93186     2.14241     0.42165     1.61470
  largest force 51.9 meV/Å
point 12
DAV:  23    -0.848498625053E+03    0.11068E-05   -0.95170E-07  5065   0.423E-03
   1 F= -.84849863E+03 E0= -.84849863E+03  d E =-.149606E-36  mag=    -0.0000
  in kB      -1.43545    -2.85405    -1.92829     2.13836     0.42077     1.61489
  largest force 52.1 meV/Å
point 13
DAV:  20    -0.848498697457E+03   -0.67973E-06   -0.55822E-06  6830   0.688E-03
   1 F= -.84849870E+03 E0= -.84849870E+03  d E =-.167515E-36  mag=    -0.0000
  in kB      -1.44075    -2.85891    -1.93356     2.13923     0.42106     1.61469
  largest force 51.7 meV/Å
point 14
DAV:  22    -0.848498710615E+03   -0.88352E-07   -0.42658E-07  4930   0.351E-03
   1 F= -.84849871E+03 E0= -.84849871E+03  d E =-.182747E-36  mag=    -0.0000
  in kB      -1.43710    -2.85673    -1.93465     2.13921     0.41787     1.61595
  largest force 51.9 meV/Å
point 15
DAV:  17    -0.848498941412E+03   -0.15352E-07   -0.47657E-07  4940   0.260E-03
   1 F= -.84849894E+03 E0= -.84849894E+03  d E =-.219148E-36  mag=    -0.0000
  in kB      -1.43793    -2.85435    -1.93270     2.13662     0.41820     1.61466
  largest force 51.7 meV/Å
point 16
DAV:  20    -0.848498853708E+03    0.33533E-06   -0.30626E-07  4505   0.242E-03
   1 F= -.84849885E+03 E0= -.84849885E+03  d E =-.228040E-36  mag=    -0.0000
  in kB      -1.43909    -2.85449    -1.93210     2.13512     0.42063     1.61596
  largest force 51.7 meV/Å
point 17
DAV:  20    -0.848498894946E+03   -0.56193E-06   -0.94521E-07  5115   0.491E-03
   1 F= -.84849889E+03 E0= -.84849889E+03  d E =-.235146E-36  mag=    -0.0000
  in kB      -1.44768    -2.86324    -1.93567     2.13523     0.41899     1.61628
  largest force 51.3 meV/Å
point 18
DAV:  22    -0.848499013279E+03    0.80476E-06   -0.53239E-06  7565   0.752E-03
   1 F= -.84849901E+03 E0= -.84849901E+03  d E =-.259358E-36  mag=    -0.0000
  in kB      -1.44038    -2.84691    -1.92876     2.13432     0.41703     1.61797
  largest force 52.8 meV/Å
point 19
DAV:  16    -0.848499204886E+03    0.14205E-05   -0.38602E-07  4670   0.245E-03
   1 F= -.84849920E+03 E0= -.84849920E+03  d E =-.285007E-36  mag=    -0.0000
  in kB      -1.44838    -2.85963    -1.93559     2.13244     0.41730     1.61456
  largest force 51.5 meV/Å
point 20
DAV:  73    -0.848499396182E+03   -0.25570E-05   -0.33568E-06  7120   0.717E-03
   1 F= -.84849940E+03 E0= -.84849940E+03  d E =-.403608E-37  mag=    -0.0000
  in kB      -1.48266    -2.93363    -2.05315     2.10021     0.41989     1.61133
  largest force 83.7 meV/Å
point 21
DAV:  44    -0.848499819643E+03    0.66707E-06   -0.15260E-06  5355   0.336E-03
   1 F= -.84849982E+03 E0= -.84849982E+03  d E =-.519386E-37  mag=    -0.0000
  in kB      -1.41194    -2.90940    -1.99909     2.08658     0.41119     1.61272
  largest force 84.4 meV/Å
point 22
DAV:  14    -0.848730704346E+03   -0.44245E-07   -0.47262E-07  4960   0.348E-03
   1 F= -.84873070E+03 E0= -.84873070E+03  d E =-.282465E-41  mag=    -0.0000
  in kB      -1.61887    -3.59362    -1.90209     2.15802     0.34209     1.62594
  largest force 38.4 meV/Å
point 23
DAV:  17    -0.848729875360E+03   -0.21931E-05   -0.14143E-05  7430   0.113E-02
   1 F= -.84872988E+03 E0= -.84872988E+03  d E =-.214397E-42  mag=    -0.0000
  in kB      -1.74013    -3.69972    -1.65532     2.51063     0.19669     2.11625
  largest force 31.5 meV/Å
point 24
DAV:  14    -0.848731542288E+03   -0.25044E-05   -0.24452E-05  7670   0.132E-02
   1 F= -.84873154E+03 E0= -.84873154E+03  d E =-.296372E-42  mag=    -0.0000
  in kB      -1.62474    -3.50615    -1.73191     2.39937     0.29667     1.78951
  largest force 20.7 meV/Å
point 25
DAV:  14    -0.848731493155E+03   -0.13428E-05   -0.25537E-05  7220   0.126E-02
   1 F= -.84873149E+03 E0= -.84873149E+03  d E =-.304590E-42  mag=    -0.0000
  in kB      -1.60546    -3.53642    -1.67109     2.41968     0.27786     1.89974
  largest force 32.9 meV/Å
point 26
DAV:  14    -0.848731656639E+03   -0.17312E-05   -0.15665E-05  6640   0.936E-03
   1 F= -.84873166E+03 E0= -.84873166E+03  d E =-.503507E-42  mag=    -0.0000
  in kB      -1.62871    -3.53142    -1.70356     2.37434     0.28039     1.85594
  largest force 12.9 meV/Å
point 27
DAV:  14    -0.848731626951E+03   -0.71446E-06   -0.64867E-06  6230   0.737E-03
   1 F= -.84873163E+03 E0= -.84873163E+03  d E =-.667939E-42  mag=    -0.0000
  in kB      -1.62523    -3.50491    -1.69945     2.38897     0.29396     1.83246
  largest force 12.0 meV/Å
point 28
DAV:  14    -0.848731664053E+03   -0.37593E-06   -0.37387E-06  6010   0.551E-03
   1 F= -.84873166E+03 E0= -.84873166E+03  d E =-.111035E-41  mag=    -0.0000
  in kB      -1.62777    -3.53635    -1.70827     2.39309     0.28546     1.85763
  largest force 12.1 meV/Å
point 29
DAV:  14    -0.848731668431E+03   -0.23200E-06   -0.19396E-06  5660   0.523E-03
   1 F= -.84873167E+03 E0= -.84873167E+03  d E =-.131217E-41  mag=    -0.0000
  in kB      -1.62359    -3.51492    -1.69211     2.38296     0.28557     1.85245
  largest force 8.5 meV/Å
point 30
DAV:  14    -0.848731675882E+03   -0.88905E-07   -0.31893E-07  5000   0.317E-03
   1 F= -.84873168E+03 E0= -.84873168E+03  d E =-.314121E-41  mag=    -0.0000
  in kB      -1.63403    -3.52250    -1.71155     2.38779     0.28899     1.84930
  largest force 3.4 meV/Å
point 31
DAV:  14    -0.848731676705E+03   -0.37588E-07   -0.88548E-08  4480   0.180E-03
   1 F= -.84873168E+03 E0= -.84873168E+03  d E =-.552430E-41  mag=    -0.0000
  in kB      -1.63392    -3.52281    -1.71059     2.38759     0.28905     1.84922
  largest force 3.0 meV/Å
```

Less the offset, the relaxed stress is -0.060 0.009 -0.019 0.020 0.181 0.233 GPa, and the opposite strain's -0.099 0.090 -0.091 -0.029 -0.185 -0.239. Half their difference is 0.019 -0.041 0.036 0.024 0.183 0.236 GPa. Doubled, that is 0.039 -0.082 0.072 0.049 0.366 0.472 GPa, against the whole strain's 0.034 -0.003 0.056 0.056 0.359 0.559. The difference has a part of 0.0197 GPa that is common to the three normal stresses, and at most 0.0868 GPa besides. The first is read as noise in the pressure, which any strain would have, and over a normal strain of 1% it is 1.97 GPa in a constant. The second holds noise as well as any curvature, and over the whole strain's smallest component, 1.5%, it is 5.79 GPa.

### The tensor

A least-squares fit of a tensor with the crystal's symmetry to all these stresses has 7 to spare. It leaves at most 1.80 GPa unexplained in a constant, and a standard deviation of 1.44 GPa. With the atoms relaxed it is, in GPa:

```
   110.1     45.7     25.3      0.0      2.7      0.0
    45.7    102.6     21.9      0.0     -0.5      0.0
    25.3     21.9     59.6      0.0      3.7      0.0
     0.0      0.0      0.0     21.5      0.0      2.8
     2.7     -0.5      3.7      0.0     24.0      0.0
     0.0      0.0      0.0      2.8      0.0     37.2
```

With the atoms clamped it is:

```
   229.7     95.7     60.3      0.0      6.6      0.0
    95.7    264.6     64.9      0.0      1.8      0.0
    60.3     64.9    186.6      0.0     14.9      0.0
     0.0      0.0      0.0     48.0      0.0     -1.2
     6.6      1.8     14.9      0.0     52.5      0.0
     0.0      0.0      0.0     -1.2      0.0     58.6
```

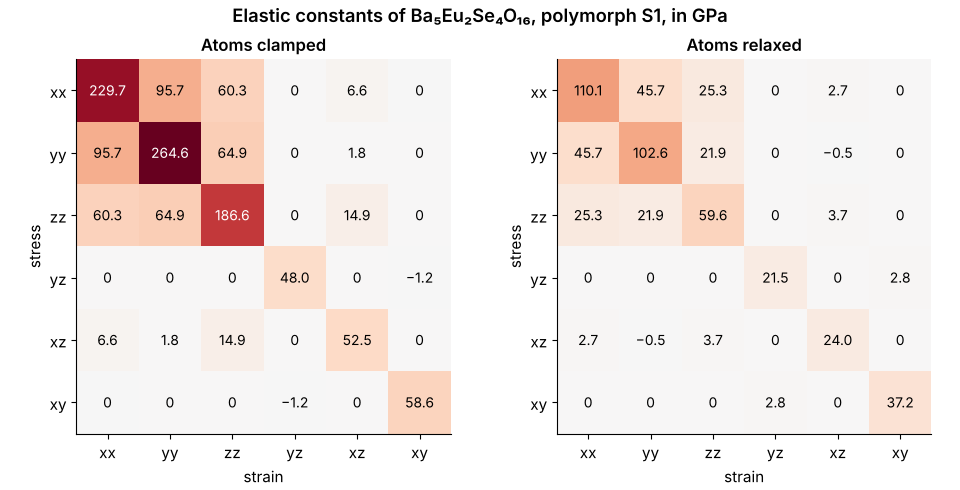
The elastic constants of polymorph S1 in GPa, with the atoms carried along by the strain (left) and after they relax (right). The atoms' own relaxation lowers the six diagonal constants by 36 to 68%.

The error bar of a constant is taken as the root of the summed squares of the fit's scatter, the change with the mesh and the change with the size of the strain, which is √(1.44² + 3.83² + 5.79²) = 7.09 GPa. A constant with an index of 1, 2 or 3 also has the noise in the pressure, which makes √(7.09² + 1.97²) = 7.36 GPa. It covers those alone, as far as the runs here test them. It leaves out the cutoff, the Fourier grids, the limit on forces, the stress left in the unstrained cell, the functional's error and the effect of temperature.

A crystal is mechanically stable if every strain costs energy, which needs all six eigenvalues to be positive in Kelvin's form, where each shear's row and column is multiplied by √2. They are 42.0, 43.8, 51.7, 61.5, 75.5 and 163.1 GPa. It is mechanically stable, since the tensor's least eigenvalue is 42.0 GPa, for a strain in the proportions ε₄ = 1, ε₆ = −0.17. This tests uniform strains only. The atoms relax within each strained cell's own size and symmetry, so an unstable vibration need not show.

A strain moves atoms by up to 0.06 Å, and one pair of cells lies 0.39 meV per atom below what a linear response would give, so the softer constants may depend on the strain's size.

For 3 of the 4 strains the energies don't confirm the stiffness from the stresses, and differ from it by up to 40 GPa.

In 3 strained cells the first point's energy is up to 2.8 meV per atom from the work done, so the electrons hadn't settled there, or began in another state. The constants with the atoms clamped come from first points, so they, and any comparison with them, are unreliable.

### A polycrystal's moduli

The compliance is the tensor's inverse. In 1/TPa it is:

```
   11.73    -4.54    -3.26     0.00    -0.92     0.00
   -4.54    12.34    -2.67     0.00     1.18     0.00
   -3.26    -2.67    19.31     0.00    -2.66     0.00
    0.00     0.00     0.00    47.04     0.00    -3.59
   -0.92     1.18    -2.66     0.00    42.29     0.00
    0.00     0.00     0.00    -3.59     0.00    27.13
```

Voigt's bound gives every grain the same strain. With A = C₁₁ + C₂₂ + C₃₃ = 272.3, B = C₁₂ + C₁₃ + C₂₃ = 92.9 and D = C₄₄ + C₅₅ + C₆₆ = 82.7 GPa, the bulk modulus is (A + 2B)/9 = 50.9 GPa and the shear modulus (A − B + 3D)/15 = 28.5 GPa. Reuss's bound gives every grain the same stress. The same sums of the compliance are A′ = 43.38, B′ = -10.47 and D′ = 116.46 per TPa, so the bulk modulus is 1/(A′ + 2B′) = 44.6 GPa and the shear modulus 15/(4A′ − 4B′ + 3D′) = 26.6 GPa.

Hill's means of the two bounds are K = 47.7 GPa and G = 27.5 GPa. Young's modulus is then 9KG/(3K + G) = 69.3 GPa, and Poisson's ratio (3K − 2G)/(6K + 2G) = 0.258. The universal index of anisotropy comes from the ratios of the bounds, as 5 × 28.497/26.558 + 50.895/44.559 − 6 = 0.51, where an isotropic solid has 0.

Pugh's ratio K/G is 1.73. The larger it is, the more easily the crystal shears for its resistance to compression.

### How it depends on direction

Written with four indices, C_ijkl is the entry of Voigt's matrix, and S_ijkl is that of the compliance above, halved for each of its two pairs of indices that is a shear. Along a unit vector n, Young's modulus is 1/(S_ijkl n_i n_j n_k n_l), and the linear compressibility, by which a pressure shortens that direction, is S_ijkk n_i n_j. The shear modulus and Poisson's ratio also depend on a second direction at right angles, so the table has their ranges. The squares of the three sound speeds are the eigenvalues of C_ijkl n_j n_l over the density. The directions are those of the conventional cell.

| direction | Young's modulus (GPa) | linear compressibility (1/TPa) | shear modulus (GPa) | Poisson's ratio | sound speeds (km/s) |
| --- | --- | --- | --- | --- | --- |
| [1 0 0] | 85.2 | 3.94 | 23.6 to 36.9 | 0.28 to 0.39 | 2.09, 2.61, 4.49 |
| [0 1 0] | 81.0 | 5.13 | 21.0 to 37.7 | 0.20 to 0.38 | 1.96, 2.63, 4.33 |
| [0 0 1] | 48.9 | 13.16 | 21.2 to 25.7 | 0.16 to 0.20 | 1.97, 2.20, 3.27 |
| [1 1 0] | 94.9 | 4.55 | 22.3 to 30.4 | 0.22 to 0.35 | 2.03, 2.36, 4.55 |
| [1 0 1] | 58.9 | 10.99 | 24.1 to 24.2 | 0.15 to 0.20 | 2.14, 2.18, 3.61 |
| [1 0 −1] | 55.4 | 9.42 | 25.2 to 26.4 | 0.24 | 2.17, 2.23, 3.80 |
| [0 1 1] | 51.6 | 10.28 | 24.4 to 29.7 | 0.20 to 0.27 | 2.14, 2.35, 3.59 |
| [1 1 1] | 59.0 | 8.99 | 25.9 to 28.5 | 0.16 to 0.31 | 2.19, 2.31, 3.83 |
| [1 1 −1] | 59.1 | 8.48 | 25.5 to 26.9 | 0.20 to 0.30 | 2.17, 2.20, 3.97 |

Over all directions, given as Cartesian unit vectors, Young's modulus runs from 48.8 GPa along (-0.36, 0.00, 0.93) to 95.8 GPa along (0.74, 0.67, 0.07), and the linear compressibility runs from 3.79 per TPa along (0.99, 0.00, 0.12) to 13.52 per TPa along (-0.12, 0.00, 0.99). The shear modulus runs from 21.0 to 37.7 GPa, and Poisson's ratio from 0.14 to 0.39.

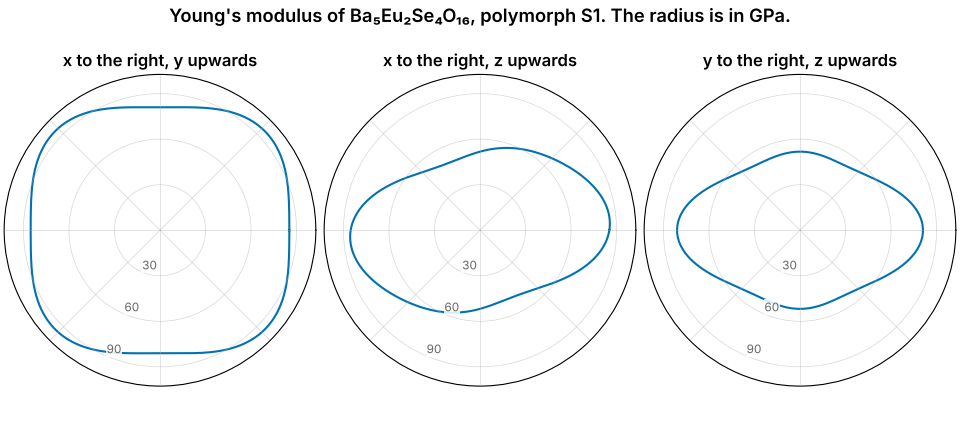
Young's modulus of polymorph S1 along each direction in the three Cartesian planes. An isotropic solid would give three equal circles. Over all directions, in these planes or not, it runs from 48.8 to 95.8 GPa.

### Sound and the Debye temperature

With the standard atomic masses, the cell's 3124.86 u in 948.52 Å³ make a density ρ of 5.471 g/cm³. In a polycrystal the longitudinal speed is √((K + 4G/3)/ρ) = 3.929 km/s and the transverse √(G/ρ) = 2.243 km/s. With these as v_l and v_t, Debye's mean speed is v = [(2/v_t³ + 1/v_l³)/3]^(−1/3) = 2.493 km/s. Averaging the single crystal's own 1/v³ over directions gives 2.462 km/s instead. With 54 atoms in the cell, Debye's wave number is k_D = (6π² N/V)^(1/3) = 1.4995 per Å, and the Debye temperature is ħ k_D v/k_B = 285 K. It governs the lattice's heat capacity at low temperatures, and ignores the optical branches.

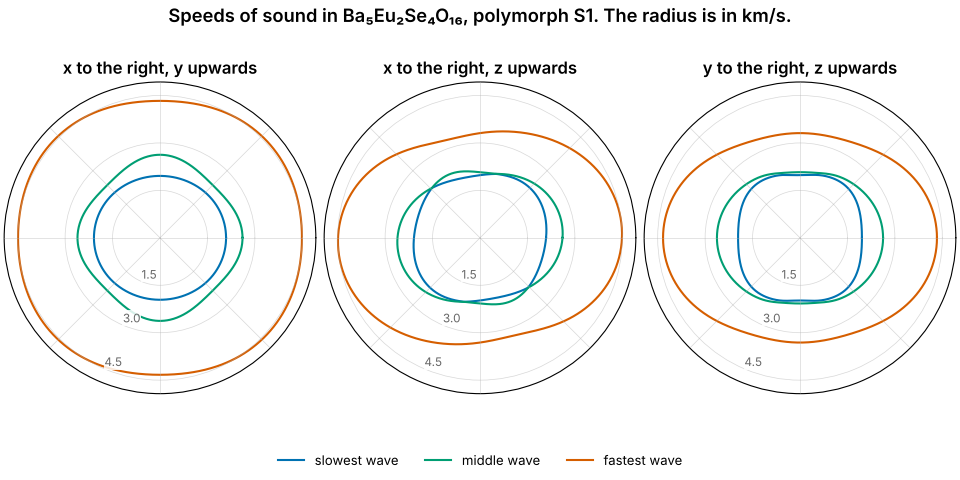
The phase speeds of the three sound waves of polymorph S1 along each direction in the three Cartesian planes. In these planes the slowest falls to 1.96 km/s, and the fastest reaches 4.56 km/s.

For error bars, the working above was repeated on 1,000 tensors. In each, every independent constant was shifted by a Gaussian draw with a standard deviation of 7.09 GPa. The noise in the pressure, 1.97 GPa, was drawn once for all the constants whose indices are both at most 3, and separately for each that has one such index. 15 of those tensors were unstable, and were left out. Half the range that holds the middle 68% of the results gives K = 47.7 ± 3.9 GPa, G = 27.5 ± 3.3 GPa, a Young's modulus of 69.3 ± 7.3 GPa, a Poisson's ratio of 0.258 ± 0.029, a longitudinal speed of 3.93 ± 0.14 km/s, a transverse speed of 2.24 ± 0.14 km/s and a Debye temperature of 285 ± 17 K. These leave out the uncertainty of Hill's mean itself, which the bounds put within ±3.2 GPa for K and ±1.0 GPa for G.

### Films

A film that is held to a substrate has an equal strain e in its plane and no stress on its faces. Its energy per volume is M e², where M is the plane's biaxial modulus, and its strain along the normal is proportional to e. The tensor gives these for the low-index planes:

| plane | biaxial modulus (GPa) | normal strain over e | energy at a misfit of 2% (meV/atom) |
| --- | --- | --- | --- |
| (1 0 0) | 80.9 | -0.65 | 3.5 |
| (0 1 0) | 87.9 | -0.66 | 3.9 |
| (0 0 1) | 133.4 | -0.79 | 5.8 |
| (1 1 0) | 92.8 | -0.56 | 4.1 |
| (1 0 1) | 95.2 | -0.67 | 4.2 |
| (1 0 −1) | 84.6 | -0.70 | 3.7 |
| (0 1 1) | 92.2 | -0.82 | 4.0 |
| (1 1 1) | 96.8 | -0.66 | 4.2 |
| (1 1 −1) | 92.7 | -0.63 | 4.1 |

### How far to trust it

These are the constants of a perfect crystal at 0 K without vibrations. Warming usually softens a crystal, and pores soften a polycrystal much more. No error bar here covers the functional's own error. The cell has no centre of inversion, so a strain may polarise it. These constants are at zero electric field, and the sound speeds leave out the stiffening that such a polarisation would bring.

## Compression and biaxial strain of Ba5Eu2Se4O16, polymorph S1

The elastic constants hold for small strains. These calculations go further, to see how the crystal stiffens under pressure, which of its bonds give way, and what it would cost to hold it to a substrate.

### The set-up

The settings and the unstrained structure are those of the elastic constants: VASP with plane waves up to 600 eV and r²SCAN+rVV10 with a Hubbard U of 6.7 eV on Eu's f shell (fitted to HSE06's gap), in a cell of 54 atoms with a 3×2×2 k-mesh. There is no spin–orbit coupling. The spins are in the lowest collinear order that fits this cell. A larger cell may hold a lower one. Normal stresses first have the finite basis's offset taken off, which the strained cells put at 0.262 GPa, with tension positive, times the unstrained volume over the cell's own. The unstrained cell keeps a stress of -0.026 -0.026 -0.046 0.000 0.000 0.000 GPa, with tension positive and in the order xx, yy, zz, yz, xz, xy. All pressures, stresses and energies here are counted from the unstrained cell's. A gap is the least over the k-mesh, whose points are in the calculated cell's reciprocal vectors, so the true one may be smaller, or none. A relaxation starts from a guess in the open learned potential PET-OMat, as far as that stays near the start, and DFT takes it to forces under 10 meV/Å, or 20 after eight points. One that doesn't get there may end by repeating its best geometry. For each point the listings have VASP's last cycle, its energy in eV and its stress, and then the largest force. The stress is in kbar, in the order xx, yy, zz, xy, yz, zx, and is positive in compression, so a tenth of the mean of the first three is a pressure in GPa. The unstrained cell's last point was:

```
DAV:  16    -0.848722412694E+03    0.18025E-05   -0.87323E-07  5080   0.720E-03
   1 F= -.84872241E+03 E0= -.84872241E+03  d E =-.267170E-42  mag=    -0.0000
  in kB      -2.36259    -2.36169    -2.16304     0.00000     0.00000    -0.00431
```

The levels, in eV, are:

```
on the mesh  k = 0.0000 0.0000 0.0000  spin 1  highest filled 3.5920  lowest empty 6.5892
on the mesh  k = 0.3333 0.5000 0.5000  spin 2  highest filled 3.1855  lowest empty 6.5529
```

The gap is 6.5529 − 3.5920 = 2.9609 eV.

### Under pressure

At each pressure the cell and the atoms relax to the least enthalpy, E + PV. The cell keeps its atoms and whatever symmetry it has, so a transition that needs a larger or less symmetric one would not show. Space groups are those found within 0.01 Å.

At a target of 1.00 GPa the points were:

```
point 1
DAV:  70    -0.848254623333E+03   -0.13624E-04   -0.15602E-05  6288   0.211E-02
   1 F= -.84825462E+03 E0= -.84825462E+03  d E =-.187364E-26  mag=    -0.0021
  in kB       8.51815     8.75191     4.75735     0.00000     0.00000    -0.53598
  largest force 415.0 meV/Å
point 2
DAV:  94    -0.848387151633E+03   -0.72986E-05   -0.67832E-06  5660   0.148E-02
   1 F= -.84838715E+03 E0= -.84838715E+03  d E =-.185894E-20  mag=     0.0008
  in kB       3.69301     6.71287     5.38026     0.00000     0.00000     0.43727
  largest force 277.0 meV/Å
point 3
DAV:  62    -0.848545940690E+03   -0.97587E-06   -0.28698E-06  6200   0.181E-02
   1 F= -.84854594E+03 E0= -.84854594E+03  d E =-.461911E-19  mag=     0.0000
  in kB      10.72755     6.33969     7.13921     0.00000     0.00000     0.19025
  largest force 255.0 meV/Å
point 4
DAV:  51    -0.848618387863E+03    0.14131E-05   -0.10256E-06  5790   0.567E-03
   1 F= -.84861839E+03 E0= -.84861839E+03  d E =-.368647E-14  mag=     0.0000
  in kB       2.96685     2.85663     3.85043     0.00000     0.00000    -1.04177
  largest force 338.1 meV/Å
point 5
DAV:  37    -0.848635122912E+03    0.13990E-05   -0.10965E-06  5290   0.663E-03
   1 F= -.84863512E+03 E0= -.84863512E+03  d E =-.105601E-16  mag=    -0.0000
  in kB       7.09398     5.46045     6.52687     0.00000     0.00000    -0.35058
  largest force 256.5 meV/Å
point 6
DAV:  37    -0.848618369721E+03    0.67951E-06   -0.20388E-06  5960   0.742E-03
   1 F= -.84861837E+03 E0= -.84861837E+03  d E =-.115207E-29  mag=     0.0000
  in kB       9.12976    12.56906    11.61307     0.00000     0.00000     0.17157
  largest force 694.1 meV/Å
point 7
DAV:  27    -0.848650057280E+03    0.18290E-05   -0.26501E-06  6560   0.702E-03
   1 F= -.84865006E+03 E0= -.84865006E+03  d E =-.173021E-19  mag=    -0.0000
  in kB       7.61485     7.27336     7.69774     0.00000     0.00000    -0.18199
  largest force 77.2 meV/Å
point 8
DAV:  22    -0.848659052778E+03   -0.54839E-06   -0.95382E-06  7180   0.100E-02
   1 F= -.84865905E+03 E0= -.84865905E+03  d E =-.378248E-20  mag=    -0.0000
  in kB       6.62865     7.52813     7.49666     0.00000     0.00000    -0.22982
  largest force 56.7 meV/Å
point 9
DAV:  51    -0.848667873505E+03    0.22265E-05   -0.73934E-07  5180   0.424E-03
   1 F= -.84866787E+03 E0= -.84866787E+03  d E =-.110836E-21  mag=     0.0000
  in kB       6.78512     7.16683     7.44664     0.00000     0.00000    -0.15367
  largest force 106.6 meV/Å
point 10
DAV:  18    -0.848665190363E+03   -0.21573E-05   -0.54567E-06  7310   0.908E-03
   1 F= -.84866519E+03 E0= -.84866519E+03  d E =-.235254E-20  mag=    -0.0000
  in kB       7.51377     7.58569     7.82407     0.00000     0.00000     0.00685
  largest force 10.7 meV/Å
point 11
DAV:  18    -0.848667827894E+03   -0.58454E-06   -0.23137E-05  8240   0.134E-02
   1 F= -.84866783E+03 E0= -.84866783E+03  d E =-.120751E-20  mag=     0.0000
  in kB       7.44063     7.54709     7.67163     0.00000     0.00000    -0.01837
  largest force 30.3 meV/Å
point 12
DAV: 111    -0.848651987029E+03    0.12736E-04   -0.24952E-05  6680   0.501E-02
   1 F= -.84865199E+03 E0= -.84865199E+03  d E =-.120796E-20  mag=    -0.0003
  in kB       8.08599     7.68950     7.79960     0.00000     0.00000     0.01829
  largest force 34.5 meV/Å
point 13
DAV:  95    -0.848644312073E+03    0.31968E-06   -0.75554E-06  5670   0.131E-02
   1 F= -.84864431E+03 E0= -.84864431E+03  d E =-.636693E-22  mag=    -0.0005
  in kB       6.75203     5.90025     6.27716     0.00000     0.00000    -0.09015
  largest force 53.8 meV/Å
point 14
DAV:  95    -0.848639914355E+03   -0.66197E-06   -0.92923E-07  5350   0.439E-03
   1 F= -.84863991E+03 E0= -.84863991E+03  d E =-.195181E-18  mag=     0.0000
  in kB       8.27688     9.49042     8.97367     0.00000     0.00000     0.12667
  largest force 63.6 meV/Å
point 15
DAV:  86    -0.848635348661E+03    0.13134E-04   -0.20727E-05  6670   0.423E-02
   1 F= -.84863535E+03 E0= -.84863535E+03  d E =-.421924E-22  mag=     0.0001
  in kB       7.77432     7.87097     7.80914     0.00000     0.00000    -0.19701
  largest force 18.5 meV/Å
```

The last point's cell, positions and forces are:

```
  volume of cell :      927.75
      direct lattice vectors                 reciprocal lattice vectors
     8.874141300  0.000000000  0.017359500     0.112613749 -0.000000000  0.037424848
     0.000000000  9.098277100  0.000000000     0.000000000  0.109910919 -0.000000000
    -3.816193900  0.000000000 11.483170200    -0.000170242  0.000000000  0.087027389

 POSITION                                       TOTAL-FORCE (eV/Angst)
 -----------------------------------------------------------------------------------
     -1.56664      0.88564      5.78707         0.001271     -0.001211      0.001927
      2.96744      5.32373      5.91094         0.000608     -0.000014     -0.007908
      2.09051      0.77459      5.58959        -0.000608     -0.000014      0.007908
      6.62459      5.43478      5.71346        -0.001271     -0.001211     -0.001927
      6.86462      8.01920      3.43050         0.000385     -0.004252     -0.011089
      1.93281      2.89196      8.04298         0.003738      0.000998      0.012944
      3.02113      2.97643      3.45111        -0.005562      0.003205     -0.008949
     -1.81178      7.92393      8.07757         0.000144     -0.002033      0.009811
      3.12514      7.44110      3.45755        -0.003738      0.000998     -0.012944
     -1.80668      3.47006      8.07003        -0.000385     -0.004252      0.011089
      6.86973      3.37479      3.42296        -0.000144     -0.002033     -0.009811
      2.03682      7.52556      8.04942         0.005562      0.003205      0.008949
      4.35390      7.66151      9.28452        -0.003719      0.001281      0.005610
      0.70404      3.11237      2.21601         0.003719      0.001281     -0.005610
      4.29670      3.16105      9.15464        -0.002736      0.002284      0.005062
      0.76125      7.71019      2.34589         0.002736      0.002284     -0.005062
     -0.10470      8.02187     10.08871        -0.003961     -0.003670     -0.003347
      5.16265      3.47273      1.41182         0.003961     -0.003670      0.003347
     -0.13450      3.44544     10.12827        -0.005099     -0.002202     -0.004186
      5.19245      7.99458      1.37226         0.005099     -0.002202      0.004186
      6.67889      1.38896      1.75842         0.004711      0.005877      0.000866
      2.42614      4.97707      9.54233         0.003353     -0.004039      0.002460
      2.63181      0.42793      1.95820        -0.003353     -0.004039     -0.002460
     -1.62094      5.93810      9.74211        -0.004711      0.005877     -0.000866
      6.74419      5.96325      1.83327        -0.000182      0.006126     -0.003251
      2.52165      0.43914      9.62621         0.002577     -0.003210      0.001114
      2.53630      4.98828      1.87432        -0.002577     -0.003210     -0.001114
     -1.68625      1.41411      9.66726         0.000182      0.006126      0.003251
      0.30065      7.22361      5.66564         0.012420     -0.006609      0.005303
      4.73945      8.08678      5.95629        -0.013496      0.002736     -0.006115
      4.75729      2.67447      5.83489        -0.012420     -0.006609     -0.005303
      0.31849      3.53764      5.54424         0.013496      0.002736      0.006115
     -1.76466      3.10970      9.76253         0.014815     -0.006949     -0.008338
      2.39031      7.83739      1.94863         0.000001      0.008899      0.015886
      2.71337      7.84465      9.60393         0.000099      0.009027     -0.016191
      6.79772      3.07529      1.71982        -0.014014     -0.004176      0.010975
      2.66763      3.28825      9.55190        -0.000001      0.008899     -0.015886
      6.82261      7.65884      1.73800        -0.014815     -0.006949      0.008338
     -1.73978      7.62443      9.78071         0.014014     -0.004176     -0.010975
      2.34458      3.29551      1.89660        -0.000099      0.009027      0.016191
      4.86602      5.46250      7.81584        -0.001554      0.002397      0.006760
      0.19192      0.91336      3.68469         0.001554      0.002397     -0.006760
      4.99043      0.85447      7.88309        -0.005304      0.000528      0.001137
      0.06752      5.40361      3.61744         0.005304      0.000528     -0.001137
      0.62543      5.67435     11.48421        -0.000261      0.000395      0.000312
      4.43252      1.12521      0.01632         0.000261      0.000395     -0.000312
      0.35707      5.32587      7.59570        -0.000257      0.002113      0.003240
      4.70088      0.77674      3.90483         0.000257      0.002113     -0.003240
      0.34822      0.68256      7.66957         0.001336      0.001319      0.005085
      4.70972      5.23170      3.83095        -0.001336      0.001319     -0.005085
      2.52352      3.05475      5.76464        -0.003453     -0.002245      0.002189
      2.53443      7.60389      5.73589         0.003453     -0.002245     -0.002189
     -1.90182      3.13990      5.75492         0.003534     -0.006575      0.007700
      6.95977      7.68904      5.74561        -0.003534     -0.006575     -0.007700
 -----------------------------------------------------------------------------------
    total drift:                               -0.000003     -0.031036      0.000006
```

The levels, in eV, are:

```
on the mesh  k = 0.0000 0.0000 0.0000  spin 1  highest filled 3.7980  lowest empty 6.8860
on the mesh  k = 0.3333 0.0000 0.0000  spin 2  highest filled 3.6453  lowest empty 6.7839
```

The gap is 6.7839 − 3.7980 = 2.9859 eV.

At a target of 3.00 GPa the points were:

```
point 1
DAV:   5    -0.847899020021E+03   -0.14834E-06   -0.65674E-07  5850   0.492E-03
   1 F= -.84789902E+03 E0= -.84789902E+03  d E =-.237510E-22  mag=    -0.0000
  in kB      25.90150    27.22371    21.51696     0.00000     0.00000     0.33607
  largest force 404.1 meV/Å
point 2
DAV:  24    -0.848121050631E+03   -0.28487E-06   -0.61783E-06  7390   0.989E-03
   1 F= -.84812105E+03 E0= -.84812105E+03  d E =-.207344E-14  mag=     0.0000
  in kB      25.09634    25.92483    25.69940     0.00000     0.00000     0.13281
  largest force 204.1 meV/Å
point 3
DAV:  24    -0.848168928064E+03   -0.20109E-05   -0.11055E-05  7310   0.974E-03
   1 F= -.84816893E+03 E0= -.84816893E+03  d E =-.103354E-10  mag=     0.0000
  in kB      25.80637    23.01502    23.93654     0.00000     0.00000    -0.34050
  largest force 543.5 meV/Å
point 4
DAV:  23    -0.848208782749E+03   -0.10946E-05   -0.16706E-05  7090   0.102E-02
   1 F= -.84820878E+03 E0= -.84820878E+03  d E =-.605579E-14  mag=     0.0000
  in kB      24.89954    28.16245    27.03225     0.00000     0.00000    -0.91735
  largest force 399.2 meV/Å
point 5
DAV:  36    -0.848202458020E+03    0.20622E-05   -0.21875E-06  5890   0.917E-03
   1 F= -.84820246E+03 E0= -.84820246E+03  d E =-.380488E-13  mag=     0.0000
  in kB      31.72324    27.16865    31.22839     0.00000     0.00000     0.49176
  largest force 547.8 meV/Å
point 6
DAV:  31    -0.848245705912E+03    0.12147E-05   -0.17435E-06  5600   0.918E-03
   1 F= -.84824571E+03 E0= -.84824571E+03  d E =-.101055E-10  mag=     0.0000
  in kB      26.99406    28.40522    27.77095     0.00000     0.00000    -0.24448
  largest force 83.8 meV/Å
point 7
DAV:  21    -0.848267248728E+03   -0.18717E-05   -0.23622E-05  6900   0.115E-02
   1 F= -.84826725E+03 E0= -.84826725E+03  d E =-.265794E-41  mag=     0.0000
  in kB      27.71069    26.71821    27.38463     0.00000     0.00000    -0.01523
  largest force 152.0 meV/Å
point 8
DAV:  29    -0.848284249624E+03   -0.66288E-06   -0.76000E-07  5010   0.562E-03
   1 F= -.84828425E+03 E0= -.84828425E+03  d E =-.126570E-41  mag=     0.0000
  in kB      27.07298    26.16932    27.23677     0.00000     0.00000    -0.37309
  largest force 149.1 meV/Å
point 9
DAV:  16    -0.848280602541E+03   -0.17403E-05   -0.24428E-05  7140   0.122E-02
   1 F= -.84828060E+03 E0= -.84828060E+03  d E =-.839746E-11  mag=     0.0000
  in kB      27.77192    27.17931    27.71116     0.00000     0.00000    -0.07880
  largest force 39.3 meV/Å
point 10
DAV:  16    -0.848283413956E+03    0.18054E-06   -0.51128E-06  6620   0.915E-03
   1 F= -.84828341E+03 E0= -.84828341E+03  d E =-.101669E-10  mag=     0.0000
  in kB      27.28160    27.98760    27.85624     0.00000     0.00000     0.06156
  largest force 29.8 meV/Å
point 11
DAV:  13    -0.848283554186E+03   -0.12031E-05   -0.65518E-06  6670   0.986E-03
   1 F= -.84828355E+03 E0= -.84828355E+03  d E =-.547969E-11  mag=     0.0000
  in kB      27.40320    27.41137    27.55402     0.00000     0.00000     0.02417
  largest force 16.1 meV/Å
```

The last point's cell, positions and forces are:

```
  volume of cell :      896.19
      direct lattice vectors                 reciprocal lattice vectors
     8.826159231  0.000000000  0.024505132     0.113193953  0.000000000  0.038038979
    -0.000000000  9.001356514  0.000000000    -0.000000000  0.111094367  0.000000000
    -3.787242842 -0.000000000 11.269834219    -0.000246129 -0.000000000  0.088649738

 POSITION                                       TOTAL-FORCE (eV/Angst)
 -----------------------------------------------------------------------------------
     -1.54790      0.87736      5.68663        -0.001074     -0.001235     -0.001413
      2.96455      5.26233      5.79967        -0.000124     -0.000942      0.001575
      2.07437      0.76166      5.49467         0.000124     -0.000942     -0.001575
      6.58681      5.37804      5.60771         0.001074     -0.001235      0.001413
      6.88727      7.94255      3.34584         0.004035     -0.002378     -0.005618
      1.99119      2.83650      7.93791         0.004147     -0.001553      0.002991
      2.94814      2.92042      3.35269        -0.000657      0.001575     -0.001291
     -1.84945      7.84165      7.95593         0.001775     -0.002687      0.012183
      3.04772      7.33718      3.35643        -0.004147     -0.001553     -0.002991
     -1.84835      3.44187      7.94850        -0.004035     -0.002378      0.005618
      6.88836      3.34097      3.33841        -0.001775     -0.002687     -0.012183
      2.09078      7.42110      7.94165         0.000657      0.001575      0.001291
      4.37872      7.57271      9.22374         0.000223     -0.000237      0.000761
      0.66019      3.07203      2.07060        -0.000223     -0.000237     -0.000761
      4.32687      3.12260      9.10195        -0.010614     -0.000343      0.001703
      0.71205      7.62328      2.19239         0.010614     -0.000343     -0.001703
     -0.08172      7.92378      9.88204        -0.003896     -0.000009     -0.001339
      5.12064      3.42310      1.41230         0.003896     -0.000009      0.001339
     -0.10983      3.41874      9.91335        -0.001420     -0.000817      0.001655
      5.14874      7.91941      1.38099         0.001420     -0.000817     -0.001655
      6.68944      1.36913      1.66872         0.003565      0.014619      0.003181
      2.45170      4.93580      9.40923         0.002978      0.001866      0.000486
      2.58721      0.43512      1.88511        -0.002978      0.001866     -0.000486
     -1.65053      5.86981      9.62562        -0.003565      0.014619     -0.003181
      6.72945      5.89490      1.74785         0.001135      0.003761     -0.002360
      2.54683      0.44583      9.48910         0.001175     -0.002918      0.003384
      2.49209      4.94650      1.80524        -0.001175     -0.002918     -0.003384
     -1.69054      1.39422      9.54649        -0.001135      0.003761      0.002360
      0.30094      7.15178      5.58827        -0.000799      0.002473      0.000054
      4.71890      8.00424      5.83601        -0.000885     -0.005540     -0.003274
      4.73798      2.65110      5.70607         0.000799      0.002473     -0.000054
      0.32001      3.50356      5.45833         0.000885     -0.005540      0.003274
     -1.76153      3.08966      9.63588         0.003043      0.002292     -0.010461
      2.34804      7.75004      1.83877        -0.005571     -0.004364      0.008463
      2.73379      7.75595      9.50274         0.001641      0.002885     -0.002311
      6.77972      3.05643      1.63965        -0.002796     -0.014245      0.006903
      2.69088      3.24936      9.45557         0.005571     -0.004364     -0.008463
      6.80045      7.59033      1.65846        -0.003043      0.002292      0.010461
     -1.74081      7.55711      9.65469         0.002796     -0.014245     -0.006903
      2.30513      3.25527      1.79160        -0.001641      0.002885      0.002311
      4.84295      5.41180      7.71314         0.001761     -0.000816     -0.002283
      0.19597      0.91112      3.58120        -0.001761     -0.000816      0.002283
      4.95195      0.85311      7.76870         0.000095      0.001004      0.000776
      0.08696      5.35379      3.52564        -0.000095      0.001004     -0.000776
      4.41836      5.62810      0.01363         0.000051     -0.001288     -0.000564
      0.62056      1.12742     11.28071        -0.000051     -0.001288      0.000564
      0.35653      5.26538      7.49902         0.001304      0.004266     -0.001971
      4.68239      0.76470      3.79532        -0.001304      0.004266      0.001971
      0.35075      0.66871      7.54963         0.000474     -0.001310     -0.000487
      4.68817      5.16939      3.74471        -0.000474     -0.001310      0.000487
      2.51291      3.01726      5.66221        -0.004885      0.003655      0.005601
      2.52600      7.51794      5.63213         0.004885      0.003655     -0.005601
     -1.88683      3.10849      5.64774         0.000894      0.002285      0.001956
      6.92574      7.60917      5.64660        -0.000894      0.002285     -0.001956
 -----------------------------------------------------------------------------------
    total drift:                               -0.000004      0.007896      0.000003
```

The levels, in eV, are:

```
on the mesh  k = 0.0000 0.0000 0.5000  spin 1  highest filled 4.1074  lowest empty 7.2646
on the mesh  k = 0.3333 0.0000 0.0000  spin 1  highest filled 3.9328  lowest empty 7.2550
```

The gap is 7.2550 − 4.1074 = 3.1476 eV.

At a target of 5.00 GPa the points were:

```
point 1
DAV:   5    -0.847394850728E+03   -0.33293E-06   -0.78328E-07  5860   0.573E-03
   1 F= -.84739485E+03 E0= -.84739485E+03  d E =-.799131E-31  mag=    -0.0000
  in kB      48.51962    48.37786    41.57189     0.00000     0.00000     0.42499
  largest force 329.5 meV/Å
point 2
DAV:  25    -0.847603844252E+03   -0.15298E-05   -0.14046E-05  8170   0.122E-02
   1 F= -.84760384E+03 E0= -.84760384E+03  d E =-.451902E-24  mag=     0.0000
  in kB      43.65895    45.87002    45.65321     0.00000     0.00000     0.16902
  largest force 170.7 meV/Å
point 3
DAV:  34    -0.847623371753E+03    0.14028E-05   -0.57291E-07  4990   0.508E-03
   1 F= -.84762337E+03 E0= -.84762337E+03  d E =-.283125E-20  mag=     0.0000
  in kB      45.75598    47.70183    46.08853     0.00000     0.00000    -0.16220
  largest force 136.2 meV/Å
point 4
DAV:  17    -0.847614064369E+03    0.18297E-05   -0.92064E-06  7510   0.118E-02
   1 F= -.84761406E+03 E0= -.84761406E+03  d E =-.854973E-23  mag=     0.0000
  in kB      48.46354    47.61981    48.29030     0.00000     0.00000     0.12579
  largest force 106.6 meV/Å
point 5
DAV:  18    -0.847626872472E+03    0.11920E-05   -0.29590E-06  6550   0.879E-03
   1 F= -.84762687E+03 E0= -.84762687E+03  d E =-.701191E-23  mag=     0.0000
  in kB      47.91085    47.78538    47.90409     0.00000     0.00000     0.09893
  largest force 36.9 meV/Å
point 6
DAV:  18    -0.847635713157E+03   -0.16604E-05   -0.10870E-05  6990   0.948E-03
   1 F= -.84763571E+03 E0= -.84763571E+03  d E =-.140524E-21  mag=     0.0000
  in kB      47.57763    47.42895    47.65791     0.00000     0.00000     0.00892
  largest force 13.2 meV/Å
point 7
DAV:  14    -0.847635162945E+03   -0.16160E-05   -0.34360E-06  6730   0.831E-03
   1 F= -.84763516E+03 E0= -.84763516E+03  d E =-.338338E-22  mag=     0.0000
  in kB      47.36757    47.27536    47.63887     0.00000     0.00000    -0.03570
  largest force 12.0 meV/Å
point 8
DAV:  12    -0.847633183449E+03   -0.16701E-05   -0.32217E-06  6090   0.797E-03
   1 F= -.84763318E+03 E0= -.84763318E+03  d E =-.453286E-22  mag=     0.0000
  in kB      47.39014    47.46129    47.62450     0.00000     0.00000    -0.00462
  largest force 8.8 meV/Å
```

The last point's cell, positions and forces are:

```
  volume of cell :      870.05
      direct lattice vectors                 reciprocal lattice vectors
     8.773667102 -0.000000000  0.026075617     0.113862805  0.000000000  0.038566853
    -0.000000000  8.918126146  0.000000000     0.000000000  0.112131179  0.000000000
    -3.762576910  0.000000000 11.108439833    -0.000267278 -0.000000000  0.089931112

 POSITION                                       TOTAL-FORCE (eV/Angst)
 -----------------------------------------------------------------------------------
     -1.52419      0.87258      5.60864         0.000016      0.000084      0.000685
      2.95788      5.21554      5.71754         0.000458     -0.000090      0.000636
      2.05321      0.75648      5.41698        -0.000458     -0.000090     -0.000636
      6.53528      5.33165      5.52588        -0.000016      0.000084     -0.000685
      6.88678      7.86500      3.28164        -0.001001      0.000960      0.000882
      2.04524      2.78664      7.85306         0.002666      0.001708      0.003982
      2.88434      2.88587      3.27969         0.000099     -0.001717      0.001515
     -1.87346      7.77399      7.86009        -0.001469     -0.001330     -0.001262
      2.96585      7.24570      3.28145        -0.002666      0.001708     -0.003982
     -1.87569      3.40594      7.85288         0.001001      0.000960     -0.000882
      6.88455      3.31493      3.27442         0.001469     -0.001330      0.001262
      2.12675      7.34493      7.85482        -0.000099     -0.001717     -0.001515
      4.38905      7.49518      9.17540         0.001436      0.000020      0.000779
      0.62204      3.03612      1.95912        -0.001436      0.000020     -0.000779
      4.34569      3.09157      9.07299        -0.005944      0.000313      0.000867
      0.66540      7.55063      2.06152         0.005944      0.000313     -0.000867
     -0.06511      7.83539      9.72150         0.002451      0.001096      0.000450
      5.07620      3.37633      1.41302        -0.002451      0.001096     -0.000450
     -0.08796      3.37889      9.74300        -0.001394      0.001378      0.000988
      5.09905      7.83795      1.39152         0.001394      0.001378     -0.000988
      6.68050      1.34771      1.61004        -0.000587     -0.001327     -0.000360
      2.46606      4.89967      9.30140        -0.000004     -0.001836      0.000507
      2.54503      0.44061      1.83312         0.000004     -0.001836     -0.000507
     -1.66941      5.80677      9.52448         0.000587     -0.001327      0.000360
      6.71364      5.83118      1.67498         0.000925     -0.000839      0.002715
      2.56296      0.45161      9.39265        -0.000602     -0.000656     -0.000228
      2.44813      4.91067      1.74187         0.000602     -0.000656      0.000228
     -1.70255      1.37211      9.45953        -0.000925     -0.000839     -0.002715
      0.30029      7.08321      5.52598         0.000736     -0.000745      0.001525
      4.69012      7.94650      5.73328        -0.001208     -0.000482      0.001617
      4.71080      2.62414      5.60853        -0.000736     -0.000745     -0.001525
      0.32097      3.48743      5.40124         0.001208     -0.000482     -0.001617
     -1.75654      3.06762      9.53616         0.001231     -0.001427      0.002221
      2.30752      7.67477      1.75353        -0.003222     -0.001538      0.007983
      2.74205      7.68029      9.42309         0.000209      0.000802      0.001488
      6.75048      3.03471      1.58188         0.002156      0.001624      0.000079
      2.70357      3.21571      9.38099         0.003222     -0.001538     -0.007983
      6.76763      7.52669      1.59836        -0.001231     -0.001427     -0.002221
     -1.73939      7.49377      9.55263        -0.002156      0.001624     -0.000079
      2.26904      3.22123      1.71143        -0.000209      0.000802     -0.001488
      4.81304      5.36533      7.63190         0.000147      0.000088      0.000412
      0.19805      0.90626      3.50261        -0.000147      0.000088     -0.000412
      4.90579      0.85540      7.67953         0.000453     -0.000595     -0.000574
      0.10530      5.31447      3.45499        -0.000453     -0.000595      0.000574
      4.39362      5.57803      0.01677         0.000436     -0.000940      0.000737
      0.61747      1.11897     11.11774        -0.000436     -0.000940     -0.000737
      0.35683      5.22202      7.42132        -0.000403      0.000494      0.000664
      4.65426      0.76296      3.71320         0.000403      0.000494     -0.000664
      0.34939      0.67120      7.45924         0.000276      0.002152      0.000118
      4.66170      5.13027      3.67527        -0.000276      0.002152     -0.000118
      2.49906      2.99232      5.58228        -0.003640      0.000571      0.001576
      2.51203      7.45139      5.55224         0.003640      0.000571     -0.001576
     -1.87390      3.08456      5.56652        -0.002820      0.002231      0.003833
      6.88499      7.54362      5.56799         0.002820      0.002231     -0.003833
 -----------------------------------------------------------------------------------
    total drift:                               -0.000006      0.009704      0.000003
```

The levels, in eV, are:

```
on the mesh  k = 0.0000 0.0000 0.0000  spin 1  highest filled 4.4165  lowest empty 7.6424
on the mesh  k = 0.3333 0.0000 0.0000  spin 1  highest filled 4.2305  lowest empty 7.6307
```

The gap is 7.6307 − 4.4165 = 3.2142 eV.

Together, the points are:

| pressure (GPa) | volume (Å³/atom) | energy (meV/atom) | a, b, c (Å) | space group | gap (eV) | cell's moment (μB) | largest atom's moment (μB) | Ba–O (Å) | Eu–O (Å) | Se–O (Å) |
| --- | --- | --- | --- | --- | --- | --- | --- | --- | --- | --- |
| 0.000 | 17.565 | 0.00 | 8.9052, 9.1537, 12.2518 | P21 | 2.961 | 0.00 | 5.92 | 2.8882 | 2.3214 | 1.7088 |
| 1.017 | 17.180 | 1.61 | 8.8742, 9.0983, 12.1007 | P21 | 2.986 | 0.00 | 5.92 | 2.8728 | 2.3117 | 1.7075 |
| 2.991 | 16.596 | 8.13 | 8.8262, 9.0014, 11.8892 | P21 | 3.148 | 0.00 | 5.91 | 2.8527 | 2.2939 | 1.7056 |
| 5.002 | 16.112 | 20.17 | 8.7737, 8.9181, 11.7284 | P21 | 3.214 | 0.00 | 5.91 | 2.8365 | 2.2780 | 1.7037 |

By 5.00 GPa the crystal's lengths have changed by -2.84% on average, and its mean bond lengths by -1.79% for Ba–O, -1.87% for Eu–O and -0.30% for Se–O. The columns of bonds follow the same pairs of atoms at every pressure, those that at rest are within 1.2 times an atom's nearest distance and under 1 Å longer than the sum of the covalent radii, or else under 1.1 times that sum, counting only a cation's distances to anions. No kind of bond shortens nearly as much as the cell, so the volume is lost largely by bending or from the spaces between the polyhedra.

The Birch–Murnaghan equation of third order is P = (3K/2)(x⁷ − x⁵)[1 + (3/4)(K′ − 4)(x² − 1)], with x = (V₀/V)^(1/3). With V₀ held at 17.565 Å³/atom, a fit to 4 points gives K = 43.2 ± 0.8 GPa and K′ = 6.87 ± 0.50, where the error bars are the standard errors of the fit. It returns the pressures 0.000 1.033 2.978 5.007 GPa, and misses none by more than 0.016. A single crystal under pressure has the same stress everywhere, so K should equal Reuss's bound from the elastic tensor, which is 44.6 GPa.

The parabola through the three points nearest to zero pressure gives the gap a slope of +5.1 ± 65.3 meV/GPa. Against the logarithm of the volume the slope, which is the gap's deformation potential, is +0.25 ± 3.18 eV. The error bar is the largest change as further points join the fit.

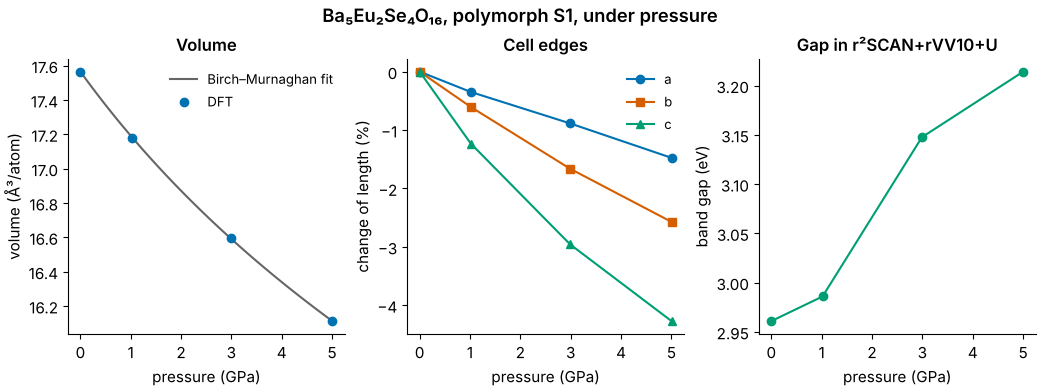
The volume of polymorph S1 against pressure (left), and the change in its cell's edges (middle) and its gap in DFT (right). That is the conventional P21 cell of these runs, whose a, b and c at rest are 8.91, 9.15 and 12.25 Å. At 5.00 GPa the volume is 8.3% smaller than at rest.

### As a strained film

The (0 0 1) planes are the lattice's most widely spaced, with the normal (0.00, 0.00, 1.00), and are the one orientation tried for a film. That plane is stretched or squeezed equally in all directions, as a substrate would hold it, with a positive misfit for a stretch, while the atoms, the thickness and the tilt of the cell's third axis relax. The cell is bulk crystal, with no surface or interface.

At a misfit of -2.0% the points were:

```
point 1
DAV:  74    -0.847952081613E+03    0.36156E-05   -0.41754E-05  7880   0.295E-02
   1 F= -.84795208E+03 E0= -.84795208E+03  d E =-.349634E-22  mag=    -0.0021
  in kB      59.14046    64.79759    19.80155     0.00000     0.00000     0.97573
  largest force 1425.1 meV/Å
point 2
DAV:  46    -0.848367992430E+03    0.16836E-05   -0.10803E-06  5660   0.645E-03
   1 F= -.84836799E+03 E0= -.84836799E+03  d E =-.147852E-14  mag=     0.0000
  in kB      31.86911    32.82117     2.54405     0.00000     0.00000     0.44050
  largest force 147.9 meV/Å
point 3
DAV:  27    -0.848379983619E+03    0.34315E-06   -0.68015E-06  7480   0.897E-03
   1 F= -.84837998E+03 E0= -.84837998E+03  d E =-.116498E-19  mag=    -0.0000
  in kB      25.95592    24.21704    -2.15687     0.00000     0.00000     0.21322
  largest force 131.9 meV/Å
point 4
DAV:  27    -0.848359522523E+03   -0.24427E-05   -0.73616E-06  6990   0.103E-02
   1 F= -.84835952E+03 E0= -.84835952E+03  d E =-.112979E-19  mag=    -0.0000
  in kB      21.87377    22.14258    -5.41509     0.00000     0.00000    -1.24067
  largest force 241.3 meV/Å
point 5
DAV:  45    -0.848395072687E+03   -0.24308E-05   -0.85796E-06  6300   0.801E-03
   1 F= -.84839507E+03 E0= -.84839507E+03  d E =-.141462E-14  mag=    -0.0000
  in kB      26.72125    25.72335    -2.26792     0.00000     0.00000     0.32701
  largest force 42.0 meV/Å
point 6
DAV: 174    -0.848360030384E+03    0.22831E-05   -0.63226E-05  8700   0.325E-02
   1 F= -.84836003E+03 E0= -.84836003E+03  d E =-.592085E-14  mag=    -0.0040
  in kB      25.81165    26.37286    -1.85497     0.00000     0.00000     0.10531
  largest force 39.6 meV/Å
point 7
DAV:  24    -0.848389384345E+03    0.13162E-05   -0.13408E-05  8920   0.125E-02
   1 F= -.84838938E+03 E0= -.84838938E+03  d E =-.333255E-17  mag=     0.0000
  in kB      24.78620    25.05054    -3.21030     0.00000     0.00000     0.18143
  largest force 73.9 meV/Å
point 8
DAV:  26    -0.848390731798E+03   -0.40506E-06   -0.55105E-06  6910   0.107E-02
   1 F= -.84839073E+03 E0= -.84839073E+03  d E =-.160841E-18  mag=    -0.0000
  in kB      25.96130    26.09840    -2.26154     0.00000     0.00000     0.10054
  largest force 35.6 meV/Å
point 9
DAV:  14    -0.848393350818E+03   -0.19089E-05   -0.23377E-05  7600   0.118E-02
   1 F= -.84839335E+03 E0= -.84839335E+03  d E =-.271446E-17  mag=    -0.0000
  in kB      26.17278    25.91196    -2.24115     0.00000     0.00000     0.08630
  largest force 17.8 meV/Å
point 10
DAV:  22    -0.848393839606E+03    0.13411E-05   -0.21093E-06  5850   0.829E-03
   1 F= -.84839384E+03 E0= -.84839384E+03  d E =-.437166E-15  mag=    -0.0000
  in kB      26.16423    25.85321    -2.27188     0.00000     0.00000     0.02689
  largest force 20.6 meV/Å
point 11
DAV:  13    -0.848394136501E+03   -0.14543E-05   -0.12474E-05  6820   0.105E-02
   1 F= -.84839414E+03 E0= -.84839414E+03  d E =-.173895E-14  mag=    -0.0000
  in kB      26.24047    25.99063    -2.13646     0.00000     0.00000     0.03843
  largest force 5.5 meV/Å
```

The last point's cell, positions and forces are:

```
  volume of cell :      925.41
      direct lattice vectors                 reciprocal lattice vectors
     8.727070305 -0.000000000  0.005019121     0.114564983 -0.000000000  0.036527838
     0.000000000  8.970603000  0.000000000     0.000000000  0.111475226  0.000000000
    -3.768230546  0.000000000 11.818582694    -0.000048654  0.000000000  0.084597002

 POSITION                                       TOTAL-FORCE (eV/Angst)
 -----------------------------------------------------------------------------------
     -1.50352      0.87383      5.94959        -0.001538      0.000172      0.000970
      2.95617      5.27651      6.06228         0.003103      0.000056      0.001200
      2.00267      0.79121      5.76132        -0.003103      0.000056     -0.001200
      6.46236      5.35914      5.87401         0.001538      0.000172     -0.000970
      6.68680      7.82712      3.54731         0.000659      0.000790      0.001582
      1.92453      2.89787      8.22861         0.003894     -0.000012      0.003884
      2.95348      2.97914      3.58724        -0.001660     -0.000577     -0.002104
     -1.74028      7.75584      8.27539        -0.001071     -0.000230      0.001094
      3.03431      7.38317      3.59499        -0.003894     -0.000012     -0.003884
     -1.72796      3.34182      8.27629        -0.000659      0.000790     -0.001582
      6.69912      3.27053      3.54821         0.001071     -0.000230     -0.001094
      2.00536      7.46444      8.23636         0.001660     -0.000577      0.002104
      4.28907      7.55252      9.51109         0.000477      0.000324     -0.000004
      0.66977      3.06722      2.31251        -0.000477      0.000324      0.000004
      4.24861      3.14181      9.39769         0.001960     -0.000302      0.003887
      0.71023      7.62711      2.42591        -0.001960     -0.000302     -0.003887
     -0.09435      7.88164     10.35525        -0.001400     -0.000141      0.001855
      5.05319      3.39633      1.46835         0.001400     -0.000141     -0.001855
     -0.11868      3.34228     10.40008         0.000147     -0.000050     -0.000712
      5.07752      7.82758      1.42352        -0.000147     -0.000050      0.000712
      6.57140      1.32436      1.83439         0.000483      0.000957     -0.000644
      2.36357      4.94462      9.78798         0.001148      0.000182     -0.000144
      2.59527      0.45932      2.03562        -0.001148      0.000182      0.000144
     -1.61256      5.80966      9.98922        -0.000483      0.000957      0.000644
      6.66517      5.83113      1.87862         0.000672      0.002068     -0.000704
      2.46440      0.45929      9.88285         0.000315     -0.000728      0.001057
      2.49444      4.94459      1.94075        -0.000315     -0.000728     -0.001057
     -1.70633      1.34583      9.94498        -0.000672      0.002068      0.000704
      0.28938      7.07897      5.79938         0.002431      0.001569     -0.000643
      4.65709      8.03125      6.12962        -0.002726     -0.000341     -0.001938
      4.66946      2.59367      6.02422        -0.002431      0.001569      0.000643
      0.30175      3.54595      5.69398         0.002726     -0.000341      0.001938
     -1.74784      3.04285      9.99125        -0.001443     -0.001268     -0.001177
      2.34443      7.74296      2.05088         0.001290      0.001152     -0.001218
      2.64750      7.73653      9.82067        -0.001227      0.000613     -0.000380
      6.68112      3.01204      1.82761        -0.001447     -0.002821     -0.001058
      2.61441      3.25766      9.77272        -0.001290      0.001152      0.001218
      6.70668      7.52815      1.83235         0.001443     -0.001268      0.001177
     -1.72228      7.49734      9.99600         0.001447     -0.002821      0.001058
      2.31134      3.25122      2.00293         0.001227      0.000613      0.000380
      4.77372      5.39754      7.98775        -0.002926     -0.001187     -0.000282
      0.18512      0.91224      3.83585         0.002926     -0.001187      0.000282
      4.88295      0.85182      8.07434        -0.001295      0.003210      0.000037
      0.07589      5.33712      3.74926         0.001295      0.003210     -0.000037
      0.59575      5.56102     11.80387        -0.000460     -0.001491      0.001542
      4.36309      1.07572      0.01974         0.000460     -0.001491     -0.001542
      0.33069      5.28466      7.80784         0.003628     -0.000781      0.001571
      4.62815      0.79936      4.01576        -0.003628     -0.000781     -0.001571
      0.32212      0.72971      7.90454         0.003808      0.001414      0.002072
      4.63672      5.21501      3.91906        -0.003808      0.001414     -0.002072
      2.47551      3.03937      5.92475         0.000395     -0.003198      0.002746
      2.48333      7.52467      5.89885        -0.000395     -0.003198     -0.002746
     -1.88164      3.10791      5.92831        -0.000045      0.000620      0.000811
      6.84048      7.59321      5.89529         0.000045      0.000620     -0.000811
 -----------------------------------------------------------------------------------
    total drift:                                0.000003     -0.019644     -0.000001
```

The levels, in eV, are:

```
on the mesh  k = 0.0000 0.0000 0.0000  spin 1  highest filled 3.8958  lowest empty 7.0047
on the mesh  k = 0.3333 0.5000 0.5000  spin 2  highest filled 3.4517  lowest empty 6.9298
```

The gap is 6.9298 − 3.8958 = 3.0340 eV.

At a misfit of +2.0% the points were:

```
point 1
DAV:  88    -0.848068730302E+03   -0.58026E-05   -0.10251E-05  6020   0.169E-02
   1 F= -.84806873E+03 E0= -.84806873E+03  d E =-.151001E-15  mag=    -0.0009
  in kB     -53.06604   -55.66136   -20.24100     0.00000     0.00000    -0.88493
  largest force 1183.7 meV/Å
point 2
DAV:  53    -0.848403032483E+03   -0.13782E-05   -0.39315E-06  5650   0.106E-02
   1 F= -.84840303E+03 E0= -.84840303E+03  d E =-.464869E-34  mag=    -0.0000
  in kB     -28.03617   -29.25596    -4.68139     0.00000     0.00000    -0.26481
  largest force 95.1 meV/Å
point 3
DAV:  34    -0.848416801659E+03   -0.15167E-06   -0.17961E-06  5840   0.749E-03
   1 F= -.84841680E+03 E0= -.84841680E+03  d E =-.105592E-34  mag=    -0.0000
  in kB     -27.27115   -27.70502    -2.69952     0.00000     0.00000    -0.08289
  largest force 47.2 meV/Å
point 4
DAV:  33    -0.848418506830E+03    0.25832E-05   -0.14239E-06  5770   0.707E-03
   1 F= -.84841851E+03 E0= -.84841851E+03  d E =-.541493E-32  mag=    -0.0000
  in kB     -26.97337   -27.21918    -1.90823     0.00000     0.00000     0.00287
  largest force 23.0 meV/Å
point 5
DAV:  29    -0.848419013289E+03   -0.58826E-07   -0.22612E-06  6020   0.731E-03
   1 F= -.84841901E+03 E0= -.84841901E+03  d E =-.109597E-31  mag=    -0.0000
  in kB     -26.99064   -27.25864    -2.00212     0.00000     0.00000     0.00872
  largest force 12.2 meV/Å
point 6
DAV:   7    -0.848419098782E+03   -0.10246E-05   -0.11629E-05  9800   0.184E-02
   1 F= -.84841910E+03 E0= -.84841910E+03  d E =-.466730E-31  mag=    -0.0000
  in kB     -26.97802   -27.37781    -2.21098     0.00000     0.00000    -0.03128
  largest force 5.4 meV/Å
point 7
DAV:  26    -0.848391494632E+03   -0.21969E-05   -0.78971E-07  5250   0.663E-03
   1 F= -.84839149E+03 E0= -.84839149E+03  d E =-.951097E-31  mag=    -0.0000
  in kB     -26.64594   -28.50462    -3.99925     0.00000     0.00000    -0.62091
  largest force 198.6 meV/Å
point 8
DAV:  18    -0.848419120552E+03   -0.17395E-05   -0.65821E-06  7280   0.981E-03
   1 F= -.84841912E+03 E0= -.84841912E+03  d E =-.627495E-31  mag=    -0.0000
  in kB     -26.92887   -27.33437    -2.16514     0.00000     0.00000    -0.05305
  largest force 7.9 meV/Å
```

The last point's cell, positions and forces are:

```
  volume of cell :      971.47
      direct lattice vectors                 reciprocal lattice vectors
     9.083282712 -0.000000000  0.009596359     0.110052595  0.000000000  0.037635637
    -0.000000000  9.336750000  0.000000000     0.000000000  0.107103650  0.000000000
    -3.915926560  0.000000000 11.450792697    -0.000092230 -0.000000000  0.087298658

 POSITION                                       TOTAL-FORCE (eV/Angst)
 -----------------------------------------------------------------------------------
     -1.65387      0.91697      5.76506        -0.001331      0.000804     -0.000175
      2.97562      5.44580      5.88983         0.001063      0.000028     -0.003167
      2.19174      0.77743      5.57055        -0.001063      0.000028      0.003167
      6.82122      5.58535      5.69533         0.001331      0.000804      0.000175
      7.01031      8.29838      3.42092        -0.001196     -0.004247     -0.004579
      1.89344      2.95212      8.00512        -0.000897      0.000567      0.001521
      3.14082      3.03848      3.45012        -0.000522     -0.001368     -0.001368
     -1.85191      8.19691      8.05155         0.000510     -0.003070      0.002211
      3.27391      7.62049      3.45527         0.000897      0.000567     -0.001521
     -1.84295      3.63001      8.03947         0.001196     -0.004247      0.004579
      7.01927      3.52854      3.40884        -0.000510     -0.003070     -0.002211
      2.02653      7.70685      8.01027         0.000522     -0.001368      0.001368
      4.38993      7.87299      9.17306        -0.001614      0.000679     -0.000734
      0.77743      3.20461      2.28733         0.001614      0.000679      0.000734
      4.30924      3.23878      9.01365         0.000784     -0.000332     -0.000246
      0.85811      7.90715      2.44674        -0.000784     -0.000332      0.000246
     -0.13660      8.26888     10.07790        -0.000769      0.000430      0.000474
      5.30396      3.60050      1.38249         0.000769      0.000430     -0.000474
     -0.17516      3.55908     10.12681         0.000600      0.001612      0.000725
      5.34251      8.22745      1.33358        -0.000600      0.001612     -0.000725
      6.75552      1.47757      1.80975        -0.000385      0.004549     -0.000135
      2.44023      5.05255      9.49112        -0.001432      0.000088      0.002495
      2.72713      0.38418      1.96927         0.001432      0.000088     -0.002495
     -1.58816      6.14594      9.65064         0.000385      0.004549      0.000135
      6.83898      6.16905      1.90208         0.001068      0.007837     -0.000470
      2.54037      0.40263      9.57149        -0.000736      0.002087     -0.002692
      2.62699      5.07100      1.88890         0.000736      0.002087      0.002692
     -1.67162      1.50067      9.55831        -0.001068      0.007837      0.000470
      0.29541      7.46176      5.64779        -0.004108      0.000942      0.000386
      4.85068      8.24052      5.93912         0.004199      0.000148     -0.000274
      4.87194      2.79338      5.81260         0.004108      0.000942     -0.000386
      0.31667      3.57215      5.52127        -0.004199      0.000148      0.000274
     -1.78364      3.19283      9.71108        -0.000805     -0.003970     -0.006372
      2.47459      8.03166      1.98327         0.000316      0.000564      0.000937
      2.75374      8.04778      9.53780         0.000744     -0.002594     -0.000528
      6.91885      3.16045      1.72272        -0.001299     -0.002367      0.002747
      2.69277      3.36328      9.47712        -0.000316      0.000564     -0.000937
      6.95099      7.86120      1.74931         0.000805     -0.003970      0.006372
     -1.75150      7.82883      9.73767         0.001299     -0.002367     -0.002747
      2.41362      3.37941      1.92259        -0.000744     -0.002594      0.000528
      4.97560      5.58871      7.77992        -0.001904      0.000705     -0.001515
      0.19176      0.92034      3.68047         0.001904      0.000705      0.001515
      5.12830      0.85822      7.84926        -0.001171      0.001821     -0.000481
      0.03905      5.52659      3.61113         0.001171      0.001821      0.000481
      0.62777      5.81949     11.44473         0.001778     -0.000015     -0.000205
      4.53958      1.15111      0.01566        -0.001778     -0.000015      0.000205
      0.37393      5.44028      7.52439         0.000367      0.000393     -0.001075
      4.79343      0.77190      3.93600        -0.000367      0.000393      0.001075
      0.36217      0.65628      7.60793         0.001209      0.001503     -0.002726
      4.80519      5.32465      3.85246        -0.001209      0.001503      0.002726
      2.57834      3.11870      5.74741        -0.003062     -0.006960     -0.000818
      2.58902      7.78707      5.71298         0.003062     -0.006960      0.000818
     -1.94784      3.20608      5.73633         0.002998      0.000165      0.005571
      7.11519      7.87445      5.72406        -0.002998      0.000165     -0.005571
 -----------------------------------------------------------------------------------
    total drift:                               -0.000001     -0.015221      0.000012
```

The levels, in eV, are:

```
on the mesh  k = 0.0000 0.0000 0.5000  spin 1  highest filled 3.3108  lowest empty 6.1844
on the mesh  k = 0.3333 0.0000 0.5000  spin 1  highest filled 3.2813  lowest empty 6.1631
```

The gap is 6.1631 − 3.3108 = 2.8523 eV.

The stress that the unstrained cell keeps does work on any strain, which would favour one sign. So the strain energy is the energy less V₀ σ₀:ε, where ε is the whole strain of the relaxed cell. Together, the points are:

| misfit (%) | energy (meV/atom) | strain energy (meV/atom) | from the elastic tensor (meV/atom) | mean tension in the plane (GPa) | strain along the normal (%) | space group | gap (eV) | cell's moment (μB) | largest atom's moment (μB) |
| --- | --- | --- | --- | --- | --- | --- | --- | --- | --- |
| -2.0 | 6.08 | 6.05 | 5.85 | -2.854 | 1.59 | P21 | 3.034 | 0.00 | 5.91 |
| 0.0 | 0.00 | 0.00 | 0.00 | 0.000 | 0.00 | P21 | 2.961 | 0.00 | 5.92 |
| 2.0 | 5.62 | 5.65 | 5.85 | 2.483 | -1.56 | P21 | 2.852 | 0.00 | 5.94 |

The elastic tensor gives this plane a biaxial modulus M of 133.4 GPa, an energy of M e² per volume, and a strain along the normal of -0.79 e. The strain energies depart from that as the response stops being linear.

A strain can split a band edge or change which band it is, so the gap's slope is given for each side, from the unstrained point and the nearest other. For each 1% by which the misfit rises it is -37 meV when squeezed and -54 meV when stretched.

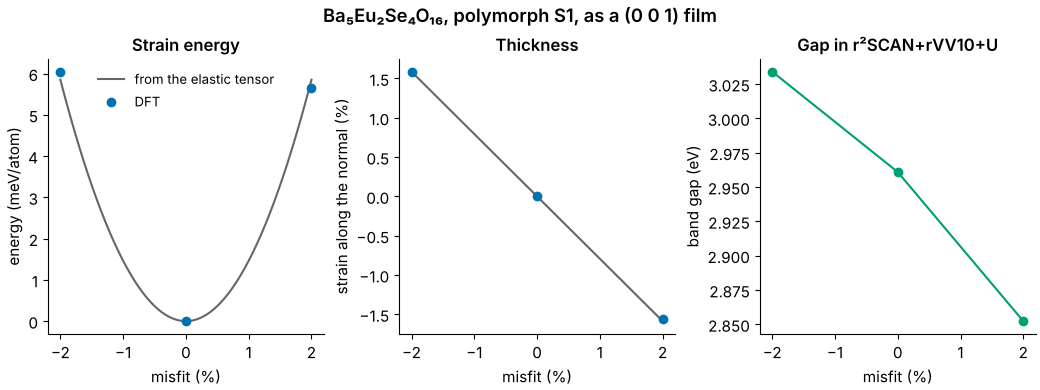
The strain energy of polymorph S1 when its (0 0 1) plane is stretched or squeezed equally in all directions (left), and its strain along the normal (middle) and its gap in DFT (right). The grey lines are what the elastic tensor predicts.

### How far to trust it

The error bars are those of the fits, and leave out the functional's error and the effect of temperature. These runs follow this polymorph alone, in its own cell and symmetry, so they would miss most transitions. A U was fitted to HSE06's gap or a share of it, and is held fixed under strain, so the gap at rest is no independent result, and only its changes are.

## Vibrations at the zone centre, in DFT: polymorph S1 of Ba5Eu2Se4O16

### The relaxed cell

A calculation with spin can converge on a state that isn't the lowest. With a U, here 3.59 eV on Eu, several fillings of a partly filled shell can each be self-consistent too. So a single point in r²SCAN+rVV10+U came before the relaxation, on a coarse k-mesh and with scf.lower_state_search set to standard. At that setting our DFT code can try other magnetic orders of the same cell and keep a lower one. It doesn't always try any, and no setting proves that a state is the lowest.

That run ended at an energy of -156771.3130 eV, with a net moment of 0.00 μB in its cell. It left the order that it started from, going from parallel moments on 4 Eu to opposed moments (2 Eu up, 2 Eu down). The relaxed cell has a net moment of 0.00 μB, with opposed moments (2 Eu up, 2 Eu down). The table has each atom that was given a starting moment or ended either run with at least 0.3 μB. These moments needn't add up to the cell's.

| Atom | Start (μB) | After the single point (μB) | Relaxed (μB) |
|---|---:|---:|---:|
| Eu1 | 5.78 | 5.92 | 5.91 |
| Eu2 | 5.78 | 5.92 | 5.91 |
| Eu3 | 5.78 | -5.92 | -5.91 |
| Eu4 | 5.78 | -5.92 | -5.91 |

Frequencies are curvatures of the energy at its minimum, and a low one moves a lot with a small error in the structure. So the cell and the atoms were relaxed again with the settings that give the forces: r²SCAN+rVV10 with a Hubbard U of 3.59 eV on Eu in our DFT code, with projector-augmented waves up to 500 eV and a mesh of 4×3×3 k-points through Γ. All the runs here are without spin–orbit coupling. Our DFT code's steps follow, between which the energy can also shift slightly as the basis follows the cell. The aim was forces under 0.004 eV/Å and stresses under 0.01 GPa.

| Step | Energy above the lowest (meV/atom) | Largest force component (eV/Å) | Pressure (GPa) |
| --- | --- | --- | --- |
| 1 | 0.431 | 0.1453 | -0.516 |
| 2 | 0.082 | 0.0956 | -0.093 |
| 3 | 0.036 | 0.0584 | -0.034 |
| 4 | 0.012 | 0.0218 | 0.030 |
| 5 | 0.002 | 0.0098 | -0.003 |
| 6 | 0.000 | 0.0020 | -0.001 |
| 7 | 0.031 | 0.0020 | 0.000 |

The volume went from 17.605 to 17.510 Å³ per atom. The total energy at rest is -2903.1728 eV per atom, which compares only with runs of the same build and settings and the same U. The space group is P2_1 and the point group 2. The gap on this mesh is 1.57 eV. The primitive cell that it returned, averaged over that symmetry, has these vectors, as rows in Å. They fix the Cartesian axes x, y and z of every tensor below:

```
 8.8721   0.0000   0.0068
 0.0000   9.1498   0.0000
-3.8284   0.0000  11.6446
```

These are also the axes a, b and c to which the modes' labels refer.

| Atom | Fractional coordinates in the primitive cell | Moment (μB) |
| --- | --- | --- |
| O1 | 0.03795 0.09743 0.50317 | 0.05 |
| O2 | 0.54905 0.58578 0.51234 | -0.05 |
| O3 | 0.45095 0.08578 0.48766 | -0.05 |
| O4 | 0.96205 0.59743 0.49683 | 0.05 |
| O5 | 0.89777 0.88121 0.29846 | 0.01 |
| O6 | 0.51340 0.31982 0.69787 | -0.01 |
| O7 | 0.47453 0.32842 0.30186 | -0.01 |
| O8 | 0.10143 0.87136 0.70187 | 0.01 |
| O9 | 0.48660 0.81982 0.30213 | -0.01 |
| O10 | 0.10223 0.38121 0.70154 | 0.01 |
| O11 | 0.89857 0.37136 0.29813 | 0.01 |
| O12 | 0.52547 0.82842 0.69814 | -0.01 |
| O13 | 0.83231 0.84194 0.80103 | 0.00 |
| O14 | 0.16769 0.34194 0.19897 | 0.00 |
| O15 | 0.82096 0.34803 0.79012 | 0.00 |
| O16 | 0.17904 0.84803 0.20988 | 0.00 |
| O17 | 0.36530 0.88205 0.87888 | 0.00 |
| O18 | 0.63470 0.38205 0.12112 | 0.00 |
| O19 | 0.36350 0.37734 0.88311 | 0.00 |
| O20 | 0.63650 0.87734 0.11689 | 0.00 |
| O21 | 0.81734 0.15324 0.15593 | 0.00 |
| O22 | 0.62706 0.54622 0.82788 | 0.00 |
| O23 | 0.37294 0.04622 0.17212 | 0.00 |
| O24 | 0.18266 0.65324 0.84407 | 0.00 |
| O25 | 0.82851 0.65550 0.16225 | 0.00 |
| O26 | 0.64117 0.04689 0.83504 | 0.00 |
| O27 | 0.35883 0.54689 0.16496 | 0.00 |
| O28 | 0.17149 0.15550 0.83775 | 0.00 |
| O29 | 0.24430 0.79542 0.49067 | 0.00 |
| O30 | 0.75758 0.88775 0.51789 | 0.00 |
| O31 | 0.75570 0.29542 0.50933 | 0.00 |
| O32 | 0.24242 0.38775 0.48211 | 0.00 |
| Se1 | 0.16613 0.34055 0.84669 | 0.00 |
| Se2 | 0.34603 0.86183 0.17333 | 0.00 |
| Se3 | 0.66114 0.86205 0.83103 | 0.00 |
| Se4 | 0.83026 0.33729 0.15197 | 0.00 |
| Se5 | 0.65397 0.36183 0.82667 | 0.00 |
| Se6 | 0.83387 0.84055 0.15331 | 0.00 |
| Se7 | 0.16974 0.83729 0.84803 | 0.00 |
| Se8 | 0.33886 0.36205 0.16897 | 0.00 |
| Ba1 | 0.84001 0.59947 0.67708 | 0.00 |
| Ba2 | 0.15999 0.09947 0.32292 | 0.00 |
| Ba3 | 0.85631 0.09348 0.68323 | 0.00 |
| Ba4 | 0.14369 0.59348 0.31677 | 0.00 |
| Ba5 | 0.49945 0.62211 0.99874 | 0.00 |
| Ba6 | 0.50055 0.12211 0.00126 | 0.00 |
| Ba7 | 0.32311 0.58594 0.65863 | 0.00 |
| Ba8 | 0.67689 0.08594 0.34137 | 0.00 |
| Ba9 | 0.32578 0.07610 0.66694 | 0.00 |
| Ba10 | 0.67422 0.57610 0.33306 | 0.00 |
| Eu1 | 0.50006 0.33643 0.50124 | 5.91 |
| Eu2 | 0.49994 0.83643 0.49876 | 5.91 |
| Eu3 | 0.00126 0.34495 0.50116 | -5.91 |
| Eu4 | 0.99874 0.84495 0.49884 | -5.91 |

The spins are collinear and not all parallel, with 0.0 μB in the cell: opposed moments (2 Eu up, 2 Eu down), reached from a parallel start; the lowest order of the magnetic calculations needs a larger cell.

The U is the same as in the magnetic calculations, where it is calculated by linear response. A U belongs to its program's projectors, so this one is our DFT code's alone.

The tensors are averaged over the crystal's symmetry without its spins, which this order may break slightly.

### Displaced cells and force constants

Each atom that symmetry doesn't relate to an earlier one was moved by 0.015 Å, in as many directions as its site's symmetry needs, and in both senses unless symmetry turns one into the other. That takes 162 cells, where there would be 324 without symmetry. Our DFT code returned these energies in eV (at zero smearing) and forces along x, y and z in eV/Å, with the shifts in Å:

```
at rest; energy -156771.332862
O1 -0.00098 0.00026 -0.00045
O2 0.00012 -0.00086 0.00002
O3 -0.00012 -0.00086 -0.00002
O4 0.00098 0.00026 0.00045
O5 0.00092 0.00050 0.00090
O6 0.00143 0.00087 0.00008
O7 -0.00044 -0.00069 0.00202
O8 -0.00059 0.00035 -0.00070
O9 -0.00143 0.00087 -0.00008
O10 -0.00092 0.00050 -0.00090
O11 0.00059 0.00035 0.00070
O12 0.00044 -0.00069 -0.00202
O13 0.00066 -0.00047 0.00002
O14 -0.00066 -0.00047 -0.00002
O15 0.00043 0.00014 -0.00098
O16 -0.00043 0.00014 0.00098
O17 -0.00095 -0.00011 -0.00042
O18 0.00095 -0.00011 0.00042
O19 -0.00123 -0.00033 -0.00020
O20 0.00123 -0.00033 0.00020
O21 0.00004 0.00033 -0.00032
O22 0.00030 0.00007 -0.00100
O23 -0.00030 0.00007 0.00100
O24 -0.00004 0.00033 0.00032
O25 0.00054 0.00034 -0.00040
O26 0.00024 -0.00060 -0.00008
O27 -0.00024 -0.00060 0.00008
O28 -0.00054 0.00034 0.00040
O29 0.00063 -0.00015 0.00011
O30 0.00015 0.00000 0.00097
O31 -0.00063 -0.00015 -0.00011
O32 -0.00015 0.00000 -0.00097
Se1 0.00146 -0.00109 0.00103
Se2 0.00071 -0.00036 -0.00167
Se3 0.00018 0.00143 -0.00030
Se4 -0.00085 -0.00124 -0.00131
Se5 -0.00071 -0.00036 0.00167
Se6 -0.00146 -0.00109 -0.00103
Se7 0.00085 -0.00124 0.00131
Se8 -0.00018 0.00143 0.00030
Ba1 -0.00006 0.00002 0.00123
Ba2 0.00006 0.00002 -0.00123
Ba3 -0.00045 -0.00004 0.00073
Ba4 0.00045 -0.00004 -0.00073
Ba5 -0.00052 0.00022 -0.00089
Ba6 0.00052 0.00022 0.00089
Ba7 0.00043 0.00087 0.00095
Ba8 -0.00043 0.00087 -0.00095
Ba9 0.00078 0.00006 -0.00002
Ba10 -0.00078 0.00006 0.00002
Eu1 0.00139 0.00042 -0.00170
Eu2 -0.00139 0.00042 0.00170
Eu3 -0.00003 0.00008 0.00003
Eu4 0.00003 0.00008 -0.00003

O1 moved by 0.01500 0.00000 0.00001; energy -156771.332401
O1 -0.06064 0.00214 -0.00116
O2 0.00268 -0.00117 -0.00005
O3 0.01078 -0.00101 -0.00058
O4 0.00264 0.00016 0.00073
O5 -0.00190 0.00103 0.00488
O6 0.00453 0.00349 0.00156
O7 0.00199 -0.00121 0.00390
O8 -0.00403 0.00023 -0.00380
O9 0.00062 0.00106 0.00179
O10 -0.00290 0.00024 -0.00394
O11 -0.00125 -0.00047 0.00386
O12 0.00311 -0.00287 -0.00120
O13 0.00305 0.00032 -0.00164
O14 0.00181 0.00252 -0.00191
O15 0.00278 -0.00103 -0.00250
O16 0.00177 -0.00253 -0.00070
O17 -0.00260 -0.00149 0.00059
O18 0.00130 -0.00006 0.00097
O19 -0.00192 -0.00012 -0.00014
O20 0.00163 -0.00017 0.00093
O21 -0.00156 0.00091 0.00004
O22 0.00100 0.00007 -0.00075
O23 0.00354 0.00005 0.00134
O24 -0.00043 0.00022 -0.00006
O25 0.00026 0.00082 0.00000
O26 0.00493 -0.00210 0.00181
O27 0.00065 -0.00013 0.00037
O28 -0.00324 0.00117 0.00069
O29 -0.00020 -0.00835 -0.00016
O30 0.01241 0.01106 0.00029
O31 0.01423 -0.01240 -0.00023
O32 -0.00070 0.00979 -0.00099
Se1 0.00264 -0.00188 0.00259
Se2 -0.00272 0.00015 -0.00235
Se3 -0.00313 0.00325 -0.00107
Se4 -0.00029 -0.00223 -0.00261
Se5 -0.00403 -0.00076 0.00018
Se6 -0.00112 -0.00127 -0.00253
Se7 0.00267 -0.00072 0.00290
Se8 -0.00391 0.00078 -0.00047
Ba1 -0.00049 0.00021 0.00334
Ba2 0.00673 0.00001 -0.00116
Ba3 -0.00489 -0.00042 0.01248
Ba4 0.00161 -0.00006 -0.00044
Ba5 -0.00088 0.00040 -0.00131
Ba6 0.00020 -0.00004 -0.00096
Ba7 0.00113 0.00105 0.00040
Ba8 -0.00943 -0.00005 -0.01163
Ba9 0.00697 0.00091 0.00159
Ba10 -0.00160 0.00045 -0.00190
Eu1 -0.01034 -0.00177 -0.00203
Eu2 -0.01184 0.00267 0.00177
Eu3 0.01977 -0.00307 -0.00037
Eu4 0.01860 0.00229 -0.00033

O1 moved by -0.01500 0.00000 -0.00001; energy -156771.332433
O1 0.05812 -0.00158 0.00009
O2 -0.00246 -0.00055 0.00011
O3 -0.01090 -0.00071 0.00051
O4 -0.00067 0.00034 0.00017
O5 0.00374 -0.00002 -0.00298
O6 -0.00166 -0.00172 -0.00137
O7 -0.00286 -0.00016 0.00012
O8 0.00283 0.00049 0.00228
O9 -0.00347 0.00066 -0.00195
O10 0.00107 0.00073 0.00205
O11 0.00245 0.00115 -0.00236
O12 -0.00222 0.00145 -0.00283
O13 -0.00171 -0.00129 0.00167
O14 -0.00312 -0.00343 0.00187
O15 -0.00191 0.00133 0.00054
O16 -0.00263 0.00277 0.00265
O17 0.00067 0.00124 -0.00141
O18 0.00061 -0.00016 -0.00013
O19 -0.00056 -0.00052 -0.00026
O20 0.00086 -0.00049 -0.00051
O21 0.00164 -0.00022 -0.00068
O22 -0.00041 0.00008 -0.00125
O23 -0.00413 0.00006 0.00064
O24 0.00035 0.00046 0.00069
O25 0.00082 -0.00013 -0.00077
O26 -0.00443 0.00088 -0.00194
O27 -0.00112 -0.00106 -0.00020
O28 0.00214 -0.00045 0.00011
O29 0.00132 0.00799 0.00038
O30 -0.01208 -0.01133 0.00165
O31 -0.01548 0.01241 0.00000
O32 0.00026 -0.00972 -0.00095
Se1 0.00028 -0.00033 -0.00048
Se2 0.00413 -0.00083 -0.00099
Se3 0.00349 -0.00034 0.00047
Se4 -0.00142 -0.00029 -0.00005
Se5 0.00260 0.00003 0.00314
Se6 -0.00180 -0.00090 0.00040
Se7 -0.00094 -0.00176 -0.00022
Se8 0.00352 0.00207 0.00107
Ba1 0.00032 -0.00016 -0.00085
Ba2 -0.00619 0.00004 -0.00176
Ba3 0.00378 0.00033 -0.01090
Ba4 -0.00068 -0.00001 -0.00106
Ba5 -0.00017 0.00004 -0.00047
Ba6 0.00084 0.00047 0.00272
Ba7 -0.00024 0.00070 0.00154
Ba8 0.00842 0.00179 0.00968
Ba9 -0.00486 -0.00083 -0.00106
Ba10 0.00000 -0.00033 0.00192
Eu1 0.01311 0.00254 -0.00138
Eu2 0.00907 -0.00175 0.00165
Eu3 -0.01977 0.00306 0.00040
Eu4 -0.01851 -0.00199 0.00031

O1 moved by 0.00000 0.01500 0.00000; energy -156771.331585
O1 0.00175 -0.17087 0.00046
O2 0.00026 0.01011 0.00022
O3 -0.00059 -0.01197 0.00026
O4 0.00098 0.05461 0.00008
O5 0.00154 0.00294 0.01704
O6 0.00103 0.00011 0.00261
O7 -0.00018 -0.00111 -0.00050
O8 -0.00033 0.00346 -0.01712
O9 -0.00162 0.00092 0.00183
O10 -0.00129 0.00467 0.01262
O11 0.00007 0.00398 -0.01224
O12 0.00079 -0.00060 -0.00403
O13 0.00067 -0.00068 -0.00016
O14 -0.00068 -0.00099 -0.00032
O15 0.00023 0.00013 -0.00052
O16 -0.00055 -0.00053 0.00119
O17 -0.00300 -0.00057 -0.00166
O18 -0.00089 0.00032 -0.00087
O19 0.00076 0.00006 0.00101
O20 0.00332 -0.00077 0.00151
O21 -0.00069 -0.00299 -0.00075
O22 0.00017 0.00142 -0.00094
O23 -0.00019 -0.00112 0.00091
O24 -0.00086 0.00467 -0.00048
O25 0.00091 0.00452 0.00009
O26 -0.00006 -0.00155 -0.00046
O27 -0.00019 0.00079 -0.00013
O28 0.00009 -0.00322 0.00069
O29 -0.02127 0.01304 0.00070
O30 0.02457 -0.00028 -0.00119
O31 -0.02828 -0.00205 0.00045
O32 0.02445 0.01311 -0.00370
Se1 -0.00010 0.00140 -0.00586
Se2 0.00032 0.00073 -0.00210
Se3 0.00046 0.00207 0.00028
Se4 0.00077 0.00106 0.00522
Se5 -0.00080 -0.00145 0.00109
Se6 -0.00277 -0.00336 -0.00816
Se7 0.00270 -0.00329 0.00867
Se8 0.00030 0.00036 0.00126
Ba1 0.00002 -0.00622 0.00097
Ba2 0.00110 0.01273 -0.00142
Ba3 -0.00122 0.01290 0.00110
Ba4 0.00041 -0.00911 -0.00006
Ba5 -0.00048 -0.00233 -0.00076
Ba6 0.00048 0.00280 0.00118
Ba7 -0.00017 -0.00810 0.00030
Ba8 -0.00157 0.01266 -0.00099
Ba9 0.00239 0.01131 0.00018
Ba10 -0.00026 -0.00579 0.00065
Eu1 0.00065 0.00148 -0.00227
Eu2 -0.00044 -0.00053 0.00130
Eu3 -0.00351 0.04203 0.00122
Eu4 0.00081 0.01914 0.00158

O1 moved by 0.00000 -0.01500 0.00000; energy -156771.331582
O1 -0.00193 0.17030 -0.00108
O2 -0.00004 -0.01180 -0.00006
O3 0.00022 0.01026 -0.00043
O4 0.00083 -0.05414 0.00072
O5 0.00030 -0.00183 -0.01547
O6 0.00182 0.00157 -0.00241
O7 -0.00072 -0.00032 0.00448
O8 -0.00083 -0.00265 0.01596
O9 -0.00127 0.00088 -0.00207
O10 -0.00055 -0.00374 -0.01413
O11 0.00111 -0.00335 0.01339
O12 0.00009 -0.00072 0.00007
O13 0.00063 -0.00022 0.00020
O14 -0.00067 -0.00004 0.00030
O15 0.00063 0.00010 -0.00144
O16 -0.00032 0.00089 0.00077
O17 0.00117 0.00038 0.00082
O18 0.00277 -0.00057 0.00168
O19 -0.00320 -0.00074 -0.00140
O20 -0.00090 0.00014 -0.00112
O21 0.00078 0.00358 0.00014
O22 0.00043 -0.00131 -0.00105
O23 -0.00043 0.00132 0.00116
O24 0.00078 -0.00399 0.00115
O25 0.00016 -0.00383 -0.00090
O26 0.00049 0.00042 0.00021
O27 -0.00030 -0.00200 0.00028
O28 -0.00115 0.00381 0.00004
O29 0.02297 -0.01335 -0.00048
O30 -0.02467 0.00049 0.00318
O31 0.02656 0.00148 -0.00066
O32 -0.02423 -0.01311 0.00169
Se1 0.00301 -0.00344 0.00785
Se2 0.00114 -0.00154 -0.00124
Se3 -0.00008 0.00069 -0.00087
Se4 -0.00247 -0.00343 -0.00777
Se5 -0.00063 0.00077 0.00229
Se6 -0.00013 0.00117 0.00613
Se7 -0.00104 0.00079 -0.00609
Se8 -0.00061 0.00254 -0.00069
Ba1 -0.00007 0.00626 0.00139
Ba2 -0.00079 -0.01269 -0.00121
Ba3 0.00013 -0.01300 0.00050
Ba4 0.00043 0.00902 -0.00129
Ba5 -0.00055 0.00276 -0.00101
Ba6 0.00056 -0.00235 0.00061
Ba7 0.00094 0.00983 0.00151
Ba8 0.00053 -0.01094 -0.00102
Ba9 -0.00066 -0.01127 -0.00005
Ba10 -0.00117 0.00590 -0.00053
Eu1 0.00212 -0.00049 -0.00116
Eu2 -0.00234 0.00122 0.00212
Eu3 0.00258 -0.03566 -0.00122
Eu4 -0.00146 -0.02404 -0.00178

O1 moved by -0.00468 0.00000 0.01425; energy -156771.332483
O1 0.01652 0.00055 -0.04749
O2 -0.00078 -0.00087 -0.00203
O3 -0.00363 -0.00048 -0.00938
O4 0.00072 0.00058 0.00094
O5 0.00310 0.00762 0.00921
O6 0.00244 0.00286 -0.00042
O7 -0.00122 -0.00175 0.00059
O8 -0.00074 -0.00728 0.00936
O9 -0.00216 0.00194 -0.00238
O10 -0.00082 0.00625 0.00135
O11 0.00203 -0.00467 0.00215
O12 0.00122 -0.00274 -0.00332
O13 -0.00022 -0.00240 0.00111
O14 -0.00395 -0.00478 0.00289
O15 -0.00113 0.00192 0.00037
O16 -0.00294 0.00427 0.00328
O17 0.00096 -0.00037 0.00232
O18 0.00321 -0.00093 0.00205
O19 0.00127 0.00058 0.00182
O20 0.00346 -0.00043 0.00254
O21 0.00206 -0.00125 0.00298
O22 -0.00036 0.00102 -0.00031
O23 -0.00354 0.00161 0.00443
O24 0.00093 -0.00226 0.00238
O25 0.00127 0.00262 0.00128
O26 0.00015 -0.00214 0.00366
O27 -0.00140 -0.00185 0.00080
O28 0.00016 0.00242 0.00467
O29 -0.00009 0.00309 -0.00478
O30 -0.00377 -0.00463 -0.00479
O31 -0.00546 0.00432 -0.00636
O32 -0.00053 -0.00428 -0.00617
Se1 -0.00024 -0.00409 -0.00393
Se2 0.00393 -0.00284 -0.00221
Se3 0.00082 0.00377 -0.00134
Se4 -0.00324 0.00135 -0.00556
Se5 0.00059 -0.00179 -0.00019
Se6 -0.00357 -0.00255 -0.00837
Se7 -0.00064 0.00030 -0.00657
Se8 0.00389 0.00333 -0.00116
Ba1 0.00071 0.00024 0.00310
Ba2 0.00069 0.00037 0.00692
Ba3 0.00968 0.00004 -0.00348
Ba4 0.00078 -0.00012 0.00114
Ba5 -0.00148 0.00023 -0.00507
Ba6 -0.00029 0.00019 -0.00495
Ba7 -0.00051 0.00084 0.00377
Ba8 -0.00688 0.00096 0.00318
Ba9 -0.00378 0.00008 0.01076
Ba10 -0.00130 0.00001 0.00269
Eu1 0.00520 0.00133 0.00342
Eu2 0.00168 -0.00048 0.00699
Eu3 -0.00644 -0.00007 0.01509
Eu4 -0.00639 0.00039 0.01303

O1 moved by 0.00468 0.00000 -0.01425; energy -156771.332481
O1 -0.01951 0.00023 0.04740
O2 0.00096 -0.00083 0.00220
O3 0.00349 -0.00123 0.00930
O4 0.00126 -0.00006 -0.00015
O5 -0.00133 -0.00675 -0.00746
O6 0.00043 -0.00110 0.00058
O7 0.00035 0.00037 0.00348
O8 -0.00043 0.00785 -0.01068
O9 -0.00069 -0.00020 0.00226
O10 -0.00101 -0.00517 -0.00319
O11 -0.00088 0.00545 -0.00070
O12 -0.00033 0.00133 -0.00074
O13 0.00153 0.00142 -0.00108
O14 0.00267 0.00391 -0.00295
O15 0.00198 -0.00161 -0.00234
O16 0.00211 -0.00407 -0.00133
O17 -0.00285 0.00015 -0.00316
O18 -0.00133 0.00072 -0.00121
O19 -0.00373 -0.00122 -0.00222
O20 -0.00100 -0.00022 -0.00214
O21 -0.00201 0.00195 -0.00365
O22 0.00095 -0.00088 -0.00171
O23 0.00303 -0.00150 -0.00245
O24 -0.00100 0.00290 -0.00172
O25 -0.00019 -0.00197 -0.00208
O26 0.00029 0.00093 -0.00382
O27 0.00094 0.00067 -0.00062
O28 -0.00122 -0.00170 -0.00384
O29 0.00114 -0.00329 0.00504
O30 0.00429 0.00454 0.00666
O31 0.00443 -0.00454 0.00608
O32 0.00002 0.00418 0.00431
Se1 0.00315 0.00186 0.00600
Se2 -0.00256 0.00217 -0.00118
Se3 -0.00044 -0.00088 0.00079
Se4 0.00155 -0.00389 0.00296
Se5 -0.00200 0.00106 0.00357
Se6 0.00066 0.00039 0.00633
Se7 0.00234 -0.00279 0.00915
Se8 -0.00433 -0.00050 0.00171
Ba1 -0.00085 -0.00019 -0.00056
Ba2 0.00026 -0.00032 -0.01042
Ba3 -0.01069 -0.00012 0.00517
Ba4 0.00013 0.00004 -0.00271
Ba5 0.00043 0.00021 0.00330
Ba6 0.00133 0.00025 0.00674
Ba7 0.00137 0.00090 -0.00178
Ba8 0.00597 0.00078 -0.00525
Ba9 0.00556 0.00002 -0.01054
Ba10 -0.00024 0.00011 -0.00273
Eu1 -0.00244 -0.00055 -0.00686
Eu2 -0.00446 0.00135 -0.00359
Eu3 0.00643 -0.00015 -0.01507
Eu4 0.00647 0.00005 -0.01309

O2 moved by 0.01500 0.00000 0.00001; energy -156771.332444
O1 0.00161 0.00040 -0.00050
O2 -0.05595 -0.00102 -0.00120
O3 0.00179 -0.00055 0.00051
O4 0.01185 0.00068 0.00023
O5 0.00211 0.00111 0.00205
O6 -0.00069 0.00274 -0.00535
O7 -0.00342 -0.00132 0.00381
O8 0.00122 0.00094 -0.00105
O9 -0.00499 0.00194 0.00115
O10 0.00246 0.00009 -0.00126
O11 0.00339 -0.00095 0.00111
O12 -0.00234 -0.00286 -0.00783
O13 -0.00298 0.00213 0.00209
O14 -0.00161 -0.00021 0.00116
O15 -0.00302 -0.00227 0.00120
O16 -0.00149 -0.00030 0.00211
O17 -0.00038 0.00022 -0.00085
O18 0.00173 -0.00159 -0.00106
O19 -0.00065 0.00002 -0.00085
O20 0.00091 -0.00002 -0.00019
O21 0.00033 -0.00017 -0.00025
O22 -0.00227 -0.00009 -0.00199
O23 -0.00084 -0.00005 0.00099
O24 0.00363 0.00080 0.00033
O25 0.00385 0.00207 -0.00191
O26 -0.00073 -0.00072 -0.00087
O27 -0.00226 -0.00155 -0.00015
O28 -0.00008 0.00029 0.00031
O29 0.01309 -0.00996 0.00098
O30 -0.00093 0.00886 0.00014
O31 -0.00099 -0.01078 -0.00063
O32 0.01423 0.01045 0.00059
Se1 0.00022 -0.00090 0.00072
Se2 0.00226 -0.00004 -0.00164
Se3 0.00541 0.00126 0.00218
Se4 -0.00242 -0.00025 -0.00113
Se5 0.00452 0.00030 0.00379
Se6 -0.00171 -0.00255 -0.00144
Se7 -0.00018 -0.00253 0.00095
Se8 0.00142 0.00236 -0.00032
Ba1 0.00617 0.00014 -0.00038
Ba2 -0.00077 -0.00015 -0.00348
Ba3 -0.00026 -0.00003 0.00019
Ba4 -0.00752 0.00030 -0.01006
Ba5 -0.00015 0.00013 0.00105
Ba6 0.00081 0.00027 0.00145
Ba7 -0.00768 0.00026 0.01151
Ba8 0.00068 0.00104 -0.00051
Ba9 -0.00018 0.00006 0.00189
Ba10 0.00532 0.00109 0.00109
Eu1 0.02151 0.00300 -0.00137
Eu2 0.01837 -0.00196 0.00232
Eu3 -0.01185 0.00225 0.00009
Eu4 -0.01054 -0.00237 0.00028

O2 moved by -0.01500 0.00000 -0.00001; energy -156771.332445
O1 -0.00355 0.00010 -0.00033
O2 0.05542 -0.00067 0.00127
O3 -0.00193 -0.00112 -0.00078
O4 -0.00981 -0.00015 0.00058
O5 -0.00028 -0.00011 -0.00026
O6 0.00361 -0.00096 0.00548
O7 0.00250 -0.00007 0.00027
O8 -0.00240 -0.00022 -0.00035
O9 0.00207 -0.00019 -0.00127
O10 -0.00429 0.00086 -0.00051
O11 -0.00220 0.00163 0.00028
O12 0.00328 0.00144 0.00373
O13 0.00426 -0.00305 -0.00205
O14 0.00030 -0.00074 -0.00118
O15 0.00385 0.00252 -0.00316
O16 0.00065 0.00058 -0.00014
O17 -0.00149 -0.00043 0.00001
O18 0.00016 0.00134 0.00189
O19 -0.00181 -0.00068 0.00045
O20 0.00154 -0.00063 0.00060
O21 -0.00025 0.00082 -0.00040
O22 0.00286 0.00021 -0.00003
O23 0.00025 0.00018 0.00103
O24 -0.00369 -0.00009 0.00036
O25 -0.00275 -0.00136 0.00110
O26 0.00119 -0.00048 0.00069
O27 0.00177 0.00034 0.00033
O28 -0.00100 0.00038 0.00048
O29 -0.01182 0.00999 -0.00078
O30 0.00114 -0.00890 0.00177
O31 -0.00033 0.01047 0.00041
O32 -0.01458 -0.01079 -0.00255
Se1 0.00269 -0.00125 0.00132
Se2 -0.00085 -0.00068 -0.00178
Se3 -0.00499 0.00160 -0.00270
Se4 0.00070 -0.00222 -0.00147
Se5 -0.00591 -0.00101 -0.00037
Se6 -0.00121 0.00035 -0.00063
Se7 0.00187 0.00000 0.00165
Se8 -0.00181 0.00052 0.00084
Ba1 -0.00574 -0.00006 0.00334
Ba2 0.00086 0.00020 0.00100
Ba3 -0.00061 -0.00005 0.00132
Ba4 0.00839 -0.00038 0.00862
Ba5 -0.00089 0.00030 -0.00283
Ba6 0.00023 0.00017 0.00032
Ba7 0.00826 0.00149 -0.00947
Ba8 -0.00148 0.00070 -0.00144
Ba9 0.00164 0.00006 -0.00189
Ba10 -0.00640 -0.00098 -0.00150
Eu1 -0.01871 -0.00215 -0.00208
Eu2 -0.02113 0.00274 0.00113
Eu3 0.01180 -0.00202 -0.00004
Eu4 0.01059 0.00245 -0.00030

O2 moved by 0.00000 0.01500 0.00000; energy -156771.331700
O1 -0.00127 0.01140 -0.00052
O2 0.00085 -0.15403 -0.00088
O3 -0.00042 0.05149 0.00032
O4 0.00102 -0.01106 0.00005
O5 0.00083 0.00084 -0.00185
O6 0.00365 0.00507 -0.01202
O7 -0.00104 0.00220 0.01404
O8 -0.00038 0.00061 0.00188
O9 -0.00080 0.00363 -0.01344
O10 -0.00091 -0.00041 -0.00354
O11 0.00082 -0.00022 0.00353
O12 -0.00199 0.00384 0.01283
O13 0.00269 -0.00020 0.00060
O14 0.00109 -0.00046 0.00029
O15 -0.00151 0.00004 -0.00185
O16 -0.00225 0.00033 0.00070
O17 -0.00110 -0.00002 0.00009
O18 0.00105 -0.00035 0.00064
O19 -0.00110 -0.00044 -0.00055
O20 0.00141 -0.00029 -0.00004
O21 0.00040 0.00172 -0.00033
O22 0.00060 -0.00359 -0.00182
O23 -0.00015 0.00385 0.00052
O24 0.00040 -0.00105 0.00017
O25 -0.00016 -0.00133 0.00022
O26 0.00022 0.00359 0.00075
O27 -0.00039 -0.00396 0.00068
O28 -0.00070 0.00172 0.00058
O29 -0.02438 -0.00114 -0.00028
O30 0.02360 0.01419 0.00250
O31 -0.02547 0.01402 0.00016
O32 0.02499 -0.00209 0.00099
Se1 0.00172 -0.00220 0.00164
Se2 0.00425 -0.00322 0.00331
Se3 -0.00350 -0.00150 -0.00699
Se4 -0.00144 -0.00240 -0.00227
Se5 0.00192 0.00182 0.00803
Se6 -0.00117 0.00045 -0.00020
Se7 0.00045 0.00001 0.00046
Se8 -0.00310 0.00380 -0.00481
Ba1 -0.00001 0.01239 0.00099
Ba2 0.00003 -0.00560 -0.00163
Ba3 -0.00041 -0.00880 0.00100
Ba4 0.00061 0.00942 -0.00062
Ba5 -0.00059 0.00242 -0.00101
Ba6 0.00053 -0.00197 0.00081
Ba7 0.00047 0.01403 0.00101
Ba8 -0.00052 -0.00843 -0.00115
Ba9 0.00105 -0.00654 0.00007
Ba10 -0.00075 0.01239 -0.00026
Eu1 0.00167 0.02255 -0.00321
Eu2 -0.00089 0.02299 -0.00062
Eu3 0.00157 0.00066 0.00043
Eu4 -0.00148 -0.00017 0.00058

O2 moved by 0.00000 -0.01500 0.00000; energy -156771.331724
O1 -0.00064 -0.01092 -0.00026
O2 0.00117 0.15265 0.00182
O3 0.00008 -0.05323 -0.00057
O4 0.00075 0.01158 0.00075
O5 0.00100 0.00011 0.00357
O6 -0.00079 -0.00325 0.01245
O7 0.00018 -0.00348 -0.01024
O8 -0.00080 0.00004 -0.00320
O9 -0.00207 -0.00197 0.01301
O10 -0.00093 0.00147 0.00177
O11 0.00033 0.00098 -0.00217
O12 0.00289 -0.00531 -0.01657
O13 -0.00130 -0.00082 -0.00061
O14 -0.00242 -0.00046 -0.00034
O15 0.00240 0.00031 -0.00013
O16 0.00137 -0.00008 0.00126
O17 -0.00081 -0.00023 -0.00091
O18 0.00082 0.00016 0.00021
O19 -0.00136 -0.00020 0.00014
O20 0.00107 -0.00039 0.00044
O21 -0.00032 -0.00103 -0.00033
O22 0.00001 0.00381 -0.00027
O23 -0.00044 -0.00370 0.00147
O24 -0.00050 0.00164 0.00042
O25 0.00119 0.00193 -0.00095
O26 0.00026 -0.00479 -0.00091
O27 -0.00006 0.00284 -0.00046
O28 -0.00039 -0.00101 0.00023
O29 0.02517 0.00062 0.00047
O30 -0.02279 -0.01414 -0.00048
O31 0.02477 -0.01429 -0.00040
O32 -0.02573 0.00229 -0.00293
Se1 0.00121 -0.00003 0.00045
Se2 -0.00278 0.00251 -0.00667
Se3 0.00377 0.00436 0.00641
Se4 -0.00025 -0.00013 -0.00034
Se5 -0.00342 -0.00268 -0.00472
Se6 -0.00175 -0.00255 -0.00184
Se7 0.00128 -0.00239 0.00213
Se8 0.00276 -0.00105 0.00543
Ba1 0.00007 -0.01230 0.00165
Ba2 0.00017 0.00563 -0.00075
Ba3 -0.00053 0.00870 0.00037
Ba4 0.00017 -0.00948 -0.00094
Ba5 -0.00046 -0.00196 -0.00077
Ba6 0.00051 0.00240 0.00097
Ba7 0.00017 -0.01229 0.00100
Ba8 -0.00040 0.01016 -0.00067
Ba9 0.00054 0.00666 -0.00020
Ba10 -0.00060 -0.01231 0.00010
Eu1 0.00018 -0.02706 -0.00048
Eu2 -0.00268 -0.01715 0.00364
Eu3 -0.00163 -0.00065 -0.00040
Eu4 0.00153 0.00048 -0.00063

O2 moved by -0.00468 0.00000 0.01425; energy -156771.332506
O1 -0.00184 0.00034 -0.00249
O2 0.01572 -0.00212 -0.04474
O3 0.00012 -0.00134 -0.00006
O4 -0.00291 -0.00019 -0.00904
O5 0.00018 -0.00044 -0.00038
O6 -0.00003 -0.00605 0.00247
O7 0.00088 0.00570 0.00474
O8 -0.00058 0.00150 -0.00187
O9 0.00071 -0.00662 0.00579
O10 -0.00118 -0.00217 -0.00082
O11 -0.00202 0.00322 0.00101
O12 -0.00055 0.00752 0.00463
O13 0.00131 0.00152 0.00116
O14 0.00140 0.00033 -0.00006
O15 0.00175 -0.00218 -0.00004
O16 0.00130 -0.00047 0.00117
O17 -0.00038 0.00059 0.00117
O18 0.00005 0.00152 0.00369
O19 -0.00136 -0.00077 0.00178
O20 0.00196 -0.00107 0.00215
O21 0.00021 0.00128 0.00038
O22 -0.00075 -0.00156 0.00514
O23 -0.00029 -0.00194 0.00267
O24 0.00043 0.00242 0.00375
O25 -0.00240 -0.00286 0.00377
O26 -0.00002 0.00170 0.00158
O27 0.00087 0.00059 0.00446
O28 -0.00035 -0.00037 0.00096
O29 -0.00044 0.00262 -0.00553
O30 -0.00077 -0.00247 -0.00403
O31 -0.00119 0.00325 -0.00556
O32 -0.00167 -0.00242 -0.00724
Se1 0.00073 0.00035 -0.00141
Se2 -0.00283 0.00197 -0.00775
Se3 -0.00172 -0.00150 -0.00650
Se4 0.00004 -0.00311 -0.00385
Se5 -0.00178 0.00331 -0.00319
Se6 -0.00211 0.00186 -0.00197
Se7 -0.00014 -0.00390 0.00025
Se8 -0.00322 -0.00075 -0.00417
Ba1 -0.00428 -0.00011 0.01064
Ba2 -0.00042 -0.00012 0.00110
Ba3 -0.00137 0.00019 0.00369
Ba4 -0.00444 0.00001 0.00063
Ba5 0.00026 0.00032 -0.00794
Ba6 0.00122 0.00016 -0.00347
Ba7 0.01227 0.00148 0.00084
Ba8 0.00050 0.00079 0.00066
Ba9 0.00224 0.00004 0.00231
Ba10 0.00285 -0.00162 0.00673
Eu1 -0.00476 0.00245 0.01510
Eu2 -0.00738 -0.00113 0.01760
Eu3 0.00337 -0.00032 0.00533
Eu4 0.00284 0.00058 0.00476

O2 moved by 0.00468 0.00000 -0.01425; energy -156771.332500
O1 -0.00010 0.00017 0.00172
O2 -0.01654 0.00034 0.04558
O3 -0.00020 -0.00035 -0.00025
O4 0.00490 0.00072 0.00988
O5 0.00166 0.00145 0.00224
O6 0.00292 0.00771 -0.00226
O7 -0.00184 -0.00722 -0.00075
O8 -0.00060 -0.00078 0.00043
O9 -0.00368 0.00854 -0.00607
O10 -0.00066 0.00313 -0.00101
O11 0.00325 -0.00257 0.00042
O12 0.00147 -0.00879 -0.00857
O13 0.00004 -0.00247 -0.00115
O14 -0.00275 -0.00129 0.00006
O15 -0.00085 0.00244 -0.00194
O16 -0.00218 0.00076 0.00081
O17 -0.00152 -0.00081 -0.00202
O18 0.00187 -0.00179 -0.00289
O19 -0.00112 0.00010 -0.00219
O20 0.00050 0.00043 -0.00175
O21 -0.00013 -0.00063 -0.00102
O22 0.00134 0.00166 -0.00707
O23 -0.00030 0.00210 -0.00066
O24 -0.00053 -0.00173 -0.00309
O25 0.00355 0.00361 -0.00462
O26 0.00050 -0.00288 -0.00176
O27 -0.00138 -0.00182 -0.00433
O28 -0.00073 0.00104 -0.00018
O29 0.00189 -0.00288 0.00567
O30 0.00089 0.00235 0.00602
O31 -0.00022 -0.00345 0.00543
O32 0.00158 0.00237 0.00526
Se1 0.00220 -0.00252 0.00350
Se2 0.00432 -0.00271 0.00440
Se3 0.00205 0.00433 0.00594
Se4 -0.00179 0.00067 0.00125
Se5 0.00031 -0.00396 0.00657
Se6 -0.00082 -0.00409 -0.00013
Se7 0.00187 0.00139 0.00238
Se8 0.00290 0.00365 0.00473
Ba1 0.00437 0.00017 -0.00790
Ba2 0.00055 0.00017 -0.00366
Ba3 0.00047 -0.00026 -0.00214
Ba4 0.00531 -0.00010 -0.00224
Ba5 -0.00129 0.00011 0.00619
Ba6 -0.00018 0.00028 0.00526
Ba7 -0.01155 0.00026 0.00133
Ba8 -0.00134 0.00095 -0.00268
Ba9 -0.00074 0.00008 -0.00224
Ba10 -0.00362 0.00172 -0.00771
Eu1 0.00755 -0.00134 -0.01853
Eu2 0.00464 0.00168 -0.01413
Eu3 -0.00343 0.00054 -0.00531
Eu4 -0.00279 -0.00047 -0.00482

O5 moved by 0.01500 0.00000 0.00001; energy -156771.332392
O1 -0.00380 0.00086 0.00099
O2 0.00132 -0.00095 -0.00036
O3 0.00325 -0.00086 0.00082
O4 -0.00101 0.00063 -0.00012
O5 -0.06353 0.00493 -0.01163
O6 0.00166 0.00088 0.00024
O7 0.00246 -0.00191 0.00408
O8 -0.00065 0.00039 -0.00025
O9 0.00368 0.00101 0.00322
O10 -0.00113 0.00048 -0.00084
O11 -0.00065 0.00012 0.00056
O12 0.00083 -0.00061 -0.00188
O13 0.00068 -0.00047 -0.00067
O14 0.00138 0.00042 -0.00168
O15 0.00066 0.00010 -0.00122
O16 0.01094 -0.00003 -0.00300
O17 0.00012 0.00005 0.00030
O18 0.00041 -0.00009 0.00045
O19 -0.00089 -0.00039 0.00016
O20 -0.00420 0.00243 0.03827
O21 -0.00205 0.00009 0.00017
O22 0.00031 -0.00004 -0.00089
O23 0.00226 0.00201 0.00173
O24 0.00010 0.00040 0.00032
O25 -0.01120 -0.00013 0.00745
O26 0.00004 -0.00033 -0.00013
O27 0.00088 -0.00073 0.00029
O28 -0.00045 0.00041 0.00040
O29 0.00401 -0.00126 0.00609
O30 0.00247 0.00036 -0.00541
O31 -0.00105 -0.00192 -0.00232
O32 -0.00021 -0.00020 0.00051
Se1 0.00116 -0.00109 0.00099
Se2 -0.00678 -0.00206 -0.00537
Se3 0.00058 0.00127 0.00022
Se4 -0.00037 -0.00131 -0.00056
Se5 -0.00093 -0.00035 0.00157
Se6 0.05872 -0.00274 -0.03520
Se7 -0.00016 -0.00143 0.00145
Se8 -0.00325 0.00123 -0.00112
Ba1 -0.00009 -0.00010 0.00193
Ba2 0.00135 -0.00258 -0.00273
Ba3 -0.00032 0.00023 0.00183
Ba4 -0.00093 0.00637 -0.00154
Ba5 -0.00093 -0.00134 -0.00153
Ba6 -0.00009 0.00189 -0.00028
Ba7 0.00045 0.00142 0.00016
Ba8 0.00336 0.00083 0.00013
Ba9 0.00076 -0.00024 -0.00083
Ba10 -0.00270 -0.00512 0.00034
Eu1 -0.00124 0.00048 -0.00152
Eu2 -0.00754 -0.00027 0.00194
Eu3 0.00258 -0.00011 -0.00016
Eu4 0.00975 -0.00063 0.00467

O5 moved by -0.01500 0.00000 -0.00001; energy -156771.332363
O1 0.00184 -0.00038 -0.00187
O2 -0.00108 -0.00077 0.00041
O3 -0.00349 -0.00086 -0.00083
O4 0.00296 -0.00010 0.00100
O5 0.06568 -0.00521 0.01200
O6 0.00119 0.00086 -0.00005
O7 -0.00335 0.00056 -0.00008
O8 -0.00054 0.00031 -0.00113
O9 -0.00657 0.00070 -0.00339
O10 -0.00070 0.00052 -0.00094
O11 0.00184 0.00059 0.00079
O12 0.00005 -0.00078 -0.00212
O13 0.00064 -0.00048 0.00072
O14 -0.00271 -0.00135 0.00161
O15 0.00020 0.00018 -0.00073
O16 -0.01156 0.00028 0.00482
O17 -0.00200 -0.00028 -0.00112
O18 0.00150 -0.00011 0.00038
O19 -0.00156 -0.00026 -0.00056
O20 0.00653 -0.00311 -0.03854
O21 0.00214 0.00052 -0.00082
O22 0.00028 0.00019 -0.00109
O23 -0.00283 -0.00185 0.00025
O24 -0.00018 0.00026 0.00034
O25 0.01237 0.00114 -0.00814
O26 0.00043 -0.00087 -0.00002
O27 -0.00135 -0.00045 -0.00014
O28 -0.00063 0.00028 0.00040
O29 -0.00276 0.00094 -0.00581
O30 -0.00214 -0.00039 0.00741
O31 -0.00018 0.00165 0.00214
O32 -0.00011 0.00021 -0.00243
Se1 0.00175 -0.00109 0.00107
Se2 0.00821 0.00132 0.00205
Se3 -0.00022 0.00160 -0.00085
Se4 -0.00133 -0.00121 -0.00200
Se5 -0.00050 -0.00038 0.00175
Se6 -0.06191 0.00094 0.03528
Se7 0.00186 -0.00105 0.00117
Se8 0.00287 0.00162 0.00175
Ba1 -0.00004 0.00014 0.00052
Ba2 -0.00094 0.00283 0.00029
Ba3 -0.00059 -0.00031 -0.00039
Ba4 0.00194 -0.00645 0.00010
Ba5 -0.00017 0.00176 -0.00029
Ba6 0.00109 -0.00142 0.00205
Ba7 0.00042 0.00032 0.00173
Ba8 -0.00462 0.00131 -0.00195
Ba9 0.00080 0.00036 0.00077
Ba10 0.00108 0.00526 -0.00027
Eu1 0.00402 0.00033 -0.00192
Eu2 0.00478 0.00113 0.00142
Eu3 -0.00263 0.00025 0.00021
Eu4 -0.00978 0.00084 -0.00494

O5 moved by 0.00000 0.01500 0.00000; energy -156771.332234
O1 -0.00046 0.00262 0.00734
O2 0.00073 -0.00051 -0.00076
O3 0.00026 -0.00178 0.00292
O4 0.00122 0.00445 -0.00546
O5 0.00616 -0.08431 -0.06451
O6 0.00152 0.00137 0.00070
O7 -0.00104 0.00227 0.00085
O8 -0.00064 0.00002 -0.00110
O9 -0.00057 -0.00090 -0.00024
O10 -0.00090 0.00111 -0.00077
O11 0.00031 0.00300 0.00194
O12 0.00042 -0.00113 -0.00181
O13 0.00065 -0.00089 0.00014
O14 -0.00021 0.00213 -0.00074
O15 0.00028 0.00053 -0.00079
O16 -0.00118 -0.00233 0.00106
O17 -0.00091 -0.00053 -0.00018
O18 -0.00096 0.00320 0.00000
O19 -0.00091 0.00004 -0.00002
O20 0.00479 -0.00836 -0.00055
O21 0.00050 0.01264 -0.00750
O22 0.00029 0.00092 -0.00047
O23 -0.00059 -0.00181 -0.00043
O24 0.00024 0.00003 0.00056
O25 -0.00171 0.01959 0.04252
O26 0.00027 -0.00110 0.00014
O27 0.00005 0.00105 0.00021
O28 -0.00056 0.00070 0.00057
O29 -0.00128 -0.00227 -0.00157
O30 0.00136 -0.00302 0.00198
O31 -0.00039 0.00236 0.00145
O32 -0.00033 0.00251 -0.00133
Se1 0.00121 -0.00158 0.00089
Se2 0.00046 0.00177 -0.00168
Se3 0.00021 0.00222 -0.00055
Se4 0.00017 -0.01035 -0.00245
Se5 -0.00070 -0.00162 0.00120
Se6 -0.00108 0.05713 0.03231
Se7 0.00076 -0.00066 0.00123
Se8 -0.00047 -0.00049 0.00165
Ba1 -0.00056 -0.00005 0.00163
Ba2 -0.00329 0.00125 -0.00206
Ba3 -0.00025 0.00023 -0.00041
Ba4 0.00675 -0.00568 0.00112
Ba5 -0.00346 -0.00060 -0.00310
Ba6 0.00103 0.00100 0.00182
Ba7 0.00077 0.00054 0.00126
Ba8 -0.00130 0.00598 -0.00170
Ba9 0.00043 0.00049 -0.00129
Ba10 -0.00721 -0.00530 0.00160
Eu1 0.00186 -0.00241 -0.00262
Eu2 -0.00077 0.00323 0.00151
Eu3 -0.00011 -0.00618 -0.00067
Eu4 -0.00088 0.00956 -0.00379

O5 moved by 0.00000 -0.01500 0.00000; energy -156771.332222
O1 -0.00149 -0.00212 -0.00818
O2 -0.00049 -0.00119 0.00082
O3 -0.00050 0.00004 -0.00291
O4 0.00072 -0.00398 0.00644
O5 -0.00408 0.08470 0.06712
O6 0.00133 0.00036 -0.00052
O7 0.00015 -0.00363 0.00316
O8 -0.00055 0.00068 -0.00030
O9 -0.00226 0.00263 0.00003
O10 -0.00094 -0.00012 -0.00100
O11 0.00086 -0.00229 -0.00053
O12 0.00045 -0.00026 -0.00219
O13 0.00066 -0.00006 -0.00008
O14 -0.00110 -0.00307 0.00068
O15 0.00059 -0.00025 -0.00117
O16 0.00027 0.00260 0.00088
O17 -0.00096 0.00031 -0.00063
O18 0.00280 -0.00339 0.00082
O19 -0.00154 -0.00069 -0.00037
O20 -0.00204 0.00768 0.00108
O21 -0.00045 -0.01173 0.00664
O22 0.00030 -0.00077 -0.00152
O23 0.00001 0.00190 0.00240
O24 -0.00032 0.00065 0.00009
O25 0.00277 -0.01964 -0.04455
O26 0.00021 -0.00011 -0.00029
O27 -0.00052 -0.00222 -0.00006
O28 -0.00051 -0.00002 0.00023
O29 0.00252 0.00198 0.00179
O30 -0.00104 0.00298 -0.00003
O31 -0.00086 -0.00266 -0.00166
O32 0.00003 -0.00251 -0.00059
Se1 0.00169 -0.00059 0.00117
Se2 0.00093 -0.00245 -0.00163
Se3 0.00016 0.00065 -0.00009
Se4 -0.00185 0.00784 -0.00021
Se5 -0.00072 0.00090 0.00214
Se6 -0.00207 -0.05862 -0.03371
Se7 0.00093 -0.00183 0.00137
Se8 0.00009 0.00334 -0.00102
Ba1 0.00044 0.00009 0.00081
Ba2 0.00358 -0.00100 -0.00039
Ba3 -0.00065 -0.00030 0.00185
Ba4 -0.00583 0.00553 -0.00258
Ba5 0.00241 0.00096 0.00130
Ba6 0.00000 -0.00047 -0.00005
Ba7 0.00009 0.00119 0.00063
Ba8 0.00011 -0.00394 -0.00011
Ba9 0.00112 -0.00036 0.00123
Ba10 0.00568 0.00537 -0.00154
Eu1 0.00091 0.00323 -0.00082
Eu2 -0.00200 -0.00237 0.00190
Eu3 0.00006 0.00635 0.00069
Eu4 0.00090 -0.00929 0.00346

O5 moved by -0.00468 0.00000 0.01425; energy -156771.330263
O1 0.00368 0.01564 0.00865
O2 0.00084 -0.00328 -0.00082
O3 -0.00153 0.00155 -0.00036
O4 -0.00127 -0.01267 0.00193
O5 0.01078 -0.06019 -0.35841
O6 0.00222 0.00145 0.00349
O7 -0.00252 0.00138 -0.00284
O8 -0.00002 0.00056 0.01894
O9 -0.00295 0.00091 -0.00934
O10 -0.00081 0.00039 0.00370
O11 0.00084 0.00165 -0.00855
O12 0.00136 -0.00110 0.00577
O13 -0.00114 -0.00084 0.00449
O14 -0.00137 0.00024 -0.00196
O15 -0.00096 0.00035 0.00109
O16 -0.00735 -0.00120 -0.00255
O17 0.00466 0.00031 0.00422
O18 0.00276 0.00169 -0.00056
O19 0.00170 0.00027 0.00252
O20 0.04493 -0.00484 0.00504
O21 0.00064 -0.00657 -0.00300
O22 -0.00032 0.00210 0.00213
O23 0.00032 -0.00247 -0.00215
O24 0.00137 -0.00130 0.00282
O25 0.01160 0.04246 -0.00847
O26 -0.00004 -0.00097 0.00374
O27 0.00049 0.00160 -0.00189
O28 0.00033 0.00063 0.00267
O29 0.01509 -0.00469 0.00171
O30 -0.01571 0.00222 0.00955
O31 -0.00265 0.00092 0.00034
O32 0.00181 0.00143 -0.00265
Se1 -0.00079 -0.00113 -0.00307
Se2 0.00089 0.00045 0.00433
Se3 0.00042 0.00165 -0.00971
Se4 -0.00026 -0.00347 0.00492
Se5 -0.00008 -0.00234 -0.00191
Se6 -0.05302 0.02915 0.28487
Se7 -0.00279 0.00105 -0.00655
Se8 0.00032 -0.00037 0.00415
Ba1 0.00224 0.00129 -0.00412
Ba2 -0.00546 -0.00314 0.00990
Ba3 0.00158 -0.00213 -0.00571
Ba4 0.00163 0.00175 0.01179
Ba5 -0.00843 -0.00641 -0.00908
Ba6 -0.00405 0.00718 -0.00464
Ba7 -0.00160 0.00277 -0.00361
Ba8 0.00296 -0.00290 0.01012
Ba9 -0.00246 -0.00085 -0.00530
Ba10 0.00098 0.00493 0.01085
Eu1 0.00223 -0.00080 -0.00170
Eu2 0.00088 0.00214 0.00279
Eu3 -0.00056 -0.00302 0.00261
Eu4 -0.00142 -0.00342 0.02982

O5 moved by 0.00468 0.00000 -0.01425; energy -156771.330143
O1 -0.00553 -0.01485 -0.00954
O2 -0.00061 0.00151 0.00086
O3 0.00127 -0.00320 0.00019
O4 0.00319 0.01297 -0.00112
O5 -0.00760 0.06827 0.38235
O6 0.00064 0.00029 -0.00332
O7 0.00164 -0.00278 0.00684
O8 -0.00117 0.00017 -0.02012
O9 0.00011 0.00083 0.00912
O10 -0.00103 0.00060 -0.00547
O11 0.00036 -0.00098 0.00991
O12 -0.00050 -0.00029 -0.00983
O13 0.00245 -0.00010 -0.00447
O14 0.00002 -0.00121 0.00197
O15 0.00181 -0.00007 -0.00304
O16 0.00636 0.00150 0.00458
O17 -0.00651 -0.00052 -0.00502
O18 -0.00084 -0.00196 0.00140
O19 -0.00414 -0.00092 -0.00291
O20 -0.04311 0.00427 -0.00449
O21 -0.00055 0.00710 0.00245
O22 0.00090 -0.00198 -0.00412
O23 -0.00094 0.00260 0.00418
O24 -0.00143 0.00194 -0.00216
O25 -0.01067 -0.04231 0.00807
O26 0.00050 -0.00019 -0.00391
O27 -0.00098 -0.00281 0.00207
O28 -0.00140 0.00007 -0.00186
O29 -0.01365 0.00437 -0.00165
O30 0.01567 -0.00217 -0.00753
O31 0.00137 -0.00125 -0.00062
O32 -0.00209 -0.00144 0.00064
Se1 0.00369 -0.00105 0.00511
Se2 0.00064 -0.00116 -0.00773
Se3 -0.00001 0.00118 0.00919
Se4 -0.00147 0.00112 -0.00752
Se5 -0.00133 0.00163 0.00524
Se6 0.04935 -0.03753 -0.31395
Se7 0.00444 -0.00350 0.00914
Se8 -0.00065 0.00325 -0.00357
Ba1 -0.00235 -0.00120 0.00657
Ba2 0.00573 0.00333 -0.01222
Ba3 -0.00247 0.00200 0.00718
Ba4 -0.00064 -0.00200 -0.01318
Ba5 0.00741 0.00688 0.00727
Ba6 0.00509 -0.00678 0.00636
Ba7 0.00244 -0.00099 0.00553
Ba8 -0.00401 0.00477 -0.01186
Ba9 0.00398 0.00093 0.00527
Ba10 -0.00258 -0.00489 -0.01071
Eu1 0.00055 0.00167 -0.00166
Eu2 -0.00358 -0.00131 0.00071
Eu3 0.00049 0.00319 -0.00251
Eu4 0.00174 0.00305 -0.02611

O6 moved by 0.01500 0.00000 0.00001; energy -156771.331850
O1 0.00213 -0.00014 0.00167
O2 -0.00207 0.00138 -0.00221
O3 -0.00360 -0.00151 0.00113
O4 0.00300 0.00043 0.00029
O5 0.00115 0.00059 0.00180
O6 -0.13647 -0.03984 -0.11069
O7 -0.00027 -0.00087 0.00013
O8 0.00269 0.00134 -0.00206
O9 -0.00171 0.00101 -0.00016
O10 0.00418 -0.00034 -0.00083
O11 0.00100 0.00035 0.00195
O12 -0.00235 0.00027 -0.00466
O13 -0.00003 0.00007 0.00008
O14 -0.00087 -0.00052 0.00064
O15 0.03642 0.00572 0.03136
O16 -0.00073 0.00009 0.00140
O17 -0.00113 0.00057 -0.00165
O18 0.00072 -0.00027 0.00084
O19 0.00876 -0.00310 -0.01052
O20 0.00114 -0.00021 0.00026
O21 -0.00013 0.00010 0.00005
O22 -0.00954 0.01173 0.00146
O23 -0.00047 -0.00002 0.00107
O24 0.00088 0.00067 -0.00044
O25 0.00070 0.00074 0.00005
O26 -0.00203 -0.00225 -0.00023
O27 -0.00046 -0.00060 0.00020
O28 0.00229 0.00080 -0.00073
O29 -0.00017 -0.00047 0.00309
O30 0.00052 -0.00054 -0.00014
O31 0.00327 -0.00028 -0.00441
O32 0.00098 -0.00097 0.00710
Se1 -0.01026 -0.00127 0.00258
Se2 0.00108 -0.00033 -0.00166
Se3 0.00169 0.00020 0.00269
Se4 -0.00074 -0.00102 -0.00270
Se5 0.09199 0.01768 0.09299
Se6 -0.00154 -0.00147 -0.00174
Se7 0.00006 -0.00201 0.00279
Se8 0.00027 0.00145 0.00065
Ba1 -0.00459 -0.00623 0.00487
Ba2 0.00015 0.00000 -0.00276
Ba3 -0.00629 0.00778 0.00350
Ba4 0.00045 0.00013 -0.00217
Ba5 0.00200 0.00035 -0.00109
Ba6 0.00191 0.00001 0.00276
Ba7 0.00511 0.00326 -0.00007
Ba8 -0.00045 0.00147 -0.00081
Ba9 0.00709 0.00561 0.00066
Ba10 -0.00104 -0.00033 0.00020
Eu1 0.01353 0.00217 -0.01531
Eu2 0.00159 -0.00091 0.00157
Eu3 -0.00663 0.00021 -0.00160
Eu4 -0.00318 -0.00064 -0.00115

O6 moved by -0.01500 0.00000 -0.00001; energy -156771.331812
O1 -0.00407 0.00064 -0.00252
O2 0.00225 -0.00315 0.00244
O3 0.00345 -0.00013 -0.00133
O4 -0.00109 0.00009 0.00052
O5 0.00068 0.00040 -0.00003
O6 0.13838 0.04054 0.10549
O7 -0.00067 -0.00053 0.00392
O8 -0.00390 -0.00066 0.00069
O9 -0.00115 0.00073 -0.00001
O10 -0.00608 0.00136 -0.00097
O11 0.00018 0.00034 -0.00060
O12 0.00327 -0.00167 0.00068
O13 0.00133 -0.00102 -0.00003
O14 -0.00045 -0.00042 -0.00067
O15 -0.03424 -0.00522 -0.03213
O16 -0.00013 0.00018 0.00056
O17 -0.00075 -0.00081 0.00084
O18 0.00117 0.00004 -0.00002
O19 -0.01130 0.00252 0.01032
O20 0.00132 -0.00045 0.00014
O21 0.00021 0.00057 -0.00071
O22 0.01003 -0.01178 -0.00353
O23 -0.00011 0.00015 0.00093
O24 -0.00095 0.00000 0.00111
O25 0.00038 -0.00007 -0.00085
O26 0.00250 0.00111 0.00007
O27 -0.00001 -0.00059 -0.00003
O28 -0.00338 -0.00014 0.00154
O29 0.00142 0.00020 -0.00290
O30 -0.00020 0.00050 0.00206
O31 -0.00444 -0.00001 0.00424
O32 -0.00130 0.00096 -0.00921
Se1 0.01317 -0.00090 -0.00054
Se2 0.00034 -0.00038 -0.00169
Se3 -0.00132 0.00268 -0.00332
Se4 -0.00095 -0.00146 0.00013
Se5 -0.09276 -0.01726 -0.08540
Se6 -0.00138 -0.00069 -0.00031
Se7 0.00166 -0.00046 -0.00021
Se8 -0.00065 0.00140 -0.00011
Ba1 0.00450 0.00623 -0.00243
Ba2 -0.00002 0.00005 0.00032
Ba3 0.00542 -0.00782 -0.00202
Ba4 0.00045 -0.00020 0.00070
Ba5 -0.00310 0.00010 -0.00067
Ba6 -0.00091 0.00043 -0.00100
Ba7 -0.00444 -0.00133 0.00196
Ba8 -0.00040 0.00027 -0.00110
Ba9 -0.00579 -0.00591 -0.00078
Ba10 -0.00047 0.00046 -0.00016
Eu1 -0.01112 -0.00140 0.01192
Eu2 -0.00438 0.00176 0.00185
Eu3 0.00658 -0.00007 0.00170
Eu4 0.00326 0.00082 0.00114

O6 moved by 0.00000 0.01500 0.00000; energy -156771.332129
O1 0.00161 -0.00046 0.00250
O2 0.00198 0.00336 -0.00667
O3 -0.00116 0.00190 0.00758
O4 0.00075 0.00026 -0.00078
O5 0.00092 0.00100 0.00149
O6 -0.03810 -0.09859 -0.06822
O7 -0.00053 -0.00100 0.00214
O8 0.00134 0.00366 -0.00242
O9 -0.00157 0.00160 -0.00008
O10 -0.00109 -0.00128 -0.00095
O11 0.00064 -0.00009 0.00073
O12 0.00050 0.00276 -0.00100
O13 -0.00104 0.00143 0.00036
O14 -0.00090 -0.00083 0.00018
O15 0.00599 -0.00995 0.00167
O16 -0.00043 0.00047 0.00109
O17 -0.00035 0.00150 -0.00138
O18 0.00134 -0.00089 0.00028
O19 -0.00281 -0.00336 0.00066
O20 0.00122 0.00032 0.00026
O21 0.00000 -0.00011 -0.00028
O22 0.01136 0.01965 0.04087
O23 -0.00025 0.00051 0.00121
O24 -0.00101 0.00236 0.00097
O25 0.00082 0.00109 0.00006
O26 -0.00206 0.01130 -0.00619
O27 -0.00062 -0.00123 0.00035
O28 0.00078 -0.00185 -0.00101
O29 0.00067 0.00390 -0.00102
O30 0.00009 0.00126 0.00119
O31 -0.00110 -0.00195 0.00053
O32 -0.00033 -0.00359 -0.00214
Se1 0.00111 0.00180 0.00156
Se2 0.00079 -0.00099 -0.00177
Se3 0.00190 -0.00651 -0.00194
Se4 -0.00099 -0.00042 -0.00129
Se5 0.01442 0.05960 0.02972
Se6 -0.00153 -0.00227 -0.00141
Se7 0.00064 -0.00395 0.00272
Se8 0.00001 0.00228 0.00004
Ba1 -0.00453 -0.00261 0.00238
Ba2 -0.00037 0.00016 -0.00270
Ba3 0.00410 -0.00077 0.00128
Ba4 0.00069 -0.00007 -0.00026
Ba5 0.00217 -0.00066 -0.00387
Ba6 -0.00042 0.00026 0.00323
Ba7 0.00102 0.00423 0.00484
Ba8 -0.00008 0.00079 -0.00177
Ba9 0.00431 0.01181 0.00049
Ba10 -0.00134 0.00032 0.00050
Eu1 0.00218 0.01016 -0.00447
Eu2 -0.00057 -0.00640 0.00129
Eu3 0.00007 0.00323 0.00018
Eu4 -0.00023 -0.00310 -0.00070

O6 moved by 0.00000 -0.01500 0.00000; energy -156771.332099
O1 -0.00360 0.00100 -0.00341
O2 -0.00174 -0.00509 0.00674
O3 0.00099 -0.00356 -0.00783
O4 0.00116 0.00023 0.00164
O5 0.00091 -0.00001 0.00027
O6 0.04220 0.10092 0.06779
O7 -0.00038 -0.00040 0.00189
O8 -0.00258 -0.00299 0.00107
O9 -0.00129 0.00013 -0.00011
O10 -0.00078 0.00226 -0.00077
O11 0.00054 0.00078 0.00062
O12 0.00040 -0.00417 -0.00301
O13 0.00241 -0.00239 -0.00034
O14 -0.00042 -0.00012 -0.00023
O15 -0.00549 0.01013 -0.00358
O16 -0.00043 -0.00019 0.00087
O17 -0.00155 -0.00173 0.00058
O18 0.00055 0.00066 0.00052
O19 0.00041 0.00270 -0.00109
O20 0.00124 -0.00097 0.00014
O21 0.00008 0.00080 -0.00038
O22 -0.01039 -0.01881 -0.04173
O23 -0.00033 -0.00037 0.00079
O24 0.00092 -0.00173 -0.00030
O25 0.00026 -0.00041 -0.00086
O26 0.00261 -0.01271 0.00620
O27 0.00015 0.00003 -0.00018
O28 -0.00190 0.00260 0.00184
O29 0.00058 -0.00419 0.00120
O30 0.00023 -0.00128 0.00075
O31 -0.00013 0.00166 -0.00066
O32 0.00003 0.00360 0.00015
Se1 0.00185 -0.00403 0.00043
Se2 0.00064 0.00027 -0.00157
Se3 -0.00158 0.00938 0.00139
Se4 -0.00070 -0.00208 -0.00126
Se5 -0.01598 -0.06088 -0.02701
Se6 -0.00138 0.00009 -0.00064
Se7 0.00107 0.00149 -0.00015
Se8 -0.00039 0.00058 0.00054
Ba1 0.00440 0.00274 0.00002
Ba2 0.00050 -0.00012 0.00028
Ba3 -0.00502 0.00059 0.00015
Ba4 0.00022 0.00000 -0.00119
Ba5 -0.00323 0.00116 0.00210
Ba6 0.00144 0.00011 -0.00147
Ba7 -0.00055 -0.00191 -0.00300
Ba8 -0.00078 0.00094 -0.00013
Ba9 -0.00341 -0.01251 -0.00069
Ba10 -0.00020 -0.00018 -0.00046
Eu1 0.00041 -0.00943 0.00139
Eu2 -0.00224 0.00725 0.00216
Eu3 -0.00008 -0.00309 -0.00014
Eu4 0.00034 0.00328 0.00069

O6 moved by -0.00468 0.00000 0.01425; energy -156771.330903
O1 -0.00053 0.00276 -0.00105
O2 -0.00436 -0.01300 0.00147
O3 0.00212 0.01172 0.00587
O4 0.00212 -0.00166 -0.00128
O5 0.00098 0.00103 0.00409
O6 -0.06253 -0.05337 -0.29603
O7 -0.00148 -0.00114 0.01951
O8 0.00065 0.00128 -0.00431
O9 -0.00142 0.00081 0.00247
O10 0.00067 0.00088 -0.00911
O11 0.00066 0.00052 0.00788
O12 -0.00104 0.00037 -0.00890
O13 0.00218 0.00038 -0.00191
O14 0.00095 -0.00051 0.00152
O15 0.01911 -0.00084 -0.03744
O16 -0.00063 0.00016 0.00224
O17 -0.00214 0.00007 -0.00159
O18 0.00081 -0.00027 0.00597
O19 -0.01388 0.00060 0.00560
O20 0.00199 -0.00030 0.00202
O21 0.00020 -0.00046 0.00245
O22 0.00150 0.03539 -0.00637
O23 -0.00114 -0.00035 0.00317
O24 -0.00024 0.00169 -0.00084
O25 0.00113 0.00117 0.00183
O26 0.00068 -0.00573 -0.00303
O27 -0.00131 -0.00298 0.00231
O28 -0.00021 -0.00277 -0.00168
O29 0.00284 0.00073 -0.00083
O30 -0.00221 -0.00050 -0.00093
O31 -0.01234 0.00080 -0.00109
O32 0.01603 -0.00485 0.00738
Se1 0.00411 0.00164 0.00783
Se2 0.00073 0.00040 -0.00401
Se3 0.00022 -0.00027 0.00511
Se4 -0.00317 -0.00068 -0.00985
Se5 0.05750 0.02704 0.25675
Se6 -0.00274 -0.00189 -0.00422
Se7 0.00119 -0.00211 0.00392
Se8 -0.00308 0.00429 -0.00471
Ba1 0.00013 -0.00092 0.01151
Ba2 -0.00243 -0.00133 -0.00536
Ba3 0.00257 0.00006 0.00908
Ba4 -0.00126 0.00194 -0.00457
Ba5 0.00525 -0.00412 -0.00725
Ba6 0.00473 0.00503 -0.00395
Ba7 -0.00178 0.00647 0.01187
Ba8 0.00201 -0.00076 -0.00462
Ba9 -0.00481 -0.00584 0.00796
Ba10 0.00201 0.00089 -0.00371
Eu1 -0.00508 -0.00076 0.03167
Eu2 -0.00096 -0.00093 0.00430
Eu3 -0.00355 0.00074 0.00212
Eu4 -0.00077 -0.00046 0.00072

O6 moved by 0.00468 0.00000 -0.01425; energy -156771.330935
O1 -0.00136 -0.00226 0.00031
O2 0.00460 0.01149 -0.00121
O3 -0.00238 -0.01366 -0.00610
O4 -0.00018 0.00216 0.00214
O5 0.00085 -0.00005 -0.00229
O6 0.05666 0.05081 0.28875
O7 0.00058 -0.00027 -0.01587
O8 -0.00179 -0.00056 0.00290
O9 -0.00145 0.00093 -0.00267
O10 -0.00243 0.00010 0.00736
O11 0.00050 0.00018 -0.00649
O12 0.00189 -0.00175 0.00493
O13 -0.00088 -0.00132 0.00196
O14 -0.00230 -0.00044 -0.00155
O15 -0.01847 0.00101 0.03480
O16 -0.00023 0.00011 -0.00028
O17 0.00025 -0.00030 0.00073
O18 0.00105 0.00006 -0.00514
O19 0.01123 -0.00120 -0.00592
O20 0.00046 -0.00035 -0.00163
O21 -0.00013 0.00110 -0.00311
O22 -0.00080 -0.03503 0.00407
O23 0.00055 0.00048 -0.00119
O24 0.00017 -0.00102 0.00148
O25 -0.00005 -0.00047 -0.00265
O26 -0.00021 0.00463 0.00279
O27 0.00085 0.00184 -0.00217
O28 -0.00086 0.00345 0.00246
O29 -0.00158 -0.00095 0.00114
O30 0.00252 0.00040 0.00289
O31 0.01131 -0.00116 0.00101
O32 -0.01669 0.00499 -0.00949
Se1 -0.00120 -0.00381 -0.00571
Se2 0.00070 -0.00111 0.00068
Se3 0.00018 0.00307 -0.00571
Se4 0.00148 -0.00179 0.00720
Se5 -0.05087 -0.02402 -0.24018
Se6 -0.00017 -0.00029 0.00218
Se7 0.00052 -0.00038 -0.00128
Se8 0.00278 -0.00148 0.00532
Ba1 -0.00027 0.00099 -0.00917
Ba2 0.00261 0.00144 0.00292
Ba3 -0.00343 -0.00016 -0.00773
Ba4 0.00219 -0.00209 0.00310
Ba5 -0.00630 0.00455 0.00557
Ba6 -0.00368 -0.00457 0.00582
Ba7 0.00263 -0.00467 -0.01018
Ba8 -0.00292 0.00257 0.00272
Ba9 0.00638 0.00597 -0.00818
Ba10 -0.00359 -0.00082 0.00376
Eu1 0.00876 0.00184 -0.03917
Eu2 -0.00178 0.00178 -0.00094
Eu3 0.00350 -0.00057 -0.00217
Eu4 0.00078 0.00061 -0.00082

O7 moved by 0.01500 0.00000 0.00001; energy -156771.331910
O1 0.00147 0.00051 -0.00045
O2 -0.00287 -0.00153 0.00062
O3 -0.00291 0.00167 -0.00218
O4 0.00363 -0.00009 0.00213
O5 0.00383 -0.00011 -0.00036
O6 0.00166 0.00080 -0.00091
O7 -0.12636 0.02415 -0.10080
O8 -0.00031 0.00026 0.00015
O9 -0.00426 0.00082 -0.00258
O10 -0.00053 0.00051 0.00024
O11 0.00512 0.00077 0.00093
O12 0.00013 -0.00068 -0.00202
O13 0.00042 -0.00058 0.00043
O14 0.03142 -0.00273 0.03311
O15 0.00021 0.00024 -0.00035
O16 -0.00145 -0.00016 0.00115
O17 -0.00109 -0.00027 -0.00039
O18 0.01161 0.00196 -0.01001
O19 -0.00148 -0.00013 0.00013
O20 0.00090 -0.00071 -0.00070
O21 0.00246 -0.00020 -0.00150
O22 0.00002 0.00018 -0.00088
O23 -0.00272 0.00111 0.00048
O24 0.00003 -0.00014 0.00072
O25 0.00199 0.00015 -0.00131
O26 0.00012 -0.00053 -0.00004
O27 -0.00982 -0.01151 0.00450
O28 -0.00061 0.00062 0.00081
O29 0.00096 -0.00079 -0.00083
O30 -0.00062 -0.00166 0.00417
O31 0.00142 -0.00015 0.00898
O32 0.00482 -0.00061 -0.00671
Se1 0.00165 -0.00138 -0.00023
Se2 0.00255 0.00085 0.00109
Se3 0.00048 0.00139 -0.00028
Se4 -0.01231 -0.00052 0.00004
Se5 -0.00034 -0.00048 0.00206
Se6 -0.00207 -0.00069 0.00036
Se7 0.00081 -0.00069 0.00063
Se8 0.08353 -0.00938 0.07721
Ba1 -0.00001 0.00001 -0.00014
Ba2 -0.00603 -0.00807 0.00214
Ba3 -0.00051 0.00011 -0.00078
Ba4 -0.00453 0.00662 0.00215
Ba5 0.00187 -0.00001 -0.00085
Ba6 0.00175 0.00053 0.00255
Ba7 0.00050 0.00155 0.00123
Ba8 0.00581 -0.00184 -0.00142
Ba9 0.00055 -0.00031 0.00027
Ba10 0.00534 0.00193 -0.00046
Eu1 0.01261 -0.00033 -0.01137
Eu2 0.00157 0.00000 0.00156
Eu3 -0.00719 -0.00038 -0.00120
Eu4 -0.00321 -0.00006 -0.00110

O7 moved by -0.01500 0.00000 -0.00001; energy -156771.331922
O1 -0.00338 -0.00001 -0.00035
O2 0.00304 -0.00023 -0.00043
O3 0.00273 -0.00330 0.00193
O4 -0.00170 0.00060 -0.00129
O5 -0.00197 0.00108 0.00212
O6 0.00128 0.00099 0.00109
O7 0.12583 -0.02627 0.10941
O8 -0.00087 0.00044 -0.00152
O9 0.00135 0.00092 0.00236
O10 -0.00130 0.00048 -0.00199
O11 -0.00389 -0.00005 0.00048
O12 0.00075 -0.00071 -0.00200
O13 0.00091 -0.00037 -0.00040
O14 -0.03396 0.00190 -0.03436
O15 0.00065 0.00003 -0.00161
O16 0.00060 0.00042 0.00079
O17 -0.00081 0.00004 -0.00044
O18 -0.00962 -0.00212 0.01063
O19 -0.00099 -0.00053 -0.00051
O20 0.00155 0.00006 0.00108
O21 -0.00238 0.00085 0.00083
O22 0.00057 -0.00004 -0.00113
O23 0.00213 -0.00092 0.00152
O24 -0.00011 0.00080 -0.00006
O25 -0.00090 0.00055 0.00050
O26 0.00035 -0.00067 -0.00012
O27 0.00945 0.01013 -0.00428
O28 -0.00047 0.00007 -0.00001
O29 0.00028 0.00052 0.00106
O30 0.00092 0.00160 -0.00219
O31 -0.00264 -0.00011 -0.00900
O32 -0.00519 0.00058 0.00477
Se1 0.00125 -0.00080 0.00225
Se2 -0.00112 -0.00154 -0.00439
Se3 -0.00011 0.00148 -0.00030
Se4 0.01060 -0.00195 -0.00264
Se5 -0.00109 -0.00024 0.00134
Se6 -0.00085 -0.00148 -0.00239
Se7 0.00090 -0.00178 0.00196
Se8 -0.08410 0.01297 -0.07994
Ba1 -0.00012 0.00004 0.00259
Ba2 0.00614 0.00815 -0.00461
Ba3 -0.00039 -0.00019 0.00224
Ba4 0.00539 -0.00675 -0.00360
Ba5 -0.00284 0.00046 -0.00094
Ba6 -0.00066 -0.00010 -0.00075
Ba7 0.00035 0.00019 0.00068
Ba8 -0.00642 0.00320 -0.00043
Ba9 0.00095 0.00041 -0.00031
Ba10 -0.00659 -0.00148 0.00055
Eu1 -0.00960 0.00111 0.00773
Eu2 -0.00431 0.00084 0.00186
Eu3 0.00715 0.00054 0.00119
Eu4 0.00323 0.00022 0.00102

O7 moved by 0.00000 0.01500 0.00000; energy -156771.332134
O1 -0.00149 -0.00012 -0.00173
O2 -0.00052 0.00197 0.00667
O3 0.00202 0.00374 -0.00788
O4 0.00315 0.00029 0.00331
O5 -0.00030 0.00343 0.00266
O6 0.00128 0.00057 -0.00042
O7 0.02393 -0.09628 0.06339
O8 -0.00059 0.00089 -0.00125
O9 -0.00240 0.00433 -0.00151
O10 -0.00100 0.00006 -0.00048
O11 0.00095 -0.00154 0.00055
O12 0.00042 0.00004 -0.00221
O13 0.00058 -0.00012 -0.00013
O14 -0.00228 -0.01103 -0.00192
O15 0.00062 -0.00022 -0.00113
O16 0.00094 0.00189 0.00067
O17 -0.00081 0.00057 -0.00052
O18 0.00253 -0.00313 -0.00057
O19 -0.00157 -0.00108 0.00023
O20 0.00077 0.00105 0.00064
O21 -0.00098 -0.00142 0.00074
O22 0.00057 -0.00065 -0.00118
O23 0.00161 0.01221 0.00639
O24 -0.00020 0.00110 -0.00023
O25 0.00162 0.00233 -0.00152
O26 0.00009 -0.00018 -0.00021
O27 -0.01050 0.01593 -0.04463
O28 -0.00040 -0.00006 0.00040
O29 0.00094 0.00132 0.00031
O30 -0.00001 0.00348 -0.00129
O31 -0.00150 -0.00355 -0.00262
O32 -0.00100 -0.00214 0.00021
Se1 0.00133 -0.00031 0.00053
Se2 -0.00070 -0.00775 0.00083
Se3 0.00027 0.00087 -0.00012
Se4 -0.00103 0.00132 -0.00157
Se5 -0.00071 0.00059 0.00185
Se6 -0.00147 -0.00381 -0.00222
Se7 0.00081 -0.00258 0.00169
Se8 -0.00973 0.06058 -0.01599
Ba1 -0.00043 -0.00007 0.00039
Ba2 -0.00620 -0.00173 -0.00142
Ba3 -0.00018 0.00004 0.00183
Ba4 0.00453 -0.00216 -0.00164
Ba5 -0.00288 -0.00032 0.00203
Ba6 0.00175 -0.00014 -0.00110
Ba7 0.00071 0.00087 0.00053
Ba8 -0.00340 0.00828 -0.00005
Ba9 0.00017 -0.00003 0.00096
Ba10 0.00033 0.00899 -0.00236
Eu1 0.00037 0.01006 -0.00091
Eu2 -0.00143 -0.00637 0.00217
Eu3 0.00076 0.00319 -0.00034
Eu4 0.00067 -0.00318 0.00019

O7 moved by 0.00000 -0.01500 0.00000; energy -156771.332154
O1 -0.00044 0.00065 0.00085
O2 0.00074 -0.00369 -0.00655
O3 -0.00230 -0.00546 0.00793
O4 -0.00116 0.00019 -0.00237
O5 0.00218 -0.00246 -0.00090
O6 0.00158 0.00115 0.00057
O7 -0.02636 0.09519 -0.05940
O8 -0.00060 -0.00020 -0.00013
O9 -0.00047 -0.00260 0.00134
O10 -0.00083 0.00093 -0.00127
O11 0.00027 0.00222 0.00079
O12 0.00045 -0.00143 -0.00180
O13 0.00074 -0.00083 0.00017
O14 0.00133 0.01006 0.00186
O15 0.00024 0.00049 -0.00081
O16 -0.00185 -0.00162 0.00131
O17 -0.00108 -0.00080 -0.00031
O18 -0.00069 0.00290 0.00143
O19 -0.00089 0.00043 -0.00059
O20 0.00170 -0.00170 -0.00026
O21 0.00109 0.00214 -0.00142
O22 0.00002 0.00078 -0.00082
O23 -0.00226 -0.01232 -0.00456
O24 0.00012 -0.00045 0.00088
O25 -0.00052 -0.00167 0.00070
O26 0.00038 -0.00101 0.00005
O27 0.00968 -0.01650 0.04367
O28 -0.00069 0.00076 0.00041
O29 0.00031 -0.00164 -0.00009
O30 0.00030 -0.00351 0.00330
O31 0.00023 0.00328 0.00245
O32 0.00072 0.00213 -0.00220
Se1 0.00157 -0.00188 0.00148
Se2 0.00217 0.00703 -0.00422
Se3 0.00010 0.00199 -0.00048
Se4 -0.00073 -0.00385 -0.00099
Se5 -0.00070 -0.00129 0.00148
Se6 -0.00144 0.00164 0.00019
Se7 0.00090 0.00011 0.00092
Se8 0.00972 -0.05831 0.01778
Ba1 0.00030 0.00013 0.00205
Ba2 0.00635 0.00167 -0.00100
Ba3 -0.00073 -0.00013 -0.00039
Ba4 -0.00362 0.00217 0.00023
Ba5 0.00186 0.00081 -0.00381
Ba6 -0.00068 0.00052 0.00289
Ba7 0.00016 0.00089 0.00137
Ba8 0.00305 -0.00715 -0.00172
Ba9 0.00139 0.00014 -0.00101
Ba10 -0.00136 -0.00820 0.00249
Eu1 0.00255 -0.00925 -0.00281
Eu2 -0.00130 0.00722 0.00121
Eu3 -0.00086 -0.00303 0.00039
Eu4 -0.00067 0.00335 -0.00027

O7 moved by -0.00468 0.00000 0.01425; energy -156771.330868
O1 0.00007 -0.00216 -0.00130
O2 0.00276 0.01090 0.00325
O3 -0.00475 -0.01562 0.00529
O4 0.00088 0.00228 -0.00117
O5 0.00197 -0.00041 -0.00292
O6 -0.00046 0.00101 0.01770
O7 -0.05640 0.04795 -0.29956
O8 -0.00053 -0.00026 0.00271
O9 -0.00306 -0.00007 -0.00709
O10 -0.00093 0.00031 0.00660
O11 0.00212 0.00009 -0.00783
O12 0.00052 -0.00050 0.00097
O13 0.00061 -0.00055 0.00130
O14 0.02177 0.00121 -0.03299
O15 0.00196 0.00022 0.00071
O16 0.00116 -0.00088 -0.00124
O17 -0.00041 -0.00020 0.00150
O18 -0.01084 -0.00062 0.00521
O19 -0.00115 -0.00007 0.00599
O20 -0.00019 -0.00037 -0.00081
O21 0.00056 0.00324 -0.00221
O22 -0.00086 0.00240 0.00138
O23 -0.00014 0.00515 -0.00217
O24 0.00052 -0.00091 0.00269
O25 0.00062 -0.00086 -0.00177
O26 -0.00055 -0.00013 0.00206
O27 0.00230 -0.03688 -0.00319
O28 -0.00036 0.00150 0.00344
O29 -0.00181 -0.00139 -0.00168
O30 0.00248 0.00024 0.00043
O31 0.01721 -0.00307 0.00892
O32 -0.01302 0.00309 -0.00159
Se1 -0.00145 -0.00179 -0.00802
Se2 0.00078 0.00159 0.00405
Se3 -0.00001 0.00051 -0.00286
Se4 0.00066 -0.00428 0.00548
Se5 -0.00355 -0.00350 -0.00353
Se6 -0.00097 -0.00040 0.00171
Se7 -0.00031 0.00001 -0.00205
Se8 0.04358 -0.01377 0.25012
Ba1 -0.00243 -0.00123 -0.00256
Ba2 0.00490 0.00052 0.00854
Ba3 -0.00236 0.00196 -0.00359
Ba4 0.00056 -0.00013 0.01000
Ba5 0.00540 0.00444 -0.00728
Ba6 0.00497 -0.00471 -0.00382
Ba7 0.00284 -0.00055 -0.00284
Ba8 -0.00549 0.00776 0.00777
Ba9 0.00363 0.00135 -0.00412
Ba10 -0.00410 -0.00460 0.01171
Eu1 -0.00349 0.00121 0.03208
Eu2 -0.00128 0.00183 0.00406
Eu3 -0.00314 -0.00135 0.00174
Eu4 -0.00077 0.00053 0.00079

O7 moved by 0.00468 0.00000 -0.01425; energy -156771.330775
O1 -0.00201 0.00267 0.00040
O2 -0.00245 -0.01237 -0.00315
O3 0.00448 0.01363 -0.00544
O4 0.00101 -0.00177 0.00194
O5 -0.00017 0.00141 0.00471
O6 0.00328 0.00072 -0.01718
O7 0.06426 -0.05308 0.31316
O8 -0.00066 0.00095 -0.00410
O9 0.00023 0.00180 0.00686
O10 -0.00089 0.00068 -0.00839
O11 -0.00100 0.00061 0.00918
O12 0.00036 -0.00088 -0.00496
O13 0.00071 -0.00040 -0.00125
O14 -0.02295 -0.00224 0.03367
O15 -0.00107 0.00006 -0.00266
O16 -0.00200 0.00116 0.00318
O17 -0.00148 -0.00003 -0.00232
O18 0.01289 0.00043 -0.00444
O19 -0.00127 -0.00057 -0.00640
O20 0.00265 -0.00028 0.00123
O21 -0.00050 -0.00257 0.00157
O22 0.00144 -0.00221 -0.00335
O23 -0.00045 -0.00490 0.00424
O24 -0.00059 0.00159 -0.00202
O25 0.00045 0.00154 0.00099
O26 0.00102 -0.00107 -0.00220
O27 -0.00292 0.03602 0.00360
O28 -0.00071 -0.00084 -0.00264
O29 0.00305 0.00114 0.00187
O30 -0.00215 -0.00028 0.00141
O31 -0.01807 0.00266 -0.00901
O32 0.01252 -0.00302 -0.00041
Se1 0.00433 -0.00038 0.01014
Se2 0.00061 -0.00236 -0.00738
Se3 0.00037 0.00235 0.00224
Se4 -0.00235 0.00180 -0.00812
Se5 0.00207 0.00274 0.00682
Se6 -0.00194 -0.00177 -0.00379
Se7 0.00201 -0.00249 0.00464
Se8 -0.05210 0.01992 -0.26469
Ba1 0.00226 0.00122 0.00500
Ba2 -0.00482 -0.00052 -0.01084
Ba3 0.00143 -0.00198 0.00505
Ba4 0.00033 0.00007 -0.01137
Ba5 -0.00643 -0.00402 0.00542
Ba6 -0.00394 0.00516 0.00550
Ba7 -0.00194 0.00223 0.00473
Ba8 0.00461 -0.00601 -0.00948
Ba9 -0.00204 -0.00118 0.00406
Ba10 0.00255 0.00477 -0.01145
Eu1 0.00558 -0.00023 -0.03159
Eu2 -0.00154 -0.00098 -0.00057
Eu3 0.00309 0.00150 -0.00161
Eu4 0.00086 -0.00036 -0.00077

O8 moved by 0.01500 0.00000 0.00001; energy -156771.332335
O1 -0.00441 0.00048 -0.00175
O2 0.00193 -0.00066 0.00060
O3 0.00268 -0.00110 -0.00189
O4 -0.00087 0.00079 0.00140
O5 0.00086 0.00045 0.00148
O6 0.00473 0.00284 0.00246
O7 -0.00016 -0.00069 0.00216
O8 -0.06973 -0.00209 -0.01986
O9 -0.00101 0.00081 0.00014
O10 -0.00216 0.00078 -0.00103
O11 0.00037 0.00037 0.00090
O12 0.00495 -0.00104 0.00110
O13 0.01193 -0.00085 -0.00393
O14 -0.00049 -0.00055 -0.00020
O15 0.00286 -0.00072 -0.00281
O16 -0.00031 0.00020 0.00034
O17 -0.00364 -0.00121 0.04005
O18 0.00132 -0.00006 0.00081
O19 -0.00185 -0.00032 -0.00026
O20 0.00237 -0.00047 0.00097
O21 0.00018 0.00026 -0.00022
O22 0.00160 0.00020 -0.00067
O23 -0.00043 -0.00022 0.00099
O24 -0.01162 0.00010 0.00938
O25 0.00066 0.00031 -0.00045
O26 0.00266 -0.00247 0.00044
O27 -0.00026 -0.00053 0.00019
O28 -0.00285 0.00026 0.00067
O29 0.00370 -0.00125 -0.00650
O30 0.00501 -0.00013 0.00878
O31 -0.00071 -0.00150 0.00203
O32 -0.00039 -0.00025 -0.00205
Se1 0.00205 -0.00089 0.00181
Se2 0.00086 -0.00009 -0.00126
Se3 -0.00714 0.00347 -0.00396
Se4 -0.00119 -0.00116 -0.00140
Se5 -0.00426 -0.00023 0.00002
Se6 -0.00249 -0.00105 -0.00101
Se7 0.05935 -0.00069 -0.02915
Se8 -0.00032 0.00148 0.00016
Ba1 -0.00235 -0.00575 0.00024
Ba2 0.00013 -0.00015 -0.00024
Ba3 0.00407 0.00241 -0.00016
Ba4 0.00063 0.00031 0.00000
Ba5 -0.00097 0.00182 -0.00164
Ba6 -0.00008 -0.00156 -0.00048
Ba7 -0.00125 0.00663 0.00179
Ba8 -0.00049 0.00143 -0.00200
Ba9 0.00492 0.00191 0.00076
Ba10 -0.00084 -0.00022 -0.00072
Eu1 -0.00120 -0.00021 -0.00145
Eu2 -0.00819 0.00039 0.00177
Eu3 0.00246 -0.00040 -0.00020
Eu4 0.00939 0.00084 0.00384

O8 moved by -0.01500 0.00000 -0.00001; energy -156771.332353
O1 0.00244 0.00000 0.00084
O2 -0.00169 -0.00106 -0.00057
O3 -0.00290 -0.00062 0.00180
O4 0.00283 -0.00026 -0.00048
O5 0.00098 0.00054 0.00028
O6 -0.00185 -0.00107 -0.00226
O7 -0.00072 -0.00069 0.00184
O8 0.06843 0.00145 0.01983
O9 -0.00185 0.00092 -0.00033
O10 0.00033 0.00023 -0.00071
O11 0.00082 0.00032 0.00049
O12 -0.00404 -0.00036 -0.00512
O13 -0.01086 -0.00011 0.00411
O14 -0.00083 -0.00040 0.00015
O15 -0.00199 0.00101 0.00088
O16 -0.00055 0.00008 0.00160
O17 0.00191 0.00100 -0.04014
O18 0.00056 -0.00016 0.00002
O19 -0.00064 -0.00030 -0.00014
O20 0.00007 -0.00018 -0.00058
O21 -0.00010 0.00041 -0.00043
O22 -0.00102 -0.00005 -0.00131
O23 -0.00017 0.00035 0.00100
O24 0.01140 0.00086 -0.00885
O25 0.00042 0.00037 -0.00035
O26 -0.00219 0.00129 -0.00058
O27 -0.00022 -0.00065 -0.00004
O28 0.00177 0.00038 0.00013
O29 -0.00247 0.00093 0.00669
O30 -0.00470 0.00012 -0.00690
O31 -0.00053 0.00122 -0.00229
O32 0.00008 0.00026 0.00009
Se1 0.00086 -0.00133 0.00021
Se2 0.00057 -0.00061 -0.00204
Se3 0.00750 -0.00063 0.00337
Se4 -0.00051 -0.00132 -0.00121
Se5 0.00284 -0.00050 0.00328
Se6 -0.00042 -0.00112 -0.00105
Se7 -0.05746 -0.00149 0.02964
Se8 -0.00005 0.00137 0.00046
Ba1 0.00212 0.00579 0.00220
Ba2 0.00001 0.00020 -0.00220
Ba3 -0.00533 -0.00220 0.00161
Ba4 0.00028 -0.00039 -0.00145
Ba5 0.00000 -0.00140 -0.00009
Ba6 0.00115 0.00202 0.00227
Ba7 0.00219 -0.00488 0.00009
Ba8 -0.00037 0.00032 0.00011
Ba9 -0.00294 -0.00135 -0.00090
Ba10 -0.00071 0.00033 0.00078
Eu1 0.00397 0.00102 -0.00193
Eu2 0.00542 0.00047 0.00169
Eu3 -0.00252 0.00055 0.00025
Eu4 -0.00928 -0.00064 -0.00373

O8 moved by 0.00000 0.01500 0.00000; energy -156771.332254
O1 -0.00110 0.00329 -0.00851
O2 0.00069 -0.00058 0.00140
O3 0.00118 -0.00145 -0.00266
O4 0.00178 0.00392 0.00603
O5 0.00096 0.00017 0.00111
O6 0.00243 0.00420 0.00139
O7 -0.00052 -0.00015 0.00135
O8 -0.00247 -0.08157 0.05988
O9 -0.00143 0.00043 -0.00028
O10 -0.00067 0.00315 -0.00220
O11 0.00057 0.00099 0.00053
O12 0.00002 -0.00258 -0.00186
O13 0.00182 -0.00301 -0.00026
O14 -0.00045 -0.00001 -0.00019
O15 -0.00003 0.00311 -0.00028
O16 -0.00044 -0.00029 0.00095
O17 -0.00309 -0.00878 0.00266
O18 0.00059 0.00033 0.00027
O19 0.00055 0.00265 0.00044
O20 0.00121 -0.00075 0.00009
O21 0.00001 0.00068 -0.00042
O22 -0.00020 0.00189 -0.00122
O23 -0.00024 -0.00039 0.00079
O24 0.00034 0.01759 -0.04458
O25 0.00025 -0.00005 -0.00058
O26 0.00034 -0.00244 0.00134
O27 -0.00014 0.00033 -0.00051
O28 -0.00111 0.01193 0.00636
O29 -0.00114 -0.00247 0.00196
O30 0.00068 -0.00340 -0.00035
O31 -0.00061 0.00239 -0.00190
O32 -0.00005 0.00209 -0.00056
Se1 0.00018 -0.00997 0.00203
Se2 0.00067 0.00042 -0.00155
Se3 0.00012 0.00358 -0.00049
Se4 -0.00054 -0.00175 -0.00117
Se5 -0.00040 -0.00249 0.00015
Se6 -0.00136 -0.00045 -0.00092
Se7 -0.00021 0.05454 -0.02236
Se8 -0.00031 0.00005 0.00077
Ba1 -0.00687 -0.00407 0.00001
Ba2 -0.00026 0.00016 0.00004
Ba3 -0.00031 0.00235 0.00141
Ba4 0.00069 -0.00028 -0.00117
Ba5 0.00268 -0.00028 0.00134
Ba6 0.00006 0.00056 -0.00011
Ba7 0.00623 -0.00404 -0.00123
Ba8 -0.00020 0.00116 0.00016
Ba9 0.00144 0.00609 0.00041
Ba10 -0.00126 -0.00020 -0.00035
Eu1 0.00181 -0.00249 -0.00089
Eu2 -0.00083 0.00326 0.00189
Eu3 -0.00021 -0.00626 0.00076
Eu4 -0.00083 0.00897 0.00109

O8 moved by 0.00000 -0.01500 0.00000; energy -156771.332246
O1 -0.00085 -0.00280 0.00754
O2 -0.00046 -0.00112 -0.00137
O3 -0.00140 -0.00028 0.00257
O4 0.00017 -0.00343 -0.00520
O5 0.00088 0.00083 0.00067
O6 0.00044 -0.00245 -0.00120
O7 -0.00035 -0.00124 0.00267
O8 0.00116 0.08167 -0.06158
O9 -0.00143 0.00130 0.00008
O10 -0.00115 -0.00214 0.00041
O11 0.00062 -0.00030 0.00085
O12 0.00084 0.00118 -0.00213
O13 -0.00044 0.00205 0.00032
O14 -0.00087 -0.00093 0.00014
O15 0.00088 -0.00282 -0.00165
O16 -0.00042 0.00057 0.00099
O17 0.00091 0.00847 -0.00364
O18 0.00130 -0.00056 0.00056
O19 -0.00296 -0.00327 -0.00082
O20 0.00122 0.00010 0.00030
O21 0.00007 -0.00002 -0.00023
O22 0.00078 -0.00173 -0.00076
O23 -0.00036 0.00052 0.00119
O24 -0.00035 -0.01757 0.04643
O25 0.00083 0.00074 -0.00022
O26 0.00012 0.00121 -0.00147
O27 -0.00034 -0.00151 0.00067
O28 0.00005 -0.01101 -0.00540
O29 0.00237 0.00217 -0.00171
O30 -0.00035 0.00337 0.00230
O31 -0.00064 -0.00268 0.00164
O32 -0.00024 -0.00209 -0.00140
Se1 0.00270 0.00775 0.00007
Se2 0.00076 -0.00113 -0.00174
Se3 0.00028 -0.00068 -0.00014
Se4 -0.00116 -0.00073 -0.00144
Se5 -0.00101 0.00176 0.00316
Se6 -0.00154 -0.00173 -0.00113
Se7 0.00207 -0.05638 0.02387
Se8 -0.00006 0.00281 -0.00017
Ba1 0.00672 0.00403 0.00244
Ba2 0.00039 -0.00010 -0.00248
Ba3 -0.00088 -0.00215 0.00003
Ba4 0.00021 0.00019 -0.00028
Ba5 -0.00370 0.00064 -0.00309
Ba6 0.00100 -0.00003 0.00190
Ba7 -0.00536 0.00571 0.00312
Ba8 -0.00067 0.00059 -0.00204
Ba9 0.00047 -0.00566 -0.00053
Ba10 -0.00028 0.00031 0.00041
Eu1 0.00096 0.00331 -0.00249
Eu2 -0.00194 -0.00241 0.00153
Eu3 0.00014 0.00643 -0.00068
Eu4 0.00088 -0.00876 -0.00086

O8 moved by -0.00468 0.00000 0.01425; energy -156771.330157
O1 -0.00278 -0.01537 0.00898
O2 -0.00076 0.00134 -0.00137
O3 -0.00061 -0.00333 0.00099
O4 0.00446 0.01215 0.00262
O5 0.00134 0.00015 0.02025
O6 -0.00090 -0.00141 -0.00466
O7 0.00026 -0.00123 0.00562
O8 0.00135 0.06166 -0.38255
O9 -0.00034 0.00083 0.00744
O10 -0.00064 -0.00077 -0.01008
O11 0.00085 0.00049 0.00521
O12 -0.00075 -0.00047 -0.01140
O13 -0.00681 0.00076 -0.00346
O14 -0.00202 -0.00068 0.00203
O15 -0.00011 -0.00034 -0.00296
O16 -0.00236 0.00060 0.00526
O17 0.04250 0.00657 0.00154
O18 0.00365 -0.00079 0.00308
O19 0.00020 -0.00262 -0.00105
O20 0.00693 -0.00060 0.00473
O21 0.00093 0.00030 0.00183
O22 0.00117 -0.00219 -0.00336
O23 -0.00064 0.00052 0.00469
O24 0.01371 -0.04170 -0.00451
O25 0.00185 0.00160 0.00206
O26 0.00096 0.00188 -0.00298
O27 -0.00085 -0.00280 0.00329
O28 -0.00028 0.00580 -0.00307
O29 -0.01538 0.00470 0.00818
O30 0.01505 -0.00231 0.00398
O31 0.00146 0.00005 -0.00091
O32 -0.00214 -0.00118 -0.00113
Se1 0.00214 0.00218 0.00700
Se2 0.00109 -0.00061 -0.01045
Se3 0.00033 0.00021 0.00609
Se4 -0.00309 -0.00139 -0.00520
Se5 -0.00026 0.00144 0.00558
Se6 -0.00514 -0.00340 -0.00900
Se7 -0.04287 -0.02948 0.31750
Se8 0.00048 0.00365 -0.00341
Ba1 -0.00056 -0.00190 0.01258
Ba2 0.00250 0.00109 -0.00711
Ba3 -0.00594 0.00506 0.01215
Ba4 0.00210 -0.00197 -0.00631
Ba5 -0.00892 0.00657 -0.00913
Ba6 -0.00384 -0.00645 -0.00459
Ba7 0.00266 -0.00589 0.01151
Ba8 -0.00281 0.00252 -0.00613
Ba9 0.00540 0.00214 0.01173
Ba10 -0.00326 -0.00093 -0.00444
Eu1 0.00186 0.00148 -0.00180
Eu2 0.00071 -0.00064 0.00231
Eu3 -0.00056 0.00296 0.00229
Eu4 -0.00133 0.00176 0.02051

O8 moved by 0.00468 0.00000 -0.01425; energy -156771.330276
O1 0.00086 0.01618 -0.00989
O2 0.00102 -0.00307 0.00149
O3 0.00037 0.00163 -0.00099
O4 -0.00259 -0.01185 -0.00166
O5 0.00050 0.00088 -0.01870
O6 0.00376 0.00313 0.00484
O7 -0.00114 -0.00016 -0.00159
O8 -0.00453 -0.05506 0.35853
O9 -0.00250 0.00091 -0.00757
O10 -0.00121 0.00175 0.00834
O11 0.00033 0.00020 -0.00383
O12 0.00161 -0.00091 0.00741
O13 0.00824 -0.00169 0.00344
O14 0.00071 -0.00027 -0.00208
O15 0.00100 0.00059 0.00096
O16 0.00151 -0.00032 -0.00329
O17 -0.04379 -0.00670 -0.00259
O18 -0.00177 0.00056 -0.00226
O19 -0.00269 0.00191 0.00063
O20 -0.00452 -0.00004 -0.00437
O21 -0.00086 0.00038 -0.00249
O22 -0.00056 0.00231 0.00134
O23 0.00007 -0.00036 -0.00269
O24 -0.01363 0.04179 0.00484
O25 -0.00078 -0.00094 -0.00286
O26 -0.00045 -0.00308 0.00278
O27 0.00038 0.00159 -0.00313
O28 -0.00080 -0.00526 0.00378
O29 0.01692 -0.00509 -0.00803
O30 -0.01487 0.00236 -0.00186
O31 -0.00273 -0.00037 0.00076
O32 0.00185 0.00115 -0.00077
Se1 0.00080 -0.00423 -0.00494
Se2 0.00029 -0.00013 0.00703
Se3 -0.00006 0.00266 -0.00663
Se4 0.00140 -0.00109 0.00261
Se5 -0.00120 -0.00214 -0.00222
Se6 0.00228 0.00125 0.00696
Se7 0.04597 0.02184 -0.28768
Se8 -0.00086 -0.00078 0.00400
Ba1 0.00035 0.00180 -0.01022
Ba2 -0.00240 -0.00109 0.00465
Ba3 0.00493 -0.00499 -0.01081
Ba4 -0.00122 0.00195 0.00486
Ba5 0.00785 -0.00610 0.00739
Ba6 0.00488 0.00686 0.00642
Ba7 -0.00174 0.00757 -0.00972
Ba8 0.00198 -0.00082 0.00420
Ba9 -0.00369 -0.00190 -0.01192
Ba10 0.00175 0.00108 0.00448
Eu1 0.00089 -0.00062 -0.00167
Eu2 -0.00356 0.00146 0.00102
Eu3 0.00053 -0.00280 -0.00231
Eu4 0.00112 -0.00194 -0.02401

O13 moved by 0.01500 0.00000 0.00001; energy -156771.329566
O1 0.00139 0.00030 -0.00060
O2 -0.00348 0.00112 -0.00049
O3 -0.00106 -0.00259 0.00184
O4 0.00342 0.00024 -0.00220
O5 0.00094 0.00049 -0.00099
O6 0.00076 -0.00084 0.00148
O7 -0.00068 -0.00078 0.00189
O8 0.01092 0.00150 -0.00497
O9 -0.00163 0.00111 0.00157
O10 0.00110 0.00005 -0.00097
O11 0.00077 0.00013 -0.00067
O12 0.03261 0.00107 0.03187
O13 -0.43393 0.04465 0.07066
O14 -0.00076 -0.00048 0.00011
O15 -0.00483 -0.00108 0.00240
O16 -0.00026 0.00035 0.00167
O17 0.02382 0.00125 -0.00082
O18 0.00074 -0.00039 -0.00017
O19 0.00169 -0.00040 0.00061
O20 0.00072 -0.00013 -0.00303
O21 -0.00036 -0.00033 -0.00116
O22 -0.00193 0.00295 -0.00019
O23 0.00047 0.00074 0.00079
O24 0.00576 -0.00229 -0.00049
O25 0.00009 0.00098 -0.00086
O26 0.01126 -0.03586 0.00013
O27 0.00026 -0.00075 -0.00011
O28 0.00173 0.00223 0.00077
O29 0.00499 0.00033 0.00331
O30 -0.00294 -0.00001 -0.00465
O31 -0.00201 0.00111 -0.00414
O32 0.00068 0.00021 -0.00029
Se1 -0.00078 -0.00144 -0.00019
Se2 -0.00058 -0.00099 -0.00301
Se3 0.37580 -0.01378 -0.09745
Se4 -0.00022 -0.00044 -0.00024
Se5 0.00473 0.00306 -0.00040
Se6 0.00197 -0.00182 0.00167
Se7 -0.01643 -0.00103 0.00318
Se8 -0.00034 0.00152 0.00026
Ba1 0.00468 0.00360 0.00437
Ba2 -0.00013 0.00020 -0.00168
Ba3 0.00456 -0.00532 0.00290
Ba4 0.00036 -0.00033 -0.00102
Ba5 -0.00568 -0.00232 0.00067
Ba6 -0.00572 0.00153 0.00450
Ba7 -0.00542 -0.00357 0.00010
Ba8 -0.00021 0.00108 0.00058
Ba9 -0.00892 0.00354 -0.00338
Ba10 -0.00048 -0.00009 0.00150
Eu1 0.00438 0.00140 -0.00261
Eu2 0.00610 -0.00021 -0.00939
Eu3 -0.00314 0.00085 0.00173
Eu4 -0.00477 -0.00031 0.00558

O13 moved by -0.01500 0.00000 -0.00001; energy -156771.329351
O1 -0.00337 0.00023 -0.00031
O2 0.00376 -0.00285 0.00056
O3 0.00084 0.00089 -0.00190
O4 -0.00151 0.00026 0.00313
O5 0.00090 0.00050 0.00277
O6 0.00212 0.00261 -0.00129
O7 -0.00019 -0.00061 0.00215
O8 -0.01187 -0.00076 0.00339
O9 -0.00121 0.00062 -0.00173
O10 -0.00298 0.00094 -0.00085
O11 0.00042 0.00056 0.00208
O12 -0.03277 -0.00255 -0.03664
O13 0.47430 -0.05087 -0.07955
O14 -0.00057 -0.00047 -0.00015
O15 0.00572 0.00138 -0.00437
O16 -0.00063 -0.00007 0.00028
O17 -0.02547 -0.00146 -0.00002
O18 0.00117 0.00016 0.00101
O19 -0.00415 -0.00025 -0.00102
O20 0.00177 -0.00052 0.00348
O21 0.00045 0.00099 0.00051
O22 0.00260 -0.00268 -0.00182
O23 -0.00107 -0.00061 0.00122
O24 -0.00577 0.00285 0.00113
O25 0.00101 -0.00029 0.00006
O26 -0.01086 0.03527 -0.00021
O27 -0.00075 -0.00045 0.00029
O28 -0.00283 -0.00153 0.00002
O29 -0.00377 -0.00065 -0.00314
O30 0.00320 0.00001 0.00670
O31 0.00077 -0.00142 0.00394
O32 -0.00098 -0.00021 -0.00166
Se1 0.00372 -0.00073 0.00228
Se2 0.00203 0.00028 -0.00036
Se3 -0.41375 0.02129 0.10646
Se4 -0.00150 -0.00204 -0.00238
Se5 -0.00619 -0.00388 0.00374
Se6 -0.00495 -0.00035 -0.00375
Se7 0.01797 -0.00142 -0.00045
Se8 -0.00003 0.00135 0.00033
Ba1 -0.00472 -0.00358 -0.00197
Ba2 0.00027 -0.00016 -0.00078
Ba3 -0.00543 0.00529 -0.00150
Ba4 0.00056 0.00025 -0.00044
Ba5 0.00460 0.00282 -0.00249
Ba6 0.00677 -0.00115 -0.00278
Ba7 0.00628 0.00539 0.00183
Ba8 -0.00066 0.00066 -0.00251
Ba9 0.01050 -0.00350 0.00339
Ba10 -0.00108 0.00021 -0.00148
Eu1 -0.00164 -0.00057 -0.00081
Eu2 -0.00903 0.00105 0.01285
Eu3 0.00312 -0.00069 -0.00168
Eu4 0.00489 0.00048 -0.00557

O13 moved by 0.00000 0.01500 0.00000; energy -156771.332147
O1 -0.00015 0.00001 -0.00220
O2 0.00267 -0.00054 0.00296
O3 -0.00039 -0.00087 -0.00095
O4 -0.00197 -0.00020 0.00400
O5 0.00092 0.00008 0.00049
O6 0.00196 0.00276 0.00114
O7 -0.00054 -0.00034 0.00190
O8 -0.00091 -0.00217 0.00048
O9 -0.00138 0.00051 -0.00002
O10 -0.00178 0.00310 -0.00194
O11 0.00067 0.00081 0.00093
O12 0.00292 -0.01121 -0.00284
O13 0.04715 -0.09488 -0.01329
O14 -0.00065 -0.00010 0.00002
O15 0.00002 0.00501 -0.00117
O16 -0.00065 -0.00032 0.00097
O17 -0.00041 -0.00172 -0.00032
O18 0.00088 0.00059 0.00044
O19 -0.00079 0.00098 -0.00023
O20 0.00155 -0.00111 -0.00034
O21 0.00019 0.00097 0.00019
O22 0.00342 0.00593 -0.00224
O23 -0.00060 -0.00076 0.00139
O24 -0.00205 -0.00198 -0.00050
O25 0.00058 -0.00019 -0.00075
O26 -0.04468 0.00618 0.01514
O27 -0.00017 -0.00002 -0.00001
O28 0.00060 0.00258 0.00123
O29 0.00047 -0.00085 0.00007
O30 0.00021 -0.00427 -0.00058
O31 -0.00151 0.00534 -0.00330
O32 -0.00004 0.00072 -0.00096
Se1 0.00156 -0.00486 0.00164
Se2 0.00075 0.00065 -0.00173
Se3 -0.01185 0.06398 -0.00254
Se4 -0.00091 -0.00243 -0.00148
Se5 -0.00047 -0.00758 0.00094
Se6 -0.00126 0.00011 -0.00038
Se7 0.00304 0.00247 0.00135
Se8 -0.00019 0.00062 0.00027
Ba1 -0.00204 0.01622 0.00763
Ba2 0.00002 0.00007 -0.00111
Ba3 0.00300 0.01430 -0.00330
Ba4 0.00059 -0.00017 -0.00096
Ba5 -0.00150 -0.00074 0.00034
Ba6 0.00235 0.00048 -0.00151
Ba7 0.00011 0.00070 0.00050
Ba8 -0.00040 0.00116 -0.00025
Ba9 0.00251 0.00020 0.00198
Ba10 -0.00091 -0.00028 -0.00079
Eu1 0.00203 -0.00222 -0.00184
Eu2 -0.00139 0.00339 0.00163
Eu3 -0.00057 -0.00353 0.00008
Eu4 -0.00002 0.00344 -0.00019

O13 moved by 0.00000 -0.01500 0.00000; energy -156771.332160
O1 -0.00177 0.00048 0.00128
O2 -0.00250 -0.00114 -0.00294
O3 0.00015 -0.00088 0.00092
O4 0.00399 0.00075 -0.00318
O5 0.00092 0.00091 0.00127
O6 0.00087 -0.00105 -0.00100
O7 -0.00033 -0.00105 0.00212
O8 -0.00018 0.00289 -0.00186
O9 -0.00148 0.00122 -0.00013
O10 -0.00001 -0.00211 0.00018
O11 0.00052 -0.00012 0.00045
O12 -0.00171 0.00989 -0.00073
O13 -0.04819 0.09414 0.01505
O14 -0.00067 -0.00085 -0.00006
O15 0.00079 -0.00476 -0.00075
O16 -0.00021 0.00059 0.00098
O17 -0.00130 0.00150 -0.00051
O18 0.00101 -0.00081 0.00039
O19 -0.00165 -0.00162 -0.00015
O20 0.00091 0.00045 0.00070
O21 -0.00012 -0.00031 -0.00085
O22 -0.00295 -0.00588 0.00026
O23 0.00001 0.00089 0.00061
O24 0.00201 0.00268 0.00117
O25 0.00050 0.00089 -0.00006
O26 0.04421 -0.00705 -0.01506
O27 -0.00030 -0.00117 0.00017
O28 -0.00164 -0.00190 -0.00042
O29 0.00084 0.00056 0.00020
O30 0.00003 0.00424 0.00253
O31 0.00022 -0.00562 0.00298
O32 -0.00025 -0.00072 -0.00098
Se1 0.00132 0.00268 0.00039
Se2 0.00067 -0.00135 -0.00161
Se3 0.01467 -0.06159 0.00107
Se4 -0.00079 -0.00004 -0.00113
Se5 -0.00091 0.00693 0.00240
Se6 -0.00163 -0.00230 -0.00164
Se7 -0.00157 -0.00503 0.00116
Se8 -0.00018 0.00223 0.00033
Ba1 0.00223 -0.01715 -0.00589
Ba2 0.00011 -0.00001 -0.00135
Ba3 -0.00352 -0.01343 0.00412
Ba4 0.00032 0.00007 -0.00050
Ba5 0.00042 0.00110 -0.00209
Ba6 -0.00135 0.00002 0.00332
Ba7 0.00070 0.00095 0.00139
Ba8 -0.00046 0.00060 -0.00162
Ba9 -0.00104 -0.00001 -0.00205
Ba10 -0.00064 0.00038 0.00086
Eu1 0.00079 0.00308 -0.00155
Eu2 -0.00132 -0.00257 0.00162
Eu3 0.00046 0.00371 0.00002
Eu4 0.00003 -0.00330 0.00017

O13 moved by -0.00468 0.00000 0.01425; energy -156771.331662
O1 -0.00329 0.00009 0.00018
O2 0.00320 -0.00091 0.00202
O3 0.00129 -0.00060 -0.00033
O4 -0.00159 0.00054 0.00360
O5 0.00025 0.00060 0.00574
O6 0.00169 0.00174 -0.00226
O7 0.00003 -0.00081 0.00345
O8 -0.00790 -0.00027 -0.00411
O9 -0.00075 0.00060 0.00113
O10 -0.00310 0.00131 -0.00334
O11 0.00037 0.00057 0.00312
O12 0.02250 0.00053 -0.03559
O13 0.21789 -0.02936 -0.09688
O14 -0.00051 -0.00051 0.00036
O15 0.00529 0.00113 -0.00507
O16 0.00013 0.00012 0.00172
O17 -0.01495 -0.00122 -0.00257
O18 0.00123 -0.00015 0.00127
O19 -0.00345 -0.00060 -0.00137
O20 0.00110 -0.00030 0.00358
O21 0.00015 0.00133 0.00086
O22 0.00174 -0.00371 -0.00329
O23 -0.00055 -0.00005 0.00188
O24 -0.00221 -0.00008 -0.00150
O25 0.00039 -0.00050 0.00125
O26 -0.00466 0.02479 -0.01106
O27 -0.00067 -0.00116 0.00102
O28 -0.00217 0.00025 -0.00109
O29 -0.00097 -0.00011 -0.00020
O30 -0.00076 -0.00102 0.01244
O31 0.00050 -0.00104 0.00411
O32 -0.00057 -0.00017 -0.00084
Se1 0.00329 -0.00115 0.00429
Se2 0.00030 -0.00001 -0.00277
Se3 -0.22144 0.00333 0.11970
Se4 -0.00139 -0.00207 -0.00311
Se5 -0.00504 -0.00164 0.00421
Se6 -0.00239 -0.00062 -0.00655
Se7 0.01160 0.00064 0.00868
Se8 -0.00041 0.00204 -0.00069
Ba1 -0.00397 0.00619 0.00916
Ba2 0.00000 -0.00036 -0.00263
Ba3 -0.00486 -0.00181 0.00653
Ba4 0.00033 0.00039 -0.00248
Ba5 0.00368 0.00444 -0.00329
Ba6 0.00490 -0.00272 -0.00218
Ba7 0.00284 0.00205 0.00289
Ba8 -0.00048 0.00096 -0.00411
Ba9 0.00580 -0.00093 0.00363
Ba10 -0.00074 0.00008 -0.00300
Eu1 -0.00143 -0.00055 -0.00156
Eu2 -0.00906 0.00077 0.00131
Eu3 0.00302 -0.00056 -0.00212
Eu4 0.00577 0.00054 -0.00415

O13 moved by 0.00468 0.00000 -0.01425; energy -156771.331675
O1 0.00135 0.00043 -0.00108
O2 -0.00299 -0.00081 -0.00198
O3 -0.00154 -0.00111 0.00029
O4 0.00355 -0.00004 -0.00271
O5 0.00159 0.00039 -0.00397
O6 0.00116 -0.00001 0.00244
O7 -0.00091 -0.00058 0.00057
O8 0.00685 0.00099 0.00268
O9 -0.00211 0.00113 -0.00130
O10 0.00129 -0.00032 0.00157
O11 0.00082 0.00012 -0.00173
O12 -0.02124 -0.00194 0.03138
O13 -0.20804 0.02737 0.09818
O14 -0.00082 -0.00044 -0.00041
O15 -0.00446 -0.00086 0.00315
O16 -0.00101 0.00016 0.00024
O17 0.01307 0.00102 0.00173
O18 0.00066 -0.00008 -0.00044
O19 0.00100 -0.00005 0.00096
O20 0.00136 -0.00035 -0.00318
O21 -0.00007 -0.00067 -0.00152
O22 -0.00113 0.00390 0.00128
O23 -0.00004 0.00020 0.00011
O24 0.00213 0.00073 0.00216
O25 0.00069 0.00119 -0.00205
O26 0.00527 -0.02594 0.01073
O27 0.00019 -0.00004 -0.00085
O28 0.00109 0.00043 0.00190
O29 0.00225 -0.00020 0.00046
O30 0.00111 0.00106 -0.01072
O31 -0.00176 0.00073 -0.00436
O32 0.00027 0.00017 -0.00110
Se1 -0.00039 -0.00102 -0.00225
Se2 0.00113 -0.00071 -0.00056
Se3 0.21250 0.00058 -0.12047
Se4 -0.00032 -0.00041 0.00051
Se5 0.00365 0.00090 -0.00089
Se6 -0.00051 -0.00155 0.00450
Se7 -0.01011 -0.00312 -0.00615
Se8 0.00005 0.00083 0.00130
Ba1 0.00399 -0.00667 -0.00695
Ba2 0.00012 0.00041 0.00017
Ba3 0.00407 0.00211 -0.00523
Ba4 0.00058 -0.00047 0.00102
Ba5 -0.00473 -0.00398 0.00150
Ba6 -0.00388 0.00315 0.00397
Ba7 -0.00200 -0.00034 -0.00100
Ba8 -0.00038 0.00077 0.00223
Ba9 -0.00429 0.00108 -0.00369
Ba10 -0.00081 0.00005 0.00305
Eu1 0.00422 0.00139 -0.00185
Eu2 0.00641 0.00007 0.00205
Eu3 -0.00310 0.00073 0.00219
Eu4 -0.00580 -0.00037 0.00411

O15 moved by 0.01500 0.00000 0.00001; energy -156771.329607
O1 0.00136 0.00004 -0.00132
O2 -0.00331 -0.00281 0.00028
O3 -0.00117 0.00094 0.00145
O4 0.00316 0.00039 -0.00147
O5 0.00115 0.00034 -0.00049
O6 0.03617 0.00651 0.03110
O7 -0.00066 -0.00050 0.00355
O8 0.00181 -0.00011 -0.00050
O9 -0.00172 0.00087 -0.00038
O10 0.01044 0.00124 -0.00449
O11 0.00072 0.00036 -0.00129
O12 -0.00058 -0.00207 -0.00068
O13 -0.00460 -0.00086 0.00341
O14 -0.00048 -0.00026 0.00064
O15 -0.42844 0.03499 0.08661
O16 -0.00053 0.00009 0.00108
O17 0.00188 -0.00002 0.00019
O18 0.00048 0.00015 -0.00236
O19 0.02185 0.00033 0.00005
O20 0.00089 -0.00066 -0.00046
O21 -0.00029 0.00087 -0.00087
O22 0.01444 -0.03498 -0.00186
O23 0.00009 0.00000 0.00072
O24 0.00224 0.00203 0.00088
O25 0.00013 -0.00019 -0.00109
O26 -0.00229 0.00235 0.00057
O27 0.00059 0.00006 -0.00014
O28 0.00485 -0.00190 -0.00037
O29 0.00153 -0.00085 0.00111
O30 -0.00141 -0.00183 -0.00395
O31 -0.00334 0.00023 -0.00655
O32 0.00363 -0.00020 0.00219
Se1 -0.01566 -0.00056 0.00161
Se2 0.00064 -0.00040 -0.00162
Se3 0.00587 0.00431 -0.00220
Se4 0.00214 -0.00193 0.00133
Se5 0.36491 -0.00573 -0.10776
Se6 -0.00077 -0.00041 0.00007
Se7 -0.00146 -0.00176 0.00003
Se8 -0.00144 0.00085 -0.00087
Ba1 0.00512 -0.00449 0.00251
Ba2 -0.00022 -0.00014 -0.00159
Ba3 0.00371 0.00335 0.00384
Ba4 0.00037 0.00029 -0.00105
Ba5 -0.00663 0.00161 0.00291
Ba6 -0.00410 -0.00214 0.00268
Ba7 -0.00766 0.00479 -0.00328
Ba8 -0.00011 0.00082 0.00070
Ba9 -0.00578 -0.00459 -0.00069
Ba10 -0.00051 0.00024 0.00165
Eu1 0.00994 0.00085 -0.01217
Eu2 0.00201 0.00045 0.00105
Eu3 -0.00544 -0.00014 0.00563
Eu4 -0.00352 0.00017 0.00165

O15 moved by -0.01500 0.00000 -0.00001; energy -156771.329403
O1 -0.00334 0.00047 0.00042
O2 0.00358 0.00109 -0.00021
O3 0.00096 -0.00267 -0.00150
O4 -0.00124 0.00014 0.00239
O5 0.00069 0.00065 0.00228
O6 -0.03449 -0.00498 -0.03162
O7 -0.00021 -0.00089 0.00050
O8 -0.00304 0.00080 -0.00093
O9 -0.00113 0.00086 0.00023
O10 -0.01206 -0.00020 0.00255
O11 0.00047 0.00033 0.00269
O12 0.00148 0.00072 -0.00332
O13 0.00595 -0.00009 -0.00338
O14 -0.00085 -0.00069 -0.00068
O15 0.46738 -0.03819 -0.09929
O16 -0.00034 0.00019 0.00087
O17 -0.00378 -0.00021 -0.00103
O18 0.00144 -0.00038 0.00323
O19 -0.02410 -0.00097 -0.00044
O20 0.00158 0.00001 0.00088
O21 0.00038 -0.00021 0.00022
O22 -0.01403 0.03573 -0.00002
O23 -0.00069 0.00013 0.00130
O24 -0.00235 -0.00134 -0.00023
O25 0.00096 0.00087 0.00030
O26 0.00283 -0.00342 -0.00075
O27 -0.00107 -0.00125 0.00032
O28 -0.00588 0.00249 0.00115
O29 -0.00027 0.00055 -0.00090
O30 0.00173 0.00183 0.00592
O31 0.00203 -0.00054 0.00640
O32 -0.00395 0.00021 -0.00420
Se1 0.01842 -0.00159 0.00055
Se2 0.00079 -0.00031 -0.00173
Se3 -0.00554 -0.00154 0.00159
Se4 -0.00391 -0.00054 -0.00395
Se5 -0.40333 0.00807 0.12243
Se6 -0.00216 -0.00176 -0.00214
Se7 0.00319 -0.00072 0.00262
Se8 0.00109 0.00202 0.00145
Ba1 -0.00521 0.00455 -0.00009
Ba2 0.00036 0.00019 -0.00087
Ba3 -0.00455 -0.00354 -0.00244
Ba4 0.00055 -0.00038 -0.00041
Ba5 0.00560 -0.00122 -0.00473
Ba6 0.00510 0.00263 -0.00094
Ba7 0.00854 -0.00312 0.00523
Ba8 -0.00076 0.00092 -0.00262
Ba9 0.00734 0.00478 0.00066
Ba10 -0.00105 -0.00012 -0.00163
Eu1 -0.00736 -0.00003 0.00876
Eu2 -0.00481 0.00039 0.00236
Eu3 0.00547 0.00031 -0.00553
Eu4 0.00361 0.00000 -0.00171

O15 moved by 0.00000 0.01500 0.00000; energy -156771.332142
O1 -0.00213 0.00028 0.00100
O2 -0.00231 -0.00102 -0.00320
O3 0.00031 -0.00063 0.00077
O4 0.00366 -0.00047 -0.00309
O5 0.00088 0.00088 0.00110
O6 0.00707 -0.00910 0.00113
O7 -0.00034 -0.00105 0.00214
O8 -0.00143 0.00331 -0.00146
O9 -0.00139 0.00120 -0.00010
O10 -0.00072 -0.00196 0.00059
O11 0.00054 -0.00008 0.00018
O12 0.00071 0.00105 -0.00085
O13 -0.00060 0.00441 0.00068
O14 -0.00087 -0.00093 -0.00007
O15 0.03561 -0.09624 -0.00992
O16 -0.00038 0.00047 0.00101
O17 -0.00047 0.00114 -0.00042
O18 0.00128 -0.00089 -0.00021
O19 -0.00011 -0.00192 -0.00008
O20 0.00120 0.00035 0.00020
O21 0.00006 -0.00007 -0.00077
O22 -0.04423 0.00520 0.01596
O23 -0.00019 0.00060 0.00083
O24 0.00077 0.00220 0.00090
O25 0.00066 0.00089 -0.00008
O26 0.00314 0.00609 -0.00141
O27 -0.00054 -0.00144 0.00035
O28 -0.00276 -0.00202 -0.00062
O29 0.00066 0.00071 0.00003
O30 0.00084 0.00640 0.00339
O31 -0.00079 -0.00375 0.00264
O32 -0.00016 -0.00098 -0.00090
Se1 0.00290 0.00293 0.00047
Se2 0.00072 -0.00107 -0.00167
Se3 0.00171 -0.00577 -0.00154
Se4 -0.00067 -0.00028 -0.00040
Se5 -0.00276 0.06210 -0.00468
Se6 -0.00150 -0.00215 -0.00112
Se7 0.00079 -0.00461 0.00184
Se8 -0.00013 0.00246 0.00032
Ba1 0.00298 0.01851 -0.00518
Ba2 0.00019 -0.00007 -0.00129
Ba3 -0.00410 0.01242 0.00413
Ba4 0.00042 0.00009 -0.00040
Ba5 0.00112 0.00064 -0.00310
Ba6 -0.00051 -0.00095 0.00231
Ba7 0.00179 0.00127 0.00267
Ba8 -0.00056 0.00063 -0.00168
Ba9 0.00033 -0.00070 -0.00071
Ba10 -0.00081 0.00041 0.00083
Eu1 0.00091 0.00385 -0.00239
Eu2 -0.00159 -0.00224 0.00186
Eu3 0.00065 0.00343 -0.00012
Eu4 0.00012 -0.00346 0.00013

O15 moved by 0.00000 -0.01500 0.00000; energy -156771.332139
O1 0.00023 0.00025 -0.00193
O2 0.00248 -0.00074 0.00323
O3 -0.00056 -0.00104 -0.00081
O4 -0.00165 0.00094 0.00393
O5 0.00096 0.00011 0.00067
O6 -0.00387 0.01098 -0.00052
O7 -0.00054 -0.00034 0.00190
O8 0.00030 -0.00263 0.00009
O9 -0.00147 0.00054 -0.00008
O10 -0.00102 0.00297 -0.00235
O11 0.00066 0.00077 0.00119
O12 0.00014 -0.00246 -0.00320
O13 0.00186 -0.00536 -0.00061
O14 -0.00045 -0.00002 0.00003
O15 -0.03746 0.09632 0.00981
O16 -0.00049 -0.00019 0.00095
O17 -0.00140 -0.00135 -0.00040
O18 0.00061 0.00066 0.00101
O19 -0.00218 0.00128 -0.00031
O20 0.00125 -0.00100 0.00020
O21 0.00002 0.00075 0.00011
O22 0.04393 -0.00478 -0.01771
O23 -0.00039 -0.00045 0.00116
O24 -0.00082 -0.00155 -0.00024
O25 0.00042 -0.00021 -0.00072
O26 -0.00278 -0.00738 0.00127
O27 0.00007 0.00024 -0.00020
O28 0.00174 0.00275 0.00145
O29 0.00060 -0.00102 0.00020
O30 -0.00058 -0.00643 -0.00153
O31 -0.00051 0.00348 -0.00289
O32 -0.00009 0.00097 -0.00101
Se1 -0.00020 -0.00518 0.00148
Se2 0.00071 0.00035 -0.00166
Se3 -0.00129 0.00868 0.00094
Se4 -0.00101 -0.00221 -0.00216
Se5 0.00395 -0.06311 0.00697
Se6 -0.00140 -0.00002 -0.00093
Se7 0.00088 0.00213 0.00073
Se8 -0.00025 0.00041 0.00028
Ba1 -0.00272 -0.01731 0.00688
Ba2 -0.00006 0.00011 -0.00117
Ba3 0.00360 -0.01344 -0.00323
Ba4 0.00048 -0.00016 -0.00106
Ba5 -0.00221 -0.00014 0.00135
Ba6 0.00151 0.00131 -0.00049
Ba7 -0.00100 0.00056 -0.00081
Ba8 -0.00030 0.00110 -0.00020
Ba9 0.00116 0.00073 0.00066
Ba10 -0.00074 -0.00027 -0.00076
Eu1 0.00193 -0.00300 -0.00118
Eu2 -0.00113 0.00308 0.00158
Eu3 -0.00075 -0.00326 0.00021
Eu4 -0.00014 0.00361 -0.00013

O15 moved by -0.00468 0.00000 0.01425; energy -156771.331543
O1 -0.00314 0.00074 0.00071
O2 0.00324 -0.00105 0.00160
O3 0.00128 -0.00117 0.00002
O4 -0.00130 0.00003 0.00282
O5 0.00062 0.00072 0.00331
O6 0.02079 0.00156 -0.03603
O7 0.00022 -0.00091 0.00341
O8 -0.00309 0.00114 -0.00329
O9 -0.00094 0.00076 0.00140
O10 -0.00807 0.00020 -0.00459
O11 -0.00004 0.00036 0.00540
O12 0.00093 0.00005 -0.00457
O13 0.00551 -0.00055 -0.00408
O14 -0.00006 -0.00054 0.00073
O15 0.23359 -0.02115 -0.10768
O16 -0.00031 0.00013 0.00135
O17 -0.00310 -0.00041 -0.00151
O18 0.00089 -0.00008 0.00375
O19 -0.01501 -0.00129 -0.00264
O20 0.00165 -0.00030 0.00114
O21 -0.00014 -0.00037 0.00130
O22 -0.00585 0.02641 -0.01256
O23 -0.00067 -0.00047 0.00207
O24 -0.00164 0.00049 -0.00107
O25 0.00073 0.00120 0.00073
O26 0.00174 -0.00476 -0.00217
O27 -0.00060 -0.00080 0.00096
O28 -0.00272 -0.00044 -0.00166
O29 0.00020 0.00054 -0.00020
O30 0.00136 0.00116 0.00566
O31 -0.00222 0.00091 0.01203
O32 -0.00164 -0.00047 -0.00172
Se1 0.01215 0.00061 0.00952
Se2 0.00046 0.00026 -0.00266
Se3 -0.00429 0.00054 0.00226
Se4 -0.00198 -0.00075 -0.00678
Se5 -0.23284 -0.00435 0.13726
Se6 -0.00206 -0.00186 -0.00288
Se7 0.00280 -0.00140 0.00462
Se8 -0.00056 0.00180 -0.00098
Ba1 -0.00486 -0.00393 0.00803
Ba2 0.00003 0.00036 -0.00270
Ba3 -0.00392 0.00280 0.00605
Ba4 0.00035 -0.00048 -0.00222
Ba5 0.00396 -0.00291 -0.00425
Ba6 0.00455 0.00446 -0.00192
Ba7 0.00472 -0.00049 0.00511
Ba8 -0.00051 0.00046 -0.00422
Ba9 0.00373 0.00160 0.00194
Ba10 -0.00069 -0.00001 -0.00312
Eu1 -0.00849 0.00000 -0.00349
Eu2 -0.00448 0.00067 0.00181
Eu3 0.00638 0.00082 -0.00390
Eu4 0.00332 0.00018 -0.00213

O15 moved by 0.00468 0.00000 -0.01425; energy -156771.331590
O1 0.00121 -0.00024 -0.00161
O2 -0.00303 -0.00066 -0.00156
O3 -0.00153 -0.00055 -0.00006
O4 0.00326 0.00049 -0.00193
O5 0.00122 0.00026 -0.00153
O6 -0.01752 0.00015 0.03594
O7 -0.00110 -0.00048 0.00061
O8 0.00193 -0.00044 0.00191
O9 -0.00192 0.00097 -0.00157
O10 0.00639 0.00082 0.00279
O11 0.00124 0.00033 -0.00401
O12 -0.00006 -0.00143 0.00056
O13 -0.00422 -0.00039 0.00415
O14 -0.00127 -0.00041 -0.00077
O15 -0.22240 0.02044 0.10607
O16 -0.00056 0.00015 0.00061
O17 0.00121 0.00018 0.00068
O18 0.00100 -0.00013 -0.00292
O19 0.01251 0.00066 0.00224
O20 0.00081 -0.00036 -0.00074
O21 0.00022 0.00104 -0.00195
O22 0.00656 -0.02618 0.01037
O23 0.00007 0.00060 -0.00007
O24 0.00156 0.00017 0.00172
O25 0.00035 -0.00051 -0.00154
O26 -0.00125 0.00363 0.00200
O27 0.00013 -0.00038 -0.00081
O28 0.00164 0.00112 0.00247
O29 0.00105 -0.00085 0.00043
O30 -0.00106 -0.00115 -0.00373
O31 0.00103 -0.00127 -0.01248
O32 0.00136 0.00047 -0.00020
Se1 -0.00940 -0.00278 -0.00758
Se2 0.00097 -0.00097 -0.00068
Se3 0.00469 0.00229 -0.00288
Se4 0.00028 -0.00173 0.00418
Se5 0.22024 0.00446 -0.13325
Se6 -0.00086 -0.00030 0.00082
Se7 -0.00110 -0.00107 -0.00202
Se8 0.00020 0.00106 0.00158
Ba1 0.00485 0.00439 -0.00574
Ba2 0.00010 -0.00031 0.00024
Ba3 0.00314 -0.00328 -0.00472
Ba4 0.00055 0.00040 0.00076
Ba5 -0.00502 0.00334 0.00248
Ba6 -0.00352 -0.00400 0.00369
Ba7 -0.00389 0.00226 -0.00323
Ba8 -0.00036 0.00130 0.00233
Ba9 -0.00220 -0.00151 -0.00199
Ba10 -0.00086 0.00012 0.00318
Eu1 0.01140 0.00085 0.00008
Eu2 0.00173 0.00016 0.00159
Eu3 -0.00650 -0.00066 0.00396
Eu4 -0.00329 -0.00002 0.00209

O17 moved by 0.01500 0.00000 0.00001; energy -156771.330081
O1 -0.00260 -0.00182 0.00101
O2 0.00067 -0.00104 0.00079
O3 0.00065 -0.00094 -0.00072
O4 0.00132 0.00208 0.00294
O5 0.00198 0.00052 0.00712
O6 0.00123 0.00146 -0.00124
O7 -0.00058 -0.00056 0.00252
O8 -0.00328 -0.00161 0.04345
O9 -0.00165 0.00047 -0.00033
O10 -0.00146 0.00235 0.00084
O11 0.00097 0.00070 0.00367
O12 0.01107 -0.00233 -0.01113
O13 0.02537 -0.00001 -0.00671
O14 -0.00087 -0.00041 0.00021
O15 0.00326 0.00060 -0.00231
O16 -0.00089 -0.00020 0.00075
O17 -0.36496 -0.08438 -0.07565
O18 0.00396 0.00065 0.00325
O19 -0.00666 0.00146 -0.00305
O20 0.00790 -0.00159 0.00678
O21 0.00172 0.00079 0.00102
O22 0.00142 -0.00216 -0.00261
O23 -0.00202 -0.00158 0.00198
O24 -0.01062 0.03822 0.00840
O25 0.00165 -0.00085 0.00064
O26 0.01092 0.00159 -0.00367
O27 -0.00164 -0.00037 0.00048
O28 -0.00315 -0.00435 0.00009
O29 -0.00268 -0.00023 0.00129
O30 0.00384 -0.00059 0.00293
O31 0.00019 -0.00002 0.00090
O32 -0.00084 0.00052 -0.00044
Se1 0.00541 -0.00493 0.00194
Se2 0.00306 0.00168 -0.00151
Se3 -0.01943 0.00386 0.00933
Se4 -0.00404 -0.00194 -0.00349
Se5 -0.00281 -0.00052 0.00340
Se6 -0.00813 0.00018 -0.00497
Se7 0.34092 0.04790 0.02721
Se8 0.00063 0.00125 0.00015
Ba1 -0.00704 -0.00174 -0.00146
Ba2 -0.00004 0.00022 -0.00211
Ba3 -0.00660 0.00347 -0.00008
Ba4 0.00013 -0.00039 -0.00194
Ba5 0.00658 0.00733 0.00006
Ba6 0.00448 -0.00427 -0.00075
Ba7 0.00654 0.00280 0.00194
Ba8 -0.00028 0.00098 -0.00342
Ba9 0.00813 -0.00239 0.00741
Ba10 -0.00065 -0.00014 -0.00228
Eu1 0.00095 -0.00050 -0.00173
Eu2 -0.00247 0.00124 0.00498
Eu3 0.00023 -0.00064 -0.00264
Eu4 0.00020 0.00022 -0.01327

O17 moved by -0.01500 0.00000 -0.00001; energy -156771.329960
O1 0.00067 0.00236 -0.00193
O2 -0.00044 -0.00069 -0.00077
O3 -0.00091 -0.00076 0.00067
O4 0.00063 -0.00159 -0.00206
O5 -0.00014 0.00047 -0.00534
O6 0.00161 0.00026 0.00139
O7 -0.00029 -0.00082 0.00149
O8 0.00228 0.00238 -0.04555
O9 -0.00121 0.00126 0.00007
O10 -0.00037 -0.00141 -0.00259
O11 0.00022 -0.00001 -0.00229
O12 -0.01015 0.00089 0.00685
O13 -0.02393 -0.00090 0.00659
O14 -0.00045 -0.00054 -0.00025
O15 -0.00240 -0.00032 0.00036
O16 0.00008 0.00047 0.00118
O17 0.39300 0.09334 0.08304
O18 -0.00210 -0.00087 -0.00246
O19 0.00421 -0.00215 0.00267
O20 -0.00548 0.00095 -0.00632
O21 -0.00167 -0.00012 -0.00169
O22 -0.00086 0.00228 0.00063
O23 0.00143 0.00171 -0.00002
O24 0.01093 -0.03826 -0.00781
O25 -0.00058 0.00153 -0.00143
O26 -0.01026 -0.00257 0.00347
O27 0.00117 -0.00080 -0.00032
O28 0.00216 0.00491 0.00072
O29 0.00396 -0.00007 -0.00108
O30 -0.00356 0.00059 -0.00102
O31 -0.00145 -0.00028 -0.00115
O32 0.00055 -0.00053 -0.00151
Se1 -0.00250 0.00290 0.00008
Se2 -0.00169 -0.00239 -0.00173
Se3 0.01973 -0.00107 -0.00972
Se4 0.00238 -0.00054 0.00089
Se5 0.00140 -0.00020 -0.00006
Se6 0.00524 -0.00235 0.00289
Se7 -0.37036 -0.05896 -0.03197
Se8 -0.00101 0.00162 0.00046
Ba1 0.00694 0.00187 0.00398
Ba2 0.00015 -0.00017 -0.00033
Ba3 0.00568 -0.00364 0.00160
Ba4 0.00076 0.00031 0.00050
Ba5 -0.00755 -0.00702 -0.00181
Ba6 -0.00331 0.00481 0.00259
Ba7 -0.00567 -0.00109 -0.00007
Ba8 -0.00056 0.00076 0.00155
Ba9 -0.00648 0.00254 -0.00758
Ba10 -0.00089 0.00026 0.00235
Eu1 0.00183 0.00135 -0.00166
Eu2 -0.00030 -0.00042 -0.00149
Eu3 -0.00030 0.00081 0.00271
Eu4 -0.00017 -0.00006 0.01331

O17 moved by 0.00000 0.01500 0.00000; energy -156771.331998
O1 -0.00235 -0.00024 -0.00116
O2 0.00044 -0.00076 0.00087
O3 0.00136 -0.00112 -0.00128
O4 0.00093 0.00072 0.00131
O5 0.00109 0.00007 0.00142
O6 0.00211 0.00248 0.00049
O7 -0.00059 -0.00001 0.00189
O8 -0.00167 -0.00828 0.00618
O9 -0.00127 0.00009 0.00014
O10 -0.00093 0.00380 -0.00286
O11 0.00055 0.00079 0.00142
O12 -0.00162 -0.00371 -0.00212
O13 0.00211 -0.00209 -0.00072
O14 -0.00039 0.00023 0.00011
O15 0.00054 0.00138 -0.00127
O16 -0.00070 -0.00064 0.00086
O17 -0.08943 -0.11515 -0.02482
O18 0.00022 0.00669 0.00030
O19 -0.00009 0.00390 -0.00012
O20 0.00233 -0.00395 0.00111
O21 0.00182 0.00191 0.00126
O22 -0.00106 0.00285 -0.00024
O23 -0.00163 -0.00247 0.00273
O24 0.04548 0.02356 0.00770
O25 -0.00020 -0.00088 -0.00109
O26 0.00673 -0.00335 -0.00142
O27 0.00089 0.00162 -0.00127
O28 -0.00771 0.01394 -0.00046
O29 0.00015 -0.00115 0.00066
O30 0.00068 -0.00065 0.00141
O31 -0.00063 0.00035 0.00005
O32 -0.00011 0.00135 -0.00047
Se1 0.00013 -0.01102 0.00172
Se2 0.00123 0.00359 -0.00213
Se3 -0.00427 0.00884 0.00178
Se4 -0.00076 -0.00336 -0.00200
Se5 -0.00119 -0.00423 0.00148
Se6 -0.00238 0.00072 -0.00130
Se7 0.04801 0.06650 0.00983
Se8 -0.00024 -0.00159 0.00017
Ba1 -0.00261 -0.00051 -0.00124
Ba2 0.00017 0.00003 -0.00134
Ba3 -0.00080 0.00088 0.00159
Ba4 0.00032 -0.00015 -0.00084
Ba5 0.00203 0.00510 -0.00090
Ba6 0.00234 0.01336 0.00581
Ba7 0.00248 -0.00285 -0.00439
Ba8 -0.00060 0.00106 -0.00193
Ba9 -0.00014 0.00168 0.00525
Ba10 -0.00061 -0.00016 0.00029
Eu1 0.00127 -0.00108 -0.00164
Eu2 -0.00151 0.00192 0.00143
Eu3 0.00002 -0.00122 -0.00007
Eu4 0.00004 0.00121 -0.00219

O17 moved by 0.00000 -0.01500 0.00000; energy -156771.332005
O1 0.00038 0.00071 0.00027
O2 -0.00021 -0.00094 -0.00081
O3 -0.00157 -0.00062 0.00123
O4 0.00103 -0.00017 -0.00038
O5 0.00075 0.00092 0.00043
O6 0.00074 -0.00075 -0.00035
O7 -0.00028 -0.00138 0.00217
O8 0.00056 0.00897 -0.00706
O9 -0.00158 0.00163 -0.00031
O10 -0.00091 -0.00278 0.00099
O11 0.00065 -0.00009 0.00003
O12 0.00246 0.00232 -0.00188
O13 -0.00060 0.00113 0.00075
O14 -0.00094 -0.00117 -0.00014
O15 0.00034 -0.00111 -0.00071
O16 -0.00017 0.00091 0.00109
O17 0.08793 0.11436 0.02311
O18 0.00173 -0.00691 0.00060
O19 -0.00239 -0.00452 -0.00031
O20 0.00016 0.00328 -0.00067
O21 -0.00169 -0.00125 -0.00187
O22 0.00167 -0.00271 -0.00179
O23 0.00101 0.00256 -0.00070
O24 -0.04689 -0.02366 -0.00735
O25 0.00130 0.00158 0.00031
O26 -0.00610 0.00211 0.00120
O27 -0.00139 -0.00280 0.00145
O28 0.00644 -0.01304 0.00119
O29 0.00108 0.00085 -0.00041
O30 -0.00034 0.00064 0.00058
O31 -0.00062 -0.00065 -0.00027
O32 -0.00020 -0.00135 -0.00148
Se1 0.00275 0.00885 0.00039
Se2 0.00021 -0.00423 -0.00119
Se3 0.00445 -0.00582 -0.00229
Se4 -0.00101 0.00086 -0.00067
Se5 -0.00025 0.00351 0.00189
Se6 -0.00058 -0.00291 -0.00079
Se7 -0.04599 -0.06830 -0.00751
Se8 -0.00011 0.00446 0.00040
Ba1 0.00245 0.00049 0.00369
Ba2 -0.00005 0.00003 -0.00114
Ba3 -0.00014 -0.00086 -0.00014
Ba4 0.00058 0.00004 -0.00065
Ba5 -0.00282 -0.00533 -0.00039
Ba6 -0.00095 -0.01210 -0.00341
Ba7 -0.00160 0.00454 0.00632
Ba8 -0.00026 0.00071 -0.00002
Ba9 0.00175 -0.00139 -0.00539
Ba10 -0.00095 0.00026 -0.00029
Eu1 0.00150 0.00191 -0.00177
Eu2 -0.00127 -0.00107 0.00195
Eu3 -0.00006 0.00138 0.00012
Eu4 0.00001 -0.00106 0.00196

O17 moved by -0.00468 0.00000 0.01425; energy -156771.332373
O1 0.00047 -0.00026 0.00211
O2 -0.00046 -0.00034 0.00127
O3 -0.00175 -0.00102 0.00299
O4 0.00139 0.00089 0.00151
O5 0.00126 0.00070 0.00380
O6 0.00032 -0.00024 -0.00104
O7 -0.00037 -0.00083 0.00377
O8 0.03815 0.00396 -0.00014
O9 -0.00095 0.00110 0.00570
O10 -0.00072 0.00031 -0.00238
O11 0.00085 0.00038 0.00256
O12 -0.01254 0.00074 0.00234
O13 -0.00735 -0.00052 -0.00018
O14 -0.00116 -0.00052 0.00058
O15 0.00014 -0.00001 -0.00146
O16 -0.00297 0.00083 0.00352
O17 0.04089 0.00439 -0.05480
O18 0.00271 -0.00020 0.00219
O19 -0.00232 -0.00072 -0.00171
O20 0.00565 -0.00089 0.00233
O21 0.00084 0.00038 0.00038
O22 0.00062 0.00033 -0.00245
O23 -0.00045 0.00107 0.00284
O24 0.01079 -0.00357 -0.01069
O25 0.00104 -0.00021 0.00022
O26 -0.00291 -0.00242 -0.00206
O27 -0.00062 -0.00186 0.00080
O28 0.00042 -0.00030 -0.00198
O29 0.00082 0.00046 0.00234
O30 0.00069 -0.00015 0.00308
O31 -0.00071 -0.00025 0.00071
O32 0.00000 -0.00022 0.00068
Se1 0.00332 -0.00044 0.00215
Se2 0.00203 -0.00187 -0.00605
Se3 0.00878 0.00154 0.00449
Se4 -0.00266 -0.00133 -0.00253
Se5 -0.00035 0.00049 0.00329
Se6 -0.00363 -0.00048 -0.00250
Se7 -0.08113 -0.00906 0.04741
Se8 0.00025 0.00199 -0.00086
Ba1 0.00074 -0.00111 0.00192
Ba2 0.00040 -0.00053 -0.00394
Ba3 -0.00008 0.00104 0.00173
Ba4 0.00067 0.00048 -0.00282
Ba5 -0.00200 -0.00208 0.00515
Ba6 0.00111 0.00817 0.01015
Ba7 -0.00042 -0.00441 -0.00155
Ba8 -0.00084 0.00050 -0.00347
Ba9 0.00172 0.00493 -0.00428
Ba10 -0.00111 0.00044 -0.00197
Eu1 0.00236 0.00113 -0.00334
Eu2 0.00004 -0.00045 -0.00377
Eu3 -0.00080 0.00094 -0.00107
Eu4 -0.00015 -0.00090 -0.00497

O17 moved by 0.00468 0.00000 -0.01425; energy -156771.332370
O1 -0.00245 0.00077 -0.00302
O2 0.00071 -0.00138 -0.00120
O3 0.00154 -0.00070 -0.00306
O4 0.00056 -0.00037 -0.00058
O5 0.00058 0.00029 -0.00199
O6 0.00255 0.00200 0.00123
O7 -0.00050 -0.00055 0.00026
O8 -0.03977 -0.00327 -0.00151
O9 -0.00189 0.00063 -0.00579
O10 -0.00113 0.00070 0.00063
O11 0.00034 0.00032 -0.00116
O12 0.01369 -0.00217 -0.00648
O13 0.00881 -0.00043 0.00021
O14 -0.00017 -0.00043 -0.00062
O15 0.00075 0.00029 -0.00049
O16 0.00205 -0.00054 -0.00154
O17 -0.04513 -0.00547 0.05463
O18 -0.00082 -0.00002 -0.00136
O19 -0.00017 0.00009 0.00130
O20 -0.00316 0.00023 -0.00191
O21 -0.00076 0.00029 -0.00103
O22 -0.00003 -0.00019 0.00044
O23 -0.00014 -0.00092 -0.00082
O24 -0.01074 0.00456 0.01143
O25 0.00004 0.00089 -0.00102
O26 0.00342 0.00123 0.00191
O27 0.00014 0.00066 -0.00065
O28 -0.00150 0.00093 0.00279
O29 0.00041 -0.00078 -0.00211
O30 -0.00036 0.00014 -0.00112
O31 -0.00054 -0.00006 -0.00093
O32 -0.00030 0.00023 -0.00263
Se1 -0.00037 -0.00179 -0.00010
Se2 -0.00057 0.00112 0.00272
Se3 -0.00848 0.00132 -0.00508
Se4 0.00096 -0.00116 -0.00008
Se5 -0.00109 -0.00122 0.00004
Se6 0.00071 -0.00169 0.00043
Se7 0.08484 0.00697 -0.04511
Se8 -0.00062 0.00086 0.00147
Ba1 -0.00092 0.00115 0.00049
Ba2 -0.00026 0.00056 0.00148
Ba3 -0.00086 -0.00111 -0.00028
Ba4 0.00024 -0.00055 0.00136
Ba5 0.00108 0.00240 -0.00686
Ba6 0.00006 -0.00756 -0.00835
Ba7 0.00132 0.00620 0.00344
Ba8 -0.00003 0.00124 0.00156
Ba9 -0.00012 -0.00465 0.00400
Ba10 -0.00045 -0.00031 0.00201
Eu1 0.00040 -0.00031 -0.00007
Eu2 -0.00282 0.00131 0.00718
Eu3 0.00076 -0.00080 0.00110
Eu4 0.00021 0.00108 0.00485

O19 moved by 0.01500 0.00000 0.00001; energy -156771.330001
O1 -0.00165 0.00223 0.00195
O2 0.00069 -0.00069 0.00008
O3 -0.00044 -0.00105 0.00063
O4 0.00136 -0.00185 0.00291
O5 0.00125 0.00081 0.00407
O6 0.01148 -0.00077 -0.00995
O7 -0.00069 -0.00104 0.00194
O8 -0.00120 0.00208 0.00064
O9 -0.00152 0.00088 0.00067
O10 -0.00616 -0.00287 0.04335
O11 0.00174 0.00035 0.00710
O12 0.00011 -0.00023 -0.00361
O13 0.00358 -0.00004 -0.00136
O14 -0.00115 -0.00080 -0.00034
O15 0.02346 0.00119 -0.00800
O16 -0.00078 0.00016 0.00130
O17 -0.00638 0.00102 -0.00333
O18 0.00762 -0.00119 0.00729
O19 -0.37516 -0.07429 -0.08873
O20 0.00488 0.00017 0.00331
O21 0.00128 -0.00057 0.00081
O22 0.01123 0.00277 -0.00525
O23 -0.00188 -0.00008 0.00184
O24 -0.00312 -0.00453 -0.00051
O25 0.00213 0.00046 0.00099
O26 0.00177 -0.00303 -0.00182
O27 -0.00198 -0.00211 0.00102
O28 -0.00816 0.03924 0.01123
O29 -0.00022 0.00096 -0.00003
O30 0.00098 0.00065 0.00232
O31 0.00283 -0.00015 0.00192
O32 -0.00348 -0.00091 -0.00003
Se1 0.35500 0.03924 0.03951
Se2 0.00158 -0.00007 -0.00201
Se3 -0.00204 0.00158 0.00170
Se4 -0.00779 0.00008 -0.00521
Se5 -0.02043 0.00159 0.01229
Se6 -0.00494 -0.00147 -0.00350
Se7 0.00476 -0.00445 0.00237
Se8 0.00244 0.00325 0.00001
Ba1 -0.00647 0.00262 0.00081
Ba2 -0.00004 -0.00032 -0.00249
Ba3 -0.00731 -0.00266 -0.00286
Ba4 0.00020 0.00035 -0.00196
Ba5 0.00367 -0.00449 -0.00228
Ba6 0.00659 0.00683 0.00187
Ba7 0.00671 -0.00162 0.00790
Ba8 -0.00030 0.00059 -0.00355
Ba9 0.00765 0.00244 0.00108
Ba10 -0.00067 0.00001 -0.00277
Eu1 0.00014 0.00071 0.00151
Eu2 -0.00200 -0.00014 0.00142
Eu3 0.00021 -0.00042 -0.01359
Eu4 0.00060 -0.00036 -0.00271

O19 moved by -0.01500 0.00000 -0.00001; energy -156771.329883
O1 -0.00029 -0.00174 -0.00287
O2 -0.00047 -0.00101 -0.00006
O3 0.00020 -0.00067 -0.00070
O4 0.00059 0.00239 -0.00204
O5 0.00058 0.00018 -0.00230
O6 -0.00859 0.00245 0.00986
O7 -0.00020 -0.00036 0.00197
O8 0.00002 -0.00144 -0.00200
O9 -0.00134 0.00085 -0.00086
O10 0.00458 0.00396 -0.04580
O11 -0.00055 0.00034 -0.00572
O12 0.00075 -0.00116 -0.00042
O13 -0.00226 -0.00090 0.00141
O14 -0.00010 -0.00016 0.00027
O15 -0.02250 -0.00087 0.00587
O16 -0.00008 0.00011 0.00065
O17 0.00449 -0.00127 0.00251
O18 -0.00576 0.00098 -0.00638
O19 0.40376 0.08152 0.09831
O20 -0.00246 -0.00081 -0.00295
O21 -0.00122 0.00123 -0.00146
O22 -0.01047 -0.00242 0.00320
O23 0.00130 0.00024 0.00016
O24 0.00313 0.00506 0.00118
O25 -0.00107 0.00023 -0.00180
O26 -0.00132 0.00182 0.00167
O27 0.00151 0.00091 -0.00091
O28 0.00740 -0.03928 -0.01053
O29 0.00148 -0.00128 0.00026
O30 -0.00068 -0.00066 -0.00040
O31 -0.00411 -0.00016 -0.00218
O32 0.00320 0.00092 -0.00193
Se1 -0.38432 -0.04873 -0.04660
Se2 -0.00017 -0.00064 -0.00131
Se3 0.00242 0.00127 -0.00230
Se4 0.00610 -0.00255 0.00258
Se5 0.01895 -0.00238 -0.00873
Se6 0.00207 -0.00071 0.00145
Se7 -0.00305 0.00210 0.00020
Se8 -0.00287 -0.00037 0.00071
Ba1 0.00633 -0.00265 0.00170
Ba2 0.00016 0.00037 0.00005
Ba3 0.00644 0.00266 0.00439
Ba4 0.00069 -0.00043 0.00052
Ba5 -0.00457 0.00505 0.00057
Ba6 -0.00547 -0.00652 -0.00005
Ba7 -0.00578 0.00341 -0.00611
Ba8 -0.00055 0.00116 0.00167
Ba9 -0.00608 -0.00235 -0.00115
Ba10 -0.00086 0.00010 0.00284
Eu1 0.00263 0.00012 -0.00484
Eu2 -0.00076 0.00099 0.00201
Eu3 -0.00027 0.00059 0.01372
Eu4 -0.00056 0.00053 0.00268

O19 moved by 0.00000 0.01500 0.00000; energy -156771.332028
O1 -0.00078 0.00068 0.00058
O2 0.00047 -0.00098 -0.00031
O3 -0.00042 -0.00080 0.00067
O4 0.00082 -0.00022 0.00053
O5 0.00086 0.00086 0.00153
O6 -0.00140 -0.00216 0.00012
O7 -0.00024 -0.00145 0.00234
O8 -0.00060 0.00332 -0.00313
O9 -0.00155 0.00151 -0.00014
O10 -0.00366 -0.00755 0.00326
O11 0.00074 -0.00008 0.00108
O12 0.00082 0.00069 -0.00185
O13 0.00060 0.00082 -0.00030
O14 -0.00086 -0.00126 -0.00011
O15 0.00117 -0.00146 -0.00180
O16 -0.00011 0.00082 0.00106
O17 0.00085 0.00411 -0.00026
O18 0.00223 -0.00374 0.00144
O19 -0.07919 -0.11095 -0.02504
O20 0.00077 0.00669 0.00024
O21 -0.00109 -0.00114 -0.00124
O22 0.00713 -0.00243 -0.00260
O23 0.00100 0.00229 -0.00038
O24 -0.00707 0.01470 -0.00093
O25 0.00170 0.00168 0.00084
O26 -0.00100 0.00203 0.00064
O27 -0.00148 -0.00309 0.00194
O28 0.04629 0.02052 0.01056
O29 0.00054 0.00157 -0.00076
O30 0.00008 0.00090 0.00148
O31 -0.00036 -0.00085 0.00040
O32 -0.00049 -0.00116 -0.00127
Se1 0.04027 0.06369 0.01136
Se2 0.00050 -0.00338 -0.00188
Se3 -0.00015 -0.00229 -0.00027
Se4 -0.00181 0.00093 -0.00149
Se5 -0.00418 0.00718 0.00396
Se6 -0.00140 -0.00269 -0.00159
Se7 -0.00112 -0.01023 0.00258
Se8 0.00016 0.00549 -0.00053
Ba1 -0.00033 0.00035 0.00225
Ba2 -0.00001 -0.00004 -0.00124
Ba3 -0.00266 -0.00082 -0.00189
Ba4 0.00057 0.00008 -0.00096
Ba5 0.00128 0.01281 0.00333
Ba6 0.00183 0.00727 -0.00084
Ba7 -0.00027 -0.00014 0.00752
Ba8 -0.00030 0.00070 -0.00072
Ba9 0.00286 -0.00379 -0.00514
Ba10 -0.00096 0.00021 -0.00107
Eu1 0.00101 0.00150 -0.00203
Eu2 -0.00200 -0.00065 0.00167
Eu3 0.00027 0.00098 -0.00150
Eu4 0.00069 -0.00096 -0.00005

O19 moved by 0.00000 -0.01500 0.00000; energy -156771.332041
O1 -0.00118 -0.00012 -0.00146
O2 -0.00023 -0.00075 0.00037
O3 0.00019 -0.00090 -0.00070
O4 0.00114 0.00069 0.00041
O5 0.00099 0.00014 0.00032
O6 0.00422 0.00390 0.00007
O7 -0.00064 0.00006 0.00169
O8 -0.00059 -0.00260 0.00165
O9 -0.00130 0.00022 0.00000
O10 0.00189 0.00849 -0.00450
O11 0.00045 0.00078 0.00039
O12 0.00005 -0.00207 -0.00221
O13 0.00075 -0.00177 0.00032
O14 -0.00046 0.00030 0.00006
O15 -0.00013 0.00174 -0.00017
O16 -0.00077 -0.00054 0.00091
O17 -0.00276 -0.00432 -0.00060
O18 -0.00031 0.00350 -0.00056
O19 0.07629 0.10964 0.02352
O20 0.00175 -0.00733 0.00023
O21 0.00120 0.00183 0.00061
O22 -0.00639 0.00253 0.00054
O23 -0.00161 -0.00215 0.00240
O24 0.00679 -0.01378 0.00152
O25 -0.00058 -0.00101 -0.00159
O26 0.00150 -0.00322 -0.00083
O27 0.00098 0.00185 -0.00175
O28 -0.04863 -0.02048 -0.01012
O29 0.00072 -0.00186 0.00099
O30 0.00022 -0.00090 0.00048
O31 -0.00086 0.00056 -0.00059
O32 0.00016 0.00114 -0.00065
Se1 -0.03629 -0.06509 -0.00942
Se2 0.00095 0.00267 -0.00149
Se3 0.00049 0.00516 -0.00029
Se4 0.00004 -0.00342 -0.00115
Se5 0.00258 -0.00776 -0.00051
Se6 -0.00158 0.00050 -0.00052
Se7 0.00280 0.00775 0.00008
Se8 -0.00051 -0.00255 0.00113
Ba1 0.00015 -0.00021 0.00020
Ba2 0.00014 0.00007 -0.00124
Ba3 0.00172 0.00066 0.00334
Ba4 0.00033 -0.00014 -0.00053
Ba5 -0.00195 -0.01153 -0.00451
Ba6 -0.00049 -0.00756 0.00316
Ba7 0.00119 0.00200 -0.00563
Ba8 -0.00056 0.00102 -0.00123
Ba9 -0.00128 0.00387 0.00514
Ba10 -0.00059 -0.00008 0.00107
Eu1 0.00176 -0.00065 -0.00140
Eu2 -0.00077 0.00149 0.00174
Eu3 -0.00032 -0.00084 0.00136
Eu4 -0.00063 0.00112 0.00000

O19 moved by -0.00468 0.00000 0.01425; energy -156771.332401
O1 -0.00071 0.00079 0.00083
O2 -0.00068 -0.00122 0.00179
O3 -0.00039 -0.00058 0.00159
O4 0.00153 -0.00034 0.00227
O5 0.00115 0.00057 0.00273
O6 -0.01147 0.00218 0.00561
O7 -0.00006 -0.00019 0.00837
O8 -0.00047 0.00041 -0.00196
O9 -0.00134 0.00081 0.00152
O10 0.03700 0.00235 0.00181
O11 0.00097 0.00044 0.00350
O12 -0.00030 -0.00126 -0.00280
O13 0.00054 -0.00064 -0.00046
O14 -0.00363 0.00013 0.00245
O15 -0.00645 -0.00008 -0.00117
O16 -0.00096 0.00013 0.00160
O17 -0.00198 -0.00037 -0.00191
O18 0.00509 -0.00062 0.00246
O19 0.03029 0.00054 -0.05471
O20 0.00305 -0.00048 0.00192
O21 0.00049 -0.00013 0.00021
O22 -0.00340 -0.00215 -0.00271
O23 -0.00066 -0.00121 0.00174
O24 0.00075 -0.00023 -0.00182
O25 0.00119 0.00034 0.00017
O26 0.00058 -0.00021 -0.00145
O27 -0.00049 0.00057 0.00188
O28 0.01195 -0.00134 -0.00993
O29 0.00082 -0.00157 0.00255
O30 0.00012 -0.00026 0.00172
O31 -0.00006 0.00032 0.00183
O32 -0.00015 0.00042 0.00161
Se1 -0.07181 -0.00475 0.04560
Se2 0.00118 0.00014 -0.00270
Se3 0.00031 0.00215 0.00102
Se4 -0.00289 -0.00054 -0.00258
Se5 0.00772 0.00003 0.00620
Se6 -0.00320 -0.00114 -0.00226
Se7 0.00285 -0.00128 0.00216
Se8 0.00175 -0.00041 -0.00378
Ba1 0.00015 0.00117 0.00171
Ba2 0.00036 0.00064 -0.00340
Ba3 0.00001 -0.00119 0.00118
Ba4 0.00089 -0.00060 -0.00325
Ba5 0.00002 0.00746 0.00806
Ba6 -0.00023 -0.00312 0.00743
Ba7 0.00121 0.00770 -0.00536
Ba8 -0.00077 0.00121 -0.00299
Ba9 0.00009 -0.00517 -0.00235
Ba10 -0.00143 -0.00046 -0.00238
Eu1 0.00286 0.00023 -0.00726
Eu2 -0.00036 0.00080 0.00014
Eu3 -0.00016 -0.00048 -0.00531
Eu4 -0.00086 0.00054 -0.00116

O19 moved by 0.00468 0.00000 -0.01425; energy -156771.332390
O1 -0.00125 -0.00027 -0.00171
O2 0.00093 -0.00049 -0.00174
O3 0.00016 -0.00114 -0.00162
O4 0.00041 0.00084 -0.00135
O5 0.00068 0.00043 -0.00093
O6 0.01461 -0.00050 -0.00559
O7 -0.00080 -0.00118 -0.00424
O8 -0.00073 0.00031 0.00059
O9 -0.00151 0.00093 -0.00168
O10 -0.03931 -0.00133 -0.00388
O11 0.00022 0.00025 -0.00208
O12 0.00118 -0.00011 -0.00121
O13 0.00081 -0.00030 0.00050
O14 0.00224 -0.00107 -0.00247
O15 0.00743 0.00035 -0.00079
O16 0.00010 0.00015 0.00035
O17 0.00006 0.00017 0.00106
O18 -0.00317 0.00039 -0.00160
O19 -0.03540 -0.00188 0.05457
O20 -0.00060 -0.00017 -0.00152
O21 -0.00042 0.00078 -0.00086
O22 0.00404 0.00230 0.00072
O23 0.00007 0.00134 0.00025
O24 -0.00084 0.00084 0.00248
O25 -0.00011 0.00035 -0.00097
O26 -0.00010 -0.00099 0.00129
O27 0.00001 -0.00173 -0.00170
O28 -0.01291 0.00234 0.01088
O29 0.00042 0.00130 -0.00235
O30 0.00019 0.00026 0.00024
O31 -0.00117 -0.00064 -0.00203
O32 -0.00018 -0.00043 -0.00357
Se1 0.07710 0.00296 -0.04357
Se2 0.00025 -0.00087 -0.00064
Se3 0.00004 0.00071 -0.00163
Se4 0.00118 -0.00193 -0.00005
Se5 -0.00919 -0.00075 -0.00287
Se6 0.00029 -0.00104 0.00020
Se7 -0.00111 -0.00124 0.00044
Se8 -0.00207 0.00323 0.00439
Ba1 -0.00031 -0.00112 0.00073
Ba2 -0.00022 -0.00058 0.00093
Ba3 -0.00097 0.00109 0.00023
Ba4 0.00003 0.00051 0.00178
Ba5 -0.00095 -0.00690 -0.00984
Ba6 0.00139 0.00344 -0.00560
Ba7 -0.00032 -0.00594 0.00719
Ba8 -0.00010 0.00055 0.00108
Ba9 0.00151 0.00534 0.00230
Ba10 -0.00014 0.00057 0.00240
Eu1 -0.00010 0.00062 0.00385
Eu2 -0.00242 0.00003 0.00326
Eu3 0.00013 0.00065 0.00529
Eu4 0.00093 -0.00038 0.00108

O21 moved by 0.01500 0.00000 0.00001; energy -156771.332377
O1 -0.00259 -0.00046 0.00117
O2 0.00041 -0.00052 0.00030
O3 0.00355 -0.00128 0.00170
O4 0.00058 0.00105 0.00132
O5 -0.00118 0.00093 0.00084
O6 0.00126 0.00083 0.00021
O7 0.00199 -0.00172 0.00337
O8 -0.00045 0.00031 0.00029
O9 -0.00051 0.00182 0.00001
O10 -0.00078 0.00021 0.00061
O11 -0.01093 -0.00006 0.01109
O12 0.00050 -0.00053 -0.00141
O13 0.00026 -0.00032 0.00000
O14 0.00513 0.00160 -0.00041
O15 0.00009 0.00016 -0.00127
O16 0.00186 -0.00067 0.00005
O17 0.00074 0.00163 0.00097
O18 -0.00988 -0.04600 0.00813
O19 0.00002 -0.00146 0.00069
O20 -0.00190 0.00657 0.00001
O21 -0.06455 -0.01454 -0.00596
O22 -0.00015 0.00026 -0.00091
O23 0.00305 0.00161 -0.00002
O24 0.00051 0.00084 0.00059
O25 -0.00139 0.00487 -0.00079
O26 -0.00128 0.00015 0.00092
O27 0.00178 0.00083 -0.00043
O28 0.00176 -0.00068 0.00170
O29 0.00075 -0.00022 0.00094
O30 -0.00023 0.00200 -0.00073
O31 -0.00115 -0.00171 -0.00086
O32 0.00033 0.00046 0.00022
Se1 -0.00048 0.00022 0.00044
Se2 -0.00259 -0.00221 -0.00128
Se3 0.00095 0.00045 -0.00066
Se4 0.07422 0.05251 -0.01157
Se5 0.00035 -0.00039 0.00201
Se6 0.00446 -0.00639 0.00048
Se7 -0.00125 -0.00186 0.00048
Se8 -0.00737 0.00036 0.00022
Ba1 -0.00017 -0.00030 0.00112
Ba2 -0.00203 0.00243 -0.00628
Ba3 -0.00056 0.00033 0.00086
Ba4 -0.00074 -0.00213 -0.00259
Ba5 -0.00039 0.00040 -0.00127
Ba6 0.00383 -0.00139 0.00082
Ba7 0.00051 0.00065 0.00006
Ba8 0.00253 0.00081 0.00054
Ba9 0.00087 0.00024 -0.00186
Ba10 0.00031 -0.00047 0.00072
Eu1 0.00007 0.00033 -0.00211
Eu2 -0.00296 0.00041 0.00157
Eu3 0.00117 0.00013 -0.00335
Eu4 0.00164 -0.00003 -0.00071

O21 moved by -0.01500 0.00000 -0.00001; energy -156771.332369
O1 0.00062 0.00101 -0.00207
O2 -0.00017 -0.00121 -0.00026
O3 -0.00377 -0.00042 -0.00172
O4 0.00137 -0.00058 -0.00046
O5 0.00302 -0.00001 0.00098
O6 0.00160 0.00091 -0.00003
O7 -0.00284 0.00035 0.00066
O8 -0.00074 0.00038 -0.00170
O9 -0.00234 -0.00011 -0.00016
O10 -0.00106 0.00078 -0.00244
O11 0.01209 0.00056 -0.01011
O12 0.00037 -0.00086 -0.00262
O13 0.00107 -0.00063 0.00004
O14 -0.00640 -0.00246 0.00037
O15 0.00076 0.00012 -0.00068
O16 -0.00273 0.00092 0.00191
O17 -0.00265 -0.00189 -0.00182
O18 0.01166 0.04637 -0.00744
O19 -0.00248 0.00083 -0.00109
O20 0.00436 -0.00730 0.00040
O21 0.06593 0.01728 0.00548
O22 0.00074 -0.00013 -0.00108
O23 -0.00365 -0.00150 0.00204
O24 -0.00059 -0.00019 0.00006
O25 0.00245 -0.00431 0.00001
O26 0.00177 -0.00135 -0.00109
O27 -0.00223 -0.00200 0.00059
O28 -0.00288 0.00139 -0.00093
O29 0.00050 -0.00010 -0.00071
O30 0.00054 -0.00205 0.00271
O31 -0.00008 0.00143 0.00062
O32 -0.00066 -0.00046 -0.00219
Se1 0.00340 -0.00244 0.00164
Se2 0.00402 0.00155 -0.00208
Se3 -0.00059 0.00243 0.00007
Se4 -0.07660 -0.05745 0.00932
Se5 -0.00178 -0.00033 0.00131
Se6 -0.00738 0.00449 -0.00254
Se7 0.00297 -0.00060 0.00215
Se8 0.00694 0.00248 0.00040
Ba1 0.00004 0.00036 0.00134
Ba2 0.00235 -0.00243 0.00391
Ba3 -0.00035 -0.00043 0.00061
Ba4 0.00170 0.00211 0.00113
Ba5 -0.00068 0.00010 -0.00055
Ba6 -0.00328 0.00176 0.00050
Ba7 0.00035 0.00111 0.00185
Ba8 -0.00358 0.00084 -0.00223
Ba9 0.00069 -0.00012 0.00184
Ba10 -0.00192 0.00066 -0.00064
Eu1 0.00270 0.00048 -0.00130
Eu2 0.00020 0.00046 0.00183
Eu3 -0.00121 0.00000 0.00355
Eu4 -0.00160 0.00023 0.00065

O21 moved by 0.00000 0.01500 0.00000; energy -156771.329300
O1 -0.00040 -0.00303 -0.00195
O2 -0.00039 0.00046 0.00087
O3 -0.00057 -0.00214 -0.00236
O4 0.00109 0.00459 0.00323
O5 0.00071 0.01259 -0.00624
O6 0.00119 0.00041 -0.00081
O7 -0.00097 -0.00249 0.00491
O8 -0.00067 0.00070 -0.00076
O9 -0.00177 0.00293 -0.00161
O10 -0.00099 0.00018 0.00081
O11 0.00097 0.01812 0.04523
O12 0.00090 0.00009 -0.00055
O13 -0.00001 0.00017 0.00085
O14 0.00185 -0.00284 0.00126
O15 0.00098 -0.00028 -0.00154
O16 -0.00211 0.00203 0.00025
O17 -0.00049 0.00149 -0.00021
O18 -0.03772 0.02381 -0.00801
O19 -0.00213 -0.00183 -0.00098
O20 0.00590 0.01379 0.00230
O21 -0.01735 -0.48223 0.00086
O22 0.00038 0.00020 -0.00187
O23 0.00051 0.00012 0.00090
O24 -0.00056 0.00162 0.00022
O25 0.00467 0.02038 -0.00419
O26 0.00044 0.00052 0.00240
O27 -0.00212 0.00087 0.00048
O28 0.00050 -0.00173 0.00115
O29 0.00052 0.00140 -0.00001
O30 0.00009 0.00162 -0.00039
O31 -0.00286 -0.00297 0.00053
O32 0.00228 -0.00066 0.00044
Se1 0.00181 0.00159 0.00115
Se2 0.00100 -0.00274 -0.00093
Se3 0.00026 -0.00152 -0.00269
Se4 0.05006 0.41539 -0.03472
Se5 -0.00111 0.00081 0.00362
Se6 -0.00276 -0.02100 0.00306
Se7 0.00093 -0.00285 0.00072
Se8 0.00312 0.00254 -0.00153
Ba1 0.00019 -0.00118 0.00075
Ba2 0.00553 0.00545 0.00477
Ba3 0.00000 0.00137 0.00030
Ba4 -0.00218 -0.00751 -0.00195
Ba5 0.00061 -0.00907 0.00232
Ba6 -0.00679 0.00964 -0.00402
Ba7 0.00021 -0.00036 0.00066
Ba8 -0.00555 0.00644 0.00504
Ba9 0.00021 0.00093 -0.00041
Ba10 0.00284 -0.00780 -0.00367
Eu1 0.00132 0.00268 -0.00266
Eu2 -0.00184 -0.00188 0.00208
Eu3 -0.00039 0.00426 -0.01168
Eu4 0.00065 -0.00306 0.00456

O21 moved by 0.00000 -0.01500 0.00000; energy -156771.329490
O1 -0.00154 0.00353 0.00103
O2 0.00061 -0.00217 -0.00081
O3 0.00031 0.00042 0.00228
O4 0.00086 -0.00405 -0.00228
O5 0.00114 -0.01179 0.00829
O6 0.00166 0.00132 0.00099
O7 0.00008 0.00108 -0.00087
O8 -0.00052 0.00000 -0.00063
O9 -0.00110 -0.00117 0.00145
O10 -0.00085 0.00081 -0.00256
O11 0.00028 -0.01703 -0.04288
O12 -0.00003 -0.00146 -0.00348
O13 0.00132 -0.00111 -0.00081
O14 -0.00329 0.00182 -0.00129
O15 -0.00011 0.00054 -0.00041
O16 0.00126 -0.00171 0.00171
O17 -0.00139 -0.00167 -0.00061
O18 0.03875 -0.02341 0.00858
O19 -0.00034 0.00114 0.00057
O20 -0.00369 -0.01469 -0.00198
O21 0.01460 0.44291 -0.00080
O22 0.00022 -0.00010 -0.00015
O23 -0.00109 0.00007 0.00110
O24 0.00048 -0.00094 0.00042
O25 -0.00367 -0.01981 0.00347
O26 0.00003 -0.00166 -0.00254
O27 0.00159 -0.00210 -0.00031
O28 -0.00156 0.00238 -0.00033
O29 0.00075 -0.00168 0.00025
O30 0.00019 -0.00158 0.00233
O31 0.00159 0.00263 -0.00076
O32 -0.00254 0.00063 -0.00238
Se1 0.00112 -0.00372 0.00091
Se2 0.00043 0.00196 -0.00240
Se3 0.00011 0.00432 0.00211
Se4 -0.04793 -0.37818 0.03056
Se5 -0.00032 -0.00146 -0.00030
Se6 0.00000 0.01888 -0.00526
Se7 0.00077 0.00034 0.00189
Se8 -0.00336 0.00040 0.00208
Ba1 -0.00031 0.00122 0.00170
Ba2 -0.00532 -0.00547 -0.00711
Ba3 -0.00090 -0.00146 0.00115
Ba4 0.00302 0.00742 0.00043
Ba5 -0.00159 0.00947 -0.00401
Ba6 0.00775 -0.00929 0.00577
Ba7 0.00065 0.00210 0.00124
Ba8 0.00463 -0.00478 -0.00685
Ba9 0.00133 -0.00081 0.00036
Ba10 -0.00432 0.00789 0.00365
Eu1 0.00145 -0.00181 -0.00076
Eu2 -0.00094 0.00269 0.00132
Eu3 0.00033 -0.00402 0.01163
Eu4 -0.00059 0.00318 -0.00467

O21 moved by -0.00468 0.00000 0.01425; energy -156771.332395
O1 -0.00013 0.00007 0.00249
O2 0.00010 -0.00097 0.00065
O3 -0.00130 -0.00060 0.00287
O4 0.00074 0.00077 0.00209
O5 0.00205 -0.00640 -0.00165
O6 0.00183 0.00093 0.00294
O7 -0.00229 0.00067 -0.00068
O8 -0.00054 0.00026 0.00118
O9 -0.00245 -0.00005 -0.00151
O10 -0.00097 0.00036 0.00111
O11 0.01295 0.04399 -0.00433
O12 0.00078 -0.00022 0.00027
O13 0.00000 -0.00003 0.00096
O14 -0.00325 -0.00031 -0.00199
O15 0.00001 -0.00028 0.00057
O16 -0.00062 -0.00016 0.00005
O17 -0.00019 0.00082 0.00028
O18 0.01217 0.00706 -0.01054
O19 -0.00054 -0.00085 0.00042
O20 0.00139 -0.00137 -0.00216
O21 0.01536 0.00725 -0.06039
O22 0.00046 -0.00081 0.00013
O23 -0.00066 0.00037 -0.00150
O24 0.00004 0.00026 0.00073
O25 0.00085 -0.00404 -0.00218
O26 0.00056 0.00191 0.00263
O27 -0.00014 -0.00115 -0.00080
O28 -0.00010 0.00002 0.00171
O29 0.00094 -0.00078 0.00077
O30 0.00029 -0.00219 0.00388
O31 -0.00100 0.00159 0.00214
O32 0.00050 0.00063 -0.00014
Se1 0.00141 -0.00036 -0.00070
Se2 0.00144 -0.00045 -0.00003
Se3 0.00029 -0.00175 -0.00220
Se4 -0.03373 -0.05328 0.06324
Se5 -0.00110 0.00084 -0.00188
Se6 -0.00190 0.00425 0.00457
Se7 0.00036 -0.00138 0.00002
Se8 0.00170 0.00144 0.00285
Ba1 0.00036 0.00034 -0.00072
Ba2 -0.00376 -0.00013 0.00060
Ba3 -0.00004 -0.00045 -0.00245
Ba4 -0.00010 0.00046 0.00177
Ba5 -0.00162 0.00179 -0.00095
Ba6 -0.00049 -0.00196 0.00592
Ba7 0.00004 0.00109 -0.00060
Ba8 -0.00050 0.00126 0.00146
Ba9 0.00025 -0.00004 -0.00246
Ba10 0.00038 -0.00004 0.00156
Eu1 0.00214 -0.00112 -0.00301
Eu2 -0.00022 0.00215 0.00014
Eu3 -0.00067 -0.00080 -0.00494
Eu4 -0.00107 0.00144 -0.00218

O21 moved by 0.00468 0.00000 -0.01425; energy -156771.332411
O1 -0.00181 0.00045 -0.00337
O2 0.00014 -0.00075 -0.00061
O3 0.00103 -0.00110 -0.00290
O4 0.00121 -0.00027 -0.00121
O5 -0.00021 0.00733 0.00344
O6 0.00102 0.00081 -0.00278
O7 0.00142 -0.00203 0.00467
O8 -0.00065 0.00043 -0.00257
O9 -0.00041 0.00176 0.00133
O10 -0.00086 0.00063 -0.00290
O11 -0.01158 -0.04268 0.00595
O12 0.00008 -0.00117 -0.00431
O13 0.00133 -0.00092 -0.00092
O14 0.00189 -0.00063 0.00194
O15 0.00085 0.00057 -0.00253
O16 -0.00025 0.00043 0.00191
O17 -0.00170 -0.00105 -0.00110
O18 -0.00998 -0.00749 0.01138
O19 -0.00191 0.00020 -0.00081
O20 0.00103 0.00063 0.00254
O21 -0.01462 -0.00422 0.05858
O22 0.00013 0.00097 -0.00213
O23 0.00005 -0.00023 0.00348
O24 -0.00012 0.00040 -0.00007
O25 0.00021 0.00461 0.00139
O26 -0.00010 -0.00313 -0.00282
O27 -0.00031 -0.00006 0.00095
O28 -0.00097 0.00068 -0.00091
O29 0.00031 0.00047 -0.00054
O30 0.00002 0.00215 -0.00189
O31 -0.00025 -0.00186 -0.00236
O32 -0.00081 -0.00063 -0.00182
Se1 0.00149 -0.00183 0.00276
Se2 0.00000 -0.00025 -0.00330
Se3 0.00008 0.00465 0.00161
Se4 0.03150 0.04817 -0.06536
Se5 -0.00032 -0.00159 0.00522
Se6 -0.00102 -0.00617 -0.00665
Se7 0.00133 -0.00109 0.00259
Se8 -0.00209 0.00141 -0.00222
Ba1 -0.00049 -0.00029 0.00318
Ba2 0.00391 0.00014 -0.00302
Ba3 -0.00088 0.00037 0.00391
Ba4 0.00103 -0.00051 -0.00322
Ba5 0.00056 -0.00127 -0.00087
Ba6 0.00145 0.00233 -0.00418
Ba7 0.00083 0.00066 0.00250
Ba8 -0.00075 0.00034 -0.00296
Ba9 0.00131 0.00015 0.00241
Ba10 -0.00196 0.00020 -0.00147
Eu1 0.00065 0.00194 -0.00038
Eu2 -0.00252 -0.00128 0.00326
Eu3 0.00061 0.00092 0.00505
Eu4 0.00110 -0.00124 0.00212

O22 moved by 0.01500 0.00000 0.00001; energy -156771.332199
O1 -0.00027 0.00013 -0.00091
O2 -0.00246 -0.00060 -0.00190
O3 -0.00066 -0.00098 -0.00019
O4 0.00482 0.00013 -0.00176
O5 0.00093 0.00049 0.00027
O6 -0.00825 0.01182 -0.00177
O7 -0.00071 -0.00042 0.00073
O8 0.00072 -0.00013 0.00063
O9 -0.00160 0.00083 -0.00102
O10 0.00162 0.00079 0.00059
O11 0.00047 0.00028 0.00028
O12 -0.00198 -0.00261 -0.00265
O13 -0.00161 0.00272 0.00078
O14 0.00010 -0.00017 -0.00004
O15 0.01483 -0.04445 -0.00291
O16 -0.00005 0.00004 0.00072
O17 0.00020 -0.00146 0.00030
O18 -0.00077 0.00120 -0.00032
O19 0.00950 0.00635 -0.00054
O20 -0.00035 -0.00161 -0.00070
O21 -0.00041 0.00041 -0.00030
O22 -0.08855 0.04983 0.00503
O23 -0.00029 -0.00033 0.00065
O24 0.00331 -0.00046 0.00105
O25 -0.00066 0.00067 -0.00053
O26 -0.00120 -0.00135 0.00047
O27 0.00158 0.00149 -0.00156
O28 0.00154 0.00223 0.00135
O29 0.00045 -0.00229 0.00174
O30 -0.00005 -0.00023 -0.00092
O31 -0.00028 -0.00027 -0.00225
O32 -0.00045 0.00188 0.00018
Se1 -0.00790 -0.00248 -0.00268
Se2 0.00047 0.00004 -0.00077
Se3 0.00626 0.00101 -0.00022
Se4 0.00103 -0.00129 -0.00133
Se5 0.06014 -0.02071 0.00130
Se6 0.00008 -0.00144 -0.00049
Se7 -0.00179 -0.00041 -0.00015
Se8 -0.00080 -0.00042 0.00094
Ba1 -0.00230 -0.00281 0.00769
Ba2 -0.00008 0.00012 -0.00104
Ba3 -0.00174 0.00330 0.00336
Ba4 0.00012 -0.00017 -0.00086
Ba5 0.00855 -0.00234 -0.00698
Ba6 0.00128 0.00019 0.00058
Ba7 0.00712 0.00108 0.00157
Ba8 -0.00026 0.00102 0.00005
Ba9 0.00090 0.00029 -0.00019
Ba10 -0.00044 -0.00007 0.00190
Eu1 0.00373 0.00099 -0.00015
Eu2 0.00086 0.00021 0.00223
Eu3 -0.00238 -0.00011 0.00033
Eu4 -0.00234 0.00008 0.00041

O22 moved by -0.01500 0.00000 -0.00001; energy -156771.332187
O1 -0.00168 0.00039 0.00002
O2 0.00268 -0.00116 0.00197
O3 0.00042 -0.00071 0.00017
O4 -0.00286 0.00038 0.00261
O5 0.00090 0.00051 0.00153
O6 0.01131 -0.00998 0.00225
O7 -0.00016 -0.00097 0.00333
O8 -0.00190 0.00084 -0.00205
O9 -0.00125 0.00091 0.00087
O10 -0.00347 0.00019 -0.00240
O11 0.00072 0.00040 0.00111
O12 0.00288 0.00127 -0.00137
O13 0.00292 -0.00365 -0.00075
O14 -0.00144 -0.00079 0.00000
O15 -0.01365 0.04369 0.00082
O16 -0.00082 0.00024 0.00124
O17 -0.00208 0.00126 -0.00114
O18 0.00268 -0.00145 0.00114
O19 -0.01220 -0.00718 0.00017
O20 0.00283 0.00099 0.00111
O21 0.00049 0.00025 -0.00036
O22 0.08988 -0.05087 -0.00670
O23 -0.00030 0.00048 0.00135
O24 -0.00340 0.00115 -0.00040
O25 0.00175 0.00001 -0.00026
O26 0.00166 0.00034 -0.00065
O27 -0.00207 -0.00272 0.00174
O28 -0.00263 -0.00159 -0.00057
O29 0.00082 0.00202 -0.00154
O30 0.00034 0.00024 0.00287
O31 -0.00101 -0.00005 0.00203
O32 0.00019 -0.00193 -0.00212
Se1 0.01085 0.00031 0.00480
Se2 0.00096 -0.00077 -0.00258
Se3 -0.00592 0.00173 -0.00035
Se4 -0.00274 -0.00118 -0.00125
Se5 -0.06212 0.02193 0.00167
Se6 -0.00301 -0.00074 -0.00158
Se7 0.00350 -0.00211 0.00278
Se8 0.00043 0.00332 -0.00036
Ba1 0.00247 0.00294 -0.00541
Ba2 0.00020 -0.00008 -0.00142
Ba3 0.00087 -0.00343 -0.00192
Ba4 0.00078 0.00009 -0.00060
Ba5 -0.00991 0.00298 0.00567
Ba6 -0.00030 0.00021 0.00124
Ba7 -0.00668 0.00078 -0.00007
Ba8 -0.00060 0.00071 -0.00196
Ba9 0.00059 -0.00024 0.00013
Ba10 -0.00111 0.00020 -0.00187
Eu1 -0.00093 -0.00013 -0.00341
Eu2 -0.00364 0.00061 0.00118
Eu3 0.00234 0.00031 -0.00027
Eu4 0.00240 0.00005 -0.00045

O22 moved by 0.00000 0.01500 0.00000; energy -156771.329872
O1 -0.00099 0.00159 0.00053
O2 -0.00003 -0.00451 -0.00170
O3 0.00000 0.00286 0.00214
O4 0.00098 -0.00093 -0.00117
O5 0.00080 0.00134 0.00300
O6 0.01301 0.01982 0.04056
O7 -0.00032 -0.00141 0.00447
O8 -0.00046 0.00214 -0.00302
O9 -0.00134 0.00130 0.00037
O10 -0.00283 -0.00134 0.00116
O11 0.00087 -0.00010 0.00032
O12 -0.00060 0.01168 -0.00775
O13 0.00354 0.00546 -0.00308
O14 -0.00134 -0.00130 -0.00011
O15 -0.03454 0.00510 0.01496
O16 -0.00037 0.00066 0.00156
O17 -0.00318 0.00265 -0.00086
O18 0.00258 -0.00261 -0.00011
O19 0.00144 -0.00276 -0.00169
O20 0.00139 0.00187 0.00160
O21 0.00024 0.00050 -0.00119
O22 0.04771 -0.39301 -0.01685
O23 0.00011 0.00158 0.00092
O24 -0.00159 0.00034 -0.00050
O25 0.00132 0.00100 0.00195
O26 -0.00008 0.02227 -0.00381
O27 -0.00244 -0.00410 0.00213
O28 -0.00176 0.00182 0.00048
O29 0.00030 0.00137 -0.00094
O30 0.00060 0.00168 0.00164
O31 -0.00271 -0.00045 0.00257
O32 0.00219 -0.00309 0.00011
Se1 0.00642 -0.00086 -0.00036
Se2 0.00080 -0.00203 -0.00261
Se3 -0.00072 -0.01647 0.00293
Se4 -0.00186 0.00015 0.00077
Se5 -0.02810 0.34607 -0.03271
Se6 -0.00230 -0.00359 -0.00381
Se7 0.00160 -0.00337 0.00356
Se8 -0.00016 0.00490 0.00003
Ba1 -0.00628 0.00852 0.00615
Ba2 -0.00015 -0.00091 -0.00202
Ba3 0.00137 -0.00981 -0.00188
Ba4 0.00029 0.00127 -0.00134
Ba5 0.00386 0.00626 -0.00355
Ba6 -0.00194 -0.00576 0.00413
Ba7 0.00505 0.00936 0.00687
Ba8 -0.00022 -0.00049 -0.00204
Ba9 -0.00185 -0.00794 -0.00027
Ba10 -0.00064 0.00130 -0.00123
Eu1 0.00332 0.00396 -0.01447
Eu2 -0.00263 -0.00215 0.00584
Eu3 0.00084 0.00199 -0.00140
Eu4 0.00081 -0.00177 -0.00029

O22 moved by 0.00000 -0.01500 0.00000; energy -156771.329691
O1 -0.00097 -0.00108 -0.00146
O2 0.00027 0.00279 0.00180
O3 -0.00023 -0.00460 -0.00223
O4 0.00097 0.00145 0.00210
O5 0.00103 -0.00036 -0.00122
O6 -0.01043 -0.01863 -0.04124
O7 -0.00055 0.00003 -0.00047
O8 -0.00072 -0.00148 0.00162
O9 -0.00151 0.00042 -0.00055
O10 0.00103 0.00236 -0.00292
O11 0.00031 0.00081 0.00106
O12 0.00141 -0.01286 0.00350
O13 -0.00209 -0.00635 0.00308
O14 0.00001 0.00036 0.00007
O15 0.03619 -0.00487 -0.01715
O16 -0.00050 -0.00039 0.00039
O17 0.00126 -0.00291 0.00004
O18 -0.00071 0.00243 0.00091
O19 -0.00374 0.00221 0.00129
O20 0.00107 -0.00256 -0.00119
O21 -0.00015 0.00020 0.00055
O22 -0.05325 0.42899 0.01590
O23 -0.00071 -0.00146 0.00109
O24 0.00153 0.00028 0.00115
O25 -0.00025 -0.00036 -0.00277
O26 0.00055 -0.02334 0.00359
O27 0.00197 0.00293 -0.00197
O28 0.00070 -0.00108 0.00033
O29 0.00094 -0.00172 0.00118
O30 -0.00029 -0.00170 0.00029
O31 0.00148 0.00016 -0.00282
O32 -0.00251 0.00313 -0.00207
Se1 -0.00364 -0.00136 0.00236
Se2 0.00063 0.00133 -0.00072
Se3 0.00105 0.01922 -0.00342
Se4 0.00019 -0.00270 -0.00338
Se5 0.03221 -0.38261 0.03620
Se6 -0.00061 0.00146 0.00173
Se7 0.00010 0.00095 -0.00095
Se8 -0.00021 -0.00206 0.00058
Ba1 0.00623 -0.00843 -0.00376
Ba2 0.00028 0.00096 -0.00043
Ba3 -0.00234 0.00977 0.00340
Ba4 0.00063 -0.00135 -0.00012
Ba5 -0.00501 -0.00571 0.00189
Ba6 0.00305 0.00617 -0.00242
Ba7 -0.00422 -0.00753 -0.00505
Ba8 -0.00065 0.00224 0.00015
Ba9 0.00349 0.00809 0.00025
Ba10 -0.00092 -0.00118 0.00128
Eu1 -0.00058 -0.00320 0.01117
Eu2 -0.00015 0.00304 -0.00237
Eu3 -0.00090 -0.00186 0.00146
Eu4 -0.00077 0.00198 0.00025

O22 moved by -0.00468 0.00000 0.01425; energy -156771.332280
O1 -0.00096 0.00035 0.00048
O2 -0.00003 -0.00170 0.00641
O3 0.00004 -0.00033 0.00168
O4 0.00012 0.00041 0.00467
O5 0.00101 0.00100 0.00427
O6 0.00675 0.03654 -0.00361
O7 -0.00024 -0.00096 0.00484
O8 -0.00070 0.00029 -0.00338
O9 -0.00131 0.00068 0.00243
O10 -0.00102 0.00174 -0.00429
O11 0.00063 0.00055 0.00453
O12 0.00071 -0.00529 -0.00518
O13 0.00214 -0.00265 -0.00226
O14 -0.00111 -0.00095 0.00081
O15 -0.00488 0.02982 -0.01199
O16 -0.00083 0.00033 0.00204
O17 -0.00285 0.00107 -0.00260
O18 0.00245 -0.00218 0.00280
O19 -0.00863 -0.00395 -0.00315
O20 0.00254 0.00142 0.00150
O21 0.00026 -0.00052 0.00082
O22 0.03435 -0.03233 -0.06948
O23 -0.00063 0.00029 0.00204
O24 -0.00208 0.00068 -0.00273
O25 0.00181 0.00197 0.00241
O26 0.00130 -0.00397 -0.00278
O27 -0.00248 -0.00335 0.00290
O28 -0.00166 -0.00077 -0.00102
O29 0.00112 -0.00113 0.00187
O30 -0.00031 -0.00081 0.00230
O31 -0.00161 0.00071 0.00148
O32 0.00072 0.00070 0.00097
Se1 0.00644 -0.00037 0.00598
Se2 0.00082 -0.00048 -0.00366
Se3 -0.00220 0.00528 0.00618
Se4 -0.00320 0.00017 -0.00570
Se5 -0.02275 -0.02991 0.06619
Se6 -0.00308 -0.00356 -0.00363
Se7 0.00316 -0.00175 0.00451
Se8 0.00020 0.00409 -0.00136
Ba1 0.00485 0.00167 -0.00004
Ba2 -0.00034 0.00004 -0.00333
Ba3 0.00024 -0.00146 0.00084
Ba4 0.00009 -0.00002 -0.00388
Ba5 -0.00906 0.00411 0.01242
Ba6 0.00228 0.00156 0.00077
Ba7 -0.00182 0.00174 0.00444
Ba8 -0.00005 0.00082 -0.00332
Ba9 -0.00056 -0.00095 0.00137
Ba10 -0.00029 -0.00011 -0.00424
Eu1 0.00202 -0.00195 -0.00804
Eu2 -0.00134 0.00293 -0.00072
Eu3 -0.00005 -0.00127 -0.00174
Eu4 0.00004 0.00181 -0.00181

O22 moved by 0.00468 0.00000 -0.01425; energy -156771.332317
O1 -0.00099 0.00017 -0.00136
O2 0.00025 -0.00003 -0.00644
O3 -0.00027 -0.00135 -0.00170
O4 0.00186 0.00009 -0.00380
O5 0.00083 0.00000 -0.00244
O6 -0.00412 -0.03513 0.00400
O7 -0.00063 -0.00044 -0.00077
O8 -0.00049 0.00043 0.00195
O9 -0.00155 0.00106 -0.00258
O10 -0.00083 -0.00077 0.00251
O11 0.00056 0.00013 -0.00311
O12 0.00017 0.00390 0.00115
O13 -0.00082 0.00172 0.00228
O14 -0.00022 -0.00001 -0.00084
O15 0.00574 -0.02970 0.01035
O16 -0.00004 -0.00005 -0.00007
O17 0.00094 -0.00125 0.00175
O18 -0.00053 0.00190 -0.00194
O19 0.00616 0.00326 0.00269
O20 -0.00005 -0.00203 -0.00108
O21 -0.00018 0.00117 -0.00148
O22 -0.03263 0.03023 0.06676
O23 0.00004 -0.00012 -0.00003
O24 0.00197 -0.00001 0.00335
O25 -0.00070 -0.00126 -0.00317
O26 -0.00083 0.00296 0.00258
O27 0.00197 0.00211 -0.00270
O28 0.00057 0.00147 0.00181
O29 0.00014 0.00083 -0.00163
O30 0.00061 0.00083 -0.00033
O31 0.00034 -0.00102 -0.00168
O32 -0.00100 -0.00072 -0.00289
Se1 -0.00349 -0.00180 -0.00392
Se2 0.00061 -0.00026 0.00030
Se3 0.00254 -0.00257 -0.00667
Se4 0.00144 -0.00261 0.00307
Se5 0.02121 0.03145 -0.06315
Se6 0.00015 0.00135 0.00154
Se7 -0.00143 -0.00077 -0.00187
Se8 -0.00055 -0.00117 0.00195
Ba1 -0.00474 -0.00152 0.00232
Ba2 0.00047 0.00000 0.00085
Ba3 -0.00112 0.00129 0.00059
Ba4 0.00082 -0.00005 0.00240
Ba5 0.00717 -0.00326 -0.01336
Ba6 -0.00128 -0.00118 0.00107
Ba7 0.00255 0.00009 -0.00262
Ba8 -0.00081 0.00092 0.00139
Ba9 0.00207 0.00100 -0.00142
Ba10 -0.00127 0.00024 0.00426
Eu1 0.00079 0.00286 0.00450
Eu2 -0.00142 -0.00213 0.00411
Eu3 0.00000 0.00146 0.00176
Eu4 0.00001 -0.00167 0.00175

O25 moved by 0.01500 0.00000 0.00001; energy -156771.332359
O1 -0.00127 0.00061 0.00020
O2 0.00341 -0.00152 -0.00200
O3 0.00035 -0.00072 0.00032
O4 -0.00170 -0.00035 0.00031
O5 -0.01087 -0.00182 0.00850
O6 0.00159 0.00114 0.00075
O7 0.00101 0.00036 0.00258
O8 -0.00048 0.00006 0.00071
O9 0.00142 -0.00046 0.00119
O10 -0.00083 0.00052 0.00005
O11 -0.00171 0.00087 0.00022
O12 0.00037 -0.00084 -0.00185
O13 0.00019 -0.00044 -0.00029
O14 0.00162 -0.00161 -0.00099
O15 0.00002 0.00025 -0.00091
O16 0.00496 0.00243 0.00044
O17 0.00018 -0.00085 0.00048
O18 -0.00171 0.00693 0.00055
O19 0.00037 0.00080 0.00100
O20 -0.00660 -0.04747 0.01063
O21 -0.00189 0.00443 -0.00061
O22 -0.00090 0.00085 -0.00008
O23 0.00181 0.00131 0.00051
O24 0.00226 -0.00068 0.00153
O25 -0.06752 -0.00291 -0.00636
O26 -0.00027 -0.00044 0.00005
O27 0.00324 0.00037 -0.00084
O28 -0.00004 0.00074 0.00068
O29 0.00115 0.00134 0.00261
O30 -0.00031 -0.00026 0.00107
O31 -0.00087 0.00059 -0.00057
O32 -0.00016 -0.00251 0.00189
Se1 -0.00037 -0.00149 0.00024
Se2 -0.00679 -0.00139 -0.00179
Se3 0.00150 0.00143 -0.00005
Se4 0.00492 -0.00602 -0.00009
Se5 -0.00001 -0.00136 0.00127
Se6 0.07121 0.04370 -0.01092
Se7 -0.00092 -0.00007 0.00081
Se8 -0.00374 0.00039 0.00035
Ba1 0.00003 0.00028 0.00156
Ba2 -0.00078 -0.00137 -0.00263
Ba3 -0.00053 -0.00032 0.00057
Ba4 0.00682 0.00257 -0.00140
Ba5 -0.00194 -0.00178 -0.00467
Ba6 0.00041 0.00093 0.00020
Ba7 0.00027 0.00097 -0.00077
Ba8 0.00025 0.00060 -0.00018
Ba9 0.00081 -0.00002 -0.00102
Ba10 0.00220 0.00137 0.00050
Eu1 -0.00070 -0.00032 -0.00194
Eu2 -0.00307 0.00114 0.00124
Eu3 0.00204 -0.00011 -0.00049
Eu4 0.00160 0.00019 -0.00255

O25 moved by -0.01500 0.00000 -0.00001; energy -156771.332339
O1 -0.00070 -0.00014 -0.00114
O2 -0.00319 -0.00018 0.00208
O3 -0.00058 -0.00101 -0.00037
O4 0.00367 0.00090 0.00060
O5 0.01270 0.00260 -0.00716
O6 0.00127 0.00058 -0.00059
O7 -0.00188 -0.00177 0.00146
O8 -0.00071 0.00064 -0.00214
O9 -0.00425 0.00222 -0.00136
O10 -0.00101 0.00047 -0.00184
O11 0.00291 -0.00028 0.00120
O12 0.00051 -0.00055 -0.00216
O13 0.00112 -0.00051 0.00034
O14 -0.00295 0.00063 0.00095
O15 0.00085 0.00002 -0.00105
O16 -0.00577 -0.00207 0.00150
O17 -0.00206 0.00065 -0.00131
O18 0.00361 -0.00722 0.00028
O19 -0.00284 -0.00148 -0.00141
O20 0.00896 0.04747 -0.01041
O21 0.00195 -0.00391 -0.00002
O22 0.00151 -0.00072 -0.00193
O23 -0.00237 -0.00115 0.00149
O24 -0.00238 0.00138 -0.00091
O25 0.06932 0.00576 0.00523
O26 0.00074 -0.00076 -0.00021
O27 -0.00371 -0.00159 0.00100
O28 -0.00104 -0.00007 0.00011
O29 0.00007 -0.00160 -0.00237
O30 0.00064 0.00027 0.00087
O31 -0.00038 -0.00092 0.00035
O32 -0.00015 0.00246 -0.00380
Se1 0.00329 -0.00067 0.00183
Se2 0.00814 0.00065 -0.00152
Se3 -0.00113 0.00144 -0.00058
Se4 -0.00660 0.00380 -0.00250
Se5 -0.00142 0.00066 0.00207
Se6 -0.07462 -0.04830 0.00929
Se7 0.00263 -0.00245 0.00182
Se8 0.00337 0.00252 0.00024
Ba1 -0.00016 -0.00024 0.00090
Ba2 0.00096 0.00147 0.00018
Ba3 -0.00037 0.00025 0.00090
Ba4 -0.00548 -0.00277 0.00026
Ba5 0.00059 0.00216 0.00264
Ba6 0.00061 -0.00043 0.00154
Ba7 0.00059 0.00077 0.00268
Ba8 -0.00117 0.00121 -0.00169
Ba9 0.00074 0.00014 0.00099
Ba10 -0.00398 -0.00141 -0.00018
Eu1 0.00346 0.00120 -0.00149
Eu2 0.00029 -0.00033 0.00216
Eu3 -0.00209 0.00031 0.00052
Eu4 -0.00153 -0.00007 0.00265

O25 moved by 0.00000 0.01500 0.00000; energy -156771.329468
O1 -0.00050 0.00444 0.00213
O2 0.00184 -0.00243 -0.00281
O3 -0.00007 0.00045 0.00073
O4 0.00016 -0.00326 -0.00200
O5 0.00027 0.02037 0.04577
O6 0.00183 0.00162 0.00107
O7 -0.00063 0.00132 0.00069
O8 -0.00063 -0.00005 0.00064
O9 -0.00191 -0.00137 0.00304
O10 -0.00098 0.00086 -0.00121
O11 0.00066 0.01173 -0.00498
O12 0.00017 -0.00111 -0.00333
O13 0.00130 -0.00102 -0.00065
O14 -0.00253 0.00178 -0.00054
O15 -0.00010 0.00070 -0.00025
O16 0.00171 -0.00228 0.00253
O17 -0.00214 -0.00136 -0.00139
O18 0.00546 0.01328 0.00255
O19 -0.00111 0.00104 -0.00017
O20 -0.03845 0.02044 -0.01092
O21 0.00459 0.02037 -0.00334
O22 0.00063 0.00077 0.00082
O23 -0.00223 0.00150 0.00156
O24 0.00100 -0.00174 0.00103
O25 -0.00450 -0.45950 0.01581
O26 0.00033 -0.00044 -0.00113
O27 -0.00007 -0.00072 0.00046
O28 -0.00094 0.00157 0.00038
O29 0.00288 -0.00325 -0.00025
O30 -0.00199 -0.00066 0.00272
O31 -0.00053 0.00190 -0.00035
O32 -0.00026 0.00209 -0.00278
Se1 0.00178 -0.00252 0.00059
Se2 0.00408 0.00098 -0.00386
Se3 -0.00030 0.00266 0.00218
Se4 -0.00258 -0.02129 0.00147
Se5 -0.00074 -0.00272 -0.00030
Se6 0.03912 0.39335 -0.04610
Se7 0.00146 0.00148 0.00162
Se8 0.00045 -0.00073 0.00074
Ba1 0.00039 0.00124 0.00116
Ba2 -0.00299 -0.00646 -0.00258
Ba3 -0.00032 -0.00149 0.00037
Ba4 0.00511 0.00574 0.00537
Ba5 -0.00725 0.00969 -0.00576
Ba6 0.00179 -0.00924 0.00376
Ba7 0.00002 0.00206 0.00113
Ba8 0.00300 -0.00715 -0.00408
Ba9 0.00052 -0.00085 -0.00002
Ba10 -0.00628 0.00552 0.00577
Eu1 0.00171 -0.00213 -0.00103
Eu2 -0.00058 0.00289 0.00097
Eu3 -0.00022 -0.00331 0.00469
Eu4 -0.00141 0.00530 -0.01190

O25 moved by 0.00000 -0.01500 0.00000; energy -156771.329649
O1 -0.00145 -0.00390 -0.00299
O2 -0.00159 0.00071 0.00284
O3 -0.00016 -0.00216 -0.00077
O4 0.00178 0.00377 0.00286
O5 0.00161 -0.01885 -0.04304
O6 0.00102 0.00012 -0.00091
O7 -0.00024 -0.00268 0.00334
O8 -0.00056 0.00074 -0.00201
O9 -0.00096 0.00307 -0.00319
O10 -0.00085 0.00014 -0.00058
O11 0.00054 -0.01122 0.00661
O12 0.00070 -0.00029 -0.00069
O13 0.00003 0.00006 0.00070
O14 0.00123 -0.00269 0.00050
O15 0.00096 -0.00040 -0.00171
O16 -0.00268 0.00249 -0.00056
O17 0.00024 0.00110 0.00055
O18 -0.00381 -0.01371 -0.00179
O19 -0.00135 -0.00165 -0.00024
O20 0.04006 -0.02056 0.01102
O21 -0.00459 -0.01981 0.00275
O22 -0.00004 -0.00059 -0.00280
O23 0.00159 -0.00139 0.00046
O24 -0.00107 0.00237 -0.00036
O25 0.00428 0.42197 -0.01440
O26 0.00014 -0.00079 0.00095
O27 -0.00040 -0.00043 -0.00029
O28 -0.00014 -0.00087 0.00042
O29 -0.00160 0.00291 0.00046
O30 0.00227 0.00064 -0.00075
O31 -0.00074 -0.00218 0.00013
O32 -0.00002 -0.00204 0.00081
Se1 0.00113 0.00033 0.00147
Se2 -0.00254 -0.00163 0.00047
Se3 0.00067 0.00027 -0.00278
Se4 0.00101 0.01889 -0.00420
Se5 -0.00068 0.00196 0.00365
Se6 -0.03962 -0.35774 0.04112
Se7 0.00026 -0.00391 0.00099
Se8 -0.00081 0.00354 -0.00015
Ba1 -0.00051 -0.00120 0.00129
Ba2 0.00305 0.00650 0.00008
Ba3 -0.00058 0.00141 0.00108
Ba4 -0.00417 -0.00593 -0.00673
Ba5 0.00610 -0.00933 0.00393
Ba6 -0.00070 0.00964 -0.00190
Ba7 0.00084 -0.00031 0.00077
Ba8 -0.00379 0.00887 0.00212
Ba9 0.00103 0.00097 -0.00002
Ba10 0.00465 -0.00547 -0.00565
Eu1 0.00107 0.00294 -0.00238
Eu2 -0.00218 -0.00202 0.00244
Eu3 0.00015 0.00343 -0.00469
Eu4 0.00144 -0.00504 0.01175

O25 moved by -0.00468 0.00000 0.01425; energy -156771.332375
O1 -0.00052 0.00060 0.00114
O2 -0.00236 -0.00009 0.00440
O3 -0.00034 -0.00107 0.00043
O4 0.00210 0.00014 0.00487
O5 0.01209 0.04283 -0.00730
O6 0.00180 0.00121 0.00225
O7 -0.00175 -0.00210 0.00017
O8 -0.00068 0.00027 0.00130
O9 -0.00339 0.00266 -0.00292
O10 -0.00094 0.00032 0.00108
O11 0.00158 -0.00545 -0.00249
O12 0.00084 -0.00064 0.00110
O13 0.00037 -0.00081 0.00163
O14 -0.00102 -0.00091 -0.00110
O15 -0.00010 0.00041 -0.00008
O16 -0.00284 0.00042 -0.00117
O17 -0.00030 -0.00054 0.00025
O18 0.00147 -0.00158 -0.00212
O19 -0.00041 0.00047 0.00043
O20 0.01415 0.00458 -0.01006
O21 0.00025 -0.00467 -0.00214
O22 0.00053 0.00206 0.00145
O23 -0.00002 -0.00039 0.00004
O24 0.00049 -0.00004 0.00167
O25 0.01675 0.01707 -0.06257
O26 0.00038 -0.00141 0.00112
O27 -0.00045 -0.00018 -0.00242
O28 -0.00042 0.00023 0.00088
O29 0.00125 0.00069 0.00152
O30 -0.00024 0.00084 0.00195
O31 -0.00084 -0.00149 0.00109
O32 0.00000 -0.00092 0.00035
Se1 0.00097 -0.00114 -0.00034
Se2 0.00242 -0.00074 0.00105
Se3 -0.00036 0.00253 -0.00410
Se4 -0.00125 0.00410 0.00435
Se5 -0.00073 -0.00297 -0.00021
Se6 -0.03380 -0.05737 0.06701
Se7 0.00087 -0.00054 -0.00047
Se8 0.00067 0.00133 0.00235
Ba1 0.00033 -0.00036 -0.00209
Ba2 -0.00050 0.00074 0.00109
Ba3 -0.00008 0.00031 -0.00113
Ba4 -0.00078 -0.00036 0.00349
Ba5 -0.00382 -0.00225 0.00205
Ba6 -0.00080 0.00213 0.00054
Ba7 0.00007 0.00072 -0.00157
Ba8 0.00040 0.00122 0.00057
Ba9 0.00029 0.00031 -0.00163
Ba10 -0.00164 -0.00134 0.00419
Eu1 0.00206 0.00232 -0.00337
Eu2 -0.00109 -0.00138 0.00054
Eu3 -0.00044 0.00191 -0.00206
Eu4 -0.00019 -0.00163 -0.00498

O25 moved by 0.00468 0.00000 -0.01425; energy -156771.332398
O1 -0.00143 -0.00011 -0.00205
O2 0.00256 -0.00161 -0.00430
O3 0.00011 -0.00066 -0.00048
O4 -0.00012 0.00038 -0.00390
O5 -0.01011 -0.04128 0.00926
O6 0.00105 0.00051 -0.00209
O7 0.00086 0.00068 0.00384
O8 -0.00051 0.00043 -0.00270
O9 0.00053 -0.00090 0.00271
O10 -0.00089 0.00066 -0.00286
O11 -0.00038 0.00608 0.00389
O12 0.00003 -0.00074 -0.00513
O13 0.00095 -0.00013 -0.00158
O14 -0.00031 -0.00004 0.00106
O15 0.00097 -0.00014 -0.00188
O16 0.00195 -0.00014 0.00311
O17 -0.00157 0.00033 -0.00107
O18 0.00040 0.00127 0.00293
O19 -0.00205 -0.00113 -0.00083
O20 -0.01139 -0.00543 0.01053
O21 -0.00019 0.00522 0.00149
O22 0.00004 -0.00194 -0.00346
O23 -0.00055 0.00052 0.00195
O24 -0.00056 0.00072 -0.00101
O25 -0.01508 -0.01425 0.06051
O26 0.00009 0.00024 -0.00128
O27 -0.00004 -0.00101 0.00257
O28 -0.00065 0.00045 -0.00008
O29 0.00000 -0.00099 -0.00130
O30 0.00055 -0.00084 -0.00001
O31 -0.00041 0.00115 -0.00131
O32 -0.00030 0.00092 -0.00230
Se1 0.00193 -0.00103 0.00240
Se2 -0.00101 0.00001 -0.00436
Se3 0.00073 0.00031 0.00350
Se4 -0.00046 -0.00635 -0.00696
Se5 -0.00069 0.00228 0.00355
Se6 0.03046 0.05293 -0.06847
Se7 0.00082 -0.00196 0.00307
Se8 -0.00103 0.00156 -0.00174
Ba1 -0.00047 0.00040 0.00454
Ba2 0.00065 -0.00066 -0.00354
Ba3 -0.00083 -0.00038 0.00260
Ba4 0.00173 0.00022 -0.00492
Ba5 0.00272 0.00262 -0.00389
Ba6 0.00182 -0.00162 0.00120
Ba7 0.00080 0.00102 0.00347
Ba8 -0.00129 0.00057 -0.00243
Ba9 0.00127 -0.00019 0.00159
Ba10 -0.00036 0.00125 -0.00375
Eu1 0.00073 -0.00145 -0.00005
Eu2 -0.00167 0.00219 0.00289
Eu3 0.00038 -0.00170 0.00210
Eu4 0.00024 0.00173 0.00499

O26 moved by 0.01500 0.00000 0.00001; energy -156771.332252
O1 0.00369 -0.00003 0.00098
O2 -0.00085 -0.00084 -0.00053
O3 -0.00212 -0.00072 0.00049
O4 0.00186 0.00021 -0.00048
O5 0.00073 0.00053 0.00054
O6 -0.00083 -0.00145 -0.00020
O7 -0.00055 -0.00083 0.00116
O8 0.00182 0.00045 0.00083
O9 -0.00165 0.00125 -0.00128
O10 0.00020 0.00022 0.00023
O11 0.00057 0.00025 0.00005
O12 -0.00909 0.00948 -0.00226
O13 0.01185 -0.04539 -0.00164
O14 -0.00016 -0.00054 -0.00030
O15 -0.00214 0.00310 -0.00025
O16 0.00039 0.00044 0.00087
O17 0.00952 0.00622 -0.00026
O18 -0.00045 -0.00124 -0.00044
O19 0.00032 -0.00156 0.00066
O20 -0.00050 0.00089 -0.00064
O21 -0.00148 0.00053 -0.00047
O22 -0.00115 -0.00016 -0.00037
O23 0.00152 0.00225 -0.00072
O24 0.00196 0.00217 0.00107
O25 0.00003 0.00044 -0.00042
O26 -0.08150 0.03852 0.00491
O27 -0.00011 -0.00096 -0.00027
O28 0.00293 0.00019 0.00132
O29 0.00041 0.00030 0.00014
O30 0.00037 -0.00099 -0.00195
O31 -0.00082 0.00098 -0.00250
O32 -0.00016 -0.00031 -0.00092
Se1 -0.00124 -0.00103 -0.00041
Se2 -0.00001 -0.00231 -0.00109
Se3 0.06041 -0.00700 -0.00276
Se4 0.00066 -0.00150 -0.00086
Se5 0.00547 -0.00102 0.00162
Se6 0.00066 -0.00101 -0.00091
Se7 -0.00841 -0.00276 -0.00213
Se8 -0.00065 0.00177 0.00113
Ba1 -0.00092 0.00284 0.00408
Ba2 -0.00011 -0.00001 -0.00139
Ba3 -0.00313 -0.00275 0.00695
Ba4 0.00033 0.00003 -0.00040
Ba5 -0.00012 -0.00002 -0.00104
Ba6 0.00920 -0.00200 -0.00394
Ba7 0.00036 0.00095 0.00066
Ba8 -0.00021 0.00073 0.00072
Ba9 0.00378 0.00038 -0.00134
Ba10 -0.00062 0.00015 0.00104
Eu1 0.00313 0.00080 -0.00123
Eu2 0.00060 0.00033 0.00275
Eu3 -0.00184 0.00069 0.00072
Eu4 -0.00200 -0.00062 0.00048

O26 moved by -0.01500 0.00000 -0.00001; energy -156771.332241
O1 -0.00567 0.00053 -0.00194
O2 0.00107 -0.00084 0.00060
O3 0.00191 -0.00103 -0.00052
O4 0.00009 0.00031 0.00138
O5 0.00111 0.00046 0.00124
O6 0.00371 0.00323 0.00036
O7 -0.00032 -0.00055 0.00289
O8 -0.00302 0.00023 -0.00225
O9 -0.00120 0.00047 0.00115
O10 -0.00203 0.00079 -0.00204
O11 0.00062 0.00045 0.00136
O12 0.01016 -0.01077 -0.00143
O13 -0.01027 0.04348 0.00157
O14 -0.00117 -0.00041 0.00027
O15 0.00298 -0.00281 -0.00171
O16 -0.00127 -0.00017 0.00109
O17 -0.01165 -0.00661 -0.00056
O18 0.00235 0.00104 0.00128
O19 -0.00277 0.00094 -0.00107
O20 0.00299 -0.00157 0.00103
O21 0.00157 0.00013 -0.00017
O22 0.00172 0.00048 -0.00166
O23 -0.00213 -0.00215 0.00275
O24 -0.00205 -0.00155 -0.00043
O25 0.00105 0.00025 -0.00039
O26 0.08265 -0.04122 -0.00490
O27 -0.00036 -0.00022 0.00043
O28 -0.00402 0.00052 -0.00053
O29 0.00089 -0.00061 0.00011
O30 -0.00010 0.00095 0.00390
O31 -0.00046 -0.00126 0.00226
O32 -0.00013 0.00033 -0.00102
Se1 0.00416 -0.00118 0.00249
Se2 0.00143 0.00163 -0.00226
Se3 -0.06045 0.01214 0.00186
Se4 -0.00238 -0.00099 -0.00177
Se5 -0.00692 0.00016 0.00176
Se6 -0.00357 -0.00116 -0.00112
Se7 0.01016 0.00030 0.00479
Se8 0.00029 0.00108 -0.00055
Ba1 0.00084 -0.00285 -0.00165
Ba2 0.00023 0.00007 -0.00108
Ba3 0.00250 0.00273 -0.00565
Ba4 0.00058 -0.00012 -0.00108
Ba5 -0.00099 0.00042 -0.00069
Ba6 -0.00853 0.00264 0.00617
Ba7 0.00044 0.00073 0.00123
Ba8 -0.00066 0.00102 -0.00263
Ba9 -0.00261 -0.00018 0.00097
Ba10 -0.00093 -0.00004 -0.00101
Eu1 -0.00035 0.00002 -0.00218
Eu2 -0.00333 0.00054 0.00051
Eu3 0.00178 -0.00057 -0.00066
Eu4 0.00204 0.00082 -0.00051

O26 moved by 0.00000 0.01500 0.00000; energy -156771.329812
O1 -0.00245 -0.00070 -0.00253
O2 0.00000 0.00327 0.00235
O3 0.00082 -0.00421 -0.00094
O4 0.00052 0.00162 0.00161
O5 0.00119 0.00001 0.00056
O6 -0.00028 0.01297 -0.00603
O7 -0.00037 -0.00028 0.00252
O8 -0.00246 -0.00146 0.00130
O9 -0.00142 0.00024 0.00246
O10 -0.00078 0.00212 -0.00317
O11 0.00053 0.00126 0.00298
O12 0.01109 0.01531 0.03946
O13 -0.03451 0.00608 0.01492
O14 -0.00052 0.00009 0.00062
O15 0.00338 0.00692 -0.00447
O16 -0.00109 -0.00069 0.00098
O17 0.00122 -0.00279 -0.00165
O18 0.00073 0.00208 0.00168
O19 -0.00367 0.00229 -0.00058
O20 0.00273 -0.00277 -0.00053
O21 0.00078 0.00140 0.00256
O22 -0.00056 0.02294 -0.00496
O23 -0.00240 -0.00344 0.00318
O24 -0.00145 0.00184 0.00044
O25 0.00070 0.00053 -0.00121
O26 0.03773 -0.40019 -0.02374
O27 0.00013 0.00094 -0.00003
O28 -0.00151 0.00017 -0.00036
O29 0.00330 -0.00055 0.00256
O30 -0.00205 -0.00221 0.00280
O31 -0.00031 0.00067 -0.00041
O32 -0.00035 0.00132 -0.00102
Se1 0.00214 -0.00308 0.00332
Se2 0.00072 0.00315 -0.00198
Se3 -0.01606 0.35607 -0.02738
Se4 -0.00142 -0.00437 -0.00429
Se5 -0.00080 -0.01900 0.00567
Se6 -0.00220 0.00039 0.00093
Se7 0.00647 -0.00122 -0.00010
Se8 -0.00015 -0.00023 -0.00068
Ba1 0.00192 -0.00953 -0.00184
Ba2 -0.00024 0.00101 -0.00193
Ba3 -0.00674 0.00922 0.00546
Ba4 0.00033 -0.00139 -0.00155
Ba5 -0.00311 -0.00596 0.00215
Ba6 0.00517 0.00616 -0.00251
Ba7 -0.00183 -0.00705 0.00061
Ba8 -0.00024 0.00233 -0.00225
Ba9 0.00607 0.00839 0.00580
Ba10 -0.00048 -0.00112 -0.00105
Eu1 0.00053 -0.00213 0.00251
Eu2 0.00102 0.00338 -0.01070
Eu3 0.00007 -0.00180 -0.00021
Eu4 0.00013 0.00198 -0.00130

O26 moved by 0.00000 -0.01500 0.00000; energy -156771.329647
O1 0.00053 0.00121 0.00168
O2 0.00024 -0.00500 -0.00235
O3 -0.00107 0.00250 0.00093
O4 0.00144 -0.00111 -0.00073
O5 0.00064 0.00099 0.00121
O6 0.00306 -0.01104 0.00596
O7 -0.00050 -0.00111 0.00149
O8 0.00130 0.00219 -0.00268
O9 -0.00144 0.00150 -0.00266
O10 -0.00106 -0.00115 0.00138
O11 0.00066 -0.00058 -0.00159
O12 -0.01047 -0.01711 -0.04436
O13 0.03664 -0.00715 -0.01509
O14 -0.00081 -0.00105 -0.00066
O15 -0.00240 -0.00655 0.00246
O16 0.00022 0.00098 0.00097
O17 -0.00293 0.00267 0.00083
O18 0.00116 -0.00234 -0.00083
O19 0.00118 -0.00297 0.00019
O20 -0.00029 0.00217 0.00089
O21 -0.00071 -0.00078 -0.00324
O22 0.00113 -0.02267 0.00289
O23 0.00181 0.00359 -0.00119
O24 0.00138 -0.00112 0.00022
O25 0.00038 0.00019 0.00042
O26 -0.04223 0.43563 0.02551
O27 -0.00061 -0.00215 0.00020
O28 0.00045 0.00046 0.00115
O29 -0.00209 0.00027 -0.00237
O30 0.00237 0.00224 -0.00085
O31 -0.00093 -0.00100 0.00018
O32 0.00004 -0.00135 -0.00095
Se1 0.00076 0.00097 -0.00126
Se2 0.00071 -0.00389 -0.00135
Se3 0.02082 -0.38990 0.02611
Se4 -0.00028 0.00194 0.00166
Se5 -0.00065 0.01813 -0.00222
Se6 -0.00068 -0.00264 -0.00298
Se7 -0.00490 -0.00132 0.00266
Se8 -0.00022 0.00311 0.00128
Ba1 -0.00211 0.00962 0.00438
Ba2 0.00038 -0.00096 -0.00052
Ba3 0.00591 -0.00925 -0.00406
Ba4 0.00058 0.00131 0.00010
Ba5 0.00214 0.00637 -0.00400
Ba6 -0.00425 -0.00560 0.00439
Ba7 0.00276 0.00881 0.00133
Ba8 -0.00063 -0.00058 0.00036
Ba9 -0.00457 -0.00821 -0.00594
Ba10 -0.00108 0.00123 0.00111
Eu1 0.00223 0.00302 -0.00586
Eu2 -0.00383 -0.00261 0.01421
Eu3 -0.00012 0.00201 0.00027
Eu4 -0.00007 -0.00186 0.00127

O26 moved by -0.00468 0.00000 0.01425; energy -156771.332320
O1 -0.00065 0.00003 0.00341
O2 -0.00033 -0.00004 0.00168
O3 0.00028 -0.00147 0.00409
O4 0.00096 0.00046 0.00156
O5 0.00093 0.00068 0.00482
O6 0.00200 -0.00429 -0.00279
O7 -0.00037 -0.00077 0.00444
O8 -0.00087 0.00164 -0.00390
O9 -0.00126 0.00049 0.00258
O10 -0.00106 0.00047 -0.00317
O11 0.00071 0.00095 0.00417
O12 0.00749 0.03788 -0.00383
O13 -0.00265 0.02768 -0.01016
O14 -0.00101 -0.00036 0.00095
O15 0.00186 -0.00205 -0.00309
O16 -0.00091 -0.00022 0.00183
O17 -0.00764 -0.00338 -0.00359
O18 0.00177 0.00155 0.00154
O19 -0.00338 0.00078 -0.00240
O20 0.00271 -0.00249 0.00257
O21 0.00148 0.00263 0.00278
O22 0.00128 -0.00325 -0.00373
O23 -0.00245 -0.00259 0.00385
O24 -0.00116 -0.00062 -0.00095
O25 0.00082 -0.00068 0.00084
O26 0.03110 -0.03748 -0.06584
O27 -0.00061 -0.00036 0.00098
O28 -0.00251 0.00004 -0.00268
O29 0.00156 0.00035 0.00172
O30 -0.00087 0.00116 0.00371
O31 -0.00093 -0.00133 0.00214
O32 0.00024 -0.00044 0.00029
Se1 0.00386 -0.00092 0.00403
Se2 0.00121 0.00223 -0.00315
Se3 -0.02418 -0.02397 0.06376
Se4 -0.00231 -0.00440 -0.00383
Se5 -0.00306 0.00358 0.00810
Se6 -0.00393 0.00049 -0.00570
Se7 0.00561 -0.00044 0.00578
Se8 0.00001 0.00131 -0.00154
Ba1 0.00080 -0.00141 0.00107
Ba2 -0.00036 0.00001 -0.00430
Ba3 0.00412 0.00137 -0.00026
Ba4 0.00008 -0.00005 -0.00282
Ba5 0.00134 0.00164 -0.00080
Ba6 -0.00670 0.00306 0.01165
Ba7 -0.00088 -0.00046 0.00191
Ba8 -0.00008 0.00084 -0.00487
Ba9 -0.00276 0.00073 0.00265
Ba10 -0.00034 0.00001 -0.00239
Eu1 0.00125 0.00209 -0.00428
Eu2 -0.00088 -0.00117 -0.00491
Eu3 0.00034 0.00172 -0.00188
Eu4 0.00032 -0.00118 -0.00206

O26 moved by 0.00468 0.00000 -0.01425; energy -156771.332330
O1 -0.00128 0.00047 -0.00432
O2 0.00056 -0.00164 -0.00159
O3 -0.00052 -0.00027 -0.00416
O4 0.00098 0.00006 -0.00063
O5 0.00091 0.00030 -0.00301
O6 0.00086 0.00603 0.00296
O7 -0.00051 -0.00061 -0.00039
O8 -0.00033 -0.00097 0.00251
O9 -0.00159 0.00123 -0.00271
O10 -0.00078 0.00055 0.00136
O11 0.00048 -0.00024 -0.00273
O12 -0.00688 -0.03969 -0.00005
O13 0.00392 -0.02876 0.01052
O14 -0.00032 -0.00058 -0.00098
O15 -0.00100 0.00235 0.00111
O16 0.00004 0.00049 0.00013
O17 0.00575 0.00312 0.00271
O18 0.00014 -0.00174 -0.00070
O19 0.00090 -0.00140 0.00197
O20 -0.00022 0.00178 -0.00214
O21 -0.00137 -0.00193 -0.00339
O22 -0.00069 0.00358 0.00168
O23 0.00183 0.00268 -0.00181
O24 0.00106 0.00129 0.00160
O25 0.00026 0.00135 -0.00164
O26 -0.02959 0.03418 0.06492
O27 0.00014 -0.00081 -0.00081
O28 0.00141 0.00065 0.00346
O29 -0.00028 -0.00066 -0.00146
O30 0.00115 -0.00120 -0.00175
O31 -0.00033 0.00104 -0.00237
O32 -0.00053 0.00045 -0.00223
Se1 -0.00093 -0.00128 -0.00194
Se2 0.00023 -0.00289 -0.00019
Se3 0.02450 0.02915 -0.06454
Se4 0.00058 0.00188 0.00119
Se5 0.00161 -0.00446 -0.00464
Se6 0.00097 -0.00262 0.00362
Se7 -0.00385 -0.00204 -0.00318
Se8 -0.00037 0.00154 0.00211
Ba1 -0.00090 0.00138 0.00134
Ba2 0.00049 0.00004 0.00182
Ba3 -0.00479 -0.00136 0.00156
Ba4 0.00082 -0.00004 0.00134
Ba5 -0.00242 -0.00125 -0.00093
Ba6 0.00697 -0.00229 -0.00917
Ba7 0.00170 0.00214 -0.00002
Ba8 -0.00078 0.00091 0.00294
Ba9 0.00420 -0.00054 -0.00275
Ba10 -0.00121 0.00010 0.00241
Eu1 0.00153 -0.00129 0.00086
Eu2 -0.00186 0.00206 0.00820
Eu3 -0.00040 -0.00157 0.00192
Eu4 -0.00028 0.00137 0.00198

O29 moved by 0.01500 0.00000 0.00001; energy -156771.331439
O1 -0.00162 -0.02181 -0.00131
O2 0.01259 -0.02557 0.00300
O3 -0.00062 0.02415 -0.00076
O4 0.01584 0.02751 0.00009
O5 0.00433 -0.00144 0.01715
O6 0.00061 0.00094 0.00218
O7 -0.00013 -0.00037 -0.00054
O8 0.00255 -0.00142 -0.01670
O9 0.00241 0.00135 -0.01145
O10 -0.00133 0.00027 -0.00317
O11 0.00053 0.00035 0.00288
O12 0.00237 0.00015 0.01737
O13 0.00506 -0.00065 -0.00025
O14 -0.00214 0.00043 0.00076
O15 0.00135 0.00016 -0.00112
O16 -0.00325 0.00025 -0.00149
O17 -0.00429 -0.00059 -0.00130
O18 0.00178 -0.00011 0.00060
O19 -0.00209 -0.00040 -0.00029
O20 0.00474 -0.00059 0.00194
O21 0.00018 0.00022 0.00005
O22 0.00008 -0.00024 -0.00055
O23 0.00004 0.00218 0.00006
O24 -0.00056 0.00257 -0.00026
O25 0.00111 0.00259 0.00046
O26 -0.00001 0.00213 0.00082
O27 -0.00044 -0.00090 -0.00030
O28 -0.00078 0.00024 0.00008
O29 -0.19043 -0.00260 -0.00508
O30 0.06151 0.00118 -0.00007
O31 0.01063 -0.00016 -0.00020
O32 -0.01131 0.00025 -0.00125
Se1 0.00184 -0.00130 0.00221
Se2 0.00244 -0.00288 0.00467
Se3 -0.00421 -0.00146 -0.00686
Se4 -0.00135 -0.00157 -0.00246
Se5 -0.00168 -0.00073 0.00076
Se6 -0.00308 -0.00333 -0.00966
Se7 0.00304 -0.00332 0.00853
Se8 0.00164 0.00100 0.00142
Ba1 -0.00848 -0.00012 0.00176
Ba2 0.00996 0.00026 -0.00151
Ba3 -0.00532 0.00050 0.00170
Ba4 0.01093 -0.00010 -0.00137
Ba5 -0.00041 0.00008 -0.00110
Ba6 0.00055 0.00046 0.00076
Ba7 0.01368 0.00233 0.00026
Ba8 -0.00746 0.00097 -0.00072
Ba9 0.01266 0.00006 -0.00041
Ba10 -0.01013 0.00055 0.00037
Eu1 0.00144 0.00137 -0.00121
Eu2 0.03797 0.00505 0.00080
Eu3 0.00004 -0.00206 -0.00010
Eu4 0.03725 -0.00581 0.00079

O29 moved by -0.01500 0.00000 -0.00001; energy -156771.331419
O1 -0.00005 0.02270 0.00051
O2 -0.01233 0.02338 -0.00277
O3 0.00010 -0.02550 0.00057
O4 -0.01397 -0.02760 0.00071
O5 -0.00241 0.00244 -0.01567
O6 0.00219 0.00083 -0.00199
O7 -0.00080 -0.00102 0.00449
O8 -0.00362 0.00212 0.01557
O9 -0.00533 0.00041 0.01090
O10 -0.00044 0.00074 0.00141
O11 0.00071 0.00037 -0.00151
O12 -0.00167 -0.00159 -0.02120
O13 -0.00377 -0.00029 0.00029
O14 0.00071 -0.00132 -0.00072
O15 -0.00052 0.00012 -0.00082
O16 0.00221 -0.00002 0.00365
O17 0.00244 0.00036 0.00047
O18 0.00011 -0.00012 0.00023
O19 -0.00035 -0.00022 -0.00015
O20 -0.00230 -0.00007 -0.00156
O21 -0.00008 0.00046 -0.00071
O22 0.00046 0.00038 -0.00149
O23 -0.00067 -0.00202 0.00193
O24 0.00053 -0.00196 0.00090
O25 0.00001 -0.00198 -0.00123
O26 0.00046 -0.00329 -0.00100
O27 -0.00008 -0.00031 0.00047
O28 -0.00028 0.00047 0.00071
O29 0.19194 -0.00006 0.00458
O30 -0.06115 -0.00115 0.00207
O31 -0.01188 -0.00013 -0.00002
O32 0.01101 -0.00011 -0.00070
Se1 0.00104 -0.00090 -0.00015
Se2 -0.00075 0.00213 -0.00794
Se3 0.00458 0.00430 0.00631
Se4 -0.00040 -0.00093 -0.00016
Se5 0.00030 -0.00001 0.00263
Se6 0.00016 0.00124 0.00765
Se7 -0.00137 0.00090 -0.00597
Se8 -0.00190 0.00186 -0.00082
Ba1 0.00834 0.00025 0.00058
Ba2 -0.00984 -0.00003 -0.00105
Ba3 0.00443 -0.00067 -0.00031
Ba4 -0.01006 -0.00024 -0.00032
Ba5 -0.00062 0.00039 -0.00065
Ba6 0.00050 -0.00005 0.00103
Ba7 -0.01277 -0.00082 0.00186
Ba8 0.00661 0.00064 -0.00111
Ba9 -0.01112 0.00024 0.00049
Ba10 0.00861 -0.00034 -0.00023
Eu1 0.00147 -0.00052 -0.00221
Eu2 -0.03439 -0.00309 0.00289
Eu3 -0.00024 0.00222 0.00015
Eu4 -0.04378 0.00744 -0.00053

O29 moved by 0.00000 0.01500 0.00000; energy -156771.332453
O1 -0.00932 0.01346 0.00023
O2 -0.00984 -0.00147 -0.00031
O3 0.01063 0.01310 -0.00012
O4 0.01339 -0.00145 -0.00014
O5 -0.00018 -0.00164 -0.00413
O6 0.00111 0.00492 0.00087
O7 -0.00109 0.00077 0.00041
O8 -0.00168 -0.00198 0.00397
O9 -0.00130 -0.00095 -0.00104
O10 0.00086 0.00301 -0.00136
O11 0.00194 0.00288 0.00083
O12 0.00046 -0.00411 0.00089
O13 0.00114 -0.00117 0.00019
O14 -0.00193 0.00502 0.00049
O15 -0.00024 0.00099 -0.00048
O16 -0.00081 -0.00349 -0.00024
O17 -0.00104 -0.00112 0.00020
O18 0.00080 0.00039 0.00046
O19 -0.00011 0.00138 -0.00132
O20 0.00123 -0.00103 -0.00030
O21 -0.00004 0.00184 -0.00101
O22 -0.00185 0.00164 -0.00273
O23 -0.00019 -0.00029 0.00012
O24 0.00152 -0.00242 -0.00097
O25 0.00201 -0.00269 0.00095
O26 0.00071 -0.00106 0.00060
O27 -0.00135 0.00028 0.00096
O28 -0.00131 0.00234 0.00154
O29 -0.00060 -0.05426 -0.00062
O30 -0.00169 0.00214 0.00173
O31 -0.00060 0.00233 -0.00009
O32 -0.00014 0.01037 -0.00129
Se1 0.00030 -0.00371 0.00160
Se2 0.00094 0.00091 -0.00134
Se3 -0.00011 0.00203 -0.00061
Se4 -0.00132 -0.00339 -0.00207
Se5 0.00020 -0.00298 0.00123
Se6 -0.00162 0.00278 0.00126
Se7 0.00042 0.00202 -0.00058
Se8 0.00126 -0.00017 0.00092
Ba1 -0.00017 0.00133 0.00167
Ba2 0.00003 -0.00955 0.00962
Ba3 -0.00014 -0.00121 -0.00166
Ba4 0.00075 0.00473 -0.00083
Ba5 -0.00049 0.00120 -0.00002
Ba6 0.00056 -0.00065 0.00056
Ba7 0.00145 0.00596 0.00135
Ba8 -0.00055 -0.00003 0.00149
Ba9 -0.00019 -0.00756 -0.01067
Ba10 -0.00098 0.00069 -0.00038
Eu1 0.00391 -0.01043 -0.00204
Eu2 0.00851 0.02064 0.00157
Eu3 -0.00299 -0.01073 0.00038
Eu4 -0.01026 0.02048 0.00025

O29 moved by 0.00000 -0.01500 0.00000; energy -156771.332451
O1 0.00722 -0.01296 -0.00103
O2 0.01015 -0.00014 0.00047
O3 -0.01064 -0.01478 -0.00003
O4 -0.01161 0.00209 0.00096
O5 0.00202 0.00261 0.00602
O6 0.00179 -0.00317 -0.00067
O7 0.00021 -0.00217 0.00361
O8 0.00052 0.00266 -0.00548
O9 -0.00159 0.00269 0.00092
O10 -0.00272 -0.00203 -0.00042
O11 -0.00078 -0.00219 0.00055
O12 0.00042 0.00271 -0.00505
O13 0.00017 0.00022 -0.00017
O14 0.00063 -0.00598 -0.00054
O15 0.00112 -0.00072 -0.00149
O16 -0.00005 0.00377 0.00224
O17 -0.00086 0.00089 -0.00103
O18 0.00109 -0.00061 0.00037
O19 -0.00237 -0.00205 0.00094
O20 0.00124 0.00038 0.00071
O21 0.00011 -0.00119 0.00036
O22 0.00248 -0.00151 0.00074
O23 -0.00040 0.00040 0.00188
O24 -0.00162 0.00313 0.00163
O25 -0.00095 0.00342 -0.00176
O26 -0.00023 -0.00017 -0.00076
O27 0.00090 -0.00146 -0.00079
O28 0.00022 -0.00167 -0.00074
O29 0.00199 0.05513 0.00081
O30 0.00197 -0.00225 0.00017
O31 -0.00062 -0.00261 -0.00013
O32 -0.00019 -0.01049 -0.00065
Se1 0.00265 0.00155 0.00045
Se2 0.00049 -0.00159 -0.00204
Se3 0.00048 0.00086 0.00007
Se4 -0.00037 0.00093 -0.00052
Se5 -0.00167 0.00229 0.00211
Se6 -0.00131 -0.00500 -0.00337
Se7 0.00131 -0.00454 0.00323
Se8 -0.00166 0.00304 -0.00034
Ba1 0.00004 -0.00132 0.00082
Ba2 0.00010 0.00967 -0.01205
Ba3 -0.00076 0.00118 0.00316
Ba4 0.00010 -0.00527 -0.00112
Ba5 -0.00056 -0.00078 -0.00177
Ba6 0.00048 0.00112 0.00121
Ba7 -0.00061 -0.00475 0.00108
Ba8 -0.00030 0.00182 -0.00343
Ba9 0.00171 0.00779 0.01063
Ba10 -0.00054 -0.00060 0.00040
Eu1 -0.00122 0.01127 -0.00138
Eu2 -0.01134 -0.01999 0.00187
Eu3 0.00301 0.01089 -0.00033
Eu4 0.01033 -0.02050 -0.00028

O29 moved by -0.00468 0.00000 0.01425; energy -156771.332397
O1 -0.00096 0.00769 -0.00507
O2 -0.00297 0.00654 -0.00610
O3 -0.00050 -0.00898 -0.00556
O4 -0.00376 -0.00880 -0.00582
O5 0.00549 -0.00053 -0.00069
O6 0.00455 -0.00020 -0.00061
O7 -0.00144 -0.00062 0.00074
O8 -0.00789 0.00272 0.01049
O9 -0.00667 0.00011 0.00107
O10 -0.00291 -0.00091 -0.00040
O11 0.00266 0.00202 -0.00015
O12 0.00835 0.00150 0.00370
O13 0.00236 -0.00048 0.00079
O14 -0.00405 0.00221 0.00272
O15 0.00110 0.00006 -0.00094
O16 -0.00572 -0.00250 0.01191
O17 0.00124 0.00054 0.00250
O18 0.00166 -0.00027 0.00150
O19 -0.00110 -0.00113 0.00223
O20 0.00207 -0.00071 0.00220
O21 0.00078 0.00024 0.00047
O22 0.00192 -0.00083 0.00111
O23 -0.00243 -0.00315 0.00220
O24 -0.00058 -0.00099 0.00254
O25 0.00274 -0.00070 0.00152
O26 0.00033 0.00088 0.00124
O27 -0.00243 -0.00022 0.00172
O28 -0.00091 0.00061 0.00155
O29 0.05594 -0.00002 -0.04679
O30 -0.01970 -0.00036 0.00158
O31 -0.00422 -0.00015 -0.00201
O32 0.00310 0.00038 -0.00900
Se1 0.00199 -0.00050 -0.00109
Se2 0.00886 0.00306 -0.00633
Se3 -0.00111 -0.00017 -0.00464
Se4 -0.00255 -0.00165 -0.00305
Se5 -0.00222 0.00057 0.00014
Se6 -0.00352 0.00022 -0.00399
Se7 -0.00087 0.00005 -0.00618
Se8 0.00321 0.00140 -0.00023
Ba1 0.00263 0.00093 0.00311
Ba2 -0.00351 0.00931 -0.00105
Ba3 0.00120 -0.00128 0.00246
Ba4 -0.00309 -0.00460 0.00823
Ba5 -0.00072 0.00015 -0.00614
Ba6 0.00080 0.00017 -0.00351
Ba7 -0.00424 0.00263 0.01166
Ba8 0.00188 0.00169 0.00130
Ba9 -0.00330 -0.00903 0.00011
Ba10 0.00224 -0.00076 0.00202
Eu1 0.00100 0.00061 0.00288
Eu2 -0.00885 -0.00022 0.01574
Eu3 -0.00013 0.00066 0.00494
Eu4 -0.01574 0.00288 0.01298

O29 moved by 0.00468 0.00000 -0.01425; energy -156771.332401
O1 -0.00096 -0.00733 0.00423
O2 0.00308 -0.00814 0.00630
O3 0.00030 0.00716 0.00538
O4 0.00578 0.00947 0.00661
O5 -0.00369 0.00154 0.00252
O6 -0.00163 0.00194 0.00079
O7 0.00055 -0.00078 0.00331
O8 0.00656 -0.00196 -0.01177
O9 0.00386 0.00168 -0.00122
O10 0.00106 0.00189 -0.00142
O11 -0.00151 -0.00134 0.00157
O12 -0.00735 -0.00288 -0.00766
O13 -0.00102 -0.00047 -0.00077
O14 0.00274 -0.00319 -0.00276
O15 -0.00022 0.00022 -0.00104
O16 0.00491 0.00282 -0.01011
O17 -0.00311 -0.00076 -0.00334
O18 0.00024 0.00004 -0.00066
O19 -0.00137 0.00047 -0.00263
O20 0.00040 0.00006 -0.00178
O21 -0.00070 0.00042 -0.00111
O22 -0.00131 0.00097 -0.00312
O23 0.00186 0.00333 -0.00018
O24 0.00049 0.00164 -0.00189
O25 -0.00167 0.00140 -0.00231
O26 0.00014 -0.00206 -0.00142
O27 0.00197 -0.00098 -0.00154
O28 -0.00018 0.00008 -0.00077
O29 -0.05426 0.00060 0.04700
O30 0.01996 0.00026 0.00039
O31 0.00300 -0.00012 0.00179
O32 -0.00343 -0.00044 0.00707
Se1 0.00094 -0.00166 0.00317
Se2 -0.00752 -0.00382 0.00296
Se3 0.00147 0.00302 0.00410
Se4 0.00085 -0.00082 0.00044
Se5 0.00076 -0.00128 0.00323
Se6 0.00062 -0.00241 0.00190
Se7 0.00256 -0.00252 0.00876
Se8 -0.00359 0.00147 0.00077
Ba1 -0.00276 -0.00087 -0.00058
Ba2 0.00367 -0.00926 -0.00155
Ba3 -0.00210 0.00120 -0.00092
Ba4 0.00394 0.00408 -0.01027
Ba5 -0.00033 0.00030 0.00435
Ba6 0.00024 0.00026 0.00529
Ba7 0.00509 -0.00140 -0.00917
Ba8 -0.00273 0.00004 -0.00328
Ba9 0.00479 0.00916 0.00002
Ba10 -0.00377 0.00088 -0.00207
Eu1 0.00174 0.00023 -0.00630
Eu2 0.00614 0.00104 -0.01213
Eu3 0.00010 -0.00049 -0.00489
Eu4 0.01540 -0.00265 -0.01329

O30 moved by 0.01500 0.00000 0.00001; energy -156771.331450
O1 0.01131 0.02523 -0.00061
O2 -0.00080 0.02185 -0.00111
O3 0.01429 -0.02565 0.00294
O4 0.00030 -0.02439 -0.00005
O5 0.00318 0.00175 -0.01515
O6 0.00182 0.00080 -0.00225
O7 -0.00117 -0.00089 0.00425
O8 0.00422 0.00090 0.01694
O9 -0.00021 0.00107 0.01743
O10 -0.00098 0.00067 0.00120
O11 0.00034 0.00024 -0.00153
O12 0.00547 0.00017 -0.01369
O13 -0.00237 -0.00037 -0.00205
O14 0.00021 -0.00058 -0.00020
O15 -0.00111 0.00084 -0.00025
O16 0.00343 0.00017 0.00062
O17 0.00281 0.00041 0.00137
O18 0.00023 -0.00016 0.00035
O19 -0.00039 -0.00040 0.00004
O20 -0.00218 0.00001 -0.00090
O21 -0.00038 0.00028 -0.00030
O22 0.00013 0.00049 -0.00156
O23 -0.00059 -0.00227 0.00184
O24 0.00046 -0.00214 0.00119
O25 0.00004 -0.00184 -0.00098
O26 0.00050 -0.00281 -0.00108
O27 -0.00025 -0.00042 0.00049
O28 -0.00057 0.00046 0.00056
O29 0.06200 -0.00199 -0.00063
O30 -0.18866 -0.00139 -0.00358
O31 -0.01175 -0.00024 -0.00035
O32 0.01076 -0.00035 -0.00105
Se1 0.00104 -0.00071 -0.00018
Se2 -0.00362 0.00278 -0.00747
Se3 0.00216 0.00353 0.00698
Se4 -0.00049 -0.00065 -0.00014
Se5 0.00109 -0.00005 0.00275
Se6 0.00064 0.00112 0.00615
Se7 -0.00053 0.00114 -0.00769
Se8 -0.00126 0.00197 -0.00065
Ba1 0.01067 -0.00029 0.00100
Ba2 -0.00790 -0.00033 -0.00075
Ba3 0.01082 -0.00065 0.00067
Ba4 -0.00446 0.00032 0.00024
Ba5 -0.00059 0.00043 -0.00105
Ba6 0.00055 -0.00010 0.00069
Ba7 -0.00603 0.00058 0.00117
Ba8 0.01308 0.00112 -0.00240
Ba9 -0.00939 0.00000 0.00041
Ba10 0.00896 -0.00057 -0.00030
Eu1 0.00143 0.00252 -0.00191
Eu2 0.02874 0.00571 0.00554
Eu3 0.00020 -0.00114 0.00048
Eu4 0.04482 -0.00614 -0.00541

O30 moved by -0.01500 0.00000 -0.00001; energy -156771.331448
O1 -0.01321 -0.02421 -0.00018
O2 0.00129 -0.02392 0.00133
O3 -0.01457 0.02447 -0.00315
O4 0.00134 0.02449 0.00087
O5 -0.00147 -0.00072 0.01666
O6 0.00110 0.00096 0.00251
O7 0.00036 -0.00055 -0.00023
O8 -0.00547 -0.00016 -0.01803
O9 -0.00248 0.00070 -0.01777
O10 -0.00090 0.00030 -0.00295
O11 0.00081 0.00044 0.00289
O12 -0.00453 -0.00156 0.01002
O13 0.00385 -0.00055 0.00189
O14 -0.00150 -0.00037 0.00015
O15 0.00209 -0.00060 -0.00178
O16 -0.00424 0.00010 0.00132
O17 -0.00467 -0.00063 -0.00218
O18 0.00165 -0.00008 0.00050
O19 -0.00208 -0.00026 -0.00044
O20 0.00459 -0.00064 0.00129
O21 0.00040 0.00037 -0.00032
O22 0.00051 -0.00039 -0.00044
O23 0.00005 0.00247 0.00019
O24 -0.00055 0.00276 -0.00054
O25 0.00102 0.00250 0.00018
O26 0.00004 0.00165 0.00091
O27 -0.00022 -0.00079 -0.00032
O28 -0.00058 0.00021 0.00022
O29 -0.06075 0.00167 0.00084
O30 0.18841 0.00378 0.00699
O31 0.01052 -0.00020 0.00015
O32 -0.01108 0.00034 -0.00089
Se1 0.00191 -0.00142 0.00225
Se2 0.00504 -0.00355 0.00411
Se3 -0.00205 -0.00071 -0.00763
Se4 -0.00119 -0.00180 -0.00245
Se5 -0.00265 -0.00065 0.00059
Se6 -0.00351 -0.00327 -0.00815
Se7 0.00225 -0.00358 0.01026
Se8 0.00085 0.00091 0.00120
Ba1 -0.01079 0.00013 0.00155
Ba2 0.00803 0.00030 -0.00160
Ba3 -0.01168 0.00081 0.00102
Ba4 0.00536 -0.00031 -0.00163
Ba5 -0.00046 0.00003 -0.00073
Ba6 0.00049 0.00051 0.00107
Ba7 0.00688 0.00127 0.00066
Ba8 -0.01397 0.00080 0.00028
Ba9 0.01091 0.00002 -0.00056
Ba10 -0.01048 0.00056 0.00024
Eu1 0.00120 -0.00169 -0.00151
Eu2 -0.03756 -0.00626 -0.00280
Eu3 -0.00011 0.00131 -0.00045
Eu4 -0.03818 0.00504 0.00463

O30 moved by 0.00000 0.01500 0.00000; energy -156771.332435
O1 0.01041 -0.00021 -0.00152
O2 0.00891 0.01306 0.00045
O3 -0.01078 -0.00286 -0.00104
O4 -0.00881 0.01340 0.00160
O5 0.00128 -0.00250 0.00331
O6 0.00091 0.00214 -0.00056
O7 -0.00209 0.00280 0.00179
O8 -0.00072 -0.00303 -0.00317
O9 -0.00046 -0.00271 0.00546
O10 -0.00071 0.00300 -0.00242
O11 0.00085 0.00244 0.00208
O12 0.00105 -0.00283 -0.00502
O13 0.00065 -0.00474 -0.00106
O14 -0.00086 0.00023 0.00010
O15 -0.00144 0.00657 -0.00036
O16 -0.00022 -0.00083 0.00151
O17 -0.00153 -0.00076 -0.00075
O18 0.00043 0.00124 0.00049
O19 -0.00059 0.00058 -0.00027
O20 0.00215 -0.00148 0.00005
O21 0.00209 0.00197 -0.00195
O22 0.00006 0.00174 -0.00195
O23 -0.00221 -0.00303 -0.00036
O24 -0.00050 -0.00033 -0.00049
O25 0.00027 -0.00033 0.00040
O26 -0.00076 -0.00280 0.00084
O27 0.00008 0.00071 0.00066
O28 0.00197 0.00244 0.00220
O29 0.00181 0.00206 0.00013
O30 -0.00243 -0.05718 -0.00622
O31 -0.00077 0.01035 -0.00062
O32 0.00016 0.00237 -0.00068
Se1 0.00075 -0.00475 0.00159
Se2 0.00065 0.00324 -0.00354
Se3 0.00050 0.00474 0.00126
Se4 -0.00092 -0.00388 -0.00179
Se5 0.00123 -0.00201 0.00155
Se6 -0.00236 0.00019 -0.00181
Se7 0.00116 0.00023 0.00208
Se8 0.00034 -0.00019 0.00127
Ba1 0.00001 -0.00872 0.01240
Ba2 -0.00023 0.00086 -0.00087
Ba3 0.00023 0.00784 0.00298
Ba4 0.00069 -0.00091 -0.00333
Ba5 -0.00045 -0.00017 -0.00097
Ba6 0.00058 0.00060 0.00189
Ba7 0.00020 -0.00023 0.00355
Ba8 0.00053 0.00811 -0.00135
Ba9 0.00034 0.00142 -0.00030
Ba10 -0.00112 -0.00873 -0.00967
Eu1 0.00424 -0.01002 -0.00228
Eu2 0.00801 0.02145 0.00289
Eu3 -0.00308 -0.01089 0.00032
Eu4 -0.00955 0.02036 0.00147

O30 moved by 0.00000 -0.01500 0.00000; energy -156771.332441
O1 -0.01220 0.00062 0.00070
O2 -0.00889 -0.01482 -0.00031
O3 0.01047 0.00108 0.00088
O4 0.01093 -0.01287 -0.00082
O5 0.00054 0.00348 -0.00140
O6 0.00194 -0.00039 0.00074
O7 0.00118 -0.00419 0.00220
O8 -0.00049 0.00372 0.00165
O9 -0.00239 0.00446 -0.00551
O10 -0.00110 -0.00200 0.00064
O11 0.00035 -0.00173 -0.00070
O12 -0.00014 0.00145 0.00094
O13 0.00067 0.00378 0.00106
O14 -0.00048 -0.00117 -0.00012
O15 0.00226 -0.00628 -0.00158
O16 -0.00064 0.00109 0.00046
O17 -0.00038 0.00052 -0.00010
O18 0.00146 -0.00146 0.00034
O19 -0.00186 -0.00122 -0.00013
O20 0.00034 0.00082 0.00036
O21 -0.00199 -0.00130 0.00128
O22 0.00051 -0.00158 -0.00006
O23 0.00159 0.00312 0.00236
O24 0.00042 0.00103 0.00114
O25 0.00083 0.00104 -0.00120
O26 0.00122 0.00157 -0.00100
O27 -0.00057 -0.00189 -0.00050
O28 -0.00302 -0.00175 -0.00138
O29 -0.00057 -0.00223 0.00009
O30 0.00276 0.05593 0.00794
O31 -0.00044 -0.01053 0.00038
O32 -0.00050 -0.00239 -0.00125
Se1 0.00215 0.00255 0.00045
Se2 0.00077 -0.00389 0.00015
Se3 -0.00013 -0.00184 -0.00180
Se4 -0.00080 0.00139 -0.00081
Se5 -0.00262 0.00128 0.00180
Se6 -0.00059 -0.00239 -0.00030
Se7 0.00055 -0.00274 0.00058
Se8 -0.00068 0.00304 -0.00068
Ba1 -0.00014 0.00862 -0.00992
Ba2 0.00037 -0.00078 -0.00161
Ba3 -0.00107 -0.00733 -0.00088
Ba4 0.00021 0.00077 0.00182
Ba5 -0.00059 0.00059 -0.00081
Ba6 0.00046 -0.00014 -0.00010
Ba7 0.00066 0.00192 -0.00160
Ba8 -0.00139 -0.00588 -0.00105
Ba9 0.00118 -0.00125 0.00028
Ba10 -0.00041 0.00881 0.00975
Eu1 -0.00140 0.01086 -0.00113
Eu2 -0.01082 -0.02046 0.00053
Eu3 0.00295 0.01104 -0.00027
Eu4 0.00954 -0.02002 -0.00149

O30 moved by -0.00468 0.00000 0.01425; energy -156771.332381
O1 -0.00546 -0.00959 -0.00630
O2 -0.00036 -0.00657 -0.00485
O3 -0.00305 0.00509 -0.00677
O4 0.00109 0.01050 -0.00465
O5 -0.00582 0.00110 0.01233
O6 0.00028 0.00111 -0.00143
O7 0.00279 -0.00280 0.00183
O8 0.00535 -0.00112 -0.00082
O9 0.00586 0.00196 0.00534
O10 0.00050 0.00079 -0.00276
O11 -0.00035 -0.00001 0.00091
O12 -0.00659 -0.00218 -0.00064
O13 -0.00380 -0.00199 0.01051
O14 -0.00028 -0.00045 0.00039
O15 -0.00377 0.00227 0.00194
O16 0.00141 0.00007 0.00135
O17 -0.00024 0.00013 0.00170
O18 0.00168 -0.00057 0.00226
O19 -0.00021 0.00017 0.00088
O20 0.00319 -0.00014 0.00346
O21 -0.00146 -0.00092 0.00202
O22 -0.00145 0.00056 -0.00012
O23 0.00089 -0.00021 0.00305
O24 0.00095 -0.00025 0.00125
O25 0.00077 0.00265 0.00081
O26 -0.00264 0.00187 0.00202
O27 -0.00018 -0.00063 0.00124
O28 0.00217 0.00202 0.00256
O29 -0.01953 0.00120 0.00062
O30 0.05355 -0.00642 -0.05091
O31 0.00260 0.00019 -0.00815
O32 -0.00363 -0.00018 -0.00277
Se1 -0.00039 -0.00344 -0.00001
Se2 -0.00106 0.00070 -0.00503
Se3 0.00791 -0.00049 -0.00595
Se4 -0.00074 -0.00008 -0.00308
Se5 0.00339 -0.00117 0.00110
Se6 -0.00307 -0.00384 -0.00870
Se7 -0.00114 -0.00042 -0.00245
Se8 -0.00117 0.00196 -0.00188
Ba1 -0.00397 0.00995 0.00284
Ba2 0.00263 0.00110 0.00009
Ba3 -0.00344 -0.00210 0.01173
Ba4 0.00202 -0.00126 0.00037
Ba5 -0.00055 0.00011 -0.00524
Ba6 0.00073 0.00042 -0.00457
Ba7 0.00271 0.00175 0.00362
Ba8 -0.00576 0.00334 0.00940
Ba9 0.00405 -0.00092 0.00300
Ba10 -0.00379 -0.00711 -0.00090
Eu1 0.00126 0.00027 0.00312
Eu2 -0.00413 0.00000 0.01577
Eu3 -0.00044 0.00035 0.00465
Eu4 -0.01929 0.00325 0.01582

O30 moved by 0.00468 0.00000 -0.01425; energy -156771.332354
O1 0.00347 0.00999 0.00551
O2 0.00057 0.00502 0.00500
O3 0.00295 -0.00694 0.00660
O4 0.00082 -0.00988 0.00548
O5 0.00781 -0.00012 -0.01068
O6 0.00259 0.00064 0.00159
O7 -0.00373 0.00144 0.00219
O8 -0.00649 0.00181 -0.00059
O9 -0.00881 -0.00023 -0.00555
O10 -0.00232 0.00021 0.00094
O11 0.00154 0.00072 0.00051
O12 0.00737 0.00075 -0.00341
O13 0.00508 0.00102 -0.01031
O14 -0.00105 -0.00050 -0.00041
O15 0.00461 -0.00196 -0.00389
O16 -0.00229 0.00020 0.00063
O17 -0.00166 -0.00035 -0.00254
O18 0.00021 0.00036 -0.00143
O19 -0.00225 -0.00082 -0.00129
O20 -0.00075 -0.00052 -0.00306
O21 0.00156 0.00161 -0.00267
O22 0.00203 -0.00042 -0.00191
O23 -0.00150 0.00033 -0.00104
O24 -0.00103 0.00091 -0.00061
O25 0.00030 -0.00199 -0.00159
O26 0.00309 -0.00304 -0.00219
O27 -0.00029 -0.00056 -0.00107
O28 -0.00323 -0.00132 -0.00176
O29 0.02085 -0.00144 -0.00042
O30 -0.05418 0.00546 0.05264
O31 -0.00385 -0.00043 0.00794
O32 0.00333 0.00014 0.00083
Se1 0.00329 0.00124 0.00209
Se2 0.00249 -0.00141 0.00163
Se3 -0.00745 0.00334 0.00536
Se4 -0.00098 -0.00241 0.00046
Se5 -0.00480 0.00044 0.00229
Se6 0.00017 0.00170 0.00667
Se7 0.00284 -0.00205 0.00506
Se8 0.00083 0.00089 0.00246
Ba1 0.00382 -0.00994 -0.00021
Ba2 -0.00251 -0.00106 -0.00262
Ba3 0.00263 0.00254 -0.00970
Ba4 -0.00113 0.00118 -0.00191
Ba5 -0.00048 0.00034 0.00347
Ba6 0.00032 0.00001 0.00637
Ba7 -0.00185 -0.00001 -0.00164
Ba8 0.00495 -0.00110 -0.01199
Ba9 -0.00252 0.00102 -0.00296
Ba10 0.00230 0.00722 0.00082
Eu1 0.00153 0.00055 -0.00655
Eu2 0.00143 0.00087 -0.01238
Eu3 0.00036 -0.00020 -0.00461
Eu4 0.02002 -0.00321 -0.01557

Se1 moved by 0.01500 0.00000 0.00001; energy -156771.328783
O1 0.00021 -0.00133 -0.00191
O2 -0.00112 -0.00063 -0.00114
O3 -0.00036 -0.00112 -0.00078
O4 0.00130 0.00162 -0.00166
O5 0.00062 0.00025 -0.00159
O6 -0.01030 0.00051 -0.00086
O7 -0.00023 -0.00081 -0.00092
O8 0.00001 -0.00094 0.00016
O9 -0.00150 0.00094 -0.00145
O10 0.05945 -0.00010 -0.03430
O11 -0.00044 0.00026 -0.00362
O12 -0.00017 -0.00068 -0.00169
O13 -0.00161 -0.00036 0.00123
O14 0.00279 -0.00066 0.00012
O15 -0.01659 0.00167 0.00469
O16 0.00026 0.00019 0.00058
O17 0.00307 -0.00144 0.00285
O18 -0.00575 0.00079 -0.00409
O19 0.38525 0.04159 0.04729
O20 -0.00229 -0.00041 -0.00281
O21 -0.00191 0.00068 -0.00102
O22 -0.00906 0.00502 0.00115
O23 0.00126 0.00092 -0.00019
O24 0.00591 0.00167 0.00182
O25 -0.00129 0.00066 -0.00151
O26 -0.00247 0.00013 0.00156
O27 0.00189 0.00017 -0.00179
O28 0.07241 -0.03824 -0.00933
O29 0.00104 -0.00132 0.00081
O30 -0.00029 -0.00072 -0.00111
O31 -0.00228 -0.00001 -0.00276
O32 0.00195 0.00090 -0.00206
Se1 -0.55110 -0.00514 -0.02195
Se2 -0.00029 -0.00097 -0.00077
Se3 0.00260 0.00066 -0.00130
Se4 0.00609 -0.00208 0.00039
Se5 0.03378 -0.00573 -0.00095
Se6 0.00205 -0.00105 0.00095
Se7 0.00208 0.00017 -0.00155
Se8 -0.00640 0.00081 0.00238
Ba1 0.00524 -0.00884 0.00907
Ba2 -0.00004 0.00044 -0.00031
Ba3 0.00595 0.01239 0.01067
Ba4 0.00039 -0.00059 0.00022
Ba5 0.00677 0.01751 0.00826
Ba6 0.00982 -0.02056 0.01105
Ba7 0.00236 0.00848 -0.01199
Ba8 -0.00021 0.00109 0.00168
Ba9 0.00043 -0.00744 -0.00619
Ba10 -0.00050 0.00008 0.00287
Eu1 0.00263 0.00046 -0.00084
Eu2 -0.00012 0.00056 0.00261
Eu3 0.00009 0.00037 0.00843
Eu4 -0.00140 0.00022 0.00160

Se1 moved by -0.01500 0.00000 -0.00001; energy -156771.328908
O1 -0.00215 0.00179 0.00096
O2 0.00135 -0.00109 0.00122
O3 0.00014 -0.00059 0.00074
O4 0.00062 -0.00104 0.00250
O5 0.00121 0.00073 0.00333
O6 0.01314 0.00126 0.00125
O7 -0.00064 -0.00057 0.00503
O8 -0.00119 0.00158 -0.00165
O9 -0.00135 0.00079 0.00129
O10 -0.06117 0.00094 0.03342
O11 0.00163 0.00043 0.00490
O12 0.00106 -0.00071 -0.00230
O13 0.00289 -0.00060 -0.00117
O14 -0.00414 -0.00029 -0.00017
O15 0.01750 -0.00143 -0.00681
O16 -0.00113 0.00009 0.00139
O17 -0.00483 0.00118 -0.00364
O18 0.00761 -0.00101 0.00487
O19 -0.35408 -0.03528 -0.03912
O20 0.00473 -0.00023 0.00318
O21 0.00198 -0.00001 0.00035
O22 0.00970 -0.00504 -0.00314
O23 -0.00183 -0.00078 0.00220
O24 -0.00593 -0.00107 -0.00115
O25 0.00236 0.00001 0.00069
O26 0.00294 -0.00125 -0.00171
O27 -0.00235 -0.00134 0.00197
O28 -0.07342 0.04034 0.01025
O29 0.00024 0.00100 -0.00057
O30 0.00057 0.00071 0.00306
O31 0.00092 -0.00030 0.00255
O32 -0.00214 -0.00089 0.00012
Se1 0.52032 -0.00520 0.01434
Se2 0.00171 0.00026 -0.00258
Se3 -0.00221 0.00219 0.00067
Se4 -0.00775 -0.00040 -0.00293
Se5 -0.03558 0.00511 0.00439
Se6 -0.00493 -0.00112 -0.00298
Se7 -0.00044 -0.00245 0.00418
Se8 0.00605 0.00203 -0.00191
Ba1 -0.00521 0.00901 -0.00676
Ba2 0.00016 -0.00039 -0.00214
Ba3 -0.00665 -0.01259 -0.00929
Ba4 0.00052 0.00050 -0.00167
Ba5 -0.00785 -0.01686 -0.00988
Ba6 -0.00879 0.02064 -0.00902
Ba7 -0.00164 -0.00658 0.01368
Ba8 -0.00066 0.00066 -0.00356
Ba9 0.00094 0.00741 0.00606
Ba10 -0.00105 0.00003 -0.00281
Eu1 0.00015 0.00038 -0.00273
Eu2 -0.00264 0.00030 0.00079
Eu3 -0.00012 -0.00019 -0.00808
Eu4 0.00146 -0.00005 -0.00160

Se1 moved by 0.00000 0.01500 0.00000; energy -156771.328981
O1 -0.00174 0.00261 -0.00380
O2 0.00030 -0.00187 0.00159
O3 0.00132 0.00057 -0.00265
O4 0.00115 -0.00194 0.00204
O5 0.00092 0.00000 0.00086
O6 0.00125 0.00376 0.00285
O7 -0.00072 0.00010 0.00120
O8 -0.00037 -0.00851 0.00284
O9 -0.00104 -0.00031 0.00087
O10 0.00092 0.05787 -0.03529
O11 0.00056 0.00098 0.00312
O12 0.00004 -0.00341 -0.00285
O13 0.00034 -0.00423 -0.00015
O14 0.00007 0.00073 -0.00026
O15 0.00096 0.00421 0.00097
O16 -0.00110 -0.00092 0.00157
O17 -0.00492 -0.01004 -0.00101
O18 -0.00030 0.00170 -0.00062
O19 0.04237 0.06345 0.01014
O20 0.00161 -0.00192 0.00038
O21 0.00136 0.00297 0.00088
O22 -0.00109 0.00037 -0.00071
O23 0.00005 -0.00246 0.00369
O24 0.00546 -0.01967 -0.00340
O25 0.00013 -0.00107 -0.00060
O26 0.00031 -0.00264 0.00013
O27 -0.00032 0.00095 -0.00158
O28 -0.04504 0.35663 0.04163
O29 0.00042 -0.00280 0.00067
O30 0.00051 -0.00361 -0.00135
O31 0.00159 0.00373 -0.00077
O32 -0.00228 0.00127 0.00121
Se1 0.00023 -0.50994 -0.01750
Se2 0.00087 0.00418 -0.00295
Se3 0.00107 0.00547 0.00013
Se4 -0.00003 -0.00481 -0.00136
Se5 0.00406 -0.00147 -0.00148
Se6 -0.00149 0.00073 -0.00148
Se7 0.00170 0.03331 0.00004
Se8 -0.00090 -0.00245 0.00224
Ba1 -0.00805 0.00737 -0.00513
Ba2 0.00052 -0.00095 -0.00183
Ba3 0.01489 0.00570 0.01925
Ba4 0.00046 0.00114 -0.00124
Ba5 0.00729 0.00960 0.00616
Ba6 -0.01907 0.00102 -0.01194
Ba7 0.00937 0.00952 -0.00845
Ba8 -0.00084 -0.00012 -0.00099
Ba9 -0.01160 0.00394 0.01271
Ba10 -0.00087 0.00084 -0.00006
Eu1 0.00250 -0.00272 -0.00224
Eu2 -0.00056 0.00359 0.00205
Eu3 -0.00134 -0.00425 -0.00845
Eu4 -0.00089 0.00381 0.00093

Se1 moved by 0.00000 -0.01500 0.00000; energy -156771.328811
O1 -0.00019 -0.00220 0.00295
O2 -0.00006 0.00019 -0.00154
O3 -0.00158 -0.00233 0.00264
O4 0.00078 0.00256 -0.00116
O5 0.00092 0.00099 0.00093
O6 0.00163 -0.00206 -0.00276
O7 -0.00015 -0.00147 0.00287
O8 -0.00082 0.00921 -0.00406
O9 -0.00182 0.00205 -0.00106
O10 -0.00282 -0.05788 0.03343
O11 0.00063 -0.00029 -0.00177
O12 0.00083 0.00205 -0.00115
O13 0.00105 0.00330 0.00021
O14 -0.00141 -0.00167 0.00023
O15 -0.00007 -0.00389 -0.00294
O16 0.00025 0.00120 0.00037
O17 0.00290 0.00983 0.00014
O18 0.00222 -0.00193 0.00148
O19 -0.04529 -0.06533 -0.01056
O20 0.00085 0.00127 0.00002
O21 -0.00130 -0.00235 -0.00154
O22 0.00170 -0.00014 -0.00130
O23 -0.00065 0.00260 -0.00172
O24 -0.00544 0.02021 0.00399
O25 0.00095 0.00178 -0.00021
O26 0.00016 0.00141 -0.00030
O27 -0.00017 -0.00209 0.00173
O28 0.04712 -0.39447 -0.04434
O29 0.00083 0.00252 -0.00043
O30 -0.00020 0.00364 0.00334
O31 -0.00292 -0.00410 0.00053
O32 0.00206 -0.00126 -0.00320
Se1 -0.00024 0.54816 0.02327
Se2 0.00056 -0.00491 -0.00035
Se3 -0.00072 -0.00262 -0.00073
Se4 -0.00169 0.00238 -0.00127
Se5 -0.00561 0.00073 0.00490
Se6 -0.00142 -0.00292 -0.00057
Se7 0.00000 -0.03529 0.00251
Se8 0.00056 0.00525 -0.00171
Ba1 0.00785 -0.00745 0.00749
Ba2 -0.00040 0.00103 -0.00062
Ba3 -0.01600 -0.00570 -0.01800
Ba4 0.00044 -0.00127 -0.00021
Ba5 -0.00821 -0.00935 -0.00790
Ba6 0.02036 -0.00041 0.01391
Ba7 -0.00845 -0.00795 0.01028
Ba8 -0.00001 0.00190 -0.00091
Ba9 0.01335 -0.00374 -0.01296
Ba10 -0.00067 -0.00076 0.00010
Eu1 0.00026 0.00358 -0.00114
Eu2 -0.00221 -0.00278 0.00135
Eu3 0.00132 0.00448 0.00880
Eu4 0.00094 -0.00369 -0.00109

Se1 moved by -0.00468 0.00000 0.01425; energy -156771.329373
O1 0.00012 -0.00572 -0.00446
O2 0.00020 -0.00045 -0.00217
O3 -0.00042 -0.00147 -0.00083
O4 -0.00050 0.00660 -0.00670
O5 0.00098 0.00044 -0.00242
O6 0.00653 0.00152 0.00758
O7 -0.00167 -0.00111 -0.00652
O8 -0.00002 0.00165 0.00517
O9 -0.00208 0.00121 -0.00305
O10 -0.05336 -0.02791 0.28403
O11 0.00095 0.00028 -0.00589
O12 0.00192 0.00043 0.00103
O13 0.00018 0.00008 0.00251
O14 0.00084 -0.00102 -0.00475
O15 0.00631 -0.00081 0.00593
O16 0.00039 0.00021 -0.00039
O17 -0.00127 0.00091 -0.00001
O18 -0.00068 -0.00015 -0.00085
O19 -0.07640 -0.00249 0.04423
O20 0.00000 0.00021 -0.00084
O21 0.00010 0.00035 -0.00201
O22 -0.00032 -0.00277 0.00208
O23 -0.00027 0.00244 -0.00103
O24 -0.00046 -0.00407 0.00591
O25 0.00036 -0.00018 -0.00166
O26 -0.00029 0.00134 0.00193
O27 -0.00080 -0.00272 -0.00395
O28 -0.03305 0.05465 0.06806
O29 0.00159 0.00079 -0.00186
O30 -0.00083 0.00071 0.00017
O31 -0.00821 -0.00240 -0.00495
O32 0.00588 0.00047 -0.00601
Se1 0.15246 -0.02392 -0.43566
Se2 0.00058 -0.00179 0.00059
Se3 0.00074 0.00004 -0.00350
Se4 -0.00143 -0.00102 0.00319
Se5 -0.00506 0.00002 -0.00313
Se6 -0.00070 -0.00067 0.00137
Se7 -0.00233 -0.00123 0.00093
Se8 0.00078 0.00275 0.01298
Ba1 0.01004 -0.00689 -0.00421
Ba2 -0.00146 -0.00059 0.00338
Ba3 0.00588 0.00846 -0.00428
Ba4 -0.00106 0.00026 0.00450
Ba5 0.00453 0.00628 0.00092
Ba6 0.00890 -0.00682 0.00339
Ba7 -0.01379 -0.01153 0.00361
Ba8 0.00092 0.00105 0.00286
Ba9 -0.00592 0.01090 -0.00111
Ba10 0.00140 0.00044 0.00448
Eu1 0.00119 0.00160 0.00015
Eu2 -0.00170 -0.00076 0.00338
Eu3 0.00019 0.00401 0.03789
Eu4 0.00013 -0.00160 -0.00001

Se1 moved by 0.00468 0.00000 -0.01425; energy -156771.329223
O1 -0.00207 0.00633 0.00361
O2 0.00001 -0.00129 0.00222
O3 0.00019 -0.00022 0.00076
O4 0.00248 -0.00615 0.00763
O5 0.00086 0.00055 0.00426
O6 -0.00375 0.00021 -0.00757
O7 0.00080 -0.00028 0.01055
O8 -0.00116 -0.00100 -0.00672
O9 -0.00077 0.00052 0.00291
O10 0.05164 0.03474 -0.31394
O11 0.00025 0.00043 0.00741
O12 -0.00107 -0.00184 -0.00512
O13 0.00113 -0.00104 -0.00250
O14 -0.00216 0.00006 0.00470
O15 -0.00533 0.00112 -0.00791
O16 -0.00127 0.00006 0.00237
O17 -0.00056 -0.00118 -0.00082
O18 0.00261 -0.00007 0.00174
O19 0.07279 0.00168 -0.04485
O20 0.00251 -0.00087 0.00129
O21 0.00002 0.00034 0.00139
O22 0.00095 0.00296 -0.00415
O23 -0.00034 -0.00230 0.00306
O24 0.00037 0.00469 -0.00533
O25 0.00073 0.00086 0.00089
O26 0.00078 -0.00257 -0.00212
O27 0.00031 0.00147 0.00412
O28 0.03179 -0.05266 -0.06722
O29 -0.00035 -0.00111 0.00209
O30 0.00114 -0.00073 0.00175
O31 0.00703 0.00214 0.00475
O32 -0.00627 -0.00049 0.00416
Se1 -0.14832 0.01460 0.46632
Se2 0.00085 0.00110 -0.00396
Se3 -0.00036 0.00285 0.00295
Se4 -0.00034 -0.00149 -0.00588
Se5 0.00348 -0.00072 0.00670
Se6 -0.00225 -0.00151 -0.00348
Se7 0.00402 -0.00107 0.00178
Se8 -0.00115 0.00016 -0.01233
Ba1 -0.01022 0.00697 0.00682
Ba2 0.00160 0.00061 -0.00587
Ba3 -0.00681 -0.00860 0.00596
Ba4 0.00196 -0.00030 -0.00600
Ba5 -0.00562 -0.00595 -0.00285
Ba6 -0.00799 0.00739 -0.00183
Ba7 0.01489 0.01357 -0.00170
Ba8 -0.00178 0.00067 -0.00480
Ba9 0.00761 -0.01103 0.00115
Ba10 -0.00295 -0.00030 -0.00448
Eu1 0.00161 -0.00077 -0.00353
Eu2 -0.00106 0.00162 0.00005
Eu3 -0.00036 -0.00385 -0.03843
Eu4 -0.00010 0.00178 0.00000

Se2 moved by 0.01500 0.00000 0.00001; energy -156771.328663
O1 -0.00439 -0.00014 0.00181
O2 0.00168 0.00262 -0.00325
O3 0.00507 -0.00350 0.00063
O4 -0.00233 0.00033 0.00073
O5 -0.00657 0.00026 -0.00154
O6 0.00180 0.00094 0.00023
O7 0.00140 -0.00210 0.00275
O8 -0.00043 0.00030 -0.00026
O9 0.09120 -0.01501 0.08979
O10 -0.00113 0.00049 -0.00031
O11 -0.00295 0.00005 0.00001
O12 0.00079 -0.00069 -0.00483
O13 -0.00065 -0.00044 -0.00084
O14 0.00476 -0.00068 -0.00277
O15 0.00035 0.00015 -0.00127
O16 0.36492 0.00219 -0.10528
O17 0.00145 0.00039 0.00176
O18 -0.00114 0.00036 0.00011
O19 -0.00035 -0.00054 0.00057
O20 -0.01846 0.00313 0.00265
O21 -0.00326 0.00059 -0.00065
O22 0.00005 0.00016 -0.00097
O23 0.06039 0.02959 -0.00195
O24 0.00104 0.00072 0.00026
O25 -0.00693 0.00372 -0.00107
O26 -0.00048 -0.00060 0.00020
O27 0.00595 -0.00047 -0.00033
O28 0.00016 0.00039 0.00059
O29 0.00211 0.00005 0.00927
O30 -0.00406 -0.00003 -0.00235
O31 -0.00157 -0.00111 -0.00201
O32 0.00167 -0.00189 0.00393
Se1 0.00045 -0.00095 0.00058
Se2 -0.55461 -0.02133 0.02790
Se3 0.00294 0.00154 0.00016
Se4 0.00166 -0.00207 0.00012
Se5 -0.00049 -0.00040 0.00171
Se6 0.03348 -0.00600 0.00600
Se7 -0.00424 -0.00200 0.00077
Se8 -0.00534 0.00585 0.00047
Ba1 0.00070 -0.00014 0.00254
Ba2 0.00693 -0.02304 -0.01791
Ba3 0.00000 0.00028 0.00184
Ba4 0.00724 0.02124 -0.01607
Ba5 0.00319 -0.00706 -0.00730
Ba6 0.00533 0.00875 -0.00697
Ba7 -0.00041 0.00089 -0.00042
Ba8 0.01054 0.01442 0.00990
Ba9 0.00007 0.00019 -0.00147
Ba10 0.00855 -0.01113 0.00407
Eu1 -0.00274 -0.00041 -0.00161
Eu2 -0.01487 0.00261 0.01325
Eu3 0.00438 -0.00014 -0.00136
Eu4 0.00715 -0.00027 -0.00181

Se2 moved by -0.01500 0.00000 -0.00001; energy -156771.328453
O1 0.00246 0.00064 -0.00274
O2 -0.00145 -0.00439 0.00334
O3 -0.00535 0.00184 -0.00065
O4 0.00430 0.00019 0.00015
O5 0.00842 0.00073 0.00313
O6 0.00106 0.00080 -0.00004
O7 -0.00227 0.00077 0.00133
O8 -0.00073 0.00039 -0.00119
O9 -0.09359 0.01548 -0.08533
O10 -0.00070 0.00051 -0.00149
O11 0.00415 0.00065 0.00136
O12 0.00008 -0.00070 0.00089
O13 0.00196 -0.00051 0.00090
O14 -0.00617 -0.00024 0.00278
O15 0.00050 0.00013 -0.00068
O16 -0.40334 -0.00465 0.11948
O17 -0.00330 -0.00063 -0.00254
O18 0.00308 -0.00058 0.00071
O19 -0.00209 -0.00009 -0.00097
O20 0.02091 -0.00363 -0.00221
O21 0.00335 0.00001 0.00000
O22 0.00054 0.00000 -0.00102
O23 -0.06187 -0.03053 0.00403
O24 -0.00109 -0.00006 0.00039
O25 0.00801 -0.00290 0.00022
O26 0.00096 -0.00061 -0.00035
O27 -0.00644 -0.00061 0.00051
O28 -0.00124 0.00032 0.00018
O29 -0.00092 -0.00036 -0.00911
O30 0.00445 0.00004 0.00433
O31 0.00034 0.00080 0.00178
O32 -0.00200 0.00190 -0.00590
Se1 0.00245 -0.00125 0.00151
Se2 0.59376 0.02547 -0.04851
Se3 -0.00258 0.00134 -0.00081
Se4 -0.00338 -0.00040 -0.00273
Se5 -0.00093 -0.00033 0.00162
Se6 -0.03587 0.00367 -0.00779
Se7 0.00585 -0.00046 0.00190
Se8 0.00507 -0.00316 0.00005
Ba1 -0.00084 0.00019 -0.00009
Ba2 -0.00673 0.02336 0.01564
Ba3 -0.00091 -0.00036 -0.00038
Ba4 -0.00633 -0.02154 0.01476
Ba5 -0.00427 0.00731 0.00539
Ba6 -0.00447 -0.00817 0.00873
Ba7 0.00128 0.00086 0.00233
Ba8 -0.01154 -0.01254 -0.01171
Ba9 0.00149 -0.00007 0.00143
Ba10 -0.01023 0.01123 -0.00394
Eu1 0.00554 0.00125 -0.00184
Eu2 0.01223 -0.00178 -0.01012
Eu3 -0.00445 0.00030 0.00142
Eu4 -0.00714 0.00043 0.00187

Se2 moved by 0.00000 0.01500 0.00000; energy -156771.328802
O1 -0.00048 0.00139 -0.00294
O2 0.00043 -0.00370 0.00265
O3 -0.00077 0.00138 -0.00414
O4 0.00137 -0.00085 0.00208
O5 -0.00080 0.00262 0.00121
O6 0.00145 0.00023 0.00088
O7 0.00073 -0.00810 0.00440
O8 -0.00033 0.00112 -0.00087
O9 -0.01878 0.06157 -0.03261
O10 -0.00094 -0.00077 0.00121
O11 0.00046 -0.00179 -0.00125
O12 0.00056 0.00025 0.00135
O13 0.00003 0.00053 0.00018
O14 -0.00407 -0.00774 0.00014
O15 0.00039 -0.00057 -0.00034
O16 0.00733 0.06315 0.00764
O17 0.00111 0.00379 -0.00135
O18 0.00107 -0.00398 -0.00043
O19 -0.00094 -0.00336 0.00044
O20 -0.00081 0.00716 -0.00087
O21 -0.00185 -0.00200 -0.00105
O22 0.00070 -0.00162 -0.00098
O23 0.02383 0.38282 0.04084
O24 0.00000 0.00144 -0.00093
O25 -0.00050 0.00160 -0.00113
O26 -0.00174 0.00295 0.00197
O27 0.00035 -0.01915 -0.00394
O28 0.00047 -0.00200 0.00352
O29 -0.00192 0.00104 0.00291
O30 0.00335 0.00364 0.00319
O31 -0.00029 -0.00277 -0.00099
O32 -0.00043 -0.00168 -0.00022
Se1 0.00083 0.00346 -0.00072
Se2 -0.02658 -0.54763 -0.01271
Se3 0.00010 -0.00226 -0.00107
Se4 -0.00010 0.00301 0.00037
Se5 -0.00068 0.00149 0.00066
Se6 0.00407 -0.00216 0.00036
Se7 -0.00019 -0.00477 0.00267
Se8 0.00431 0.03371 -0.00383
Ba1 -0.00026 0.00089 0.00023
Ba2 -0.01772 0.00277 0.01307
Ba3 -0.00068 -0.00130 -0.00021
Ba4 0.01128 0.01095 -0.00811
Ba5 -0.00926 0.00779 0.00846
Ba6 0.01740 0.00589 -0.01593
Ba7 0.00065 0.00213 -0.00030
Ba8 0.01344 0.00121 0.01616
Ba9 0.00085 -0.00120 -0.00121
Ba10 -0.00971 0.00960 -0.00525
Eu1 0.00099 0.00447 -0.00133
Eu2 0.00119 -0.00476 -0.01067
Eu3 0.00063 0.00278 -0.00037
Eu4 0.00047 -0.00270 -0.00082

Se2 moved by 0.00000 -0.01500 0.00000; energy -156771.329003
O1 -0.00146 -0.00083 0.00201
O2 -0.00019 0.00188 -0.00259
O3 0.00053 -0.00299 0.00404
O4 0.00058 0.00132 -0.00118
O5 0.00257 -0.00159 0.00062
O6 0.00141 0.00150 -0.00071
O7 -0.00166 0.00668 -0.00055
O8 -0.00085 -0.00043 -0.00055
O9 0.01612 -0.05892 0.03255
O10 -0.00090 0.00175 -0.00296
O11 0.00073 0.00246 0.00261
O12 0.00031 -0.00163 -0.00533
O13 0.00129 -0.00147 -0.00015
O14 0.00287 0.00677 -0.00026
O15 0.00048 0.00085 -0.00160
O16 -0.00633 -0.06207 -0.00615
O17 -0.00297 -0.00403 0.00045
O18 0.00075 0.00376 0.00126
O19 -0.00151 0.00270 -0.00081
O20 0.00316 -0.00778 0.00126
O21 0.00192 0.00270 0.00039
O22 -0.00012 0.00174 -0.00101
O23 -0.01898 -0.34587 -0.03775
O24 -0.00006 -0.00083 0.00160
O25 0.00154 -0.00100 0.00034
O26 0.00220 -0.00410 -0.00212
O27 -0.00083 0.01800 0.00413
O28 -0.00155 0.00269 -0.00268
O29 0.00311 -0.00137 -0.00262
O30 -0.00297 -0.00359 -0.00117
O31 -0.00098 0.00245 0.00074
O32 0.00014 0.00167 -0.00174
Se1 0.00206 -0.00563 0.00273
Se2 0.02032 0.50871 0.00863
Se3 0.00026 0.00509 0.00047
Se4 -0.00160 -0.00550 -0.00294
Se5 -0.00074 -0.00220 0.00266
Se6 -0.00677 0.00004 -0.00242
Se7 0.00187 0.00238 0.00002
Se8 -0.00478 -0.03127 0.00458
Ba1 0.00013 -0.00081 0.00221
Ba2 0.01754 -0.00288 -0.01528
Ba3 -0.00023 0.00117 0.00166
Ba4 -0.01048 -0.01082 0.00673
Ba5 0.00842 -0.00733 -0.01041
Ba6 -0.01621 -0.00554 0.01752
Ba7 0.00021 -0.00035 0.00219
Ba8 -0.01408 0.00040 -0.01786
Ba9 0.00070 0.00128 0.00116
Ba10 0.00823 -0.00931 0.00541
Eu1 0.00177 -0.00360 -0.00197
Eu2 -0.00389 0.00558 0.01373
Eu3 -0.00067 -0.00261 0.00042
Eu4 -0.00042 0.00285 0.00073

Se2 moved by -0.00468 0.00000 0.01425; energy -156771.328730
O1 -0.00054 -0.00001 -0.00188
O2 -0.00034 0.00289 -0.00488
O3 0.00026 -0.00618 -0.00459
O4 0.00061 0.00078 -0.00197
O5 -0.00028 0.00054 0.00650
O6 0.00133 0.00075 -0.00231
O7 0.00160 0.00218 0.00845
O8 -0.00026 0.00045 -0.00946
O9 0.05840 -0.02308 0.25620
O10 -0.00093 0.00095 -0.00470
O11 0.00015 0.00188 0.00432
O12 0.00070 -0.00087 -0.00621
O13 -0.00019 -0.00054 -0.00123
O14 -0.00439 0.00030 0.00279
O15 0.00051 0.00013 -0.00187
O16 -0.23581 0.00433 0.13617
O17 -0.00156 -0.00071 -0.00546
O18 0.00326 -0.00006 0.00267
O19 -0.00184 -0.00044 -0.00159
O20 0.01726 -0.00348 0.00721
O21 0.00145 0.00094 0.00154
O22 0.00123 -0.00085 -0.00272
O23 -0.01967 0.02286 0.06663
O24 -0.00003 -0.00163 -0.00309
O25 0.00274 -0.00273 0.00247
O26 0.00102 -0.00092 -0.00147
O27 -0.00224 -0.00435 0.00659
O28 -0.00114 0.00220 -0.00169
O29 0.00611 0.00014 -0.00556
O30 -0.00397 -0.00176 -0.00304
O31 -0.00119 0.00054 -0.00134
O32 0.00029 0.00074 -0.00276
Se1 0.00263 -0.00238 0.00376
Se2 0.21856 -0.00052 -0.50922
Se3 -0.00004 0.00209 0.00206
Se4 -0.00238 -0.00174 -0.00524
Se5 -0.00073 0.00060 0.00333
Se6 -0.01470 0.00341 -0.00890
Se7 0.00418 0.00059 0.01381
Se8 0.00203 -0.00352 -0.00171
Ba1 0.00128 0.00020 0.00497
Ba2 -0.00932 0.01562 0.00134
Ba3 0.00070 -0.00018 0.00417
Ba4 -0.00905 -0.01361 0.00243
Ba5 -0.01169 0.01234 0.00599
Ba6 -0.01094 -0.01209 0.00899
Ba7 -0.00077 0.00071 0.00529
Ba8 0.00338 0.01059 -0.00423
Ba9 -0.00084 -0.00050 0.00438
Ba10 0.00548 -0.00887 -0.00181
Eu1 0.00187 0.00009 -0.00248
Eu2 -0.00165 0.00142 0.03419
Eu3 -0.00008 -0.00067 0.00219
Eu4 -0.00047 0.00145 0.00300

Se2 moved by 0.00468 0.00000 -0.01425; energy -156771.328869
O1 -0.00138 0.00052 0.00104
O2 0.00051 -0.00451 0.00502
O3 -0.00046 0.00434 0.00441
O4 0.00133 -0.00027 0.00285
O5 0.00210 0.00045 -0.00470
O6 0.00153 0.00099 0.00247
O7 -0.00245 -0.00351 -0.00426
O8 -0.00091 0.00025 0.00807
O9 -0.05313 0.02143 -0.24176
O10 -0.00090 0.00005 0.00289
O11 0.00104 -0.00117 -0.00289
O12 0.00020 -0.00053 0.00212
O13 0.00151 -0.00041 0.00126
O14 0.00296 -0.00123 -0.00275
O15 0.00035 0.00014 -0.00010
O16 0.22246 -0.00462 -0.13262
O17 -0.00029 0.00050 0.00458
O18 -0.00134 -0.00016 -0.00184
O19 -0.00063 -0.00021 0.00116
O20 -0.01499 0.00288 -0.00690
O21 -0.00137 -0.00028 -0.00218
O22 -0.00064 0.00099 0.00070
O23 0.01896 -0.02385 -0.06445
O24 -0.00004 0.00233 0.00374
O25 -0.00166 0.00345 -0.00326
O26 -0.00054 -0.00030 0.00129
O27 0.00178 0.00318 -0.00637
O28 0.00006 -0.00153 0.00246
O29 -0.00482 -0.00038 0.00564
O30 0.00428 0.00171 0.00505
O31 -0.00004 -0.00083 0.00114
O32 -0.00061 -0.00074 0.00084
Se1 0.00029 0.00019 -0.00165
Se2 -0.21270 0.00504 0.48951
Se3 0.00044 0.00079 -0.00259
Se4 0.00068 -0.00075 0.00260
Se5 -0.00069 -0.00131 0.00004
Se6 0.01202 -0.00567 0.00691
Se7 -0.00253 -0.00311 -0.01123
Se8 -0.00233 0.00614 0.00212
Ba1 -0.00140 -0.00017 -0.00250
Ba2 0.00930 -0.01525 -0.00389
Ba3 -0.00159 0.00012 -0.00268
Ba4 0.00987 0.01331 -0.00401
Ba5 0.01071 -0.01208 -0.00775
Ba6 0.01195 0.01266 -0.00710
Ba7 0.00162 0.00099 -0.00335
Ba8 -0.00425 -0.00878 0.00214
Ba9 0.00235 0.00065 -0.00439
Ba10 -0.00702 0.00893 0.00174
Eu1 0.00092 0.00075 -0.00101
Eu2 -0.00097 -0.00065 -0.03031
Eu3 0.00002 0.00082 -0.00217
Eu4 0.00046 -0.00128 -0.00305

Se3 moved by 0.01500 0.00000 0.00001; energy -156771.328418
O1 -0.00430 0.00051 -0.00085
O2 0.00534 -0.00453 -0.00024
O3 0.00149 0.00211 -0.00275
O4 -0.00275 -0.00018 0.00356
O5 0.00130 0.00052 0.00128
O6 0.00293 0.00264 0.00058
O7 -0.00014 -0.00061 0.00189
O8 -0.00793 0.00027 -0.00280
O9 -0.00097 0.00067 -0.00308
O10 -0.00398 0.00077 -0.00137
O11 0.00046 0.00047 0.00137
O12 0.08426 0.00863 0.07416
O13 0.41491 -0.01599 -0.10406
O14 -0.00081 -0.00047 -0.00032
O15 0.00618 0.00166 -0.00385
O16 -0.00169 0.00007 0.00015
O17 -0.02052 -0.00439 0.00222
O18 0.00175 -0.00004 0.00114
O19 -0.00348 -0.00064 -0.00079
O20 0.00386 -0.00067 0.00305
O21 0.00081 0.00042 0.00005
O22 0.00639 -0.00076 -0.00150
O23 -0.00092 0.00004 0.00119
O24 -0.00720 -0.00284 -0.00001
O25 0.00184 -0.00014 -0.00054
O26 0.06107 -0.01964 -0.00583
O27 -0.00070 -0.00062 0.00012
O28 -0.00410 -0.00032 0.00012
O29 -0.00376 -0.00044 -0.00273
O30 0.00223 0.00030 0.00979
O31 0.00112 -0.00160 0.00406
O32 -0.00119 -0.00054 -0.00237
Se1 0.00386 -0.00019 0.00240
Se2 0.00347 -0.00043 -0.00099
Se3 -0.59959 0.03561 0.04425
Se4 -0.00187 -0.00148 -0.00178
Se5 -0.00596 -0.00499 0.00230
Se6 -0.00763 -0.00035 -0.00209
Se7 0.03632 0.00471 0.00720
Se8 0.00024 0.00135 0.00045
Ba1 0.00486 -0.02031 -0.01702
Ba2 0.00072 -0.00012 0.00009
Ba3 0.00701 0.02294 -0.01592
Ba4 0.00096 0.00021 0.00031
Ba5 0.00431 0.00806 -0.00727
Ba6 0.00573 -0.00826 -0.00668
Ba7 0.00842 0.01080 0.00551
Ba8 -0.00116 0.00075 -0.00235
Ba9 0.01451 -0.01312 0.01097
Ba10 -0.00163 0.00024 -0.00122
Eu1 -0.00221 -0.00037 -0.00129
Eu2 -0.01233 0.00035 0.01486
Eu3 0.00395 -0.00081 -0.00143
Eu4 0.00649 0.00079 -0.00193

Se3 moved by -0.01500 0.00000 -0.00001; energy -156771.328610
O1 0.00232 0.00000 -0.00003
O2 -0.00506 0.00276 0.00028
O3 -0.00174 -0.00377 0.00266
O4 0.00468 0.00070 -0.00263
O5 0.00050 0.00047 0.00057
O6 -0.00009 -0.00085 -0.00048
O7 -0.00073 -0.00078 0.00212
O8 0.00672 0.00043 0.00160
O9 -0.00188 0.00106 0.00283
O10 0.00214 0.00022 -0.00039
O11 0.00073 0.00022 0.00005
O12 -0.08338 -0.01086 -0.08192
O13 -0.37464 0.01073 0.09357
O14 -0.00051 -0.00048 0.00027
O15 -0.00523 -0.00134 0.00184
O16 0.00084 0.00020 0.00179
O17 0.01863 0.00433 -0.00308
O18 0.00011 -0.00017 -0.00031
O19 0.00097 0.00000 0.00039
O20 -0.00145 0.00000 -0.00271
O21 -0.00073 0.00027 -0.00068
O22 -0.00579 0.00100 -0.00052
O23 0.00032 0.00009 0.00081
O24 0.00711 0.00364 0.00070
O25 -0.00078 0.00082 -0.00024
O26 -0.05980 0.01709 0.00557
O27 0.00023 -0.00055 0.00003
O28 0.00301 0.00094 0.00067
O29 0.00490 0.00013 0.00292
O30 -0.00184 -0.00029 -0.00777
O31 -0.00234 0.00127 -0.00426
O32 0.00086 0.00054 0.00042
Se1 -0.00094 -0.00197 -0.00034
Se2 -0.00204 -0.00027 -0.00229
Se3 0.56051 -0.02644 -0.03014
Se4 0.00018 -0.00103 -0.00086
Se5 0.00444 0.00409 0.00112
Se6 0.00482 -0.00180 -0.00005
Se7 -0.03512 -0.00738 -0.00484
Se8 -0.00062 0.00149 0.00016
Ba1 -0.00503 0.02015 0.01931
Ba2 -0.00059 0.00016 -0.00254
Ba3 -0.00795 -0.02270 0.01716
Ba4 -0.00006 -0.00028 -0.00177
Ba5 -0.00532 -0.00782 0.00563
Ba6 -0.00451 0.00883 0.00848
Ba7 -0.00744 -0.00907 -0.00369
Ba8 0.00029 0.00099 0.00044
Ba9 -0.01281 0.01339 -0.01115
Ba10 0.00007 -0.00012 0.00126
Eu1 0.00496 0.00120 -0.00207
Eu2 0.00944 0.00049 -0.01116
Eu3 -0.00399 0.00098 0.00146
Eu4 -0.00639 -0.00063 0.00177

Se3 moved by 0.00000 0.01500 0.00000; energy -156771.328776
O1 0.00082 0.00095 0.00260
O2 -0.00006 -0.00377 -0.00303
O3 -0.00103 0.00155 0.00193
O4 0.00163 -0.00083 -0.00135
O5 0.00075 0.00128 0.00110
O6 0.00022 -0.00710 -0.00200
O7 -0.00048 -0.00125 0.00103
O8 0.00149 0.00249 -0.00135
O9 -0.00146 0.00172 -0.00319
O10 -0.00073 -0.00143 0.00109
O11 0.00054 -0.00104 -0.00167
O12 0.01165 0.05922 0.01958
O13 -0.01755 0.06279 -0.00410
O14 -0.00075 -0.00128 -0.00069
O15 0.00330 -0.00710 -0.00089
O16 0.00016 0.00117 0.00079
O17 0.00158 0.00723 0.00052
O18 0.00113 -0.00314 -0.00013
O19 -0.00104 -0.00405 0.00061
O20 -0.00060 0.00368 0.00156
O21 -0.00095 -0.00259 -0.00404
O22 -0.00007 -0.01776 0.00299
O23 0.00158 0.00357 -0.00116
O24 0.00104 0.00136 0.00066
O25 0.00053 0.00151 0.00076
O26 -0.01151 0.39125 -0.03128
O27 -0.00057 -0.00227 0.00008
O28 0.00053 -0.00178 0.00088
O29 -0.00229 0.00038 -0.00261
O30 0.00228 0.00334 -0.00032
O31 -0.00023 -0.00173 0.00008
O32 -0.00065 -0.00165 -0.00170
Se1 0.00069 0.00296 -0.00072
Se2 0.00081 -0.00405 -0.00096
Se3 0.03415 -0.55306 0.01177
Se4 -0.00044 0.00410 0.00068
Se5 -0.00517 0.03194 0.00521
Se6 -0.00083 -0.00490 -0.00223
Se7 -0.00603 -0.00196 0.00038
Se8 -0.00011 0.00323 0.00138
Ba1 -0.01168 0.01201 0.01117
Ba2 0.00049 -0.00073 -0.00030
Ba3 0.01664 0.00105 -0.01250
Ba4 0.00056 0.00104 0.00025
Ba5 0.00868 0.00818 -0.01012
Ba6 -0.01646 0.00561 0.01702
Ba7 0.00754 0.00852 0.00614
Ba8 -0.00070 -0.00036 0.00039
Ba9 -0.01445 0.00013 -0.01706
Ba10 -0.00112 0.00108 0.00126
Eu1 0.00130 0.00402 -0.00221
Eu2 -0.00352 -0.00358 0.01248
Eu3 0.00021 0.00286 0.00044
Eu4 0.00019 -0.00277 0.00079

Se3 moved by 0.00000 -0.01500 0.00000; energy -156771.328929
O1 -0.00275 -0.00040 -0.00347
O2 0.00030 0.00195 0.00308
O3 0.00079 -0.00317 -0.00196
O4 0.00032 0.00130 0.00225
O5 0.00107 -0.00029 0.00071
O6 0.00270 0.00879 0.00234
O7 -0.00039 -0.00013 0.00299
O8 -0.00261 -0.00177 -0.00011
O9 -0.00138 0.00001 0.00296
O10 -0.00111 0.00240 -0.00284
O11 0.00064 0.00172 0.00303
O12 -0.01069 -0.05967 -0.02315
O13 0.01731 -0.06278 0.00449
O14 -0.00057 0.00033 0.00064
O15 -0.00256 0.00735 -0.00098
O16 -0.00102 -0.00088 0.00117
O17 -0.00335 -0.00743 -0.00133
O18 0.00076 0.00291 0.00093
O19 -0.00135 0.00340 -0.00101
O20 0.00302 -0.00436 -0.00108
O21 0.00103 0.00325 0.00334
O22 0.00066 0.01793 -0.00503
O23 -0.00216 -0.00339 0.00315
O24 -0.00108 -0.00078 -0.00001
O25 0.00053 -0.00088 -0.00157
O26 0.00777 -0.35473 0.03087
O27 0.00011 0.00107 0.00007
O28 -0.00160 0.00250 -0.00007
O29 0.00346 -0.00071 0.00275
O30 -0.00191 -0.00330 0.00221
O31 -0.00104 0.00143 -0.00028
O32 0.00036 0.00163 -0.00023
Se1 0.00222 -0.00513 0.00274
Se2 0.00061 0.00330 -0.00238
Se3 -0.02788 0.51672 -0.01285
Se4 -0.00125 -0.00656 -0.00324
Se5 0.00385 -0.03304 -0.00199
Se6 -0.00206 0.00280 0.00009
Se7 0.00749 -0.00045 0.00224
Se8 -0.00026 -0.00036 -0.00076
Ba1 0.01167 -0.01176 -0.00880
Ba2 -0.00035 0.00074 -0.00215
Ba3 -0.01726 -0.00132 0.01373
Ba4 0.00035 -0.00108 -0.00170
Ba5 -0.00993 -0.00773 0.00852
Ba6 0.01734 -0.00525 -0.01506
Ba7 -0.00674 -0.00660 -0.00434
Ba8 -0.00017 0.00206 -0.00228
Ba9 0.01578 -0.00017 0.01681
Ba10 -0.00044 -0.00093 -0.00119
Eu1 0.00149 -0.00316 -0.00131
Eu2 0.00068 0.00441 -0.00873
Eu3 -0.00026 -0.00268 -0.00039
Eu4 -0.00013 0.00292 -0.00080

Se3 moved by -0.00468 0.00000 0.01425; energy -156771.328891
O1 -0.00066 0.00070 -0.00160
O2 0.00081 -0.00607 -0.00537
O3 -0.00114 0.00307 -0.00378
O4 0.00139 -0.00051 -0.00224
O5 0.00130 0.00027 -0.00851
O6 0.00379 -0.00124 0.00619
O7 -0.00052 -0.00055 -0.00050
O8 -0.00178 0.00021 0.00519
O9 -0.00121 0.00118 -0.00402
O10 -0.00133 -0.00086 0.00266
O11 0.00050 -0.00013 -0.00326
O12 0.04474 0.01093 0.24731
O13 -0.21401 0.00156 0.11880
O14 -0.00064 -0.00044 -0.00092
O15 -0.00310 -0.00149 0.00185
O16 -0.00113 0.00013 -0.00040
O17 0.01432 0.00321 0.00655
O18 0.00055 -0.00002 -0.00101
O19 0.00135 -0.00021 0.00194
O20 0.00004 0.00057 -0.00486
O21 -0.00055 -0.00198 -0.00245
O22 -0.00156 0.00336 0.00557
O23 0.00052 0.00032 -0.00050
O24 0.00211 0.00306 0.00294
O25 0.00038 0.00287 -0.00407
O26 -0.02084 -0.02089 0.06498
O27 0.00071 0.00034 -0.00148
O28 0.00062 0.00011 0.00254
O29 -0.00424 -0.00036 -0.00541
O30 0.00640 0.00133 -0.00512
O31 -0.00010 -0.00028 -0.00157
O32 -0.00071 -0.00079 -0.00299
Se1 -0.00023 -0.00096 -0.00292
Se2 0.00031 -0.00106 0.00057
Se3 0.21542 0.00593 -0.48327
Se4 0.00029 0.00039 0.00148
Se5 0.00108 0.00494 -0.00027
Se6 0.00255 -0.00321 0.01264
Se7 -0.01201 -0.00609 -0.00537
Se8 -0.00018 0.00044 0.00203
Ba1 -0.01128 0.01431 0.00589
Ba2 0.00139 0.00030 0.00231
Ba3 -0.00993 -0.01531 0.00247
Ba4 0.00169 -0.00015 0.00328
Ba5 -0.01237 -0.01242 0.00566
Ba6 -0.01092 0.01241 0.00831
Ba7 0.00652 0.01053 -0.00004
Ba8 -0.00167 0.00107 0.00346
Ba9 0.00632 -0.00993 -0.00343
Ba10 -0.00221 -0.00006 0.00452
Eu1 0.00157 0.00176 -0.00232
Eu2 -0.00219 0.00000 0.03328
Eu3 0.00024 0.00075 0.00216
Eu4 -0.00035 -0.00101 0.00311

Se3 moved by 0.00468 0.00000 -0.01425; energy -156771.328814
O1 -0.00129 -0.00018 0.00071
O2 -0.00061 0.00447 0.00554
O3 0.00097 -0.00487 0.00365
O4 0.00054 0.00102 0.00309
O5 0.00052 0.00072 0.01028
O6 -0.00097 0.00302 -0.00618
O7 -0.00035 -0.00084 0.00454
O8 0.00061 0.00049 -0.00662
O9 -0.00168 0.00058 0.00390
O10 -0.00051 0.00186 -0.00448
O11 0.00069 0.00083 0.00467
O12 -0.05199 -0.01517 -0.26787
O13 0.22591 -0.00333 -0.11939
O14 -0.00068 -0.00050 0.00090
O15 0.00407 0.00180 -0.00389
O16 0.00028 0.00014 0.00237
O17 -0.01600 -0.00338 -0.00732
O18 0.00135 -0.00020 0.00187
O19 -0.00384 -0.00044 -0.00233
O20 0.00236 -0.00121 0.00532
O21 0.00062 0.00263 0.00182
O22 0.00213 -0.00322 -0.00763
O23 -0.00111 -0.00021 0.00252
O24 -0.00219 -0.00238 -0.00230
O25 0.00069 -0.00214 0.00328
O26 0.02140 0.01850 -0.06541
O27 -0.00119 -0.00154 0.00167
O28 -0.00170 0.00056 -0.00176
O29 0.00545 0.00012 0.00554
O30 -0.00615 -0.00141 0.00722
O31 -0.00113 -0.00003 0.00133
O32 0.00039 0.00080 0.00104
Se1 0.00314 -0.00122 0.00501
Se2 0.00110 0.00037 -0.00398
Se3 -0.21753 0.00197 0.50005
Se4 -0.00200 -0.00287 -0.00414
Se5 -0.00257 -0.00589 0.00380
Se6 -0.00539 0.00100 -0.01465
Se7 0.01346 0.00352 0.00796
Se8 -0.00019 0.00243 -0.00147
Ba1 0.01127 -0.01451 -0.00334
Ba2 -0.00127 -0.00024 -0.00478
Ba3 0.00919 0.01555 -0.00090
Ba4 -0.00079 0.00004 -0.00476
Ba5 0.01126 0.01268 -0.00747
Ba6 0.01198 -0.01183 -0.00664
Ba7 -0.00565 -0.00885 0.00205
Ba8 0.00082 0.00072 -0.00539
Ba9 -0.00477 0.01013 0.00357
Ba10 0.00070 0.00014 -0.00450
Eu1 0.00118 -0.00094 -0.00102
Eu2 -0.00069 0.00078 -0.03026
Eu3 -0.00029 -0.00059 -0.00210
Eu4 0.00046 0.00117 -0.00313

Se4 moved by 0.01500 0.00000 0.00001; energy -156771.328989
O1 -0.00040 0.00186 -0.00272
O2 -0.00144 -0.00142 0.00045
O3 -0.00114 -0.00047 -0.00142
O4 0.00277 -0.00159 -0.00056
O5 0.00140 0.00148 0.00174
O6 0.00153 0.00073 -0.00237
O7 -0.01190 -0.00083 -0.00029
O8 -0.00093 0.00065 -0.00316
O9 -0.00224 0.00108 -0.00002
O10 -0.00193 0.00058 -0.00498
O11 0.05890 0.00145 -0.02716
O12 0.00039 -0.00065 -0.00326
O13 0.00131 -0.00053 -0.00033
O14 -0.01789 -0.00282 0.00584
O15 0.00347 0.00031 -0.00118
O16 -0.00274 0.00018 0.00226
O17 -0.00415 0.00002 -0.00336
O18 0.34030 -0.04316 0.02662
O19 -0.00816 -0.00125 -0.00459
O20 0.00507 0.00161 0.00355
O21 0.07549 0.04992 -0.00983
O22 0.00218 -0.00094 -0.00283
O23 -0.00294 -0.00064 0.00254
O24 -0.00214 0.00024 -0.00087
O25 0.00627 -0.00147 0.00108
O26 0.00175 -0.00118 -0.00111
O27 -0.00956 -0.00636 0.00200
O28 -0.00232 -0.00026 -0.00015
O29 0.00017 -0.00065 -0.00184
O30 0.00048 -0.00005 0.00122
O31 0.00149 0.00031 -0.00127
O32 -0.00145 -0.00032 -0.00347
Se1 0.00835 -0.00026 0.00270
Se2 0.00323 0.00038 -0.00244
Se3 -0.00084 0.00185 0.00058
Se4 -0.51034 -0.01017 -0.00769
Se5 -0.00577 0.00065 0.00362
Se6 -0.00016 -0.00183 -0.00396
Se7 0.00426 -0.00151 0.00312
Se8 0.03579 0.00826 -0.00140
Ba1 -0.00025 0.00039 0.00191
Ba2 0.00622 -0.01053 0.00792
Ba3 -0.00046 -0.00059 0.00165
Ba4 0.00581 0.01113 0.00843
Ba5 0.00660 -0.01616 0.00863
Ba6 0.01035 0.02156 0.01155
Ba7 0.00072 0.00102 0.00359
Ba8 -0.00015 0.00755 -0.00797
Ba9 0.00102 -0.00009 0.00253
Ba10 0.00268 -0.00861 -0.01517
Eu1 0.00243 0.00128 -0.00063
Eu2 -0.00011 -0.00039 0.00247
Eu3 0.00028 0.00062 0.00859
Eu4 -0.00131 -0.00035 0.00144

Se4 moved by -0.01500 0.00000 -0.00001; energy -156771.328852
O1 -0.00152 -0.00140 0.00187
O2 0.00168 -0.00030 -0.00043
O3 0.00091 -0.00123 0.00135
O4 -0.00085 0.00217 0.00150
O5 0.00044 -0.00054 0.00014
O6 0.00132 0.00101 0.00246
O7 0.01103 -0.00054 0.00408
O8 -0.00026 0.00003 0.00180
O9 -0.00063 0.00065 -0.00019
O10 0.00009 0.00041 0.00332
O11 -0.05790 -0.00086 0.02759
O12 0.00048 -0.00074 -0.00078
O13 0.00002 -0.00041 0.00037
O14 0.01651 0.00180 -0.00572
O15 -0.00258 -0.00003 -0.00078
O16 0.00192 0.00009 -0.00032
O17 0.00227 -0.00023 0.00256
O18 -0.37099 0.05118 -0.03255
O19 0.00574 0.00060 0.00426
O20 -0.00274 -0.00231 -0.00319
O21 -0.07532 -0.04789 0.00915
O22 -0.00161 0.00111 0.00081
O23 0.00235 0.00086 -0.00056
O24 0.00208 0.00041 0.00154
O25 -0.00525 0.00211 -0.00189
O26 -0.00130 -0.00003 0.00094
O27 0.00902 0.00500 -0.00185
O28 0.00124 0.00095 0.00097
O29 0.00111 0.00033 0.00206
O30 -0.00020 0.00005 0.00073
O31 -0.00286 -0.00061 0.00103
O32 0.00126 0.00032 0.00150
Se1 -0.00549 -0.00192 -0.00071
Se2 -0.00182 -0.00111 -0.00087
Se3 0.00121 0.00103 -0.00116
Se4 0.54108 -0.00177 0.01285
Se5 0.00432 -0.00140 -0.00015
Se6 -0.00268 -0.00013 0.00189
Se7 -0.00259 -0.00096 -0.00054
Se8 -0.03567 -0.00526 0.00193
Ba1 0.00012 -0.00035 0.00054
Ba2 -0.00628 0.01045 -0.01027
Ba3 -0.00045 0.00052 -0.00019
Ba4 -0.00507 -0.01109 -0.00974
Ba5 -0.00759 0.01678 -0.01055
Ba6 -0.00928 -0.02149 -0.01004
Ba7 0.00015 0.00071 -0.00170
Ba8 -0.00054 -0.00594 0.00616
Ba9 0.00053 0.00022 -0.00259
Ba10 -0.00407 0.00890 0.01545
Eu1 0.00032 -0.00045 -0.00263
Eu2 -0.00266 0.00124 0.00097
Eu3 -0.00036 -0.00045 -0.00885
Eu4 0.00135 0.00052 -0.00154

Se4 moved by 0.00000 0.01500 0.00000; energy -156771.328816
O1 -0.00194 0.00244 0.00195
O2 0.00110 -0.00193 -0.00163
O3 0.00113 0.00028 0.00315
O4 0.00046 -0.00172 -0.00131
O5 0.00087 -0.00858 -0.00163
O6 0.00164 0.00170 0.00073
O7 0.00027 0.00188 -0.00091
O8 -0.00051 -0.00016 -0.00083
O9 -0.00066 -0.00184 0.00106
O10 -0.00073 0.00108 -0.00320
O11 0.00018 0.05530 0.02727
O12 -0.00010 -0.00203 -0.00349
O13 0.00146 -0.00167 -0.00058
O14 -0.00088 0.00329 -0.00206
O15 -0.00025 0.00111 -0.00070
O16 0.00006 -0.00322 0.00131
O17 -0.00164 -0.00222 -0.00073
O18 -0.05247 0.06671 -0.00876
O19 0.00007 0.00184 0.00095
O20 0.00456 -0.00930 0.00132
O21 0.05286 0.37694 -0.03460
O22 0.00024 0.00152 0.00045
O23 -0.00114 -0.00211 0.00124
O24 0.00059 -0.00125 0.00069
O25 -0.00441 -0.01979 0.00351
O26 -0.00001 -0.00375 -0.00345
O27 0.00128 -0.00050 -0.00026
O28 -0.00172 0.00302 -0.00074
O29 0.00031 -0.00233 -0.00044
O30 0.00072 -0.00260 0.00238
O31 0.00142 0.00313 -0.00073
O32 -0.00245 0.00146 -0.00261
Se1 0.00062 -0.00466 0.00101
Se2 -0.00011 0.00389 -0.00246
Se3 -0.00004 0.00675 0.00132
Se4 -0.00272 -0.53149 0.01271
Se5 0.00005 -0.00396 0.00000
Se6 -0.00277 0.03342 -0.00137
Se7 0.00113 0.00083 0.00183
Se8 -0.00617 0.00067 0.00332
Ba1 -0.00017 0.00109 0.00165
Ba2 -0.01395 0.00226 -0.01653
Ba3 -0.00102 -0.00116 0.00152
Ba4 0.00857 0.00842 0.00651
Ba5 -0.00793 0.01053 -0.00841
Ba6 0.02268 0.00137 0.01474
Ba7 0.00052 0.00191 0.00132
Ba8 0.01044 0.00366 -0.01396
Ba9 0.00144 -0.00059 0.00050
Ba10 -0.01111 0.00907 0.01122
Eu1 0.00143 -0.00278 -0.00084
Eu2 -0.00081 0.00366 0.00170
Eu3 0.00023 -0.00306 0.00778
Eu4 -0.00063 0.00352 -0.00092

Se4 moved by 0.00000 -0.01500 0.00000; energy -156771.328643
O1 0.00000 -0.00203 -0.00288
O2 -0.00087 0.00025 0.00169
O3 -0.00139 -0.00203 -0.00324
O4 0.00149 0.00234 0.00224
O5 0.00097 0.00961 0.00324
O6 0.00121 0.00004 -0.00059
O7 -0.00117 -0.00329 0.00501
O8 -0.00068 0.00086 -0.00056
O9 -0.00220 0.00360 -0.00126
O10 -0.00111 -0.00009 0.00146
O11 0.00102 -0.05561 -0.02626
O12 0.00098 0.00066 -0.00051
O13 -0.00015 0.00072 0.00064
O14 -0.00050 -0.00420 0.00203
O15 0.00113 -0.00082 -0.00127
O16 -0.00097 0.00352 0.00063
O17 -0.00024 0.00201 -0.00009
O18 0.05406 -0.06809 0.00938
O19 -0.00255 -0.00251 -0.00138
O20 -0.00199 0.00869 -0.00087
O21 -0.05731 -0.41665 0.03608
O22 0.00036 -0.00133 -0.00244
O23 0.00056 0.00222 0.00076
O24 -0.00067 0.00194 -0.00003
O25 0.00541 0.02039 -0.00426
O26 0.00049 0.00257 0.00333
O27 -0.00178 -0.00060 0.00043
O28 0.00066 -0.00237 0.00154
O29 0.00094 0.00204 0.00066
O30 -0.00042 0.00262 -0.00047
O31 -0.00275 -0.00349 0.00053
O32 0.00223 -0.00145 0.00070
Se1 0.00230 0.00253 0.00106
Se2 0.00155 -0.00462 -0.00087
Se3 0.00041 -0.00392 -0.00196
Se4 0.00617 0.57113 -0.01695
Se5 -0.00150 0.00318 0.00339
Se6 -0.00015 -0.03518 -0.00067
Se7 0.00058 -0.00332 0.00077
Se8 0.00593 0.00218 -0.00281
Ba1 0.00005 -0.00107 0.00079
Ba2 0.01427 -0.00210 0.01426
Ba3 0.00013 0.00112 -0.00007
Ba4 -0.00758 -0.00865 -0.00785
Ba5 0.00678 -0.01027 0.00661
Ba6 -0.02192 -0.00076 -0.01317
Ba7 0.00033 -0.00020 0.00057
Ba8 -0.01149 -0.00182 0.01228
Ba9 0.00010 0.00073 -0.00055
Ba10 0.00949 -0.00913 -0.01110
Eu1 0.00135 0.00365 -0.00259
Eu2 -0.00196 -0.00285 0.00172
Eu3 -0.00029 0.00328 -0.00803
Eu4 0.00069 -0.00340 0.00097

Se4 moved by -0.00468 0.00000 0.01425; energy -156771.329219
O1 -0.00236 0.00595 -0.00442
O2 0.00078 -0.00157 -0.00258
O3 -0.00012 -0.00021 -0.00079
O4 0.00188 -0.00620 -0.00661
O5 0.00145 -0.00090 0.00717
O6 0.00006 0.00090 -0.00812
O7 0.00443 -0.00093 0.00999
O8 -0.00058 0.00038 -0.00388
O9 0.00026 -0.00058 0.00298
O10 -0.00047 0.00054 -0.00745
O11 -0.04550 0.02440 0.31683
O12 -0.00018 -0.00108 -0.00520
O13 0.00148 -0.00062 -0.00136
O14 0.00634 0.00017 0.00617
O15 0.00199 0.00091 -0.00557
O16 -0.00093 -0.00041 0.00351
O17 -0.00204 -0.00079 -0.00142
O18 -0.08162 0.00625 0.04667
O19 -0.00278 -0.00020 -0.00133
O20 0.00101 -0.00215 0.00035
O21 -0.03335 -0.04511 0.06371
O22 -0.00032 0.00233 -0.00483
O23 -0.00087 -0.00186 0.00327
O24 -0.00018 0.00091 -0.00085
O25 -0.00011 0.00358 0.00520
O26 0.00021 -0.00325 -0.00215
O27 -0.00065 0.00251 0.00291
O28 -0.00048 0.00024 -0.00137
O29 -0.00032 -0.00075 -0.00138
O30 0.00115 -0.00044 -0.00051
O31 0.00560 0.00156 -0.00496
O32 -0.00827 -0.00067 -0.00681
Se1 0.00091 -0.00140 0.00559
Se2 0.00128 0.00099 -0.00493
Se3 0.00006 0.00318 0.00212
Se4 0.15309 0.01090 -0.46492
Se5 0.00032 -0.00191 0.01340
Se6 -0.00457 0.00044 -0.00148
Se7 0.00154 -0.00166 0.00359
Se8 -0.00552 0.00021 -0.00408
Ba1 -0.00169 -0.00053 0.00624
Ba2 0.00718 -0.00723 -0.00620
Ba3 -0.00162 0.00032 0.00537
Ba4 0.00995 0.00895 -0.00716
Ba5 0.00428 -0.00514 0.00083
Ba6 0.01012 0.00716 0.00361
Ba7 0.00202 0.00092 0.00541
Ba8 -0.00750 -0.01109 -0.00066
Ba9 0.00244 0.00028 0.00366
Ba10 -0.01765 0.01355 0.00285
Eu1 0.00147 -0.00058 0.00019
Eu2 -0.00148 0.00121 0.00333
Eu3 -0.00009 -0.00318 0.03622
Eu4 -0.00007 0.00170 -0.00012

Se4 moved by 0.00468 0.00000 -0.01425; energy -156771.329382
O1 0.00040 -0.00536 0.00353
O2 -0.00053 -0.00020 0.00266
O3 -0.00009 -0.00145 0.00073
O4 0.00004 0.00663 0.00740
O5 0.00038 0.00186 -0.00522
O6 0.00280 0.00084 0.00830
O7 -0.00526 -0.00047 -0.00582
O8 -0.00061 0.00032 0.00244
O9 -0.00309 0.00229 -0.00308
O10 -0.00138 0.00046 0.00556
O11 0.04719 -0.01902 -0.28708
O12 0.00106 -0.00032 0.00114
O13 -0.00015 -0.00033 0.00137
O14 -0.00783 -0.00109 -0.00618
O15 -0.00114 -0.00065 0.00362
O16 0.00007 0.00068 -0.00152
O17 0.00011 0.00055 0.00055
O18 0.08435 -0.00663 -0.04584
O19 0.00028 -0.00045 0.00087
O20 0.00139 0.00144 0.00005
O21 0.03369 0.04743 -0.06429
O22 0.00093 -0.00226 0.00282
O23 0.00026 0.00196 -0.00123
O24 0.00008 -0.00025 0.00148
O25 0.00120 -0.00291 -0.00593
O26 0.00029 0.00206 0.00195
O27 0.00013 -0.00366 -0.00269
O28 -0.00063 0.00046 0.00213
O29 0.00154 0.00048 0.00162
O30 -0.00081 0.00041 0.00244
O31 -0.00672 -0.00183 0.00460
O32 0.00786 0.00064 0.00487
Se1 0.00207 -0.00080 -0.00345
Se2 0.00014 -0.00168 0.00153
Se3 0.00030 -0.00029 -0.00266
Se4 -0.15631 -0.01977 0.43359
Se5 -0.00174 0.00125 -0.01011
Se6 0.00166 -0.00243 -0.00067
Se7 0.00020 -0.00082 -0.00093
Se8 0.00534 0.00266 0.00444
Ba1 0.00157 0.00060 -0.00374
Ba2 -0.00704 0.00722 0.00355
Ba3 0.00073 -0.00043 -0.00386
Ba4 -0.00904 -0.00899 0.00550
Ba5 -0.00527 0.00547 -0.00245
Ba6 -0.00894 -0.00658 -0.00161
Ba7 -0.00117 0.00084 -0.00345
Ba8 0.00649 0.01256 -0.00130
Ba9 -0.00091 -0.00018 -0.00367
Ba10 0.01584 -0.01312 -0.00281
Eu1 0.00127 0.00141 -0.00364
Eu2 -0.00130 -0.00036 0.00007
Eu3 0.00015 0.00336 -0.03562
Eu4 0.00013 -0.00152 0.00004

Ba1 moved by 0.01500 0.00000 0.00001; energy -156771.332344
O1 -0.00135 0.00030 0.00029
O2 0.00573 -0.00091 -0.00283
O3 -0.00094 -0.00079 -0.00085
O4 0.00767 -0.00071 0.00250
O5 0.00089 0.00000 0.00330
O6 -0.00313 -0.00355 -0.00120
O7 -0.00039 -0.00106 -0.00045
O8 -0.00277 -0.00645 -0.00189
O9 -0.00135 0.00131 -0.00275
O10 0.00041 0.00381 -0.00640
O11 0.00065 0.00068 0.00329
O12 -0.00567 0.00553 0.00106
O13 0.00532 -0.00256 -0.00258
O14 -0.00086 -0.00043 -0.00015
O15 0.00558 0.00295 -0.00435
O16 -0.00072 0.00002 0.00085
O17 -0.00794 -0.00265 -0.00185
O18 0.00084 -0.00022 0.00073
O19 -0.00763 -0.00056 -0.00207
O20 0.00112 -0.00025 0.00047
O21 -0.00007 0.00058 0.00009
O22 -0.00227 -0.00618 0.00334
O23 -0.00044 0.00028 0.00053
O24 -0.00211 -0.00509 -0.00438
O25 0.00064 0.00079 0.00005
O26 -0.00068 0.00143 0.00052
O27 -0.00040 -0.00029 -0.00042
O28 -0.00141 0.00337 -0.00049
O29 -0.00766 -0.00026 0.00019
O30 0.01077 0.00009 0.00035
O31 0.00915 -0.00015 -0.00067
O32 -0.00800 0.00029 -0.00086
Se1 0.00667 -0.00908 0.01344
Se2 0.00148 -0.00055 -0.00001
Se3 0.00526 -0.01019 -0.01046
Se4 -0.00103 -0.00135 -0.00308
Se5 0.00621 0.01715 -0.00581
Se6 -0.00155 -0.00155 -0.00267
Se7 0.00709 0.01294 0.01088
Se8 0.00046 0.00101 0.00192
Ba1 -0.06915 -0.00118 0.01528
Ba2 0.00098 0.00006 -0.00120
Ba3 -0.00595 0.00045 0.00173
Ba4 0.00318 -0.00011 -0.00137
Ba5 0.00478 -0.00059 -0.00104
Ba6 0.00333 0.00066 0.00106
Ba7 0.02309 0.00103 0.00057
Ba8 -0.00125 0.00092 -0.00082
Ba9 0.00701 0.00051 -0.00044
Ba10 -0.00773 0.00005 0.00103
Eu1 0.00707 0.01442 0.00827
Eu2 0.00601 -0.01507 0.01312
Eu3 0.00547 -0.01557 -0.01184
Eu4 0.00560 0.01675 -0.01194

Ba1 moved by -0.01500 0.00000 -0.00001; energy -156771.332347
O1 -0.00056 0.00021 -0.00115
O2 -0.00618 -0.00084 0.00230
O3 0.00069 -0.00093 0.00075
O4 -0.00525 0.00118 -0.00217
O5 0.00095 0.00099 -0.00149
O6 0.00595 0.00537 0.00130
O7 -0.00050 -0.00033 0.00446
O8 0.00170 0.00715 0.00050
O9 -0.00151 0.00043 0.00256
O10 -0.00188 -0.00306 0.00460
O11 0.00054 0.00002 -0.00188
O12 0.00649 -0.00702 -0.00519
O13 -0.00409 0.00170 0.00269
O14 -0.00046 -0.00052 0.00012
O15 -0.00476 -0.00274 0.00246
O16 -0.00015 0.00026 0.00112
O17 0.00603 0.00241 0.00100
O18 0.00104 0.00000 0.00011
O19 0.00516 -0.00008 0.00165
O20 0.00134 -0.00040 -0.00007
O21 0.00014 0.00009 -0.00074
O22 0.00249 0.00633 -0.00517
O23 -0.00016 -0.00014 0.00147
O24 0.00227 0.00576 0.00513
O25 0.00044 -0.00010 -0.00085
O26 0.00109 -0.00259 -0.00069
O27 -0.00007 -0.00090 0.00059
O28 0.00033 -0.00266 0.00128
O29 0.00893 -0.00005 0.00007
O30 -0.01047 -0.00004 0.00148
O31 -0.01042 -0.00019 0.00037
O32 0.00771 -0.00029 -0.00104
Se1 -0.00377 0.00682 -0.01129
Se2 -0.00005 -0.00016 -0.00333
Se3 -0.00463 0.01313 0.01001
Se4 -0.00066 -0.00114 0.00046
Se5 -0.00745 -0.01808 0.00930
Se6 -0.00136 -0.00063 0.00059
Se7 -0.00540 -0.01530 -0.00818
Se8 -0.00083 0.00185 -0.00132
Ba1 0.06875 0.00154 -0.01196
Ba2 -0.00084 -0.00002 -0.00127
Ba3 0.00501 -0.00055 -0.00024
Ba4 -0.00228 0.00003 -0.00013
Ba5 -0.00581 0.00103 -0.00072
Ba6 -0.00227 -0.00022 0.00072
Ba7 -0.02218 0.00070 0.00133
Ba8 0.00039 0.00082 -0.00109
Ba9 -0.00545 -0.00039 0.00040
Ba10 0.00618 0.00007 -0.00092
Eu1 -0.00424 -0.01370 -0.01176
Eu2 -0.00871 0.01605 -0.00977
Eu3 -0.00559 0.01559 0.01178
Eu4 -0.00565 -0.01643 0.01180

Ba1 moved by 0.00000 0.01500 0.00000; energy -156771.332213
O1 -0.00079 -0.00592 -0.00014
O2 0.00016 0.01130 -0.00014
O3 0.00006 -0.00628 0.00019
O4 0.00107 0.01291 0.00001
O5 0.00080 0.00043 0.00216
O6 -0.00476 -0.00182 -0.00293
O7 -0.00046 -0.00080 0.00071
O8 -0.00635 -0.00363 -0.00454
O9 -0.00140 0.00102 0.00140
O10 0.00191 0.00146 0.00344
O11 0.00077 0.00046 -0.00041
O12 0.00858 -0.00237 0.00013
O13 0.00410 0.01680 0.00839
O14 -0.00084 -0.00044 0.00033
O15 -0.00422 0.01738 -0.00646
O16 -0.00026 0.00005 0.00068
O17 -0.00274 -0.00060 -0.00220
O18 0.00075 -0.00011 0.00092
O19 0.00140 -0.00005 0.00187
O20 0.00157 -0.00037 -0.00034
O21 -0.00029 -0.00087 -0.00011
O22 -0.00257 0.00852 -0.00024
O23 -0.00039 -0.00086 0.00095
O24 -0.00246 0.00582 -0.00032
O25 0.00080 0.00157 -0.00072
O26 0.00308 -0.01017 -0.00062
O27 -0.00020 0.00038 0.00010
O28 0.00087 -0.00614 0.00013
O29 0.00048 0.00131 0.00105
O30 -0.00009 -0.00869 0.01134
O31 -0.00072 -0.00992 -0.00985
O32 0.00013 0.00091 -0.00204
Se1 -0.00741 0.00632 -0.00919
Se2 0.00055 0.00048 -0.00152
Se3 -0.02017 0.01337 0.00828
Se4 -0.00048 -0.00016 -0.00177
Se5 0.02235 0.00250 -0.00688
Se6 -0.00187 -0.00209 -0.00053
Se7 0.01138 0.00089 0.01240
Se8 -0.00004 0.00071 0.00006
Ba1 -0.00125 -0.08653 -0.00102
Ba2 0.00003 0.00146 -0.00128
Ba3 -0.00014 0.02182 0.00091
Ba4 0.00053 -0.00182 -0.00063
Ba5 0.00026 -0.00407 -0.00090
Ba6 -0.00027 0.00434 0.00091
Ba7 0.00041 -0.00673 0.00152
Ba8 -0.00047 0.00539 -0.00120
Ba9 0.00029 0.00629 -0.00079
Ba10 -0.00088 -0.00420 0.00112
Eu1 0.01270 0.00554 0.00833
Eu2 -0.01468 0.00328 -0.01016
Eu3 -0.01376 0.00669 0.01248
Eu4 0.01491 0.00527 -0.01286

Ba1 moved by 0.00000 -0.01500 0.00000; energy -156771.332212
O1 -0.00116 0.00643 -0.00072
O2 -0.00005 -0.01300 0.00009
O3 -0.00028 0.00455 -0.00024
O4 0.00104 -0.01238 0.00072
O5 0.00104 0.00057 -0.00039
O6 0.00769 0.00352 0.00313
O7 -0.00042 -0.00061 0.00331
O8 0.00517 0.00446 0.00315
O9 -0.00146 0.00074 -0.00159
O10 -0.00350 -0.00079 -0.00515
O11 0.00042 0.00021 0.00178
O12 -0.00762 0.00103 -0.00409
O13 -0.00306 -0.01657 -0.00752
O14 -0.00048 -0.00051 -0.00037
O15 0.00481 -0.01844 0.00528
O16 -0.00060 0.00023 0.00127
O17 0.00087 0.00040 0.00137
O18 0.00114 -0.00012 -0.00010
O19 -0.00387 -0.00061 -0.00227
O20 0.00088 -0.00027 0.00072
O21 0.00037 0.00153 -0.00055
O22 0.00319 -0.00844 -0.00172
O23 -0.00020 0.00101 0.00105
O24 0.00240 -0.00509 0.00100
O25 0.00028 -0.00087 -0.00010
O26 -0.00261 0.00897 0.00044
O27 -0.00028 -0.00158 0.00005
O28 -0.00197 0.00681 0.00066
O29 0.00076 -0.00158 -0.00081
O30 0.00040 0.00891 -0.00935
O31 -0.00053 0.00952 0.00972
O32 -0.00044 -0.00097 0.00012
Se1 0.01043 -0.00850 0.01127
Se2 0.00088 -0.00121 -0.00180
Se3 0.02031 -0.01041 -0.00875
Se4 -0.00122 -0.00232 -0.00082
Se5 -0.02407 -0.00316 0.01036
Se6 -0.00103 -0.00011 -0.00151
Se7 -0.00958 -0.00347 -0.00970
Se8 -0.00033 0.00217 0.00054
Ba1 0.00148 0.08675 0.00177
Ba2 0.00010 -0.00142 -0.00118
Ba3 -0.00074 -0.02188 0.00053
Ba4 0.00036 0.00174 -0.00080
Ba5 -0.00132 0.00450 -0.00086
Ba6 0.00130 -0.00390 0.00090
Ba7 0.00044 0.00849 0.00034
Ba8 -0.00040 -0.00365 -0.00074
Ba9 0.00124 -0.00616 0.00072
Ba10 -0.00066 0.00434 -0.00092
Eu1 -0.01003 -0.00457 -0.01184
Eu2 0.01181 -0.00261 0.01347
Eu3 0.01385 -0.00639 -0.01256
Eu4 -0.01472 -0.00528 0.01270

Ba1 moved by -0.00468 0.00000 0.01425; energy -156771.332224
O1 0.00114 0.00004 0.00176
O2 -0.00368 -0.00116 0.00933
O3 -0.00199 -0.00048 0.00191
O4 -0.00028 0.00065 0.00792
O5 0.00160 0.00103 -0.00498
O6 0.00630 0.00338 0.01197
O7 -0.00174 -0.00136 -0.00142
O8 -0.00080 0.00135 0.01077
O9 -0.00291 0.00214 -0.00388
O10 -0.00267 0.00017 0.01143
O11 0.00151 -0.00095 -0.00568
O12 0.00552 -0.00244 0.00777
O13 0.00211 0.00693 0.01006
O14 -0.00103 -0.00060 -0.00152
O15 -0.00004 -0.00673 0.00749
O16 -0.00069 0.00023 -0.00056
O17 -0.00133 -0.00166 -0.00010
O18 0.00014 0.00002 -0.00266
O19 0.00036 0.00073 0.00075
O20 0.00007 -0.00035 -0.00244
O21 -0.00003 -0.00019 -0.00244
O22 0.00714 0.00674 -0.00136
O23 -0.00007 0.00075 -0.00088
O24 -0.00417 -0.00360 0.00208
O25 0.00082 0.00013 -0.00375
O26 0.00322 -0.00417 0.00049
O27 -0.00032 -0.00002 -0.00286
O28 -0.00160 0.00066 0.00256
O29 0.00373 0.00033 0.00209
O30 -0.00338 0.01055 0.00251
O31 -0.00387 -0.01040 0.00018
O32 0.00266 -0.00050 0.00048
Se1 0.00734 -0.00458 -0.00596
Se2 0.00172 -0.00123 0.00195
Se3 -0.01865 0.01464 0.00183
Se4 -0.00015 -0.00080 0.00444
Se5 -0.01884 -0.01947 0.00140
Se6 -0.00056 -0.00036 0.00439
Se7 0.00753 0.00895 -0.00376
Se8 0.00085 0.00068 0.00374
Ba1 0.03432 -0.00093 -0.07939
Ba2 -0.00019 0.00006 0.00081
Ba3 0.00226 -0.00054 -0.01034
Ba4 -0.00093 -0.00003 0.00413
Ba5 -0.00281 0.00041 0.00555
Ba6 -0.00090 0.00015 0.00536
Ba7 -0.00730 0.00128 -0.00990
Ba8 -0.00018 0.00083 0.00273
Ba9 -0.00205 -0.00004 -0.00584
Ba10 0.00231 0.00165 0.02055
Eu1 0.00965 0.00826 -0.00606
Eu2 0.00871 -0.00797 -0.00165
Eu3 -0.01341 0.01933 0.00398
Eu4 -0.01445 -0.02149 0.00500

Ba1 moved by 0.00468 0.00000 -0.01425; energy -156771.332182
O1 -0.00309 0.00047 -0.00267
O2 0.00359 -0.00058 -0.00962
O3 0.00176 -0.00124 -0.00199
O4 0.00322 -0.00015 -0.00823
O5 0.00024 -0.00005 0.00678
O6 -0.00345 -0.00164 -0.01175
O7 0.00088 -0.00001 0.00544
O8 -0.00032 -0.00059 -0.01218
O9 0.00007 -0.00042 0.00371
O10 0.00093 0.00073 -0.01319
O11 -0.00033 0.00166 0.00710
O12 -0.00468 0.00108 -0.01176
O13 -0.00096 -0.00724 -0.00968
O14 -0.00030 -0.00035 0.00148
O15 0.00074 0.00649 -0.00922
O16 -0.00019 0.00005 0.00252
O17 -0.00053 0.00144 -0.00071
O18 0.00176 -0.00024 0.00351
O19 -0.00279 -0.00137 -0.00112
O20 0.00241 -0.00031 0.00285
O21 0.00011 0.00087 0.00179
O22 -0.00680 -0.00658 -0.00043
O23 -0.00052 -0.00062 0.00289
O24 0.00414 0.00430 -0.00134
O25 0.00026 0.00054 0.00296
O26 -0.00277 0.00300 -0.00064
O27 -0.00014 -0.00116 0.00304
O28 0.00052 0.00001 -0.00175
O29 -0.00255 -0.00063 -0.00187
O30 0.00375 -0.01053 -0.00074
O31 0.00268 0.01011 -0.00053
O32 -0.00302 0.00049 -0.00244
Se1 -0.00445 0.00245 0.00786
Se2 -0.00029 0.00053 -0.00531
Se3 0.01895 -0.01162 -0.00245
Se4 -0.00156 -0.00169 -0.00707
Se5 0.01731 0.01847 0.00193
Se6 -0.00236 -0.00179 -0.00647
Se7 -0.00585 -0.01148 0.00626
Se8 -0.00122 0.00217 -0.00315
Ba1 -0.03479 0.00087 0.08296
Ba2 0.00033 -0.00001 -0.00327
Ba3 -0.00316 0.00046 0.01182
Ba4 0.00187 -0.00005 -0.00559
Ba5 0.00173 0.00003 -0.00735
Ba6 0.00193 0.00029 -0.00361
Ba7 0.00818 0.00046 0.01184
Ba8 -0.00069 0.00091 -0.00464
Ba9 0.00359 0.00015 0.00582
Ba10 -0.00397 -0.00157 -0.02083
Eu1 -0.00686 -0.00735 0.00274
Eu2 -0.01147 0.00876 0.00518
Eu3 0.01350 -0.01945 -0.00389
Eu4 0.01466 0.02198 -0.00502

Ba3 moved by 0.01500 0.00000 0.00001; energy -156771.332395
O1 -0.00516 -0.00043 0.00882
O2 0.00028 -0.00080 -0.00086
O3 -0.00809 -0.00108 -0.00775
O4 0.00214 0.00027 0.00115
O5 0.00106 0.00070 0.00306
O6 -0.00443 0.00538 0.00132
O7 -0.00050 -0.00042 -0.00002
O8 0.00432 0.00045 -0.00485
O9 -0.00144 0.00063 -0.00194
O10 -0.00231 -0.00580 -0.00014
O11 0.00077 0.00011 0.00250
O12 -0.00453 -0.00473 -0.00353
O13 0.00567 0.00276 -0.00299
O14 -0.00076 -0.00061 -0.00018
O15 0.00456 -0.00366 -0.00328
O16 -0.00052 0.00017 0.00084
O17 -0.00708 -0.00043 -0.00203
O18 0.00063 0.00002 0.00053
O19 -0.00812 -0.00252 -0.00196
O20 0.00098 -0.00044 0.00056
O21 -0.00007 0.00079 0.00008
O22 -0.00103 0.00192 -0.00072
O23 -0.00063 0.00024 0.00050
O24 -0.00127 0.00295 -0.00067
O25 0.00046 0.00048 -0.00004
O26 -0.00275 -0.00691 0.00377
O27 -0.00036 -0.00047 -0.00036
O28 0.00587 -0.00425 0.00131
O29 -0.00414 0.00012 0.00025
O30 0.01133 0.00063 0.00146
O31 0.00979 -0.00047 -0.00039
O32 -0.00497 -0.00023 -0.00093
Se1 0.00777 0.01445 0.00983
Se2 0.00117 -0.00058 -0.00030
Se3 0.00771 0.01827 -0.00783
Se4 -0.00085 -0.00181 -0.00255
Se5 0.00614 -0.01117 -0.00600
Se6 -0.00151 -0.00109 -0.00263
Se7 0.00629 -0.00938 0.01313
Se8 0.00032 0.00132 0.00179
Ba1 -0.00556 0.00032 0.00225
Ba2 0.00280 -0.00006 -0.00181
Ba3 -0.06206 0.00346 0.00464
Ba4 0.00079 0.00001 -0.00086
Ba5 0.00246 0.00073 -0.00060
Ba6 0.00569 -0.00056 0.00097
Ba7 0.00538 0.00127 0.00075
Ba8 -0.00405 0.00088 0.00104
Ba9 0.02415 -0.00018 -0.00037
Ba10 -0.00147 0.00008 0.00036
Eu1 0.00730 -0.00954 0.00801
Eu2 0.00341 0.00944 0.01051
Eu3 0.00198 0.01331 -0.01154
Eu4 0.00244 -0.01350 -0.01233

Ba3 moved by -0.01500 0.00000 -0.00001; energy -156771.332415
O1 0.00350 0.00092 -0.00981
O2 -0.00008 -0.00092 0.00092
O3 0.00783 -0.00064 0.00779
O4 -0.00015 0.00024 -0.00025
O5 0.00079 0.00029 -0.00129
O6 0.00727 -0.00374 -0.00121
O7 -0.00039 -0.00097 0.00403
O8 -0.00507 -0.00012 0.00349
O9 -0.00143 0.00110 0.00175
O10 0.00056 0.00678 -0.00160
O11 0.00043 0.00059 -0.00111
O12 0.00538 0.00342 -0.00055
O13 -0.00432 -0.00374 0.00310
O14 -0.00056 -0.00034 0.00014
O15 -0.00370 0.00403 0.00142
O16 -0.00034 0.00011 0.00111
O17 0.00519 0.00022 0.00118
O18 0.00126 -0.00024 0.00029
O19 0.00564 0.00186 0.00153
O20 0.00147 -0.00021 -0.00017
O21 0.00015 -0.00012 -0.00073
O22 0.00158 -0.00178 -0.00129
O23 0.00003 -0.00010 0.00149
O24 0.00118 -0.00226 0.00132
O25 0.00062 0.00021 -0.00076
O26 0.00288 0.00573 -0.00376
O27 -0.00011 -0.00072 0.00051
O28 -0.00643 0.00504 -0.00010
O29 0.00539 -0.00042 0.00000
O30 -0.01097 -0.00072 0.00040
O31 -0.01099 0.00024 0.00009
O32 0.00466 0.00022 -0.00100
Se1 -0.00484 -0.01647 -0.00767
Se2 0.00026 -0.00013 -0.00303
Se3 -0.00724 -0.01561 0.00738
Se4 -0.00084 -0.00067 -0.00006
Se5 -0.00741 0.01057 0.00946
Se6 -0.00139 -0.00108 0.00058
Se7 -0.00458 0.00679 -0.01044
Se8 -0.00069 0.00154 -0.00118
Ba1 0.00542 -0.00027 0.00018
Ba2 -0.00268 0.00011 -0.00067
Ba3 0.05984 -0.00326 -0.00392
Ba4 0.00012 -0.00009 -0.00061
Ba5 -0.00350 -0.00029 -0.00115
Ba6 -0.00464 0.00100 0.00085
Ba7 -0.00452 0.00048 0.00114
Ba8 0.00321 0.00086 -0.00282
Ba9 -0.02246 0.00027 0.00028
Ba10 -0.00008 0.00004 -0.00029
Eu1 -0.00444 0.01047 -0.01150
Eu2 -0.00607 -0.00868 -0.00717
Eu3 -0.00219 -0.01306 0.01151
Eu4 -0.00254 0.01356 0.01217

Ba3 moved by 0.00000 0.01500 0.00000; energy -156771.332068
O1 -0.00127 0.01316 -0.00054
O2 0.00013 -0.00939 0.00032
O3 -0.00047 0.00838 -0.00026
O4 0.00098 -0.00876 0.00054
O5 0.00119 0.00075 -0.00118
O6 0.00927 0.00022 0.00278
O7 -0.00029 -0.00061 0.00413
O8 0.00187 0.00238 0.00535
O9 -0.00160 0.00083 -0.00227
O10 -0.00733 -0.00504 -0.00500
O11 0.00024 0.00012 0.00263
O12 -0.00620 -0.00288 -0.00411
O13 -0.00476 0.01282 -0.00347
O14 -0.00037 -0.00059 -0.00038
O15 0.00369 0.01364 0.00367
O16 -0.00077 0.00026 0.00133
O17 0.00259 0.00075 0.00188
O18 0.00129 -0.00020 -0.00002
O19 -0.00387 -0.00104 -0.00228
O20 0.00085 -0.00022 0.00065
O21 0.00042 0.00175 -0.00063
O22 0.00366 -0.00972 -0.00135
O23 -0.00016 0.00137 0.00103
O24 0.00207 -0.00714 0.00052
O25 0.00025 -0.00110 -0.00013
O26 -0.00252 0.00858 0.00049
O27 -0.00031 -0.00193 0.00006
O28 -0.00315 0.00626 -0.00013
O29 0.00114 -0.00146 -0.00099
O30 -0.00057 0.00732 -0.00204
O31 -0.00078 0.00528 0.00416
O32 -0.00044 -0.00097 0.00023
Se1 0.01399 0.00451 0.01419
Se2 0.00103 -0.00157 -0.00173
Se3 0.02288 0.00269 -0.00896
Se4 -0.00141 -0.00239 -0.00109
Se5 -0.02223 0.01056 0.00886
Se6 -0.00091 0.00011 -0.00115
Se7 -0.01019 0.00729 -0.01175
Se8 -0.00043 0.00248 0.00031
Ba1 0.00044 0.02184 0.00086
Ba2 0.00013 -0.00174 -0.00121
Ba3 0.00308 -0.10579 -0.00325
Ba4 0.00040 0.00231 -0.00075
Ba5 -0.00143 0.00486 -0.00084
Ba6 0.00145 -0.00451 0.00120
Ba7 0.00010 0.00818 0.00020
Ba8 -0.00036 -0.00747 -0.00041
Ba9 0.00054 -0.00810 0.00049
Ba10 -0.00074 0.00421 -0.00013
Eu1 -0.01303 0.00524 -0.01236
Eu2 0.01229 0.00634 0.01134
Eu3 0.01739 0.00877 -0.01423
Eu4 -0.01781 0.00938 0.01540

Ba3 moved by 0.00000 -0.01500 0.00000; energy -156771.332067
O1 -0.00052 -0.01265 -0.00046
O2 0.00011 0.00768 -0.00017
O3 0.00020 -0.01010 0.00008
O4 0.00093 0.00928 0.00035
O5 0.00064 0.00023 0.00296
O6 -0.00632 0.00158 -0.00255
O7 -0.00059 -0.00078 -0.00011
O8 -0.00272 -0.00212 -0.00672
O9 -0.00127 0.00090 0.00210
O10 0.00547 0.00616 0.00314
O11 0.00095 0.00059 -0.00124
O12 0.00716 0.00145 0.00008
O13 0.00584 -0.01491 0.00415
O14 -0.00095 -0.00035 0.00034
O15 -0.00319 -0.01222 -0.00500
O16 -0.00010 0.00001 0.00063
O17 -0.00451 -0.00099 -0.00271
O18 0.00060 -0.00002 0.00084
O19 0.00145 0.00044 0.00187
O20 0.00162 -0.00044 -0.00025
O21 -0.00034 -0.00107 -0.00002
O22 -0.00307 0.00985 -0.00067
O23 -0.00042 -0.00124 0.00097
O24 -0.00217 0.00778 0.00014
O25 0.00083 0.00178 -0.00067
O26 0.00295 -0.00988 -0.00059
O27 -0.00017 0.00075 0.00010
O28 0.00219 -0.00541 0.00101
O29 0.00009 0.00116 0.00123
O30 0.00082 -0.00811 0.00330
O31 -0.00052 -0.00494 -0.00493
O32 0.00012 0.00096 -0.00215
Se1 -0.01096 -0.00690 -0.01197
Se2 0.00039 0.00088 -0.00162
Se3 -0.02277 0.00031 0.00852
Se4 -0.00029 -0.00011 -0.00152
Se5 0.02057 -0.01120 -0.00541
Se6 -0.00200 -0.00229 -0.00091
Se7 0.01201 -0.00977 0.01443
Se8 0.00006 0.00038 0.00027
Ba1 -0.00056 -0.02182 0.00158
Ba2 -0.00001 0.00178 -0.00123
Ba3 -0.00365 0.10609 0.00459
Ba4 0.00050 -0.00239 -0.00074
Ba5 0.00038 -0.00442 -0.00092
Ba6 -0.00042 0.00494 0.00057
Ba7 0.00073 -0.00642 0.00171
Ba8 -0.00048 0.00922 -0.00141
Ba9 0.00093 0.00824 -0.00054
Ba10 -0.00079 -0.00409 0.00015
Eu1 0.01570 -0.00448 0.00884
Eu2 -0.01517 -0.00544 -0.00801
Eu3 -0.01729 -0.00872 0.01415
Eu4 0.01805 -0.00914 -0.01560

Ba3 moved by -0.00468 0.00000 0.01425; energy -156771.332264
O1 0.01154 0.00075 -0.00421
O2 -0.00048 -0.00057 0.00304
O3 -0.00650 -0.00094 0.00088
O4 0.00091 -0.00033 0.00226
O5 0.00193 -0.00063 -0.00588
O6 0.00586 -0.00002 0.00897
O7 -0.00184 0.00027 -0.00214
O8 -0.00286 0.00085 0.01182
O9 -0.00279 0.00050 -0.00379
O10 -0.00122 0.00074 0.01110
O11 0.00124 0.00084 -0.00522
O12 0.00470 0.00147 0.01006
O13 0.00111 -0.00523 0.00764
O14 -0.00091 -0.00021 -0.00181
O15 0.00204 0.00505 0.00621
O16 -0.00071 -0.00018 -0.00057
O17 0.00019 0.00082 0.00084
O18 -0.00011 -0.00007 -0.00209
O19 -0.00251 -0.00211 -0.00030
O20 0.00014 -0.00008 -0.00281
O21 0.00019 -0.00022 -0.00359
O22 0.00320 -0.00301 -0.00013
O23 -0.00031 0.00060 -0.00202
O24 -0.00142 0.00064 0.00257
O25 0.00041 -0.00003 -0.00243
O26 0.00699 0.00591 -0.00009
O27 0.00013 0.00014 -0.00175
O28 -0.00319 -0.00392 0.00419
O29 0.00302 -0.00259 0.00210
O30 -0.00352 0.00137 0.01114
O31 -0.00437 0.00005 0.00870
O32 0.00220 0.00258 0.00046
Se1 0.00896 0.01174 -0.00377
Se2 0.00162 -0.00118 0.00167
Se3 -0.01793 -0.01645 -0.00142
Se4 0.00002 -0.00029 0.00397
Se5 -0.01750 0.01015 0.00247
Se6 -0.00054 -0.00061 0.00501
Se7 0.00777 -0.00551 -0.00596
Se8 0.00064 0.00054 0.00417
Ba1 0.00261 0.00011 -0.00986
Ba2 -0.00137 -0.00003 0.00361
Ba3 0.02283 -0.00474 -0.07720
Ba4 0.00023 -0.00005 0.00151
Ba5 -0.00173 0.00022 0.00343
Ba6 -0.00126 0.00034 0.00722
Ba7 -0.00151 0.00093 -0.00513
Ba8 0.00230 0.00135 0.01942
Ba9 -0.00798 0.00053 -0.01085
Ba10 -0.00042 -0.00009 0.00359
Eu1 0.01231 -0.00562 -0.00525
Eu2 0.00937 0.00663 -0.00205
Eu3 -0.01521 -0.01945 0.00562
Eu4 -0.01627 0.01910 0.00662

Ba3 moved by 0.00468 0.00000 -0.01425; energy -156771.332233
O1 -0.01338 -0.00025 0.00302
O2 0.00071 -0.00115 -0.00299
O3 0.00628 -0.00077 -0.00102
O4 0.00105 0.00085 -0.00140
O5 -0.00010 0.00164 0.00769
O6 -0.00303 0.00177 -0.00877
O7 0.00098 -0.00167 0.00617
O8 0.00178 -0.00028 -0.01319
O9 -0.00006 0.00125 0.00362
O10 -0.00054 0.00033 -0.01291
O11 -0.00005 -0.00016 0.00663
O12 -0.00383 -0.00285 -0.01403
O13 0.00007 0.00385 -0.00739
O14 -0.00042 -0.00074 0.00177
O15 -0.00133 -0.00434 -0.00798
O16 -0.00016 0.00046 0.00253
O17 -0.00204 -0.00104 -0.00164
O18 0.00202 -0.00017 0.00293
O19 0.00009 0.00149 -0.00007
O20 0.00233 -0.00056 0.00323
O21 -0.00011 0.00087 0.00294
O22 -0.00263 0.00317 -0.00185
O23 -0.00027 -0.00046 0.00404
O24 0.00135 0.00001 -0.00189
O25 0.00068 0.00073 0.00163
O26 -0.00674 -0.00708 0.00014
O27 -0.00060 -0.00134 0.00192
O28 0.00223 0.00468 -0.00326
O29 -0.00178 0.00231 -0.00190
O30 0.00373 -0.00204 -0.00982
O31 0.00306 0.00025 -0.00957
O32 -0.00253 -0.00261 -0.00242
Se1 -0.00607 -0.01400 0.00571
Se2 -0.00020 0.00046 -0.00502
Se3 0.01816 0.01905 0.00080
Se4 -0.00173 -0.00217 -0.00660
Se5 0.01602 -0.01074 0.00084
Se6 -0.00238 -0.00159 -0.00709
Se7 -0.00609 0.00309 0.00838
Se8 -0.00100 0.00233 -0.00359
Ba1 -0.00272 -0.00006 0.01234
Ba2 0.00153 0.00008 -0.00608
Ba3 -0.02350 0.00480 0.07986
Ba4 0.00068 -0.00003 -0.00298
Ba5 0.00068 0.00021 -0.00523
Ba6 0.00225 0.00011 -0.00547
Ba7 0.00236 0.00081 0.00707
Ba8 -0.00325 0.00039 -0.02164
Ba9 0.00951 -0.00041 0.01085
Ba10 -0.00114 0.00021 -0.00354
Eu1 -0.00954 0.00645 0.00192
Eu2 -0.01214 -0.00577 0.00553
Eu3 0.01531 0.01988 -0.00555
Eu4 0.01651 -0.01922 -0.00665

Ba5 moved by 0.01500 0.00000 0.00001; energy -156771.332345
O1 -0.00133 0.00029 -0.00157
O2 0.00048 -0.00093 0.00096
O3 0.00018 -0.00086 0.00080
O4 0.00066 0.00030 -0.00051
O5 0.00055 -0.00245 -0.00757
O6 0.00398 0.00356 0.00700
O7 0.00191 -0.00306 0.00899
O8 -0.00108 0.00353 -0.00969
O9 -0.00002 0.00180 0.00480
O10 -0.00152 -0.00002 -0.00591
O11 0.00000 0.00082 -0.00409
O12 0.00164 -0.00190 0.00307
O13 -0.00446 -0.00143 0.00275
O14 -0.00691 -0.00232 0.00254
O15 -0.00568 0.00180 0.00174
O16 -0.00505 0.00114 0.00372
O17 0.00607 0.00232 0.00028
O18 0.00486 -0.00180 0.00230
O19 0.00287 0.00124 0.00163
O20 0.00730 -0.00147 0.00135
O21 0.00020 0.00143 -0.00143
O22 0.00975 0.00442 -0.00679
O23 0.00049 0.00256 0.00313
O24 0.00322 0.00762 0.00024
O25 -0.00053 -0.00633 -0.00412
O26 0.00067 -0.00322 0.00204
O27 0.00838 -0.00538 -0.00390
O28 -0.00066 -0.00091 -0.00101
O29 0.00073 -0.00012 -0.00006
O30 0.00009 0.00007 0.00092
O31 -0.00061 -0.00020 0.00019
O32 -0.00012 -0.00007 -0.00076
Se1 0.00883 0.00664 0.00877
Se2 0.00444 -0.00914 -0.01218
Se3 0.00502 0.01079 -0.01119
Se4 0.00618 -0.00862 0.00606
Se5 0.00418 -0.01717 -0.00880
Se6 0.00784 0.01876 0.01098
Se7 0.01066 -0.02341 0.01448
Se8 0.00494 0.01828 -0.01002
Ba1 0.00523 0.00081 0.00057
Ba2 0.00286 0.00080 -0.00180
Ba3 0.00253 -0.00094 0.00044
Ba4 0.00562 -0.00098 -0.00086
Ba5 -0.06838 0.00054 -0.00339
Ba6 -0.00709 0.00035 -0.00129
Ba7 -0.00633 0.00165 0.00266
Ba8 -0.00350 0.00182 0.00008
Ba9 -0.00286 -0.00106 0.00124
Ba10 -0.00818 -0.00053 0.00197
Eu1 0.00182 0.00030 -0.00626
Eu2 -0.00122 0.00056 -0.00147
Eu3 0.00056 0.00001 0.00329
Eu4 0.00078 0.00015 0.00567

Ba5 moved by -0.01500 0.00000 -0.00001; energy -156771.332359
O1 -0.00062 0.00022 0.00067
O2 -0.00025 -0.00079 -0.00090
O3 -0.00041 -0.00085 -0.00085
O4 0.00130 0.00022 0.00141
O5 0.00130 0.00343 0.00936
O6 -0.00111 -0.00183 -0.00682
O7 -0.00279 0.00168 -0.00499
O8 -0.00012 -0.00285 0.00829
O9 -0.00284 -0.00006 -0.00497
O10 -0.00034 0.00102 0.00410
O11 0.00122 -0.00012 0.00551
O12 -0.00076 0.00052 -0.00709
O13 0.00583 0.00048 -0.00272
O14 0.00558 0.00138 -0.00259
O15 0.00656 -0.00152 -0.00368
O16 0.00415 -0.00087 -0.00175
O17 -0.00806 -0.00254 -0.00114
O18 -0.00292 0.00148 -0.00138
O19 -0.00537 -0.00199 -0.00212
O20 -0.00476 0.00085 -0.00092
O21 -0.00008 -0.00078 0.00077
O22 -0.00871 -0.00444 0.00420
O23 -0.00108 -0.00242 -0.00113
O24 -0.00390 -0.00692 -0.00007
O25 0.00199 0.00702 0.00359
O26 -0.00019 0.00203 -0.00221
O27 -0.00935 0.00403 0.00464
O28 -0.00046 0.00158 0.00181
O29 0.00053 -0.00018 0.00028
O30 0.00021 -0.00007 0.00104
O31 -0.00065 -0.00011 -0.00041
O32 -0.00018 0.00006 -0.00119
Se1 -0.00580 -0.00887 -0.00673
Se2 -0.00303 0.00852 0.00893
Se3 -0.00463 -0.00780 0.01050
Se4 -0.00802 0.00611 -0.00866
Se5 -0.00563 0.01640 0.01205
Se6 -0.01077 -0.02069 -0.01291
Se7 -0.00897 0.02121 -0.01204
Se8 -0.00530 -0.01549 0.01071
Ba1 -0.00536 -0.00077 0.00186
Ba2 -0.00274 -0.00076 -0.00066
Ba3 -0.00343 0.00086 0.00102
Ba4 -0.00471 0.00090 -0.00057
Ba5 0.06763 -0.00017 0.00190
Ba6 0.00814 0.00010 0.00307
Ba7 0.00721 0.00010 -0.00067
Ba8 0.00264 -0.00007 -0.00199
Ba9 0.00441 0.00118 -0.00128
Ba10 0.00661 0.00066 -0.00203
Eu1 0.00095 0.00055 0.00285
Eu2 -0.00155 0.00028 0.00488
Eu3 -0.00061 0.00016 -0.00325
Eu4 -0.00073 0.00001 -0.00572

Ba5 moved by 0.00000 0.01500 0.00000; energy -156771.332101
O1 -0.00080 -0.00227 -0.00038
O2 0.00003 0.00127 0.00011
O3 -0.00017 -0.00299 0.00002
O4 0.00123 0.00281 0.00056
O5 -0.00063 -0.00027 -0.00662
O6 0.00154 -0.00007 -0.00444
O7 -0.00067 -0.00128 0.00639
O8 0.00102 -0.00010 0.00650
O9 -0.00121 0.00094 -0.00507
O10 -0.00257 0.00123 -0.00875
O11 0.00238 0.00064 0.00827
O12 0.00011 -0.00102 0.00308
O13 -0.00192 -0.00139 0.00361
O14 -0.00202 -0.00027 0.00262
O15 0.00187 0.00050 -0.00380
O16 0.00196 -0.00099 -0.00270
O17 0.00618 0.00550 -0.00061
O18 0.00568 0.01208 -0.00598
O19 -0.00620 0.01130 0.00542
O20 -0.00536 0.00752 0.00168
O21 0.00019 -0.00895 0.00132
O22 -0.00228 0.00601 0.00190
O23 -0.00028 -0.00588 -0.00044
O24 0.00149 0.00988 0.00308
O25 -0.00139 0.00993 -0.00359
O26 0.00001 -0.00674 0.00137
O27 0.00200 0.00524 -0.00187
O28 -0.00123 -0.00911 -0.00179
O29 0.00049 0.00088 -0.00001
O30 0.00034 -0.00041 0.00091
O31 -0.00086 -0.00107 -0.00014
O32 0.00014 0.00039 -0.00110
Se1 0.01857 0.00835 0.01305
Se2 -0.00654 0.00721 0.00888
Se3 0.00820 0.00941 -0.01095
Se4 -0.01726 0.00912 -0.01224
Se5 -0.00915 0.00549 0.01188
Se6 0.01926 -0.00046 0.01328
Se7 -0.02079 -0.00029 -0.01306
Se8 0.00834 0.00699 -0.00962
Ba1 -0.00088 -0.00427 0.00118
Ba2 -0.00037 0.00415 -0.00130
Ba3 0.00005 0.00461 0.00090
Ba4 0.00124 -0.00477 -0.00060
Ba5 -0.00017 -0.10164 -0.00105
Ba6 0.00040 0.02332 0.00081
Ba7 0.00093 -0.00614 0.00304
Ba8 -0.00031 0.00613 -0.00014
Ba9 0.00065 0.00525 -0.00113
Ba10 -0.00126 -0.00678 -0.00276
Eu1 0.00138 0.00090 -0.00162
Eu2 -0.00142 -0.00005 0.00172
Eu3 -0.00002 0.00095 0.00013
Eu4 0.00006 -0.00075 0.00005

Ba5 moved by 0.00000 -0.01500 0.00000; energy -156771.332092
O1 -0.00115 0.00279 -0.00052
O2 0.00020 -0.00299 -0.00006
O3 -0.00007 0.00127 -0.00007
O4 0.00073 -0.00230 0.00034
O5 0.00245 0.00128 0.00839
O6 0.00129 0.00174 0.00459
O7 -0.00018 -0.00016 -0.00235
O8 -0.00219 0.00083 -0.00789
O9 -0.00164 0.00080 0.00488
O10 0.00073 -0.00024 0.00702
O11 -0.00119 0.00005 -0.00692
O12 0.00075 -0.00035 -0.00709
O13 0.00323 0.00045 -0.00356
O14 0.00066 -0.00073 -0.00267
O15 -0.00097 -0.00028 0.00185
O16 -0.00282 0.00127 0.00464
O17 -0.00816 -0.00494 -0.00061
O18 -0.00340 -0.01339 0.00760
O19 0.00334 -0.01304 -0.00657
O20 0.00798 -0.00732 -0.00084
O21 -0.00010 0.00958 -0.00200
O22 0.00304 -0.00597 -0.00411
O23 -0.00030 0.00606 0.00244
O24 -0.00166 -0.00905 -0.00248
O25 0.00254 -0.00910 0.00284
O26 0.00045 0.00559 -0.00153
O27 -0.00265 -0.00652 0.00223
O28 0.00013 0.00977 0.00261
O29 0.00077 -0.00117 0.00024
O30 -0.00004 0.00042 0.00104
O31 -0.00039 0.00076 -0.00009
O32 -0.00045 -0.00041 -0.00085
Se1 -0.01578 -0.01060 -0.01113
Se2 0.00784 -0.00791 -0.01210
Se3 -0.00770 -0.00651 0.01024
Se4 0.01566 -0.01168 0.00975
Se5 0.00778 -0.00594 -0.00861
Se6 -0.02192 -0.00189 -0.01521
Se7 0.02223 -0.00241 0.01555
Se8 -0.00877 -0.00387 0.01028
Ba1 0.00074 0.00431 0.00131
Ba2 0.00051 -0.00410 -0.00115
Ba3 -0.00096 -0.00469 0.00055
Ba4 -0.00031 0.00469 -0.00088
Ba5 -0.00088 0.10249 -0.00080
Ba6 0.00065 -0.02287 0.00097
Ba7 -0.00004 0.00791 -0.00102
Ba8 -0.00056 -0.00438 -0.00174
Ba9 0.00091 -0.00513 0.00107
Ba10 -0.00033 0.00692 0.00269
Eu1 0.00139 -0.00004 -0.00179
Eu2 -0.00136 0.00087 0.00169
Eu3 -0.00003 -0.00077 -0.00008
Eu4 0.00000 0.00090 -0.00010

Ba5 moved by -0.00468 0.00000 0.01425; energy -156771.332156
O1 -0.00126 0.00037 -0.00442
O2 0.00185 -0.00095 -0.00673
O3 0.00033 -0.00078 -0.00447
O4 -0.00068 -0.00003 -0.00567
O5 0.00046 -0.00067 -0.00478
O6 0.00044 -0.00280 -0.00854
O7 -0.00112 0.00284 -0.00651
O8 -0.00118 0.00146 -0.00644
O9 -0.00006 -0.00168 -0.00590
O10 -0.00184 -0.00023 -0.00523
O11 -0.00051 0.00116 -0.00370
O12 0.00161 0.00156 -0.00777
O13 0.00377 0.00098 -0.00274
O14 0.00476 0.00240 -0.00277
O15 0.00596 -0.00250 -0.00399
O16 0.00273 -0.00150 -0.00211
O17 -0.00231 -0.00102 0.00561
O18 -0.00180 -0.00408 0.00863
O19 -0.00393 0.00281 0.00768
O20 0.00031 0.00202 0.00670
O21 -0.00034 0.00299 -0.00013
O22 -0.00813 -0.00409 0.01113
O23 -0.00086 -0.00382 0.00009
O24 -0.00109 0.00273 0.00531
O25 -0.00248 -0.00217 0.00270
O26 -0.00006 0.00315 -0.00074
O27 -0.00826 0.00398 0.01068
O28 -0.00116 -0.00196 0.00029
O29 0.00040 0.00065 -0.00514
O30 0.00001 -0.00010 -0.00341
O31 -0.00077 0.00017 -0.00465
O32 -0.00033 -0.00092 -0.00656
Se1 0.00782 0.00318 0.00337
Se2 -0.00657 0.01147 0.00653
Se3 -0.00737 -0.01023 0.00763
Se4 0.00600 -0.00606 0.00099
Se5 -0.00963 0.02068 0.01048
Se6 0.00512 0.00499 0.00091
Se7 0.00809 -0.00759 0.00322
Se8 -0.00907 -0.01918 0.00868
Ba1 -0.00185 -0.00024 0.00784
Ba2 -0.00067 -0.00024 0.00348
Ba3 -0.00112 0.00027 0.00524
Ba4 -0.00112 -0.00004 0.00567
Ba5 0.01824 0.00045 -0.09231
Ba6 0.00083 0.00024 -0.01021
Ba7 0.00376 0.00201 0.02052
Ba8 0.00046 0.00095 0.00362
Ba9 0.00177 -0.00013 0.00437
Ba10 0.00311 -0.00161 0.02026
Eu1 -0.00090 0.00050 0.00827
Eu2 -0.00324 0.00038 0.01073
Eu3 0.00100 -0.00012 0.00697
Eu4 0.00086 0.00034 0.00734

Ba5 moved by 0.00468 0.00000 -0.01425; energy -156771.332176
O1 -0.00069 0.00016 0.00352
O2 -0.00161 -0.00077 0.00677
O3 -0.00056 -0.00093 0.00442
O4 0.00261 0.00053 0.00656
O5 0.00139 0.00168 0.00666
O6 0.00242 0.00456 0.00873
O7 0.00025 -0.00420 0.01053
O8 -0.00002 -0.00075 0.00495
O9 -0.00275 0.00336 0.00576
O10 0.00000 0.00123 0.00337
O11 0.00171 -0.00046 0.00516
O12 -0.00078 -0.00299 0.00370
O13 -0.00245 -0.00193 0.00276
O14 -0.00606 -0.00335 0.00271
O15 -0.00512 0.00277 0.00205
O16 -0.00358 0.00178 0.00408
O17 0.00034 0.00098 -0.00653
O18 0.00381 0.00364 -0.00769
O19 0.00136 -0.00363 -0.00816
O20 0.00226 -0.00249 -0.00623
O21 0.00044 -0.00234 -0.00051
O22 0.00969 0.00383 -0.01414
O23 0.00026 0.00396 0.00193
O24 0.00084 -0.00202 -0.00479
O25 0.00368 0.00288 -0.00337
O26 0.00054 -0.00433 0.00056
O27 0.00690 -0.00551 -0.00966
O28 0.00006 0.00264 0.00049
O29 0.00088 -0.00098 0.00538
O30 0.00027 0.00008 0.00536
O31 -0.00051 -0.00046 0.00442
O32 0.00004 0.00094 0.00464
Se1 -0.00484 -0.00533 -0.00123
Se2 0.00784 -0.01198 -0.00984
Se3 0.00790 0.01330 -0.00825
Se4 -0.00778 0.00360 -0.00368
Se5 0.00836 -0.02159 -0.00723
Se6 -0.00813 -0.00725 -0.00312
Se7 -0.00628 0.00499 -0.00045
Se8 0.00855 0.02186 -0.00801
Ba1 0.00177 0.00030 -0.00536
Ba2 0.00077 0.00027 -0.00595
Ba3 0.00023 -0.00037 -0.00377
Ba4 0.00199 -0.00003 -0.00716
Ba5 -0.01938 0.00091 0.09068
Ba6 0.00021 0.00016 0.01198
Ba7 -0.00299 -0.00028 -0.01882
Ba8 -0.00129 0.00078 -0.00555
Ba9 -0.00025 0.00023 -0.00438
Ba10 -0.00456 0.00170 -0.02001
Eu1 0.00368 0.00032 -0.01168
Eu2 0.00048 0.00048 -0.00731
Eu3 -0.00106 0.00026 -0.00691
Eu4 -0.00082 -0.00015 -0.00739

Ba7 moved by 0.01500 0.00000 0.00001; energy -156771.332268
O1 -0.00030 -0.00030 -0.00118
O2 -0.00769 -0.00069 0.00997
O3 0.00099 -0.00080 0.00125
O4 -0.00805 0.00129 -0.00927
O5 0.00093 0.00083 -0.00124
O6 0.00632 0.00153 -0.00062
O7 -0.00036 -0.00042 0.00456
O8 -0.00236 0.00614 0.00105
O9 -0.00145 0.00052 0.00252
O10 0.00282 0.00100 0.00414
O11 0.00053 0.00011 -0.00184
O12 0.00673 0.00275 -0.00524
O13 -0.00517 -0.00078 0.00064
O14 -0.00043 -0.00050 -0.00001
O15 -0.00766 0.00154 0.00088
O16 -0.00010 0.00027 0.00100
O17 0.00513 0.00192 0.00068
O18 0.00108 0.00006 0.00003
O19 0.00499 -0.00106 0.00266
O20 0.00136 -0.00046 -0.00011
O21 0.00011 0.00012 -0.00072
O22 0.00744 0.00468 -0.00080
O23 -0.00012 -0.00014 0.00145
O24 0.00289 0.00544 0.00160
O25 0.00037 -0.00007 -0.00084
O26 0.00020 -0.00289 -0.00144
O27 -0.00001 -0.00079 0.00052
O28 0.00016 -0.00304 0.00151
O29 0.01371 0.00095 -0.00049
O30 -0.00618 -0.00022 0.00126
O31 -0.00753 -0.00002 0.00000
O32 0.01324 -0.00102 -0.00222
Se1 0.00348 0.00777 -0.01333
Se2 -0.00014 -0.00014 -0.00321
Se3 0.00810 0.00862 0.00872
Se4 -0.00056 -0.00115 0.00048
Se5 0.01033 -0.01421 0.00936
Se6 -0.00122 -0.00068 0.00047
Se7 0.00107 -0.01215 -0.00596
Se8 -0.00092 0.00169 -0.00125
Ba1 0.02256 0.00002 0.00052
Ba2 -0.00076 0.00006 -0.00122
Ba3 0.00449 -0.00036 0.00032
Ba4 -0.00316 -0.00010 0.00107
Ba5 -0.00730 0.00071 0.00043
Ba6 -0.00255 0.00010 0.00081
Ba7 -0.07970 -0.00979 -0.00224
Ba8 0.00041 0.00088 -0.00107
Ba9 -0.00664 -0.00026 0.00003
Ba10 0.00374 0.00005 -0.00051
Eu1 0.00748 -0.01680 -0.01576
Eu2 0.00464 0.01743 -0.01172
Eu3 0.00878 0.01662 0.01406
Eu4 0.00628 -0.01423 0.01031

Ba7 moved by -0.01500 0.00000 -0.00001; energy -156771.332257
O1 -0.00166 0.00082 0.00033
O2 0.00828 -0.00101 -0.00993
O3 -0.00119 -0.00091 -0.00133
O4 0.00978 -0.00080 0.01015
O5 0.00089 0.00015 0.00301
O6 -0.00324 -0.00005 0.00089
O7 -0.00050 -0.00097 -0.00052
O8 0.00108 -0.00544 -0.00245
O9 -0.00140 0.00121 -0.00268
O10 -0.00516 -0.00041 -0.00582
O11 0.00064 0.00058 0.00323
O12 -0.00551 -0.00370 0.00136
O13 0.00653 -0.00019 -0.00061
O14 -0.00087 -0.00045 -0.00005
O15 0.00854 -0.00124 -0.00286
O16 -0.00075 0.00001 0.00094
O17 -0.00706 -0.00215 -0.00150
O18 0.00080 -0.00028 0.00079
O19 -0.00751 0.00039 -0.00305
O20 0.00110 -0.00019 0.00051
O21 -0.00004 0.00055 0.00006
O22 -0.00636 -0.00460 -0.00075
O23 -0.00046 0.00028 0.00055
O24 -0.00322 -0.00474 -0.00068
O25 0.00070 0.00076 0.00004
O26 0.00028 0.00170 0.00130
O27 -0.00046 -0.00040 -0.00036
O28 -0.00125 0.00374 -0.00072
O29 -0.01253 -0.00110 0.00060
O30 0.00652 0.00019 0.00070
O31 0.00632 -0.00025 -0.00021
O32 -0.01360 0.00085 0.00016
Se1 -0.00054 -0.01004 0.01553
Se2 0.00154 -0.00058 -0.00014
Se3 -0.00774 -0.00566 -0.00930
Se4 -0.00113 -0.00134 -0.00308
Se5 -0.01174 0.01333 -0.00593
Se6 -0.00167 -0.00150 -0.00252
Se7 0.00067 0.00976 0.00864
Se8 0.00053 0.00117 0.00185
Ba1 -0.02271 0.00004 0.00194
Ba2 0.00088 -0.00001 -0.00121
Ba3 -0.00539 0.00027 0.00115
Ba4 0.00408 0.00002 -0.00241
Ba5 0.00624 -0.00027 -0.00226
Ba6 0.00359 0.00034 0.00098
Ba7 0.08025 0.01193 0.00358
Ba8 -0.00127 0.00086 -0.00085
Ba9 0.00818 0.00036 -0.00011
Ba10 -0.00527 0.00007 0.00051
Eu1 -0.00487 0.01746 0.01221
Eu2 -0.00755 -0.01640 0.01500
Eu3 -0.00871 -0.01664 -0.01421
Eu4 -0.00608 0.01452 -0.01045

Ba7 moved by 0.00000 0.01500 0.00000; energy -156771.332181
O1 -0.00077 -0.00863 -0.00039
O2 -0.00044 0.01211 0.00045
O3 -0.00029 -0.00996 -0.00001
O4 0.00184 0.01198 0.00058
O5 0.00147 0.00017 0.00306
O6 0.00389 0.00359 0.00674
O7 0.00024 -0.00071 0.00077
O8 0.00517 -0.00447 -0.00593
O9 -0.00203 0.00080 0.00148
O10 -0.00089 0.00525 0.00327
O11 0.00004 0.00063 -0.00123
O12 0.00326 0.00739 -0.00838
O13 -0.00384 -0.00060 -0.00019
O14 -0.00087 -0.00019 -0.00018
O15 0.00438 0.00048 -0.00114
O16 -0.00039 -0.00010 0.00144
O17 0.00105 -0.00379 -0.00539
O18 0.00084 0.00005 0.00077
O19 -0.00375 -0.00146 0.00616
O20 0.00151 -0.00048 -0.00005
O21 -0.00019 -0.00090 -0.00018
O22 0.00048 0.00845 -0.00006
O23 -0.00045 -0.00129 0.00100
O24 -0.00007 0.00600 -0.00011
O25 0.00065 0.00153 -0.00052
O26 0.00034 -0.00853 -0.00141
O27 -0.00010 0.00085 0.00017
O28 -0.00023 -0.00767 0.00015
O29 0.00224 0.00567 0.00246
O30 -0.00020 -0.00123 0.00177
O31 -0.00074 -0.00121 -0.00103
O32 -0.00033 0.00682 -0.00366
Se1 0.00895 0.00765 -0.00967
Se2 0.00073 0.00087 -0.00181
Se3 0.01017 0.00901 0.01322
Se4 -0.00070 -0.00019 -0.00121
Se5 -0.01412 0.00014 -0.01287
Se6 -0.00167 -0.00211 -0.00130
Se7 -0.00596 0.00142 0.01159
Se8 -0.00006 0.00023 0.00015
Ba1 0.00011 -0.00759 0.00171
Ba2 0.00001 0.00454 -0.00122
Ba3 -0.00005 0.00728 0.00094
Ba4 0.00044 -0.00841 -0.00121
Ba5 0.00025 -0.00682 0.00050
Ba6 -0.00043 0.00548 0.00050
Ba7 -0.01079 -0.09165 -0.00024
Ba8 -0.00044 0.00327 -0.00098
Ba9 0.00063 0.02019 -0.00014
Ba10 -0.00084 -0.00177 -0.00021
Eu1 -0.01793 0.01018 0.01173
Eu2 0.01831 0.01023 -0.01236
Eu3 0.01930 0.00881 0.01318
Eu4 -0.01774 0.00869 -0.01070

Ba7 moved by 0.00000 -0.01500 0.00000; energy -156771.332154
O1 -0.00113 0.00914 -0.00044
O2 0.00079 -0.01381 -0.00046
O3 0.00005 0.00824 -0.00006
O4 -0.00001 -0.01145 0.00016
O5 0.00037 0.00083 -0.00126
O6 -0.00069 -0.00255 -0.00653
O7 -0.00112 -0.00069 0.00326
O8 -0.00634 0.00528 0.00445
O9 -0.00083 0.00095 -0.00165
O10 -0.00136 -0.00467 -0.00495
O11 0.00115 0.00006 0.00263
O12 -0.00180 -0.00804 0.00445
O13 0.00511 -0.00034 0.00023
O14 -0.00045 -0.00075 0.00015
O15 -0.00352 -0.00023 -0.00084
O16 -0.00048 0.00037 0.00052
O17 -0.00285 0.00360 0.00450
O18 0.00106 -0.00029 0.00006
O19 0.00129 0.00069 -0.00654
O20 0.00095 -0.00016 0.00045
O21 0.00027 0.00156 -0.00047
O22 0.00018 -0.00844 -0.00190
O23 -0.00014 0.00143 0.00100
O24 -0.00010 -0.00521 0.00085
O25 0.00044 -0.00083 -0.00027
O26 0.00012 0.00733 0.00125
O27 -0.00039 -0.00205 0.00000
O28 -0.00083 0.00834 0.00064
O29 -0.00098 -0.00531 -0.00280
O30 0.00052 0.00122 0.00017
O31 -0.00049 0.00091 0.00081
O32 0.00003 -0.00746 0.00116
Se1 -0.00613 -0.00981 0.01178
Se2 0.00070 -0.00159 -0.00154
Se3 -0.00968 -0.00609 -0.01371
Se4 -0.00101 -0.00229 -0.00140
Se5 0.01282 -0.00068 0.01638
Se6 -0.00124 -0.00009 -0.00077
Se7 0.00755 -0.00406 -0.00887
Se8 -0.00031 0.00265 0.00044
Ba1 -0.00021 0.00761 0.00074
Ba2 0.00011 -0.00449 -0.00126
Ba3 -0.00084 -0.00734 0.00055
Ba4 0.00046 0.00831 -0.00019
Ba5 -0.00130 0.00723 -0.00241
Ba6 0.00146 -0.00503 0.00129
Ba7 0.01093 0.09361 0.00337
Ba8 -0.00042 -0.00153 -0.00096
Ba9 0.00090 -0.02002 0.00011
Ba10 -0.00070 0.00189 0.00027
Eu1 0.02090 -0.00928 -0.01529
Eu2 -0.02085 -0.00944 0.01561
Eu3 -0.01955 -0.00856 -0.01327
Eu4 0.01760 -0.00859 0.01057

Ba7 moved by -0.00468 0.00000 0.01425; energy -156771.332240
O1 -0.00174 -0.00015 0.00240
O2 0.01268 -0.00092 -0.00025
O3 -0.00002 -0.00064 0.00143
O4 -0.00638 -0.00008 0.00429
O5 0.00017 0.00068 -0.00327
O6 -0.00101 0.00430 0.01107
O7 -0.00019 -0.00117 -0.00249
O8 0.00072 -0.00352 0.00967
O9 -0.00127 0.00175 -0.00453
O10 -0.00124 0.00098 0.00892
O11 -0.00038 -0.00062 -0.00401
O12 -0.00192 -0.00246 0.00753
O13 0.00170 -0.00081 0.00151
O14 0.00074 -0.00111 -0.00271
O15 -0.00105 0.00136 0.00128
O16 0.00105 0.00079 -0.00178
O17 -0.00189 -0.00587 -0.00293
O18 -0.00146 0.00075 -0.00276
O19 0.00349 0.00616 -0.00513
O20 -0.00129 -0.00053 -0.00255
O21 -0.00084 0.00013 -0.00203
O22 -0.00101 0.00424 0.00288
O23 0.00061 0.00117 -0.00118
O24 0.00010 -0.00688 0.00285
O25 -0.00104 0.00063 -0.00332
O26 -0.00002 -0.00021 0.00125
O27 0.00129 0.00071 -0.00344
O28 -0.00004 0.00436 0.00180
O29 -0.00423 -0.00007 0.01012
O30 0.00234 0.00256 0.00358
O31 0.00171 -0.00259 0.00217
O32 -0.00561 0.00015 0.00929
Se1 -0.01147 -0.01286 0.00417
Se2 -0.00033 -0.00160 0.00271
Se3 0.00204 0.00416 -0.00282
Se4 0.00158 -0.00092 0.00339
Se5 0.00608 -0.01222 -0.00060
Se6 0.00097 -0.00117 0.00315
Se7 -0.00599 0.01476 0.00169
Se8 -0.00129 0.00007 0.00478
Ba1 -0.00751 0.00059 -0.00954
Ba2 0.00044 0.00023 0.00251
Ba3 -0.00219 -0.00066 -0.00529
Ba4 0.00336 -0.00049 0.01970
Ba5 0.00321 0.00201 0.01900
Ba6 0.00248 -0.00051 0.00582
Ba7 0.02277 0.00260 -0.08055
Ba8 -0.00080 0.00088 0.00121
Ba9 0.00284 -0.00009 -0.00906
Ba10 -0.00212 0.00043 0.00486
Eu1 -0.01505 0.02006 0.00125
Eu2 -0.01760 -0.01838 0.00521
Eu3 0.01312 0.00759 -0.00644
Eu4 0.01153 -0.00756 -0.00477

Ba7 moved by 0.00468 0.00000 -0.01425; energy -156771.332213
O1 -0.00022 0.00066 -0.00330
O2 -0.01226 -0.00080 0.00001
O3 -0.00019 -0.00107 -0.00151
O4 0.00829 0.00059 -0.00352
O5 0.00167 0.00030 0.00503
O6 0.00393 -0.00264 -0.01082
O7 -0.00069 -0.00020 0.00650
O8 -0.00195 0.00423 -0.01098
O9 -0.00159 -0.00002 0.00435
O10 -0.00071 -0.00009 -0.01060
O11 0.00158 0.00132 0.00540
O12 0.00287 0.00114 -0.01148
O13 -0.00031 -0.00015 -0.00145
O14 -0.00206 0.00018 0.00268
O15 0.00198 -0.00108 -0.00324
O16 -0.00191 -0.00053 0.00374
O17 0.00000 0.00558 0.00212
O18 0.00333 -0.00096 0.00358
O19 -0.00593 -0.00679 0.00483
O20 0.00374 -0.00013 0.00295
O21 0.00091 0.00055 0.00138
O22 0.00175 -0.00418 -0.00470
O23 -0.00120 -0.00104 0.00318
O24 -0.00061 0.00759 -0.00172
O25 0.00213 0.00004 0.00252
O26 0.00050 -0.00096 -0.00137
O27 -0.00176 -0.00189 0.00360
O28 -0.00103 -0.00365 -0.00097
O29 0.00545 0.00045 -0.01058
O30 -0.00205 -0.00259 -0.00166
O31 -0.00298 0.00230 -0.00242
O32 0.00530 -0.00086 -0.01202
Se1 0.01417 0.01050 -0.00214
Se2 0.00176 0.00090 -0.00605
Se3 -0.00175 -0.00134 0.00205
Se4 -0.00327 -0.00157 -0.00601
Se5 -0.00755 0.01151 0.00381
Se6 -0.00387 -0.00099 -0.00521
Se7 0.00756 -0.01702 0.00090
Se8 0.00092 0.00277 -0.00418
Ba1 0.00734 -0.00055 0.01200
Ba2 -0.00032 -0.00019 -0.00495
Ba3 0.00126 0.00058 0.00677
Ba4 -0.00254 0.00042 -0.02148
Ba5 -0.00415 -0.00154 -0.02055
Ba6 -0.00140 0.00094 -0.00405
Ba7 -0.02179 -0.00074 0.08332
Ba8 -0.00005 0.00086 -0.00311
Ba9 -0.00124 0.00019 0.00902
Ba10 0.00060 -0.00031 -0.00481
Eu1 0.01796 -0.01946 -0.00458
Eu2 0.01498 0.01947 -0.00173
Eu3 -0.01316 -0.00738 0.00660
Eu4 -0.01146 0.00767 0.00482

Ba9 moved by 0.01500 0.00000 0.00001; energy -156771.332124
O1 0.00460 0.00179 -0.00366
O2 -0.00080 -0.00060 0.00141
O3 0.00604 -0.00074 0.00494
O4 0.00016 -0.00019 -0.00042
O5 0.00090 0.00015 -0.00249
O6 0.00808 0.00499 -0.00361
O7 -0.00065 -0.00130 0.00492
O8 0.00306 0.00062 0.00539
O9 -0.00173 0.00145 0.00278
O10 -0.00284 0.00692 0.00034
O11 0.00053 0.00084 -0.00196
O12 0.00660 -0.00174 -0.00348
O13 -0.00904 0.00132 0.00213
O14 -0.00036 -0.00034 0.00011
O15 -0.00610 -0.00029 -0.00002
O16 -0.00016 0.00017 0.00115
O17 0.00629 -0.00110 0.00299
O18 0.00107 -0.00028 0.00011
O19 0.00560 0.00175 0.00132
O20 0.00133 -0.00014 -0.00045
O21 0.00013 -0.00023 -0.00086
O22 0.00046 -0.00259 -0.00231
O23 0.00004 -0.00007 0.00162
O24 0.00107 -0.00324 0.00191
O25 0.00057 0.00009 -0.00090
O26 0.00366 0.00472 -0.00252
O27 -0.00008 -0.00089 0.00059
O28 0.00238 0.00584 0.00090
O29 0.01236 -0.00115 -0.00028
O30 -0.00986 -0.00040 0.00110
O31 -0.00983 0.00006 0.00000
O32 0.00942 0.00040 -0.00103
Se1 0.00123 -0.01351 -0.00613
Se2 0.00000 -0.00028 -0.00359
Se3 0.01385 -0.01379 0.01009
Se4 -0.00061 -0.00057 0.00054
Se5 0.00865 0.00866 0.01133
Se6 -0.00118 -0.00099 0.00134
Se7 0.00429 0.00900 -0.01511
Se8 -0.00104 0.00177 -0.00152
Ba1 0.00617 -0.00045 0.00032
Ba2 -0.00688 0.00013 -0.00015
Ba3 0.02278 -0.00022 -0.00080
Ba4 -0.00023 -0.00007 -0.00059
Ba5 -0.00415 0.00010 -0.00102
Ba6 -0.00689 0.00068 0.00245
Ba7 -0.00698 0.00074 0.00066
Ba8 0.00408 0.00094 -0.00092
Ba9 -0.09916 -0.00930 -0.00422
Ba10 0.00057 -0.00003 -0.00006
Eu1 0.00902 0.01754 -0.01426
Eu2 0.00734 -0.01830 -0.01292
Eu3 0.00647 -0.01670 0.01030
Eu4 0.00979 0.01889 0.01451

Ba9 moved by -0.01500 0.00000 -0.00001; energy -156771.332101
O1 -0.00722 -0.00125 0.00224
O2 0.00102 -0.00111 -0.00125
O3 -0.00569 -0.00093 -0.00562
O4 0.00174 0.00071 0.00124
O5 0.00093 0.00084 0.00427
O6 -0.00482 -0.00273 0.00393
O7 -0.00024 -0.00009 -0.00088
O8 -0.00478 -0.00035 -0.00674
O9 -0.00114 0.00030 -0.00293
O10 0.00094 -0.00596 -0.00215
O11 0.00065 -0.00014 0.00334
O12 -0.00534 -0.00007 -0.00043
O13 0.01038 -0.00224 -0.00211
O14 -0.00095 -0.00061 -0.00015
O15 0.00701 0.00054 -0.00196
O16 -0.00069 0.00011 0.00080
O17 -0.00831 0.00078 -0.00374
O18 0.00082 0.00006 0.00073
O19 -0.00812 -0.00238 -0.00170
O20 0.00114 -0.00052 0.00085
O21 -0.00005 0.00089 0.00021
O22 0.00014 0.00274 0.00033
O23 -0.00063 0.00020 0.00039
O24 -0.00116 0.00390 -0.00128
O25 0.00050 0.00059 0.00010
O26 -0.00274 -0.00594 0.00268
O27 -0.00039 -0.00031 -0.00042
O28 -0.00381 -0.00508 0.00021
O29 -0.01126 0.00077 0.00041
O30 0.01030 0.00041 0.00087
O31 0.00873 -0.00037 -0.00018
O32 -0.00987 -0.00035 -0.00098
Se1 0.00174 0.01142 0.00826
Se2 0.00142 -0.00043 0.00022
Se3 -0.01346 0.01647 -0.01056
Se4 -0.00110 -0.00190 -0.00314
Se5 -0.01011 -0.00929 -0.00798
Se6 -0.00174 -0.00119 -0.00340
Se7 -0.00246 -0.01157 0.01791
Se8 0.00066 0.00110 0.00208
Ba1 -0.00628 0.00049 0.00216
Ba2 0.00700 -0.00008 -0.00222
Ba3 -0.02378 0.00016 0.00230
Ba4 0.00112 -0.00001 -0.00087
Ba5 0.00310 0.00035 -0.00077
Ba6 0.00790 -0.00026 -0.00080
Ba7 0.00781 0.00101 0.00126
Ba8 -0.00491 0.00080 -0.00104
Ba9 0.10072 0.00993 0.00458
Ba10 -0.00206 0.00015 0.00007
Eu1 -0.00635 -0.01656 0.01073
Eu2 -0.01020 0.01893 0.01620
Eu3 -0.00643 0.01701 -0.01034
Eu4 -0.00967 -0.01895 -0.01471

Ba9 moved by 0.00000 0.01500 0.00000; energy -156771.332289
O1 -0.00015 0.01148 -0.00018
O2 0.00011 -0.00734 0.00003
O3 -0.00110 0.01137 0.00132
O4 0.00059 -0.00551 0.00037
O5 0.00062 0.00092 -0.00015
O6 0.00758 0.01352 -0.00416
O7 -0.00081 -0.00077 0.00322
O8 0.00081 0.00601 0.00202
O9 -0.00103 0.00111 -0.00086
O10 0.00429 -0.00481 -0.00437
O11 0.00087 0.00010 0.00185
O12 -0.00099 0.00749 0.00243
O13 0.00417 -0.00037 0.00012
O14 -0.00051 -0.00080 0.00001
O15 -0.00427 -0.00057 -0.00087
O16 -0.00061 0.00047 0.00099
O17 -0.00342 0.00134 0.00388
O18 0.00114 -0.00032 0.00008
O19 0.00121 -0.00415 -0.00498
O20 0.00127 -0.00018 0.00075
O21 0.00022 0.00121 -0.00037
O22 0.00056 -0.00796 -0.00194
O23 -0.00016 0.00130 0.00123
O24 0.00053 -0.00752 0.00063
O25 0.00046 -0.00057 -0.00016
O26 0.00050 0.00768 0.00066
O27 -0.00033 -0.00177 0.00010
O28 -0.00196 0.00586 0.00134
O29 0.00052 -0.00804 -0.00942
O30 0.00016 0.00145 -0.00008
O31 -0.00110 0.00062 0.00065
O32 0.00042 -0.00887 0.00679
Se1 -0.00604 0.00269 0.01018
Se2 0.00084 -0.00159 -0.00223
Se3 -0.01299 0.00161 -0.01516
Se4 -0.00100 -0.00191 -0.00111
Se5 0.01054 0.00915 0.01477
Se6 -0.00147 -0.00028 -0.00142
Se7 0.00957 0.00786 -0.00981
Se8 -0.00037 0.00243 0.00035
Ba1 0.00039 0.00626 0.00127
Ba2 0.00008 -0.00426 -0.00285
Ba3 -0.00065 -0.00824 0.00114
Ba4 0.00043 0.00413 -0.00059
Ba5 -0.00164 0.00541 -0.00143
Ba6 0.00110 -0.00665 0.00279
Ba7 0.00011 0.02097 0.00068
Ba8 -0.00042 -0.00097 -0.00132
Ba9 -0.00936 -0.07645 -0.00001
Ba10 -0.00069 0.00149 0.00006
Eu1 0.01568 0.00845 -0.01499
Eu2 -0.01689 0.00606 0.01544
Eu3 -0.01197 0.00693 -0.00954
Eu4 0.01514 0.00452 0.01285

Ba9 moved by 0.00000 -0.01500 0.00000; energy -156771.332285
O1 -0.00189 -0.01094 -0.00083
O2 0.00010 0.00561 0.00006
O3 0.00097 -0.01309 -0.00148
O4 0.00137 0.00602 0.00054
O5 0.00122 0.00006 0.00192
O6 -0.00397 -0.01080 0.00449
O7 -0.00007 -0.00060 0.00079
O8 -0.00245 -0.00573 -0.00330
O9 -0.00183 0.00061 0.00068
O10 -0.00609 0.00586 0.00255
O11 0.00032 0.00061 -0.00046
O12 0.00244 -0.00970 -0.00631
O13 -0.00286 -0.00058 -0.00008
O14 -0.00081 -0.00014 -0.00005
O15 0.00509 0.00085 -0.00107
O16 -0.00025 -0.00021 0.00097
O17 0.00152 -0.00173 -0.00458
O18 0.00074 0.00010 0.00074
O19 -0.00359 0.00351 0.00451
O20 0.00118 -0.00048 -0.00036
O21 -0.00014 -0.00053 -0.00029
O22 0.00002 0.00808 -0.00006
O23 -0.00043 -0.00118 0.00076
O24 -0.00059 0.00817 0.00001
O25 0.00062 0.00125 -0.00064
O26 -0.00007 -0.00892 -0.00086
O27 -0.00014 0.00058 0.00006
O28 0.00081 -0.00513 -0.00047
O29 0.00074 0.00755 0.00967
O30 0.00014 -0.00150 0.00203
O31 -0.00017 -0.00088 -0.00087
O32 -0.00071 0.00890 -0.00863
Se1 0.00883 -0.00498 -0.00802
Se2 0.00058 0.00090 -0.00110
Se3 0.01350 0.00132 0.01468
Se4 -0.00069 -0.00059 -0.00148
Se5 -0.01180 -0.00977 -0.01133
Se6 -0.00143 -0.00188 -0.00063
Se7 -0.00797 -0.01034 0.01250
Se8 -0.00001 0.00043 0.00026
Ba1 -0.00051 -0.00620 0.00118
Ba2 0.00005 0.00429 0.00053
Ba3 -0.00020 0.00814 0.00029
Ba4 0.00047 -0.00421 -0.00090
Ba5 0.00059 -0.00497 -0.00032
Ba6 -0.00008 0.00706 -0.00108
Ba7 0.00074 -0.01927 0.00118
Ba8 -0.00044 0.00271 -0.00056
Ba9 0.00989 0.07702 -0.00035
Ba10 -0.00086 -0.00137 -0.00003
Eu1 -0.01275 -0.00769 0.01140
Eu2 0.01426 -0.00509 -0.01218
Eu3 0.01181 -0.00690 0.00950
Eu4 -0.01521 -0.00421 -0.01299

Ba9 moved by -0.00468 0.00000 0.01425; energy -156771.332233
O1 -0.00174 -0.00009 0.01142
O2 0.00218 -0.00081 0.00242
O3 -0.00023 -0.00070 0.00541
O4 -0.00061 -0.00017 0.00276
O5 0.00017 -0.00059 -0.00360
O6 0.00011 0.00024 0.00958
O7 -0.00010 0.00042 -0.00290
O8 -0.00109 0.00059 0.00955
O9 -0.00117 0.00025 -0.00466
O10 -0.00006 -0.00300 0.00965
O11 -0.00010 0.00056 -0.00319
O12 -0.00188 0.00183 0.00993
O13 0.00051 0.00089 0.00196
O14 0.00066 0.00026 -0.00261
O15 0.00187 -0.00038 0.00048
O16 0.00105 -0.00062 -0.00170
O17 0.00388 0.00517 -0.00312
O18 -0.00130 -0.00034 -0.00220
O19 -0.00231 -0.00589 -0.00263
O20 -0.00147 0.00064 -0.00286
O21 -0.00175 0.00014 -0.00317
O22 0.00009 0.00067 0.00077
O23 0.00139 0.00131 -0.00285
O24 0.00027 0.00493 0.00157
O25 -0.00043 0.00042 -0.00216
O26 -0.00181 0.00329 0.00313
O27 0.00069 0.00052 -0.00215
O28 -0.00145 -0.00674 0.00462
O29 -0.00348 -0.00997 0.00007
O30 0.00375 -0.00017 0.00403
O31 0.00255 0.00017 0.00197
O32 -0.00341 0.00906 -0.00193
Se1 -0.00433 0.01510 0.00022
Se2 -0.00044 -0.00152 0.00284
Se3 0.00640 -0.00993 -0.00364
Se4 0.00151 -0.00094 0.00259
Se5 0.00011 0.00187 -0.00194
Se6 0.00116 -0.00105 0.00359
Se7 -0.01486 -0.01516 0.00449
Se8 -0.00110 0.00016 0.00497
Ba1 -0.00241 -0.00054 -0.00443
Ba2 0.00309 -0.00097 0.01928
Ba3 -0.00803 0.00051 -0.00973
Ba4 0.00096 0.00010 0.00289
Ba5 0.00182 -0.00079 0.00391
Ba6 0.00477 0.00269 0.02126
Ba7 0.00281 0.00080 -0.00795
Ba8 -0.00229 0.00108 0.00370
Ba9 0.02779 0.00338 -0.07882
Ba10 -0.00123 0.00004 0.00219
Eu1 -0.01147 -0.01951 0.00112
Eu2 -0.01701 0.02248 0.00559
Eu3 0.00749 -0.00817 -0.00448
Eu4 0.01047 0.00849 -0.00522

Ba9 moved by 0.00468 0.00000 -0.01425; energy -156771.332237
O1 -0.00057 0.00064 -0.01263
O2 -0.00199 -0.00090 -0.00230
O3 0.00101 -0.00097 -0.00671
O4 0.00254 0.00067 -0.00190
O5 0.00168 0.00159 0.00536
O6 0.00281 0.00153 -0.00935
O7 -0.00081 -0.00182 0.00692
O8 -0.00021 -0.00001 -0.01084
O9 -0.00172 0.00152 0.00447
O10 -0.00181 0.00400 -0.01134
O11 0.00128 0.00013 0.00455
O12 0.00283 -0.00329 -0.01387
O13 0.00088 -0.00184 -0.00192
O14 -0.00199 -0.00123 0.00259
O15 -0.00094 0.00066 -0.00243
O16 -0.00191 0.00091 0.00367
O17 -0.00581 -0.00553 0.00258
O18 0.00317 0.00010 0.00303
O19 -0.00014 0.00518 0.00226
O20 0.00391 -0.00127 0.00326
O21 0.00182 0.00052 0.00252
O22 0.00050 -0.00050 -0.00274
O23 -0.00198 -0.00116 0.00485
O24 -0.00033 -0.00425 -0.00090
O25 0.00150 0.00027 0.00137
O26 0.00239 -0.00453 -0.00316
O27 -0.00117 -0.00172 0.00232
O28 -0.00015 0.00752 -0.00332
O29 0.00472 0.00962 -0.00004
O30 -0.00344 0.00018 -0.00208
O31 -0.00377 -0.00049 -0.00218
O32 0.00309 -0.00908 -0.00013
Se1 0.00714 -0.01708 0.00181
Se2 0.00187 0.00078 -0.00621
Se3 -0.00608 0.01280 0.00291
Se4 -0.00320 -0.00153 -0.00520
Se5 -0.00163 -0.00265 0.00514
Se6 -0.00406 -0.00114 -0.00566
Se7 0.01635 0.01247 -0.00191
Se8 0.00073 0.00271 -0.00440
Ba1 0.00227 0.00060 0.00692
Ba2 -0.00307 0.00104 -0.02206
Ba3 0.00712 -0.00059 0.01120
Ba4 -0.00007 -0.00018 -0.00435
Ba5 -0.00283 0.00122 -0.00571
Ba6 -0.00362 -0.00220 -0.01925
Ba7 -0.00194 0.00095 0.00989
Ba8 0.00149 0.00067 -0.00561
Ba9 -0.02642 -0.00296 0.07938
Ba10 -0.00027 0.00007 -0.00216
Eu1 0.01434 0.02061 -0.00447
Eu2 0.01440 -0.02197 -0.00211
Eu3 -0.00751 0.00826 0.00462
Eu4 -0.01040 -0.00826 0.00532

Eu1 moved by 0.01500 0.00000 0.00001; energy -156771.331226
O1 -0.01271 -0.00043 -0.00028
O2 0.02028 -0.00013 0.00020
O3 0.01957 -0.00179 0.00011
O4 -0.00948 -0.00074 0.00024
O5 -0.00171 0.00098 0.00091
O6 0.01383 0.00177 -0.00303
O7 0.01062 -0.00179 0.00091
O8 -0.00318 0.00078 -0.00104
O9 0.00157 0.00003 0.00129
O10 -0.00707 -0.00012 -0.00062
O11 -0.00621 -0.00021 0.00077
O12 0.00336 -0.00063 -0.00086
O13 0.00370 0.00016 -0.00198
O14 0.00684 -0.00044 -0.00562
O15 0.00914 -0.00038 -0.00868
O16 0.00295 0.00037 -0.00115
O17 -0.00139 -0.00023 0.00047
O18 -0.00011 0.00000 0.00157
O19 -0.00250 -0.00070 0.00093
O20 0.00062 0.00029 0.00109
O21 -0.00128 0.00028 0.00003
O22 0.00262 0.00204 0.00042
O23 0.00196 0.00130 0.00177
O24 -0.00162 0.00078 0.00101
O25 -0.00153 0.00066 -0.00038
O26 0.00198 -0.00145 0.00035
O27 0.00172 -0.00298 0.00123
O28 -0.00223 -0.00045 0.00014
O29 0.00053 0.00239 -0.00028
O30 0.00035 0.00284 0.00088
O31 0.03892 -0.01071 0.00414
O32 0.02981 -0.00871 0.00657
Se1 0.00271 0.00002 0.00127
Se2 -0.00340 -0.00075 -0.00252
Se3 -0.00342 0.00133 -0.00128
Se4 0.00019 -0.00121 -0.00090
Se5 -0.01435 -0.00291 -0.00318
Se6 -0.00019 -0.00191 -0.00096
Se7 0.00212 -0.00181 0.00164
Se8 -0.01096 0.00350 -0.00397
Ba1 0.00552 0.01148 0.01181
Ba2 0.00750 0.01318 0.01177
Ba3 0.00539 -0.01452 0.01425
Ba4 0.00521 -0.01367 0.01205
Ba5 -0.00009 0.00021 -0.00315
Ba6 0.00069 0.00025 -0.00101
Ba7 0.00668 -0.01841 -0.01429
Ba8 0.00559 -0.01883 -0.01620
Ba9 0.00854 0.01419 -0.01105
Ba10 0.00791 0.01572 -0.01367
Eu1 -0.21971 0.01206 0.01979
Eu2 -0.00923 0.00820 0.00222
Eu3 0.07766 0.01157 -0.00386
Eu4 0.00628 -0.00043 0.00014

Eu1 moved by -0.01500 0.00000 -0.00001; energy -156771.331186
O1 0.01075 0.00108 -0.00060
O2 -0.01994 -0.00139 -0.00011
O3 -0.01993 -0.00021 -0.00024
O4 0.01143 0.00113 0.00063
O5 0.00354 0.00002 0.00087
O6 -0.01084 0.00000 0.00333
O7 -0.01155 0.00038 0.00311
O8 0.00199 -0.00007 -0.00036
O9 -0.00440 0.00170 -0.00155
O10 0.00525 0.00111 -0.00127
O11 0.00740 0.00090 0.00074
O12 -0.00252 -0.00076 -0.00307
O13 -0.00233 -0.00109 0.00199
O14 -0.00828 -0.00050 0.00569
O15 -0.00816 0.00063 0.00657
O16 -0.00387 -0.00010 0.00313
O17 -0.00051 0.00000 -0.00130
O18 0.00205 -0.00024 -0.00072
O19 0.00000 0.00005 -0.00135
O20 0.00185 -0.00094 -0.00067
O21 0.00135 0.00040 -0.00067
O22 -0.00204 -0.00184 -0.00239
O23 -0.00254 -0.00117 0.00022
O24 0.00155 -0.00012 -0.00037
O25 0.00262 0.00002 -0.00040
O26 -0.00150 0.00025 -0.00050
O27 -0.00221 0.00184 -0.00109
O28 0.00113 0.00115 0.00064
O29 0.00051 -0.00276 0.00050
O30 0.00017 -0.00278 0.00107
O31 -0.03363 0.00931 -0.00408
O32 -0.03637 0.01002 -0.00914
Se1 0.00022 -0.00221 0.00089
Se2 0.00488 0.00003 -0.00079
Se3 0.00374 0.00152 0.00066
Se4 -0.00192 -0.00129 -0.00181
Se5 0.01272 0.00215 0.00638
Se6 -0.00271 -0.00026 -0.00112
Se7 -0.00042 -0.00067 0.00099
Se8 0.01078 -0.00068 0.00472
Ba1 -0.00579 -0.01127 -0.00929
Ba2 -0.00722 -0.01332 -0.01431
Ba3 -0.00635 0.01421 -0.01261
Ba4 -0.00426 0.01382 -0.01369
Ba5 -0.00095 0.00022 0.00137
Ba6 0.00035 0.00019 0.00278
Ba7 -0.00567 0.02041 0.01640
Ba8 -0.00660 0.02031 0.01409
Ba9 -0.00681 -0.01422 0.01105
Ba10 -0.00964 -0.01542 0.01362
Eu1 0.22214 -0.01141 -0.02289
Eu2 0.00645 -0.00733 0.00119
Eu3 -0.07770 -0.01138 0.00391
Eu4 -0.00623 0.00058 -0.00017

Eu1 moved by 0.00000 0.01500 0.00000; energy -156771.331459
O1 -0.00310 0.00106 -0.00017
O2 0.00313 0.02653 0.00312
O3 0.00187 0.01682 0.00196
O4 -0.00126 -0.00045 0.00069
O5 0.00099 -0.00232 -0.00037
O6 0.00329 0.01068 -0.00080
O7 -0.00121 0.00896 0.00263
O8 -0.00120 -0.00255 0.00020
O9 -0.00010 -0.00596 0.00184
O10 -0.00022 0.00331 -0.00242
O11 0.00062 0.00319 0.00176
O12 0.00086 -0.00748 -0.00341
O13 0.00164 -0.00313 -0.00069
O14 -0.00007 0.00250 -0.00019
O15 0.00090 0.00358 -0.00126
O16 -0.00045 -0.00251 0.00070
O17 -0.00187 -0.00160 0.00003
O18 0.00011 0.00139 0.00107
O19 -0.00094 0.00075 -0.00031
O20 0.00180 -0.00140 -0.00001
O21 -0.00004 0.00255 -0.00195
O22 0.00086 0.00371 -0.00337
O23 -0.00010 -0.00254 -0.00157
O24 -0.00002 -0.00195 -0.00149
O25 -0.00023 -0.00219 0.00134
O26 0.00062 -0.00320 0.00180
O27 -0.00013 0.00246 0.00182
O28 -0.00127 0.00277 0.00202
O29 0.00170 -0.01099 0.00063
O30 0.00213 -0.01044 0.00151
O31 -0.00443 0.02014 -0.00082
O32 -0.00642 0.02102 -0.00247
Se1 0.00149 -0.00421 0.00228
Se2 -0.00014 0.00368 -0.00234
Se3 -0.00058 0.00503 0.00091
Se4 0.00002 -0.00443 -0.00205
Se5 -0.00293 -0.00559 -0.00023
Se6 -0.00159 0.00210 0.00017
Se7 0.00167 0.00201 0.00076
Se8 -0.00008 -0.00262 0.00083
Ba1 0.01409 0.00503 0.01415
Ba2 0.01551 0.00305 0.01261
Ba3 -0.01040 0.00492 -0.00889
Ba4 -0.00866 0.00576 -0.01026
Ba5 -0.00064 0.00067 -0.00083
Ba6 0.00038 -0.00022 0.00090
Ba7 -0.01684 0.01052 0.01619
Ba8 -0.01723 0.01078 0.01334
Ba9 0.01769 0.00817 -0.01542
Ba10 0.01800 0.00555 -0.01736
Eu1 0.01307 -0.18765 -0.00509
Eu2 -0.00915 0.06708 -0.00167
Eu3 -0.01113 -0.00917 0.00053
Eu4 -0.00002 0.00689 -0.00035

Eu1 moved by 0.00000 -0.01500 0.00000; energy -156771.331448
O1 0.00124 -0.00081 -0.00071
O2 -0.00202 -0.02280 -0.00270
O3 -0.00288 -0.02364 -0.00243
O4 0.00313 0.00121 0.00019
O5 0.00084 0.00332 0.00217
O6 -0.00029 -0.00891 0.00075
O7 0.00024 -0.01034 0.00159
O8 0.00003 0.00325 -0.00161
O9 -0.00276 0.00769 -0.00191
O10 -0.00161 -0.00229 0.00075
O11 0.00055 -0.00248 -0.00048
O12 0.00002 0.00610 -0.00072
O13 -0.00033 0.00217 0.00071
O14 -0.00133 -0.00346 0.00012
O15 0.00002 -0.00327 -0.00065
O16 -0.00039 0.00280 0.00127
O17 -0.00002 0.00138 -0.00088
O18 0.00177 -0.00160 -0.00024
O19 -0.00152 -0.00140 -0.00009
O20 0.00066 0.00075 0.00042
O21 0.00011 -0.00194 0.00132
O22 -0.00027 -0.00345 0.00133
O23 -0.00050 0.00264 0.00362
O24 -0.00007 0.00263 0.00211
O25 0.00129 0.00288 -0.00212
O26 -0.00015 0.00196 -0.00200
O27 -0.00034 -0.00353 -0.00165
O28 0.00021 -0.00214 -0.00125
O29 -0.00029 0.01071 -0.00039
O30 -0.00198 0.01043 0.00042
O31 0.00341 -0.02039 0.00058
O32 0.00577 -0.02104 0.00051
Se1 0.00140 0.00208 -0.00025
Se2 0.00153 -0.00439 -0.00109
Se3 0.00098 -0.00216 -0.00142
Se4 -0.00170 0.00200 -0.00052
Se5 0.00146 0.00475 0.00339
Se6 -0.00132 -0.00428 -0.00224
Se7 0.00003 -0.00450 0.00187
Se8 -0.00023 0.00537 -0.00004
Ba1 -0.01401 -0.00509 -0.01153
Ba2 -0.01559 -0.00284 -0.01523
Ba3 0.00961 -0.00481 0.01040
Ba4 0.00944 -0.00601 0.00875
Ba5 -0.00040 -0.00028 -0.00094
Ba6 0.00066 0.00071 0.00089
Ba7 0.01744 -0.00893 -0.01413
Ba8 0.01662 -0.00890 -0.01539
Ba9 -0.01642 -0.00797 0.01559
Ba10 -0.01928 -0.00560 0.01719
Eu1 -0.01029 0.18812 0.00179
Eu2 0.00639 -0.06627 0.00508
Eu3 0.01107 0.00932 -0.00050
Eu4 0.00007 -0.00672 0.00030

Eu1 moved by -0.00468 0.00000 0.01425; energy -156771.331330
O1 0.00238 -0.00001 0.00455
O2 -0.00586 -0.00241 0.01695
O3 -0.00571 0.00152 0.01595
O4 0.00429 0.00091 0.00581
O5 0.00192 -0.00051 0.00091
O6 -0.01601 -0.00234 0.03463
O7 -0.01257 0.00049 0.02891
O8 0.00045 0.00098 -0.00057
O9 -0.00249 0.00154 0.00200
O10 0.00126 0.00087 0.00017
O11 0.00274 0.00035 0.00131
O12 -0.00063 -0.00117 -0.00004
O13 -0.00115 -0.00081 0.00052
O14 -0.01352 -0.00049 -0.00205
O15 -0.01228 -0.00029 -0.00369
O16 -0.00211 -0.00007 0.00154
O17 -0.00084 -0.00002 -0.00234
O18 0.00433 0.00010 -0.00440
O19 0.00221 -0.00051 -0.00513
O20 0.00114 -0.00049 -0.00173
O21 0.00006 -0.00054 -0.00188
O22 0.00111 -0.01277 -0.00724
O23 -0.00049 -0.00418 -0.00150
O24 0.00034 -0.00017 -0.00148
O25 0.00097 0.00088 -0.00214
O26 0.00014 0.00368 -0.00264
O27 0.00023 0.01195 -0.00644
O28 -0.00045 0.00130 -0.00083
O29 0.00101 -0.00129 0.00499
O30 0.00001 -0.00140 0.00577
O31 -0.01312 0.00320 0.01242
O32 -0.00623 0.00164 0.01188
Se1 0.00195 -0.00196 0.00308
Se2 0.00211 0.00006 -0.00207
Se3 0.00168 0.00102 -0.00056
Se4 -0.00022 -0.00043 0.00081
Se5 0.01465 0.01207 0.03956
Se6 -0.00098 -0.00116 0.00090
Se7 0.00116 -0.00105 0.00306
Se8 0.01550 -0.00928 0.03700
Ba1 0.00766 0.00604 -0.00343
Ba2 0.00866 0.00712 -0.00505
Ba3 0.00698 -0.00562 -0.00409
Ba4 0.00738 -0.00495 -0.00571
Ba5 -0.00499 0.00032 0.00837
Ba6 -0.00256 0.00018 0.00951
Ba7 -0.01484 0.01988 0.00423
Ba8 -0.01496 0.02015 0.00313
Ba9 -0.01356 -0.01702 0.00227
Ba10 -0.01729 -0.01782 0.00364
Eu1 0.09084 -0.00628 -0.18314
Eu2 0.00156 0.00118 -0.00518
Eu3 -0.01971 -0.00265 -0.00590
Eu4 -0.00217 0.00026 -0.00465

Eu1 moved by 0.00468 0.00000 -0.01425; energy -156771.331394
O1 -0.00432 0.00048 -0.00542
O2 0.00606 0.00033 -0.01688
O3 0.00551 -0.00276 -0.01595
O4 -0.00235 -0.00036 -0.00494
O5 -0.00010 0.00150 0.00084
O6 0.01762 0.00378 -0.02977
O7 0.01261 -0.00200 -0.02948
O8 -0.00162 -0.00028 -0.00079
O9 -0.00035 0.00019 -0.00225
O10 -0.00307 0.00012 -0.00186
O11 -0.00158 0.00034 -0.00001
O12 0.00149 -0.00021 -0.00390
O13 0.00245 -0.00014 -0.00045
O14 0.01233 -0.00046 0.00211
O15 0.01300 0.00055 0.00165
O16 0.00127 0.00034 0.00039
O17 -0.00104 -0.00021 0.00151
O18 -0.00250 -0.00032 0.00524
O19 -0.00461 -0.00014 0.00472
O20 0.00131 -0.00017 0.00212
O21 0.00001 0.00122 0.00122
O22 -0.00054 0.01281 0.00516
O23 -0.00008 0.00439 0.00350
O24 -0.00041 0.00083 0.00214
O25 0.00010 -0.00020 0.00133
O26 0.00032 -0.00480 0.00247
O27 -0.00068 -0.01323 0.00670
O28 -0.00063 -0.00060 0.00165
O29 0.00017 0.00097 -0.00474
O30 0.00036 0.00141 -0.00384
O31 0.01177 -0.00344 -0.01243
O32 0.00623 -0.00180 -0.01384
Se1 0.00092 -0.00022 -0.00108
Se2 -0.00070 -0.00080 -0.00121
Se3 -0.00130 0.00181 -0.00010
Se4 -0.00145 -0.00207 -0.00336
Se5 -0.01595 -0.01270 -0.03525
Se6 -0.00192 -0.00101 -0.00294
Se7 0.00053 -0.00143 -0.00047
Se8 -0.01597 0.01218 -0.03738
Ba1 -0.00782 -0.00602 0.00571
Ba2 -0.00851 -0.00705 0.00278
Ba3 -0.00790 0.00557 0.00539
Ba4 -0.00646 0.00484 0.00439
Ba5 0.00395 0.00015 -0.01015
Ba6 0.00360 0.00023 -0.00773
Ba7 0.01558 -0.01793 -0.00245
Ba8 0.01424 -0.01863 -0.00493
Ba9 0.01497 0.01693 -0.00242
Ba10 0.01588 0.01815 -0.00347
Eu1 -0.08796 0.00753 0.17936
Eu2 -0.00433 -0.00037 0.00859
Eu3 0.01966 0.00280 0.00594
Eu4 0.00222 -0.00010 0.00460

Eu3 moved by 0.01500 0.00000 0.00001; energy -156771.331146
O1 0.01882 -0.00277 -0.00072
O2 -0.01171 0.00069 -0.00029
O3 -0.01067 0.00070 -0.00053
O4 0.01950 -0.00082 -0.00023
O5 0.00352 0.00041 0.00116
O6 -0.00520 0.00094 -0.00586
O7 -0.00758 0.00011 -0.00355
O8 0.00189 0.00018 -0.00041
O9 -0.00464 0.00116 -0.00196
O10 0.00883 0.00139 0.00068
O11 0.00996 0.00120 0.00252
O12 -0.00279 -0.00138 -0.00394
O13 -0.00247 -0.00098 0.00220
O14 -0.00548 -0.00044 0.00452
O15 -0.00503 0.00083 0.00396
O16 -0.00400 0.00000 0.00330
O17 -0.00067 -0.00007 -0.00115
O18 0.00107 -0.00012 0.00027
O19 -0.00094 -0.00002 -0.00026
O20 0.00180 -0.00099 -0.00055
O21 0.00121 -0.00008 -0.00063
O22 -0.00206 0.00092 -0.00182
O23 -0.00266 -0.00072 0.00025
O24 0.00159 -0.00028 -0.00029
O25 0.00261 0.00016 -0.00015
O26 -0.00157 -0.00051 -0.00029
O27 -0.00226 -0.00071 -0.00026
O28 0.00102 0.00172 0.00070
O29 0.00085 -0.00319 0.00003
O30 0.00022 -0.00298 0.00061
O31 0.03651 0.00941 -0.00316
O32 0.04481 0.01021 -0.00829
Se1 0.00153 -0.00239 0.00124
Se2 0.00513 0.00030 -0.00029
Se3 0.00415 0.00167 0.00130
Se4 -0.00049 -0.00095 -0.00118
Se5 0.00642 -0.00078 0.00358
Se6 -0.00288 -0.00017 -0.00136
Se7 -0.00049 -0.00058 0.00075
Se8 0.00625 0.00129 0.00193
Ba1 0.00556 -0.01370 -0.01108
Ba2 0.00560 -0.01487 -0.01473
Ba3 0.00173 0.01718 -0.01456
Ba4 0.00286 0.01799 -0.01725
Ba5 0.00006 0.00021 0.00039
Ba6 0.00128 0.00020 0.00202
Ba7 0.00912 0.02044 0.01777
Ba8 0.00580 0.01842 0.01307
Ba9 0.00713 -0.01190 0.01002
Ba10 0.00904 -0.01504 0.01415
Eu1 0.07906 -0.01069 0.00311
Eu2 0.00487 0.00047 0.00146
Eu3 -0.22883 -0.01563 0.00376
Eu4 -0.00737 -0.00543 0.00003

Eu3 moved by -0.01500 0.00000 -0.00001; energy -156771.331147
O1 -0.02072 0.00320 -0.00019
O2 0.01193 -0.00256 0.00035
O3 0.01046 -0.00227 0.00046
O4 -0.01761 0.00153 0.00110
O5 -0.00169 0.00059 0.00054
O6 0.00801 0.00080 0.00589
O7 0.00674 -0.00151 0.00772
O8 -0.00308 0.00052 -0.00091
O9 0.00180 0.00058 0.00179
O10 -0.01071 -0.00040 -0.00246
O11 -0.00871 -0.00051 -0.00106
O12 0.00365 -0.00003 -0.00010
O13 0.00380 0.00005 -0.00218
O14 0.00418 -0.00049 -0.00448
O15 0.00588 -0.00057 -0.00600
O16 0.00313 0.00027 -0.00131
O17 -0.00120 -0.00015 0.00032
O18 0.00072 -0.00009 0.00054
O19 -0.00140 -0.00062 -0.00009
O20 0.00064 0.00034 0.00095
O21 -0.00116 0.00066 -0.00005
O22 0.00266 -0.00081 -0.00021
O23 0.00207 0.00085 0.00178
O24 -0.00165 0.00096 0.00094
O25 -0.00153 0.00053 -0.00064
O26 0.00206 -0.00069 0.00012
O27 0.00177 -0.00051 0.00045
O28 -0.00210 -0.00114 0.00013
O29 0.00060 0.00282 0.00019
O30 -0.00012 0.00304 0.00134
O31 -0.04444 -0.01112 0.00327
O32 -0.03835 -0.00903 0.00560
Se1 0.00131 0.00028 0.00053
Se2 -0.00370 -0.00100 -0.00308
Se3 -0.00379 0.00121 -0.00187
Se4 -0.00115 -0.00148 -0.00121
Se5 -0.00786 0.00010 -0.00014
Se6 -0.00002 -0.00199 -0.00067
Se7 0.00218 -0.00189 0.00183
Se8 -0.00662 0.00161 -0.00145
Ba1 -0.00550 0.01390 0.01361
Ba2 -0.00566 0.01474 0.01220
Ba3 -0.00245 -0.01748 0.01619
Ba4 -0.00213 -0.01783 0.01560
Ba5 -0.00111 0.00020 -0.00217
Ba6 -0.00024 0.00026 -0.00026
Ba7 -0.00838 -0.01843 -0.01563
Ba8 -0.00655 -0.01693 -0.01518
Ba9 -0.00577 0.01189 -0.01000
Ba10 -0.01042 0.01534 -0.01422
Eu1 -0.07629 0.01151 -0.00651
Eu2 -0.00764 0.00038 0.00197
Eu3 0.22871 0.01584 -0.00325
Eu4 0.00742 0.00558 -0.00008

Eu3 moved by 0.00000 0.01500 0.00000; energy -156771.331295
O1 -0.00363 0.03580 -0.00138
O2 0.00228 -0.00013 0.00028
O3 0.00226 -0.00125 0.00021
O4 -0.00151 0.02454 -0.00049
O5 0.00074 -0.00577 -0.00237
O6 0.00156 0.00402 0.00085
O7 -0.00089 0.00242 0.00033
O8 -0.00107 -0.00600 0.00212
O9 -0.00069 -0.00233 0.00073
O10 -0.00021 0.00989 0.00270
O11 -0.00014 0.00920 -0.00143
O12 0.00057 -0.00395 -0.00244
O13 0.00144 -0.00410 -0.00042
O14 -0.00027 0.00289 -0.00038
O15 0.00020 0.00349 -0.00027
O16 -0.00053 -0.00339 0.00085
O17 -0.00168 -0.00142 0.00025
O18 0.00077 0.00103 0.00139
O19 -0.00170 0.00059 -0.00094
O20 0.00169 -0.00137 -0.00013
O21 0.00010 0.00441 -0.00121
O22 0.00009 0.00202 -0.00252
O23 -0.00031 -0.00181 -0.00082
O24 0.00008 -0.00277 -0.00105
O25 0.00033 -0.00301 0.00144
O26 0.00087 -0.00251 0.00184
O27 0.00049 0.00135 0.00167
O28 -0.00067 0.00545 0.00211
O29 -0.00155 -0.01097 0.00002
O30 -0.00103 -0.01097 0.00086
O31 0.00598 0.02041 -0.00088
O32 0.00539 0.02008 -0.00251
Se1 0.00172 -0.00540 0.00515
Se2 0.00050 0.00234 -0.00254
Se3 -0.00072 0.00421 0.00012
Se4 -0.00028 -0.00437 -0.00447
Se5 -0.00037 -0.00316 0.00034
Se6 -0.00160 0.00266 0.00065
Se7 0.00130 0.00221 -0.00020
Se8 -0.00089 -0.00144 0.00122
Ba1 -0.01577 0.00650 0.01661
Ba2 -0.01644 0.00537 0.01610
Ba3 0.01266 0.00878 -0.01556
Ba4 0.01409 0.00914 -0.01652
Ba5 -0.00059 0.00105 -0.00112
Ba6 0.00045 -0.00058 0.00061
Ba7 0.01715 0.00947 0.01435
Ba8 0.01383 0.00958 0.01174
Ba9 -0.01595 0.00701 -0.01412
Ba10 -0.01980 0.00433 -0.01510
Eu1 0.01285 -0.00881 -0.00081
Eu2 -0.00088 0.00722 0.00168
Eu3 -0.01577 -0.20885 0.00229
Eu4 0.00553 0.06692 0.00115

Eu3 moved by 0.00000 -0.01500 0.00000; energy -156771.331285
O1 0.00252 -0.04172 0.00055
O2 -0.00197 -0.00136 -0.00021
O3 -0.00256 -0.00068 -0.00028
O4 0.00280 -0.01883 0.00127
O5 0.00110 0.00677 0.00429
O6 0.00128 -0.00230 -0.00059
O7 0.00003 -0.00380 0.00361
O8 -0.00011 0.00670 -0.00364
O9 -0.00215 0.00405 -0.00089
O10 -0.00168 -0.00896 -0.00458
O11 0.00134 -0.00852 0.00294
O12 0.00029 0.00258 -0.00160
O13 -0.00011 0.00314 0.00044
O14 -0.00106 -0.00385 0.00033
O15 0.00066 -0.00319 -0.00167
O16 -0.00035 0.00368 0.00112
O17 -0.00022 0.00119 -0.00111
O18 0.00106 -0.00124 -0.00060
O19 -0.00070 -0.00123 0.00059
O20 0.00079 0.00071 0.00055
O21 -0.00003 -0.00386 0.00056
O22 0.00051 -0.00183 0.00049
O23 -0.00029 0.00194 0.00285
O24 -0.00018 0.00348 0.00168
O25 0.00075 0.00374 -0.00221
O26 -0.00039 0.00130 -0.00204
O27 -0.00096 -0.00249 -0.00149
O28 -0.00040 -0.00489 -0.00134
O29 0.00266 0.01066 0.00021
O30 0.00147 0.01096 0.00109
O31 -0.00745 -0.02070 0.00064
O32 -0.00554 -0.02017 0.00056
Se1 0.00116 0.00332 -0.00330
Se2 0.00094 -0.00305 -0.00082
Se3 0.00107 -0.00134 -0.00070
Se4 -0.00137 0.00197 0.00205
Se5 -0.00108 0.00239 0.00298
Se6 -0.00133 -0.00484 -0.00281
Se7 0.00043 -0.00471 0.00291
Se8 0.00054 0.00425 -0.00060
Ba1 0.01541 -0.00658 -0.01396
Ba2 0.01678 -0.00518 -0.01874
Ba3 -0.01374 -0.00870 0.01716
Ba4 -0.01299 -0.00939 0.01491
Ba5 -0.00045 -0.00067 -0.00067
Ba6 0.00059 0.00107 0.00117
Ba7 -0.01608 -0.00791 -0.01234
Ba8 -0.01490 -0.00769 -0.01375
Ba9 0.01775 -0.00682 0.01425
Ba10 0.01800 -0.00440 0.01497
Eu1 -0.01009 0.00968 -0.00261
Eu2 -0.00189 -0.00639 0.00172
Eu3 0.01559 0.21042 -0.00218
Eu4 -0.00547 -0.06670 -0.00120

Eu3 moved by -0.00468 0.00000 0.01425; energy -156771.331460
O1 -0.00753 0.00245 0.01461
O2 0.00387 -0.00100 0.00548
O3 0.00346 -0.00187 0.00499
O4 -0.00511 -0.00115 0.01365
O5 -0.00007 -0.00013 0.00325
O6 0.00193 0.00101 0.00358
O7 0.00066 -0.00129 0.00504
O8 -0.00159 0.00108 0.00150
O9 -0.00151 0.00144 0.00089
O10 0.00077 0.00395 0.03028
O11 0.00111 -0.00067 0.02159
O12 0.00044 -0.00070 -0.00094
O13 0.00327 -0.00028 -0.00229
O14 0.00610 -0.00031 -0.00380
O15 0.00748 -0.00024 -0.00473
O16 0.00227 0.00006 -0.00132
O17 -0.00357 -0.00022 -0.00210
O18 -0.01172 0.00186 -0.00859
O19 -0.01427 -0.00178 -0.00974
O20 -0.00151 -0.00009 -0.00153
O21 -0.00359 -0.01060 -0.00626
O22 0.00133 -0.00157 -0.00240
O23 0.00085 0.00057 -0.00041
O24 -0.00119 -0.00389 -0.00185
O25 -0.00058 0.00483 -0.00272
O26 0.00146 -0.00086 -0.00170
O27 0.00086 0.00065 -0.00168
O28 -0.00350 0.01116 -0.00553
O29 0.00055 0.00109 0.00500
O30 0.00045 0.00123 0.00588
O31 -0.01266 -0.00351 0.01417
O32 -0.01775 -0.00444 0.01545
Se1 0.00925 -0.00884 0.04205
Se2 -0.00197 -0.00093 -0.00035
Se3 -0.00245 0.00176 0.00088
Se4 0.00729 0.00620 0.03695
Se5 -0.00472 0.00052 0.00353
Se6 0.00052 -0.00232 -0.00040
Se7 0.00269 -0.00054 0.00183
Se8 -0.00393 0.00073 0.00232
Ba1 -0.01307 0.01632 0.00530
Ba2 -0.01294 0.01670 0.00433
Ba3 -0.01210 -0.01905 0.00749
Ba4 -0.01190 -0.02022 0.00722
Ba5 0.00240 0.00033 0.00667
Ba6 0.00569 0.00015 0.00967
Ba7 0.01112 0.00735 -0.00647
Ba8 0.00753 0.00548 -0.00683
Ba9 0.00853 -0.00526 -0.00456
Ba10 0.01008 -0.00748 -0.00502
Eu1 -0.02653 0.00437 -0.01034
Eu2 -0.00319 0.00072 -0.00279
Eu3 0.07462 0.00655 -0.17245
Eu4 0.00240 0.00072 -0.00678

Eu3 moved by 0.00468 0.00000 -0.01425; energy -156771.331461
O1 0.00557 -0.00151 -0.01545
O2 -0.00363 -0.00066 -0.00540
O3 -0.00370 0.00011 -0.00507
O4 0.00710 0.00107 -0.01272
O5 0.00192 0.00112 -0.00156
O6 0.00093 0.00074 -0.00333
O7 -0.00154 -0.00010 -0.00110
O8 0.00040 -0.00040 -0.00280
O9 -0.00135 0.00029 -0.00110
O10 -0.00224 -0.00240 -0.02770
O11 -0.00024 0.00172 -0.02419
O12 0.00045 -0.00069 -0.00305
O13 -0.00193 -0.00066 0.00232
O14 -0.00751 -0.00064 0.00379
O15 -0.00653 0.00051 0.00275
O16 -0.00315 0.00022 0.00330
O17 0.00167 -0.00001 0.00128
O18 0.01362 -0.00209 0.00944
O19 0.01181 0.00112 0.00933
O20 0.00397 -0.00056 0.00192
O21 0.00369 0.01132 0.00570
O22 -0.00073 0.00169 0.00041
O23 -0.00145 -0.00043 0.00240
O24 0.00111 0.00450 0.00250
O25 0.00167 -0.00420 0.00192
O26 -0.00097 -0.00034 0.00155
O27 -0.00135 -0.00185 0.00183
O28 0.00241 -0.01042 0.00624
O29 0.00075 -0.00142 -0.00480
O30 -0.00020 -0.00123 -0.00390
O31 0.01109 0.00323 -0.01457
O32 0.01797 0.00453 -0.01713
Se1 -0.00631 0.00671 -0.03921
Se2 0.00343 0.00022 -0.00297
Se3 0.00279 0.00111 -0.00149
Se4 -0.00903 -0.00865 -0.04032
Se5 0.00325 -0.00123 -0.00022
Se6 -0.00342 0.00017 -0.00161
Se7 -0.00099 -0.00193 0.00073
Se8 0.00361 0.00214 -0.00169
Ba1 0.01283 -0.01609 -0.00291
Ba2 0.01314 -0.01683 -0.00669
Ba3 0.01112 0.01876 -0.00609
Ba4 0.01294 0.02041 -0.00867
Ba5 -0.00344 0.00013 -0.00845
Ba6 -0.00465 0.00027 -0.00790
Ba7 -0.01028 -0.00565 0.00818
Ba8 -0.00834 -0.00367 0.00510
Ba9 -0.00704 0.00541 0.00434
Ba10 -0.01161 0.00758 0.00526
Eu1 0.02936 -0.00354 0.00693
Eu2 0.00042 0.00013 0.00620
Eu3 -0.07506 -0.00749 0.17197
Eu4 -0.00234 -0.00048 0.00673
```

The force constants are Φ(iα, jβ) = −ΔF(jβ)/Δu(iα), with the forces at rest taken off. In the first cell the force on O1 changes by -0.05967 eV/Å along its shift, so its spring that way is 0.05967/0.015 = 3.978 eV/Å² from this one sense. The two senses are averaged, and symmetry supplies the other atoms.

An exact Φ is symmetric, and each row sums to zero over the atoms, since moving the whole crystal costs nothing. The raw one is asymmetric by 0.0018 eV/Å² in root mean square and 0.028 at most, and its sums miss zero by up to 0.0031. Both faults were taken out. That repair, weighted by the masses and applied to a mode's eigenvector, measures the mode's noise, which is taken as no less than the root-mean-square asymmetry divided by the mode's mean mass, weighted by the squared displacements. For the lowest mode its size is 0.0002 eV/Å²/amu, which is worth 521.47 × √0.0002 = 7.4 cm⁻¹. A mode whose frequency is under its own noise can't be told from zero.

Each site's own block of Φ gives the springs that hold it when all other atoms stand still, and the frequencies at which it would rattle alone:

| Site | Atoms | Principal springs (eV/Å²) | Lone frequencies (cm⁻¹) |
| --- | --- | --- | --- |
| O1 | 2 | 3.34 3.96 11.37 | 238 259 440 |
| O2 | 2 | 3.18 3.73 10.22 | 233 252 417 |
| O5 | 2 | 3.97 5.05 27.16 | 260 293 679 |
| O6 | 2 | 4.95 6.46 27.28 | 290 331 681 |
| O7 | 2 | 5.42 5.73 27.43 | 304 312 683 |
| O8 | 2 | 4.24 4.98 27.26 | 269 291 681 |
| O13 | 2 | 4.17 5.93 31.67 | 266 318 734 |
| O15 | 2 | 3.98 6.17 31.60 | 260 324 733 |
| O17 | 2 | 4.24 5.85 28.40 | 268 315 695 |
| O19 | 2 | 4.10 6.00 29.09 | 264 319 703 |
| O21 | 2 | 3.92 4.68 30.88 | 258 282 724 |
| O22 | 2 | 4.54 5.49 27.97 | 278 305 689 |
| O25 | 2 | 4.08 4.88 29.43 | 263 288 707 |
| O26 | 2 | 4.34 5.18 28.29 | 272 297 693 |
| O29 | 2 | 3.38 3.65 12.76 | 240 249 466 |
| O30 | 2 | 3.28 4.22 12.59 | 236 268 463 |
| Se1 | 2 | 31.26 35.48 36.28 | 328 350 353 |
| Se2 | 2 | 32.33 35.57 39.79 | 334 350 370 |
| Se3 | 2 | 31.94 35.78 40.29 | 332 351 372 |
| Se4 | 2 | 31.42 35.17 36.96 | 329 348 357 |
| Ba1 | 2 | 3.99 5.78 6.00 | 89 107 109 |
| Ba3 | 2 | 4.00 5.42 7.13 | 89 104 119 |
| Ba5 | 2 | 4.52 6.49 6.80 | 95 113 116 |
| Ba7 | 2 | 4.90 5.78 6.64 | 99 107 115 |
| Ba9 | 2 | 4.87 5.61 6.95 | 98 105 117 |
| Eu1 | 2 | 11.58 12.33 15.59 | 144 149 167 |
| Eu3 | 2 | 11.98 13.39 15.86 | 146 155 168 |

### The modes

Dividing Φ by the square roots of the two masses gives the dynamical matrix, whose eigenvalues are the squared frequencies. Three are the crystal's rigid translations, which leaves 159 optical modes. The matrix was first split by the point group's representations, so that each mode has a label however close two frequencies lie. By symmetry the optical modes are 80A + 79B, allowed in both Raman and infrared spectra.

For the highest mode the eigenvalue is 2.5351 eV/Å²/amu, and 521.47 × √2.5351 = 830.3 cm⁻¹. These are transverse frequencies, without the field of a long polar wave. The number of atoms that take part is the inverse of the sum of the squares of their shares of the kinetic energy.

| Mode | cm⁻¹ | THz | Symmetry | Allowed in | Atoms taking part | Kinetic energy and motion |
| --- | --- | --- | --- | --- | --- | --- |
| 1 | 36.3 | 1.09 | A | Raman and infrared | 17.4 | Ba 53%, O 32% |
| 2 | 47.3 | 1.42 | B | Raman and infrared | 21.7 | Ba 48%, O 24%, Eu 19% |
| 3 | 50.8 | 1.52 | A | Raman and infrared | 18.8 | Ba 51%, Se 28%, O 19% |
| 4 | 54.1 | 1.62 | B | Raman and infrared | 11.9 | Ba 64%, Se 21% |
| 5 | 56.3 | 1.69 | A | Raman and infrared | 17.6 | Ba 65%, O 16% |
| 6 | 58.1 | 1.74 | B | Raman and infrared | 9.7 | Ba 72% |
| 7 | 58.3 | 1.75 | A | Raman and infrared | 14.5 | Ba 55%, Se 18%, O 18% |
| 8 | 60.7 | 1.82 | B | Raman and infrared | 17.6 | Ba 57%, O 28% |
| 9 | 64.8 | 1.94 | A | Raman and infrared | 7.0 | Ba 81% |
| 10 | 65.9 | 1.98 | A | Raman and infrared | 11.1 | Ba 76% |
| 11 | 67.0 | 2.01 | A | Raman and infrared | 8.8 | Ba 78% |
| 12 | 68.0 | 2.04 | B | Raman and infrared | 13.6 | Ba 79% |
| 13 | 69.0 | 2.07 | B | Raman and infrared | 12.9 | Ba 79% |
| 14 | 73.3 | 2.20 | A | Raman and infrared | 12.0 | Ba 72% |
| 15 | 74.4 | 2.23 | A | Raman and infrared | 20.0 | Ba 61%, O 16% |
| 16 | 74.9 | 2.25 | B | Raman and infrared | 7.9 | Ba 73% |
| 17 | 78.2 | 2.34 | A | Raman and infrared | 13.4 | Ba 66%, O 20% |
| 18 | 78.4 | 2.35 | B | Raman and infrared | 16.8 | Ba 64%, Eu 16% |
| 19 | 80.2 | 2.40 | B | Raman and infrared | 8.5 | Ba 70% |
| 20 | 82.5 | 2.47 | A | Raman and infrared | 16.3 | Ba 56%, Se 21%, O 17% |
| 21 | 82.9 | 2.48 | B | Raman and infrared | 14.9 | Ba 61%, O 16%, Se 15% |
| 22 | 83.4 | 2.50 | A | Raman and infrared | 30.4 | O 34%, Ba 28%, Se 20% |
| 23 | 85.4 | 2.56 | B | Raman and infrared | 25.2 | Ba 34%, Se 30%, O 20% |
| 24 | 87.5 | 2.62 | A | Raman and infrared | 18.2 | Ba 48%, Se 21%, O 18% |
| 25 | 88.2 | 2.64 | B | Raman and infrared | 19.8 | Ba 63%, Se 17% |
| 26 | 90.9 | 2.73 | B | Raman and infrared | 24.4 | O 40%, Se 35%, Ba 21%; shifts SeO₃ groups |
| 27 | 91.2 | 2.73 | A | Raman and infrared | 16.4 | Ba 66%, O 19% |
| 28 | 93.1 | 2.79 | A | Raman and infrared | 16.1 | Ba 60%, O 21% |
| 29 | 95.8 | 2.87 | B | Raman and infrared | 17.6 | Se 35%, Ba 32%, O 28%; shifts SeO₃ groups |
| 30 | 97.5 | 2.92 | A | Raman and infrared | 25.9 | O 33%, Ba 24%, Se 22% |
| 31 | 98.7 | 2.96 | B | Raman and infrared | 19.1 | Ba 46%, Eu 22%, Se 19% |
| 32 | 99.7 | 2.99 | A | Raman and infrared | 17.1 | Eu 30%, Se 27%, O 27% |
| 33 | 101.8 | 3.05 | B | Raman and infrared | 25.2 | Ba 51%, O 25% |
| 34 | 103.9 | 3.12 | A | Raman and infrared | 10.6 | Eu 59%, Se 16% |
| 35 | 104.8 | 3.14 | B | Raman and infrared | 18.0 | Ba 50%, Se 23%, O 21% |
| 36 | 107.5 | 3.22 | A | Raman and infrared | 18.2 | Ba 45%, Eu 34%, O 16% |
| 37 | 109.3 | 3.28 | A | Raman and infrared | 6.9 | Eu 58%, Ba 26% |
| 38 | 109.9 | 3.29 | B | Raman and infrared | 20.5 | Ba 45%, Eu 31%, O 16% |
| 39 | 111.8 | 3.35 | A | Raman and infrared | 16.8 | Ba 46%, Eu 37% |
| 40 | 116.4 | 3.49 | A | Raman and infrared | 15.6 | Eu 34%, Ba 26%, Se 25% |
| 41 | 117.1 | 3.51 | B | Raman and infrared | 26.2 | Ba 39%, O 39%, Se 19% |
| 42 | 118.3 | 3.55 | B | Raman and infrared | 26.7 | Ba 37%, O 31%, Se 30% |
| 43 | 119.0 | 3.57 | A | Raman and infrared | 18.1 | Ba 44%, Se 28%, O 22% |
| 44 | 125.7 | 3.77 | B | Raman and infrared | 23.8 | Ba 45%, Se 27%, O 23% |
| 45 | 126.0 | 3.78 | A | Raman and infrared | 28.1 | Ba 33%, O 31%, Se 29% |
| 46 | 129.2 | 3.87 | A | Raman and infrared | 25.5 | Se 42%, O 27%, Ba 27%; shifts SeO₃ groups |
| 47 | 131.6 | 3.95 | A | Raman and infrared | 30.6 | O 38%, Se 33%, Ba 24%; shifts SeO₃ groups |
| 48 | 134.5 | 4.03 | B | Raman and infrared | 21.7 | Se 43%, O 30%, Ba 23%; shifts SeO₃ groups |
| 49 | 136.2 | 4.08 | A | Raman and infrared | 26.1 | O 51%, Se 26%, Ba 18% |
| 50 | 137.2 | 4.11 | B | Raman and infrared | 24.8 | O 40%, Se 31%, Ba 27% |
| 51 | 138.8 | 4.16 | B | Raman and infrared | 26.0 | Se 41%, O 35%, Ba 15%; shifts SeO₃ groups |
| 52 | 142.4 | 4.27 | A | Raman and infrared | 26.8 | O 66%, Se 16% |
| 53 | 143.6 | 4.30 | B | Raman and infrared | 22.5 | O 44%, Se 39% |
| 54 | 144.3 | 4.32 | A | Raman and infrared | 24.0 | O 40%, Se 37%, Ba 21% |
| 55 | 145.3 | 4.35 | B | Raman and infrared | 24.6 | O 51%, Eu 24% |
| 56 | 148.0 | 4.44 | B | Raman and infrared | 25.1 | O 54%, Se 31% |
| 57 | 150.5 | 4.51 | A | Raman and infrared | 28.6 | O 51%, Se 31%, Ba 17% |
| 58 | 151.9 | 4.55 | B | Raman and infrared | 24.2 | O 50%, Se 32%, Ba 15%; shifts SeO₃ groups |
| 59 | 153.0 | 4.59 | A | Raman and infrared | 20.5 | O 66%, Se 19% |
| 60 | 154.1 | 4.62 | A | Raman and infrared | 29.2 | O 44%, Se 42% |
| 61 | 156.8 | 4.70 | B | Raman and infrared | 29.8 | O 52%, Se 26% |
| 62 | 157.4 | 4.72 | B | Raman and infrared | 22.7 | O 60%, Eu 21%, Ba 15% |
| 63 | 160.9 | 4.82 | A | Raman and infrared | 29.2 | O 65%, Se 21% |
| 64 | 161.9 | 4.85 | B | Raman and infrared | 15.7 | Eu 44%, O 28%, Ba 20% |
| 65 | 162.5 | 4.87 | A | Raman and infrared | 30.8 | O 74% |
| 66 | 165.4 | 4.96 | B | Raman and infrared | 33.0 | O 60%, Ba 23%, Se 16% |
| 67 | 166.3 | 4.99 | A | Raman and infrared | 26.1 | O 56%, Se 18%, Eu 15% |
| 68 | 167.0 | 5.01 | B | Raman and infrared | 22.6 | O 63% |
| 69 | 171.5 | 5.14 | B | Raman and infrared | 16.0 | O 44%, Eu 41% |
| 70 | 173.3 | 5.19 | A | Raman and infrared | 28.0 | O 75%; turns SeO₃ groups |
| 71 | 174.9 | 5.24 | B | Raman and infrared | 21.0 | O 81%; turns SeO₃ groups |
| 72 | 179.6 | 5.38 | B | Raman and infrared | 22.2 | O 50%, Eu 25%, Se 20% |
| 73 | 184.7 | 5.54 | B | Raman and infrared | 23.4 | O 66%, Se 15%; turns SeO₃ groups |
| 74 | 184.8 | 5.54 | A | Raman and infrared | 27.7 | O 74%; turns SeO₃ groups |
| 75 | 187.0 | 5.61 | A | Raman and infrared | 18.7 | O 43%, Se 25%, Eu 22% |
| 76 | 189.3 | 5.68 | A | Raman and infrared | 28.7 | O 70% |
| 77 | 191.8 | 5.75 | B | Raman and infrared | 14.3 | Eu 44%, O 28%, Se 16% |
| 78 | 195.4 | 5.86 | A | Raman and infrared | 23.2 | O 62%, Eu 24% |
| 79 | 201.1 | 6.03 | A | Raman and infrared | 18.8 | O 49%, Eu 22%, Se 21% |
| 80 | 201.3 | 6.03 | B | Raman and infrared | 20.8 | O 71%, Se 20%; turns SeO₃ groups |
| 81 | 202.5 | 6.07 | A | Raman and infrared | 21.7 | O 80%; turns SeO₃ groups |
| 82 | 206.7 | 6.20 | B | Raman and infrared | 19.2 | O 84%; turns SeO₃ groups |
| 83 | 206.9 | 6.20 | A | Raman and infrared | 9.1 | O 74%, Eu 20% |
| 84 | 212.2 | 6.36 | B | Raman and infrared | 11.7 | O 84% |
| 85 | 215.1 | 6.45 | B | Raman and infrared | 9.6 | O 80% |
| 86 | 216.9 | 6.50 | B | Raman and infrared | 20.2 | O 88% |
| 87 | 219.8 | 6.59 | A | Raman and infrared | 14.3 | O 85% |
| 88 | 222.0 | 6.66 | B | Raman and infrared | 13.8 | O 83% |
| 89 | 226.3 | 6.79 | A | Raman and infrared | 19.6 | O 87%; turns SeO₃ groups |
| 90 | 227.6 | 6.82 | B | Raman and infrared | 17.1 | O 89% |
| 91 | 233.1 | 6.99 | A | Raman and infrared | 7.6 | O 92% |
| 92 | 234.0 | 7.02 | A | Raman and infrared | 12.2 | O 85% |
| 93 | 234.4 | 7.03 | B | Raman and infrared | 9.8 | O 89% |
| 94 | 237.3 | 7.11 | B | Raman and infrared | 22.8 | O 70%, Se 20% |
| 95 | 238.0 | 7.13 | A | Raman and infrared | 11.3 | O 82% |
| 96 | 244.8 | 7.34 | A | Raman and infrared | 17.6 | O 79%; turns SeO₃ groups |
| 97 | 251.3 | 7.53 | B | Raman and infrared | 11.6 | O 81%, Se 15% |
| 98 | 253.4 | 7.60 | A | Raman and infrared | 12.3 | O 82% |
| 99 | 271.3 | 8.13 | A | Raman and infrared | 9.2 | O 90% |
| 100 | 285.9 | 8.57 | B | Raman and infrared | 13.7 | O 81% |
| 101 | 300.3 | 9.00 | B | Raman and infrared | 13.9 | O 80% |
| 102 | 321.8 | 9.65 | B | Raman and infrared | 17.7 | O 87% |
| 103 | 341.3 | 10.23 | A | Raman and infrared | 10.9 | O 97% |
| 104 | 344.0 | 10.31 | A | Raman and infrared | 6.3 | O 95%; stretches Eu–O |
| 105 | 353.7 | 10.60 | B | Raman and infrared | 18.3 | O 94%; stretches Eu–O |
| 106 | 355.0 | 10.64 | B | Raman and infrared | 21.4 | O 93%; stretches Eu–O |
| 107 | 355.4 | 10.65 | A | Raman and infrared | 12.1 | O 89%; bends SeO₃ groups |
| 108 | 359.2 | 10.77 | A | Raman and infrared | 13.0 | O 90%; bends SeO₃ groups |
| 109 | 362.0 | 10.85 | B | Raman and infrared | 15.9 | O 90%; bends SeO₃ groups |
| 110 | 369.4 | 11.07 | A | Raman and infrared | 9.8 | O 93%; stretches Eu–O |
| 111 | 378.2 | 11.34 | A | Raman and infrared | 22.7 | O 91%; bends SeO₃ groups |
| 112 | 378.2 | 11.34 | B | Raman and infrared | 24.0 | O 88%; bends SeO₃ groups |
| 113 | 379.2 | 11.37 | B | Raman and infrared | 11.6 | O 93%; bends SeO₃ groups |
| 114 | 381.0 | 11.42 | A | Raman and infrared | 17.7 | O 91%; bends SeO₃ groups |
| 115 | 383.3 | 11.49 | A | Raman and infrared | 21.0 | O 91%; bends SeO₃ groups |
| 116 | 384.4 | 11.52 | A | Raman and infrared | 20.9 | O 92%; bends SeO₃ groups |
| 117 | 386.6 | 11.59 | B | Raman and infrared | 19.7 | O 91%; bends SeO₃ groups |
| 118 | 388.5 | 11.65 | B | Raman and infrared | 21.2 | O 88%; bends SeO₃ groups |
| 119 | 388.9 | 11.66 | A | Raman and infrared | 26.2 | O 93%; bends SeO₃ groups |
| 120 | 390.1 | 11.69 | B | Raman and infrared | 21.6 | O 92%; bends SeO₃ groups |
| 121 | 395.1 | 11.84 | A | Raman and infrared | 10.8 | O 95%; stretches Eu–O |
| 122 | 396.3 | 11.88 | B | Raman and infrared | 26.9 | O 90%; bends SeO₃ groups |
| 123 | 398.8 | 11.96 | A | Raman and infrared | 21.3 | O 92%; bends SeO₃ groups |
| 124 | 401.9 | 12.05 | B | Raman and infrared | 9.4 | O 94%; stretches Eu–O |
| 125 | 428.7 | 12.85 | A | Raman and infrared | 18.6 | O 79%, Se 21%; bends SeO₃ groups |
| 126 | 431.6 | 12.94 | B | Raman and infrared | 30.0 | O 77%, Se 22%; bends SeO₃ groups |
| 127 | 432.9 | 12.98 | A | Raman and infrared | 19.0 | O 78%, Se 22%; bends SeO₃ groups |
| 128 | 440.2 | 13.20 | B | Raman and infrared | 14.8 | O 82%, Se 18%; bends SeO₃ groups |
| 129 | 441.8 | 13.24 | B | Raman and infrared | 20.0 | O 80%, Se 19%; bends SeO₃ groups |
| 130 | 442.7 | 13.27 | A | Raman and infrared | 12.5 | O 81%, Se 19%; bends SeO₃ groups |
| 131 | 448.5 | 13.44 | B | Raman and infrared | 14.0 | O 83%, Se 17%; bends SeO₃ groups |
| 132 | 449.3 | 13.47 | A | Raman and infrared | 12.1 | O 82%, Se 17%; bends SeO₃ groups |
| 133 | 518.2 | 15.54 | B | Raman and infrared | 5.0 | O 98%; stretches Eu–O |
| 134 | 551.2 | 16.52 | A | Raman and infrared | 5.1 | O 98%; stretches Eu–O |
| 135 | 580.8 | 17.41 | B | Raman and infrared | 9.8 | O 98%; stretches Eu–O |
| 136 | 682.2 | 20.45 | A | Raman and infrared | 8.9 | O 83%, Se 17%; stretches Se–O out of phase |
| 137 | 684.3 | 20.52 | B | Raman and infrared | 9.2 | O 83%, Se 17%; stretches Se–O out of phase |
| 138 | 693.8 | 20.80 | B | Raman and infrared | 10.8 | O 83%, Se 17%; stretches Se–O out of phase |
| 139 | 695.9 | 20.86 | A | Raman and infrared | 8.1 | O 83%, Se 17%; stretches Se–O out of phase |
| 140 | 709.5 | 21.27 | A | Raman and infrared | 15.6 | O 84%, Se 16%; stretches Se–O out of phase |
| 141 | 716.8 | 21.49 | B | Raman and infrared | 12.4 | O 85%; stretches Se–O out of phase |
| 142 | 721.5 | 21.63 | B | Raman and infrared | 9.7 | O 85%; stretches Se–O out of phase |
| 143 | 723.4 | 21.69 | B | Raman and infrared | 14.8 | O 83%, Se 17%; stretches Se–O out of phase |
| 144 | 727.8 | 21.82 | A | Raman and infrared | 10.5 | O 83%, Se 17%; stretches Se–O out of phase |
| 145 | 734.4 | 22.02 | A | Raman and infrared | 8.2 | O 82%, Se 17%; stretches Se–O out of phase |
| 146 | 740.8 | 22.21 | B | Raman and infrared | 17.3 | O 83%, Se 17%; stretches Se–O |
| 147 | 741.7 | 22.23 | B | Raman and infrared | 21.6 | O 83%, Se 17%; stretches Se–O out of phase |
| 148 | 746.3 | 22.37 | A | Raman and infrared | 15.7 | O 84%, Se 16%; stretches Se–O out of phase |
| 149 | 750.4 | 22.50 | A | Raman and infrared | 13.9 | O 84%, Se 16%; stretches Se–O out of phase |
| 150 | 756.0 | 22.66 | A | Raman and infrared | 12.1 | O 81%, Se 19%; stretches Se–O out of phase |
| 151 | 769.3 | 23.06 | B | Raman and infrared | 17.7 | O 81%, Se 19%; stretches Se–O out of phase |
| 152 | 795.8 | 23.86 | B | Raman and infrared | 18.8 | O 89%; stretches Se–O symmetrically |
| 153 | 807.0 | 24.19 | A | Raman and infrared | 15.2 | O 90%; stretches Se–O symmetrically |
| 154 | 812.3 | 24.35 | A | Raman and infrared | 15.4 | O 89%; stretches Se–O symmetrically |
| 155 | 820.0 | 24.58 | B | Raman and infrared | 19.8 | O 89%; stretches Se–O symmetrically |
| 156 | 825.3 | 24.74 | B | Raman and infrared | 13.3 | O 88%; stretches Se–O |
| 157 | 827.1 | 24.80 | B | Raman and infrared | 11.6 | O 88%; stretches Se–O |
| 158 | 827.4 | 24.80 | A | Raman and infrared | 19.6 | O 89%; stretches Se–O symmetrically |
| 159 | 830.3 | 24.89 | A | Raman and infrared | 11.6 | O 87%; stretches Se–O |

The eigenvectors of the lowest and highest modes follow, weighted by mass and of unit length, with one partner of any degenerate set:

| Atom | 36 cm⁻¹ (A) | 47 cm⁻¹ (B) | 51 cm⁻¹ (A) | 827 cm⁻¹ (A) | 830 cm⁻¹ (A) |
| --- | --- | --- | --- | --- | --- |
| O1 | 0.011 -0.002 -0.047 | 0.040 0.000 0.019 | -0.017 0.002 -0.050 | -0.001 0.000 0.000 | -0.001 0.000 -0.003 |
| O2 | 0.017 0.008 0.004 | 0.057 -0.001 0.091 | -0.003 0.016 -0.037 | 0.000 0.000 0.001 | 0.001 0.001 0.002 |
| O3 | -0.017 0.008 -0.004 | 0.057 0.001 0.091 | 0.003 0.016 0.037 | 0.000 0.000 -0.001 | -0.001 0.001 -0.002 |
| O4 | -0.011 -0.002 0.047 | 0.040 0.000 0.019 | 0.017 0.002 0.050 | 0.001 0.000 0.000 | 0.001 0.000 0.003 |
| O5 | -0.022 -0.117 0.017 | 0.019 0.028 -0.015 | 0.033 -0.016 -0.022 | 0.007 -0.015 -0.114 | 0.010 -0.002 0.003 |
| O6 | 0.135 -0.001 -0.022 | -0.137 0.053 0.027 | -0.126 0.031 -0.006 | -0.046 -0.024 -0.121 | -0.050 -0.031 -0.144 |
| O7 | 0.138 0.036 -0.014 | -0.098 -0.029 0.032 | 0.082 -0.002 0.034 | -0.026 0.011 -0.075 | 0.052 -0.027 0.168 |
| O8 | 0.022 0.101 0.010 | 0.018 -0.024 -0.018 | -0.017 -0.004 -0.012 | 0.001 0.020 -0.145 | -0.010 -0.005 0.025 |
| O9 | -0.135 -0.001 0.022 | -0.137 -0.053 0.027 | 0.126 0.031 0.006 | 0.046 -0.024 0.121 | 0.050 -0.031 0.144 |
| O10 | 0.022 -0.117 -0.017 | 0.019 -0.028 -0.015 | -0.033 -0.016 0.022 | -0.007 -0.015 0.114 | -0.010 -0.002 -0.003 |
| O11 | -0.022 0.101 -0.010 | 0.018 0.024 -0.018 | 0.017 -0.004 0.012 | -0.001 0.020 0.145 | 0.010 -0.005 -0.025 |
| O12 | -0.138 0.036 0.014 | -0.098 0.029 0.032 | -0.082 -0.002 -0.034 | 0.026 0.011 0.075 | -0.052 -0.027 -0.168 |
| O13 | -0.068 -0.026 -0.106 | -0.046 0.056 -0.082 | -0.071 -0.048 -0.044 | -0.212 0.021 0.045 | 0.380 -0.040 -0.090 |
| O14 | 0.068 -0.026 0.106 | -0.046 -0.056 -0.082 | 0.071 -0.048 0.044 | 0.212 0.021 -0.045 | -0.380 -0.040 0.090 |
| O15 | 0.063 -0.011 0.149 | -0.071 0.005 -0.135 | -0.116 -0.006 -0.015 | 0.294 -0.021 -0.080 | 0.324 -0.024 -0.093 |
| O16 | -0.063 -0.011 -0.149 | -0.071 -0.005 -0.135 | 0.116 -0.006 0.015 | -0.294 -0.021 0.080 | -0.324 -0.024 0.093 |
| O17 | -0.044 0.007 0.073 | -0.050 -0.003 0.046 | -0.055 0.002 0.019 | 0.166 0.038 0.028 | -0.194 -0.046 -0.049 |
| O18 | 0.044 0.007 -0.073 | -0.050 0.003 0.046 | 0.055 0.002 -0.019 | -0.166 0.038 -0.028 | 0.194 -0.046 0.049 |
| O19 | 0.053 -0.029 -0.061 | -0.067 -0.004 0.063 | -0.084 -0.015 0.067 | -0.201 -0.035 -0.045 | -0.175 -0.037 -0.052 |
| O20 | -0.053 -0.029 0.061 | -0.067 0.004 0.063 | 0.084 -0.015 -0.067 | 0.201 -0.035 0.045 | 0.175 -0.037 0.052 |
| O21 | -0.021 -0.008 0.116 | -0.049 0.001 0.007 | 0.059 0.006 -0.006 | -0.021 -0.286 0.011 | 0.019 0.104 0.004 |
| O22 | 0.029 0.000 -0.007 | -0.028 0.025 0.028 | -0.098 0.015 -0.007 | -0.019 0.152 -0.004 | -0.003 0.083 -0.011 |
| O23 | -0.029 0.000 0.007 | -0.028 -0.025 0.028 | 0.098 0.015 0.007 | 0.019 0.152 0.004 | 0.003 0.083 0.011 |
| O24 | 0.021 -0.008 -0.116 | -0.049 -0.001 0.007 | -0.059 0.006 0.006 | 0.021 -0.286 -0.011 | -0.019 0.104 -0.004 |
| O25 | 0.027 -0.010 -0.113 | -0.043 0.010 0.012 | 0.059 -0.024 -0.005 | 0.013 0.220 -0.016 | 0.012 0.029 0.005 |
| O26 | -0.019 -0.001 0.021 | -0.049 0.032 0.016 | -0.030 -0.012 -0.049 | 0.013 -0.127 -0.001 | -0.002 0.111 -0.009 |
| O27 | 0.019 -0.001 -0.021 | -0.049 -0.032 0.016 | 0.030 -0.012 0.049 | -0.013 -0.127 0.001 | 0.002 0.111 0.009 |
| O28 | -0.027 -0.010 0.113 | -0.043 -0.010 0.012 | -0.059 -0.024 0.005 | -0.013 0.220 0.016 | -0.012 0.029 -0.005 |
| O29 | -0.001 -0.019 -0.072 | 0.043 -0.007 -0.079 | -0.003 0.035 -0.048 | -0.001 0.001 -0.002 | -0.001 0.002 -0.008 |
| O30 | -0.003 0.008 -0.029 | 0.044 -0.009 -0.049 | 0.002 0.021 0.002 | 0.001 0.000 -0.001 | 0.002 -0.001 0.008 |
| O31 | 0.001 -0.019 0.072 | 0.043 0.007 -0.079 | 0.003 0.035 0.048 | 0.001 0.001 0.002 | 0.001 0.002 0.008 |
| O32 | 0.003 0.008 0.029 | 0.044 0.009 -0.049 | -0.002 0.021 -0.002 | -0.001 0.000 0.001 | -0.002 -0.001 -0.008 |
| Se1 | 0.060 -0.012 0.021 | -0.099 -0.020 -0.016 | -0.150 -0.062 0.047 | 0.086 -0.066 -0.030 | 0.077 0.002 0.020 |
| Se2 | -0.073 -0.002 -0.069 | -0.093 -0.060 -0.033 | 0.255 0.034 0.028 | 0.096 -0.042 -0.083 | 0.115 -0.016 -0.094 |
| Se3 | -0.105 -0.007 -0.046 | -0.070 0.082 0.003 | -0.150 -0.048 -0.089 | 0.072 0.036 -0.050 | -0.138 -0.021 0.101 |
| Se4 | 0.034 -0.020 0.028 | -0.080 -0.007 -0.020 | 0.113 0.017 0.014 | 0.074 0.094 -0.046 | -0.085 -0.024 -0.007 |
| Se5 | 0.073 -0.002 0.069 | -0.093 0.060 -0.033 | -0.255 0.034 -0.028 | -0.096 -0.042 0.083 | -0.115 -0.016 0.094 |
| Se6 | -0.060 -0.012 -0.021 | -0.099 0.020 -0.016 | 0.150 -0.062 -0.047 | -0.086 -0.066 0.030 | -0.077 0.002 -0.020 |
| Se7 | -0.034 -0.020 -0.028 | -0.080 0.007 -0.020 | -0.113 0.017 -0.014 | -0.074 0.094 0.046 | 0.085 -0.024 0.007 |
| Se8 | 0.105 -0.007 0.046 | -0.070 -0.082 0.003 | 0.150 -0.048 0.089 | -0.072 0.036 0.050 | 0.138 -0.021 -0.101 |
| Ba1 | 0.004 -0.256 0.011 | 0.277 0.068 0.099 | -0.092 -0.144 -0.018 | -0.001 0.002 -0.001 | -0.003 0.001 0.002 |
| Ba2 | -0.004 -0.256 -0.011 | 0.277 -0.068 0.099 | 0.092 -0.144 0.018 | 0.001 0.002 0.001 | 0.003 0.001 -0.002 |
| Ba3 | -0.031 0.093 0.094 | 0.137 0.029 -0.240 | -0.239 -0.030 0.054 | 0.000 -0.002 0.002 | -0.003 0.002 0.001 |
| Ba4 | 0.031 0.093 -0.094 | 0.137 -0.029 -0.240 | 0.239 -0.030 -0.054 | 0.000 -0.002 -0.002 | 0.003 0.002 -0.001 |
| Ba5 | 0.033 -0.023 -0.114 | -0.164 -0.006 0.084 | -0.149 0.013 0.028 | 0.002 0.000 0.003 | 0.000 0.003 0.000 |
| Ba6 | -0.033 -0.023 0.114 | -0.164 0.006 0.084 | 0.149 0.013 -0.028 | -0.002 0.000 -0.003 | 0.000 0.003 0.000 |
| Ba7 | 0.033 -0.143 -0.086 | -0.063 0.060 -0.070 | -0.299 0.143 -0.073 | 0.002 -0.001 0.001 | 0.004 0.000 0.007 |
| Ba8 | -0.033 -0.143 0.086 | -0.063 -0.060 -0.070 | 0.299 0.143 0.073 | -0.002 -0.001 -0.001 | -0.004 0.000 -0.007 |
| Ba9 | -0.069 0.362 0.053 | -0.057 0.088 0.119 | -0.158 0.006 -0.038 | 0.000 0.001 0.002 | 0.005 0.001 0.007 |
| Ba10 | 0.069 0.362 -0.053 | -0.057 -0.088 0.119 | 0.158 0.006 0.038 | 0.000 0.001 -0.002 | -0.005 0.001 -0.007 |
| Eu1 | 0.045 0.024 -0.157 | 0.104 0.031 0.204 | -0.029 0.051 0.053 | -0.003 0.000 0.007 | 0.000 -0.001 -0.001 |
| Eu2 | -0.045 0.024 0.157 | 0.104 -0.031 0.204 | 0.029 0.051 -0.053 | 0.003 0.000 -0.007 | 0.000 -0.001 0.001 |
| Eu3 | -0.022 -0.006 -0.125 | 0.155 0.007 -0.138 | 0.036 0.002 0.039 | 0.000 0.000 -0.011 | 0.000 0.000 0.001 |
| Eu4 | 0.022 -0.006 0.125 | 0.155 -0.007 -0.138 | -0.036 0.002 -0.039 | 0.000 0.000 0.011 | 0.000 0.000 -0.001 |

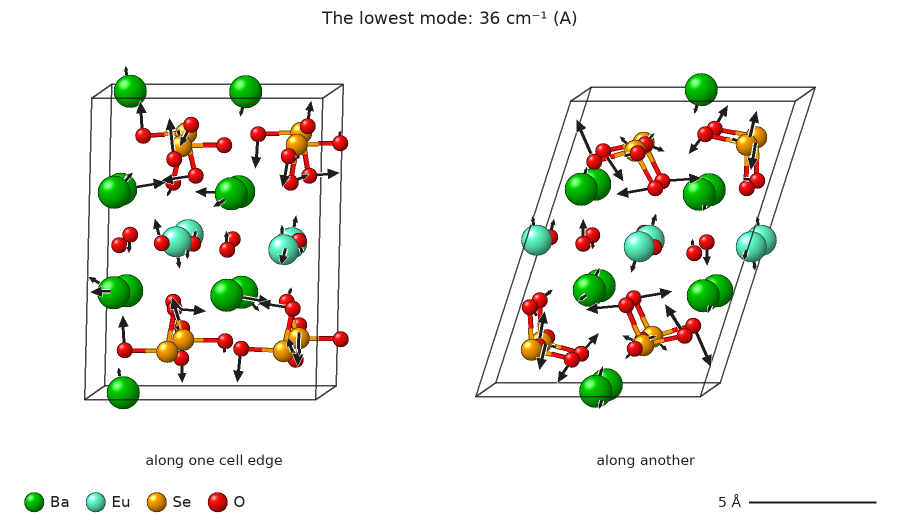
The lowest mode of polymorph S1 of Ba5Eu2Se4O16, at 36 cm⁻¹ (A). Its kinetic energy and motion: Ba 53%, O 32%. The arrows give the atoms' displacements, much enlarged and seen along two edges of the cell. Those under 15% of the largest are left out.

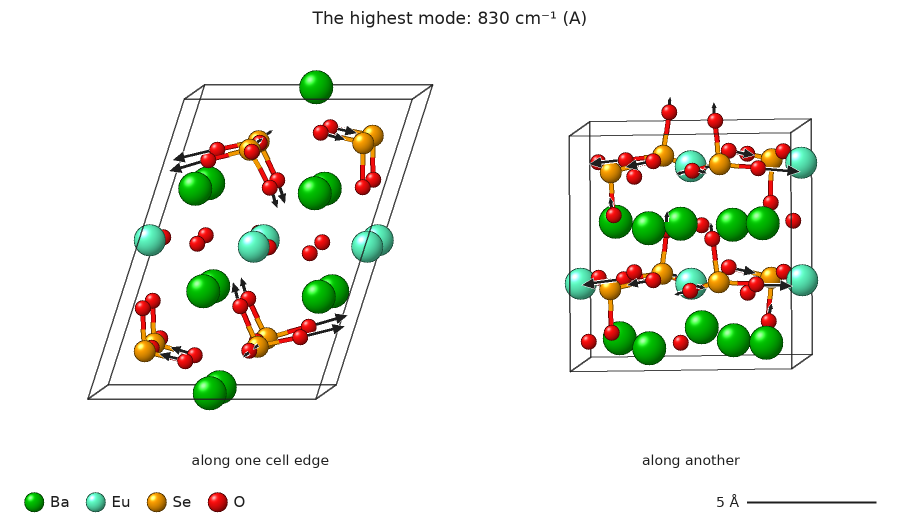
The highest mode of polymorph S1 of Ba5Eu2Se4O16, at 830 cm⁻¹ (A). Its kinetic energy and motion: O 87%; stretches Se–O. The arrows give the atoms' displacements, much enlarged and seen along two edges of the cell. Those under 15% of the largest are left out.

### Convergence and error bars

To test the settings, a mode was frozen in, by 0.03 Å for the atom that moves most, in both senses. The table has its normal coordinate Q in Å √amu, and the returned forces projected on it, in eV/(Å √amu). The frequency is 521.47 times the root of (F₋ − F₊)/2Q.

| Mode | k-mesh | Cutoff (eV) | Q | F₊ | F₋ | cm⁻¹ |
| --- | --- | --- | --- | --- | --- | --- |
| 99 cm⁻¹ (B) | 4×3×3 | 500 | 1.01488 | -0.036354 | 0.036354 | 98.70 |
| 99 cm⁻¹ (B) | 5×5×4 | 500 | 1.01488 | -0.036354 | 0.036354 | 98.70 |
| 99 cm⁻¹ (B) | 4×3×3 | 650 | 1.01488 | -0.036327 | 0.036327 | 98.66 |
| 830 cm⁻¹ (A) | 4×3×3 | 500 | 0.30595 | -0.734031 | 0.821676 | 831.48 |
| 830 cm⁻¹ (A) | 5×5×4 | 500 | 0.30595 | -0.734028 | 0.821678 | 831.48 |
| 830 cm⁻¹ (A) | 4×3×3 | 650 | 0.30595 | -0.734674 | 0.821523 | 831.61 |

So the mode at 99 cm⁻¹ (B) moves by 0.00 for the finer mesh, 0.04 for the higher cutoff, 0.03 for freezing the mode in place of single atoms and 0.17 for the noise in the force constants, which add in quadrature to ±0.2 cm⁻¹.

So the mode at 830 cm⁻¹ (A) moves by 0.00 for the finer mesh, 0.13 for the higher cutoff, 1.20 for freezing the mode in place of single atoms and 0.12 for the noise in the force constants, which add in quadrature to ±1.3 cm⁻¹.

The error bars are numerical, and rounded up. They leave out the functional's own error, which is usually the larger, and all effects of temperature.

### Against the learned potential

The search for structures calculated the same modes in its learned interatomic potential, which is neither PET-MAD nor PET-OMat, and returned the frequencies in the last column.

| Place | DFT (cm⁻¹) | Potential (cm⁻¹) |
| --- | --- | --- |
| 1 | 36 | 39 |
| 2 | 47 | 49 |
| 3 | 51 | 51 |
| 4 | 54 | 55 |
| 5 | 56 | 58 |
| 6 | 58 | 59 |
| 7 | 58 | 59 |
| 8 | 61 | 63 |
| 9 | 65 | 64 |
| 10 | 66 | 67 |
| 11 | 67 | 68 |
| 12 | 68 | 68 |
| 13 | 69 | 70 |
| 14 | 73 | 75 |
| 15 | 74 | 76 |
| 16 | 75 | 77 |
| 17 | 78 | 79 |
| 18 | 78 | 80 |
| 19 | 80 | 82 |
| 20 | 82 | 84 |
| 21 | 83 | 85 |
| 22 | 83 | 85 |
| 23 | 85 | 86 |
| 24 | 87 | 89 |
| 25 | 88 | 90 |
| 26 | 91 | 92 |
| 27 | 91 | 93 |
| 28 | 93 | 95 |
| 29 | 96 | 96 |
| 30 | 97 | 98 |
| 31 | 99 | 101 |
| 32 | 100 | 101 |
| 33 | 102 | 103 |
| 34 | 104 | 107 |
| 35 | 105 | 107 |
| 36 | 107 | 109 |
| 37 | 109 | 111 |
| 38 | 110 | 112 |
| 39 | 112 | 115 |
| 40 | 116 | 117 |
| 41 | 117 | 118 |
| 42 | 118 | 121 |
| 43 | 119 | 121 |
| 44 | 126 | 127 |
| 45 | 126 | 128 |
| 46 | 129 | 130 |
| 47 | 132 | 133 |
| 48 | 134 | 136 |
| 49 | 136 | 138 |
| 50 | 137 | 139 |
| 51 | 139 | 141 |
| 52 | 142 | 145 |
| 53 | 144 | 146 |
| 54 | 144 | 147 |
| 55 | 145 | 148 |
| 56 | 148 | 150 |
| 57 | 150 | 152 |
| 58 | 152 | 154 |
| 59 | 153 | 154 |
| 60 | 154 | 156 |
| 61 | 157 | 158 |
| 62 | 157 | 160 |
| 63 | 161 | 161 |
| 64 | 162 | 163 |
| 65 | 163 | 164 |
| 66 | 165 | 167 |
| 67 | 166 | 168 |
| 68 | 167 | 168 |
| 69 | 171 | 175 |
| 70 | 173 | 176 |
| 71 | 175 | 179 |
| 72 | 180 | 183 |
| 73 | 185 | 186 |
| 74 | 185 | 188 |
| 75 | 187 | 188 |
| 76 | 189 | 191 |
| 77 | 192 | 197 |
| 78 | 195 | 200 |
| 79 | 201 | 204 |
| 80 | 201 | 204 |
| 81 | 203 | 206 |
| 82 | 207 | 207 |
| 83 | 207 | 212 |
| 84 | 212 | 218 |
| 85 | 215 | 222 |
| 86 | 217 | 224 |
| 87 | 220 | 225 |
| 88 | 222 | 225 |
| 89 | 226 | 231 |
| 90 | 228 | 233 |
| 91 | 233 | 238 |
| 92 | 234 | 240 |
| 93 | 234 | 242 |
| 94 | 237 | 244 |
| 95 | 238 | 246 |
| 96 | 245 | 250 |
| 97 | 251 | 257 |
| 98 | 253 | 260 |
| 99 | 271 | 275 |
| 100 | 286 | 295 |
| 101 | 300 | 309 |
| 102 | 322 | 331 |
| 103 | 341 | 348 |
| 104 | 344 | 354 |
| 105 | 354 | 365 |
| 106 | 355 | 366 |
| 107 | 355 | 369 |
| 108 | 359 | 372 |
| 109 | 362 | 380 |
| 110 | 369 | 389 |
| 111 | 378 | 390 |
| 112 | 378 | 390 |
| 113 | 379 | 391 |
| 114 | 381 | 394 |
| 115 | 383 | 395 |
| 116 | 384 | 397 |
| 117 | 387 | 398 |
| 118 | 388 | 398 |
| 119 | 389 | 401 |
| 120 | 390 | 403 |
| 121 | 395 | 404 |
| 122 | 396 | 406 |
| 123 | 399 | 409 |
| 124 | 402 | 411 |
| 125 | 429 | 441 |
| 126 | 432 | 445 |
| 127 | 433 | 447 |
| 128 | 440 | 452 |
| 129 | 442 | 456 |
| 130 | 443 | 457 |
| 131 | 448 | 462 |
| 132 | 449 | 463 |
| 133 | 518 | 526 |
| 134 | 551 | 563 |
| 135 | 581 | 593 |
| 136 | 682 | 714 |
| 137 | 684 | 716 |
| 138 | 694 | 725 |
| 139 | 696 | 727 |
| 140 | 710 | 738 |
| 141 | 717 | 746 |
| 142 | 721 | 750 |
| 143 | 723 | 753 |
| 144 | 728 | 756 |
| 145 | 734 | 763 |
| 146 | 741 | 768 |
| 147 | 742 | 769 |
| 148 | 746 | 773 |
| 149 | 750 | 777 |
| 150 | 756 | 782 |
| 151 | 769 | 794 |
| 152 | 796 | 816 |
| 153 | 807 | 826 |
| 154 | 812 | 832 |
| 155 | 820 | 839 |
| 156 | 825 | 844 |
| 157 | 827 | 846 |
| 158 | 827 | 846 |
| 159 | 830 | 849 |

Paired in order of frequency, the learned potential's 159 optical modes differ from DFT's by 12 cm⁻¹ in root mean square, and by 32 at most. Above 100 cm⁻¹ the potential is 2.4% higher at the median. Its lowest is 39 cm⁻¹ and its highest 849. Each method is on its own relaxed cell.

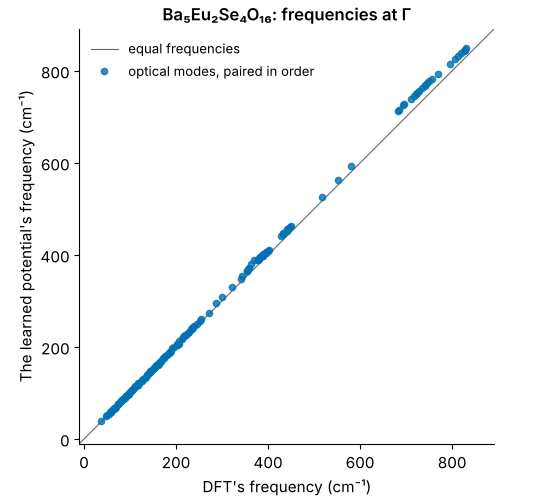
The optical frequencies at Γ of polymorph S1 of Ba5Eu2Se4O16, in the learned potential against DFT, paired in order of frequency and not by symmetry. An imaginary frequency is drawn as negative.

```
Our DFT code, r²SCAN+rVV10+U with spin, the search for a lower electronic state: 54 atoms (P2_1 at rest), 2×2×2 k-points, 500 eV, 117 s on one NVIDIA GB200 GPU
Our DFT code, r²SCAN+rVV10+U with spin, a relaxation of the cell and the atoms: 54 atoms (P2_1 at rest), 4×3×3 k-points, 500 eV, 3.2 min on one NVIDIA GB200 GPU
Our DFT code, r²SCAN+rVV10+U with spin, the forces and stress at rest: 54 atoms (P2_1 at rest), 4×3×3 k-points, 500 eV, 19 s on one NVIDIA GB200 GPU
Our DFT code, r²SCAN+rVV10+U with spin, the forces of a displaced cell: 54 atoms (P2_1 at rest), 4×3×3 k-points, 500 eV, 24 s (median of 162 runs) on one NVIDIA GB200 GPU
Our DFT code, r²SCAN+rVV10+U with spin, the forces of a frozen mode: 54 atoms (P2_1 at rest), 4×3×3 k-points, 500 eV, 28 s (median of 4 runs) on one NVIDIA GB200 GPU
Our DFT code, r²SCAN+rVV10+U with spin, the forces of a frozen mode: 54 atoms (P2_1 at rest), 5×5×4 k-points, 500 eV, 61 s (median of 4 runs) on one NVIDIA GB200 GPU
Our DFT code, r²SCAN+rVV10+U with spin, the forces of a frozen mode: 54 atoms (P2_1 at rest), 4×3×3 k-points, 650 eV, 50 s (median of 4 runs) on one NVIDIA GB200 GPU
```

### Limits

Only Γ was calculated, so these modes say nothing of distortions that enlarge the cell. They are harmonic, at 0 K.

## Permittivity and Born charges: polymorph S1 of Ba5Eu2Se4O16

### The electrons' response

A steady field polarises the electrons while the nuclei stay where they are. Density-functional perturbation theory gives that response, local fields included, here in HSE06 in our DFT code, starting from a mesh of 2×2×2 k-points. The cell is the one that was relaxed for the vibrations, in r²SCAN+rVV10 with a Hubbard U of 3.59 eV on Eu, and the axes are its Cartesian ones. The gap in this run is 3.15 eV.

It printed the following, with the sites numbered from 0 in the order O1, O2, O3, O4, O5, O6, O7, O8, O9, O10, O11, O12, O13, O14, O15, O16, O17, O18, O19, O20, O21, O22, O23, O24, O25, O26, O27, O28, O29, O30, O31, O32, Se1, Se2, Se3, Se4, Se5, Se6, Se7, Se8, Ba1, Ba2, Ba3, Ba4, Ba5, Ba6, Ba7, Ba8, Ba9, Ba10, Eu1, Eu2, Eu3, Eu4.

```
  ε∞ (high-frequency dielectric tensor):
        3.394239     0.000000     0.082905
        0.000000     3.432322     0.000000
        0.082907     0.000000     3.167344
  Born effective charges Z* (e; rows j = field, columns β = displacement):
    site 0:
        -2.22784    0.04545   -0.04537
         0.03395   -3.63233    0.02508
        -0.06467    0.04199   -1.83968
    site 1:
        -2.11197   -0.00672    0.02978
        -0.00591   -3.62592   -0.00761
         0.11641   -0.04777   -1.75236
    site 2:
        -2.11197    0.00672    0.02978
         0.00591   -3.62592    0.00761
         0.11641    0.04777   -1.75236
    site 3:
        -2.22784   -0.04545   -0.04537
        -0.03395   -3.63233   -0.02508
        -0.06467   -0.04199   -1.83968
    site 4:
        -1.31524   -0.04494   -0.62657
         0.07624   -1.43175   -0.57686
         0.04216   -0.15997   -3.12194
    site 5:
        -1.49327   -0.15500   -0.56846
        -0.27250   -1.55526   -0.49131
        -0.22546   -0.12892   -2.52037
    site 6:
        -1.51381    0.00207   -0.59645
         0.16054   -1.48514    0.47271
        -0.22588    0.09986   -2.60069
    site 7:
        -1.37070    0.02738   -0.65913
        -0.02770   -1.42802    0.53989
         0.00817    0.13618   -3.09151
    site 8:
        -1.49327    0.15500   -0.56846
         0.27250   -1.55526    0.49131
        -0.22546    0.12892   -2.52037
    site 9:
        -1.31524    0.04494   -0.62657
        -0.07624   -1.43175    0.57686
         0.04216    0.15997   -3.12194
    site 10:
        -1.37070   -0.02738   -0.65913
         0.02770   -1.42802   -0.53989
         0.00817   -0.13618   -3.09151
    site 11:
        -1.51381   -0.00207   -0.59645
        -0.16054   -1.48514   -0.47271
        -0.22588   -0.09986   -2.60069
    site 12:
        -2.68519    0.10899    0.69554
         0.35489   -1.38172   -0.12055
         0.19180   -0.00627   -1.07688
    site 13:
        -2.68519   -0.10899    0.69554
        -0.35489   -1.38172    0.12055
         0.19180    0.00627   -1.07688
    site 14:
        -2.62521    0.05312    0.73922
         0.30415   -1.41059   -0.05783
         0.22888    0.03958   -1.06936
    site 15:
        -2.62521   -0.05312    0.73922
        -0.30415   -1.41059    0.05783
         0.22888   -0.03958   -1.06936
    site 16:
        -2.38516   -0.28465   -0.24338
        -0.55972   -1.62308   -0.02769
        -0.83327   -0.12214   -1.54849
    site 17:
        -2.38516    0.28465   -0.24338
         0.55972   -1.62308    0.02769
        -0.83327    0.12214   -1.54849
    site 18:
        -2.37139   -0.20879   -0.30723
        -0.49092   -1.57834   -0.05066
        -0.92858   -0.11243   -1.56824
    site 19:
        -2.37139    0.20879   -0.30723
         0.49092   -1.57834    0.05066
        -0.92858    0.11243   -1.56824
    site 20:
        -1.19464    0.11784   -0.20962
        -0.39430   -2.50986    0.21654
        -0.29988   -0.18678   -1.22410
    site 21:
        -1.36287    0.46992    0.20658
         0.27847   -2.57279    0.14036
         0.33401   -0.43985   -1.35314
    site 22:
        -1.36287   -0.46992    0.20658
        -0.27847   -2.57279   -0.14036
         0.33401    0.43985   -1.35314
    site 23:
        -1.19464   -0.11784   -0.20962
         0.39430   -2.50986   -0.21654
        -0.29988    0.18678   -1.22410
    site 24:
        -1.23610    0.18706   -0.23843
        -0.28575   -2.53917    0.33789
        -0.28310   -0.05183   -1.23817
    site 25:
        -1.36691    0.46309    0.21017
         0.21739   -2.56597    0.11142
         0.32841   -0.47494   -1.32534
    site 26:
        -1.36691   -0.46309    0.21017
        -0.21739   -2.56597   -0.11142
         0.32841    0.47494   -1.32534
    site 27:
        -1.23610   -0.18706   -0.23843
         0.28575   -2.53917   -0.33789
        -0.28310    0.05183   -1.23817
    site 28:
        -3.88647    0.03846   -0.02963
        -0.07079   -2.14133   -0.02597
        -0.06709   -0.02280   -1.71610
    site 29:
        -3.85213   -0.06661   -0.02558
         0.03474   -2.13495   -0.01191
        -0.05440    0.00559   -1.74980
    site 30:
        -3.88647   -0.03846   -0.02963
         0.07079   -2.14133    0.02597
        -0.06709    0.02280   -1.71610
    site 31:
        -3.85213    0.06661   -0.02558
        -0.03474   -2.13495    0.01191
        -0.05440   -0.00559   -1.74980
    site 32:
         2.47015    0.27056    0.78905
         0.29207    2.91710   -0.24476
         0.90460   -0.18609    2.69728
    site 33:
         3.03540    0.41789   -0.00657
         0.24749    2.73694   -0.42079
         0.07108   -0.52051    2.10734
    site 34:
         3.01206   -0.48661    0.05157
        -0.28581    2.66109    0.44204
         0.08531    0.54803    2.19818
    site 35:
         2.56313   -0.26775    0.74865
        -0.26572    2.84034    0.29641
         0.84981    0.25157    2.63246
    site 36:
         3.03540   -0.41789   -0.00657
        -0.24749    2.73694    0.42079
         0.07108    0.52051    2.10734
    site 37:
         2.47015   -0.27056    0.78905
        -0.29207    2.91710    0.24476
         0.90460    0.18609    2.69728
    site 38:
         2.56313    0.26775    0.74865
         0.26572    2.84034   -0.29641
         0.84981   -0.25157    2.63246
    site 39:
         3.01206    0.48661    0.05157
         0.28581    2.66109   -0.44204
         0.08531   -0.54803    2.19818
    site 40:
         2.78392   -0.02591   -0.16800
         0.03103    2.69852    0.02512
         0.03456   -0.00855    2.31752
    site 41:
         2.78392    0.02591   -0.16800
        -0.03103    2.69852   -0.02512
         0.03456    0.00855    2.31752
    site 42:
         2.54910   -0.04978   -0.13641
         0.03845    2.95533    0.06119
         0.03789    0.00805    2.35267
    site 43:
         2.54910    0.04978   -0.13641
        -0.03845    2.95533   -0.06119
         0.03789   -0.00805    2.35267
    site 44:
         2.33086    0.02723    0.14098
        -0.00327    2.92208   -0.01171
         0.04924    0.01819    3.47782
    site 45:
         2.33086   -0.02723    0.14098
         0.00327    2.92208    0.01171
         0.04924   -0.01819    3.47782
    site 46:
         2.49247    0.07967    0.04167
         0.00971    2.77906   -0.11519
        -0.01754   -0.06645    2.37002
    site 47:
         2.49247   -0.07967    0.04167
        -0.00971    2.77906    0.11519
        -0.01754    0.06645    2.37002
    site 48:
         2.75246    0.08713   -0.00067
         0.00162    2.58376   -0.12568
        -0.00496   -0.08224    2.37090
    site 49:
         2.75246   -0.08713   -0.00067
        -0.00162    2.58376    0.12568
        -0.00496    0.08224    2.37090
    site 50:
         4.37101   -0.11357    0.07935
        -0.01866    4.23902    0.13981
        -0.37504    0.07235    3.00041
    site 51:
         4.37101    0.11357    0.07935
         0.01866    4.23902   -0.13981
        -0.37504   -0.07235    3.00041
    site 52:
         4.63835    0.17087    0.12895
         0.12274    4.28300   -0.06885
         0.09754   -0.01704    3.27157
    site 53:
         4.63835   -0.17087    0.12895
        -0.12274    4.28300    0.06885
         0.09754    0.01704    3.27157
  Z* charge neutrality: 7.181e-4 e pre-enforcement
```

The principal values of the electronic permittivity ε∞ are 3.140, 3.421 and 3.432, with a mean of 3.331. Their square roots, 1.772, 1.850 and 1.853, are the refractive indices well below the gap and above the vibrations.

The log of the vibrations tells of the spins and the U.

With spin, this code has no perturbation theory for an electric field in r²SCAN, so that is in the hybrid HSE06, without a U, on the same structure and in the same spin order.

### Born charges

A Born charge Z*(αβ) is the dipole along α that appears for each Å that the atom moves along β, which is also the force along β in a field along α. The charges have to sum to zero over the cell. Our DFT code's raw ones missed that by 0.00072 e, which it took off itself. The printed tensors come to the following in e, for one atom of each site:

| Site | Atoms | Mean | Principal values of the symmetric part |
| --- | --- | --- | --- |
| O1 | 2 | -2.567 | -3.63 -2.23 -1.83 |
| O2 | 2 | -2.497 | -3.63 -2.13 -1.74 |
| O5 | 2 | -1.956 | -3.24 -1.40 -1.23 |
| O6 | 2 | -1.856 | -2.77 -1.51 -1.29 |
| O7 | 2 | -1.867 | -2.81 -1.42 -1.37 |
| O8 | 2 | -1.963 | -3.21 -1.40 -1.27 |
| O13 | 2 | -1.715 | -2.84 -1.34 -0.96 |
| O15 | 2 | -1.702 | -2.79 -1.39 -0.93 |
| O17 | 2 | -1.852 | -2.79 -1.53 -1.23 |
| O19 | 2 | -1.839 | -2.81 -1.51 -1.20 |
| O21 | 2 | -1.643 | -2.52 -1.46 -0.95 |
| O22 | 2 | -1.763 | -2.71 -1.51 -1.07 |
| O25 | 2 | -1.671 | -2.56 -1.49 -0.96 |
| O26 | 2 | -1.753 | -2.70 -1.49 -1.07 |
| O29 | 2 | -2.581 | -3.89 -2.14 -1.71 |
| O30 | 2 | -2.579 | -3.85 -2.13 -1.75 |
| Se1 | 2 | 2.695 | 1.63 3.01 3.44 |
| Se2 | 2 | 2.627 | 1.83 2.75 3.30 |
| Se3 | 2 | 2.624 | 1.82 2.74 3.31 |
| Se4 | 2 | 2.679 | 1.67 2.97 3.40 |
| Ba1 | 2 | 2.600 | 2.31 2.70 2.79 |
| Ba3 | 2 | 2.619 | 2.34 2.56 2.96 |
| Ba5 | 2 | 2.910 | 2.32 2.92 3.49 |
| Ba7 | 2 | 2.547 | 2.35 2.49 2.80 |
| Ba9 | 2 | 2.569 | 2.33 2.61 2.77 |
| Eu1 | 2 | 3.870 | 2.98 4.21 4.42 |
| Eu3 | 2 | 4.064 | 3.26 4.24 4.70 |

The mean Born charges are -1.99 on O (nominally -2), +2.66 on Se (nominally +4), +2.65 on Ba (nominally +2) and +3.97 on Eu (nominally +3). A Born charge differs from the ion's own charge because electrons shift along the bonds as their lengths change. The nominal charges are only those assumed for the formula, and needn't be the ions' own.

### The lattice's part

In a slow field the ions move too, along the modes that were calculated for the vibrations at Γ. A mode with the mass-weighted eigenvector e has the dipole p(α) = Σ Z*(αβ) e(β)/√m, summed over the atoms, and adds 4π(e²/4πε₀) p(α) p(β)/(V ω²) to the permittivity, where e²/4πε₀ = 14.400 eV Å.

For the mode that adds most, at 99 cm⁻¹ (B), |p|² is 0.36758 e²/amu, ω² is 0.03580 eV/Å²/amu and V is 945.52 Å³. So it adds 4π × 14.400 × 0.36758/(945.52 × 0.03580) = 1.965 to the trace, or 0.655 to the mean. All the real modes that carry a dipole follow.

| cm⁻¹ | Symmetry | Dipole p (e/√amu) | Δε xx | yy | zz | yz | xz | xy | Mean |
| --- | --- | --- | --- | --- | --- | --- | --- | --- | --- |
| 36.3 | A | 0.0000 0.0436 0.0000 | 0.000 | 0.075 | 0.000 | 0.000 | 0.000 | 0.000 | 0.025 |
| 47.3 | B | 0.2342 0.0000 0.0013 | 1.277 | 0.000 | 0.000 | 0.000 | 0.007 | 0.000 | 0.426 |
| 50.8 | A | 0.0000 -0.0417 0.0000 | 0.000 | 0.035 | 0.000 | 0.000 | 0.000 | 0.000 | 0.012 |
| 54.1 | B | 0.0626 0.0000 -0.0252 | 0.070 | 0.000 | 0.011 | 0.000 | -0.028 | 0.000 | 0.027 |
| 56.3 | A | 0.0000 0.1760 0.0000 | 0.000 | 0.509 | 0.000 | 0.000 | 0.000 | 0.000 | 0.170 |
| 58.1 | B | 0.0737 0.0000 -0.0198 | 0.084 | 0.000 | 0.006 | 0.000 | -0.023 | 0.000 | 0.030 |
| 58.3 | A | 0.0000 0.2684 0.0000 | 0.000 | 1.104 | 0.000 | 0.000 | 0.000 | 0.000 | 0.368 |
| 60.7 | B | -0.0182 0.0000 0.0014 | 0.005 | 0.000 | 0.000 | 0.000 | 0.000 | 0.000 | 0.002 |
| 64.8 | A | 0.0000 -0.1468 0.0000 | 0.000 | 0.267 | 0.000 | 0.000 | 0.000 | 0.000 | 0.089 |
| 65.9 | A | 0.0000 -0.0022 0.0000 | 0.000 | 0.000 | 0.000 | 0.000 | 0.000 | 0.000 | 0.000 |
| 67.0 | A | 0.0000 -0.0491 0.0000 | 0.000 | 0.028 | 0.000 | 0.000 | 0.000 | 0.000 | 0.009 |
| 68.0 | B | -0.0380 0.0000 0.0340 | 0.016 | 0.000 | 0.013 | 0.000 | -0.015 | 0.000 | 0.010 |
| 69.0 | B | 0.1637 0.0000 -0.0807 | 0.292 | 0.000 | 0.071 | 0.000 | -0.144 | 0.000 | 0.121 |
| 73.3 | A | 0.0000 0.1590 0.0000 | 0.000 | 0.245 | 0.000 | 0.000 | 0.000 | 0.000 | 0.082 |
| 74.4 | A | 0.0000 0.0087 0.0000 | 0.000 | 0.001 | 0.000 | 0.000 | 0.000 | 0.000 | 0.000 |
| 74.9 | B | 0.0160 0.0000 -0.0156 | 0.002 | 0.000 | 0.002 | 0.000 | -0.002 | 0.000 | 0.002 |
| 78.2 | A | 0.0000 -0.0695 0.0000 | 0.000 | 0.041 | 0.000 | 0.000 | 0.000 | 0.000 | 0.014 |
| 78.4 | B | 0.1770 0.0000 0.0051 | 0.265 | 0.000 | 0.000 | 0.000 | 0.008 | 0.000 | 0.089 |
| 80.2 | B | -0.0708 0.0000 0.0711 | 0.041 | 0.000 | 0.041 | 0.000 | -0.041 | 0.000 | 0.027 |
| 82.5 | A | 0.0000 -0.0530 0.0000 | 0.000 | 0.021 | 0.000 | 0.000 | 0.000 | 0.000 | 0.007 |
| 82.9 | B | 0.1750 0.0000 0.0114 | 0.232 | 0.000 | 0.001 | 0.000 | 0.015 | 0.000 | 0.078 |
| 83.4 | A | 0.0000 0.0427 0.0000 | 0.000 | 0.014 | 0.000 | 0.000 | 0.000 | 0.000 | 0.005 |
| 85.4 | B | -0.0802 0.0000 -0.0095 | 0.046 | 0.000 | 0.001 | 0.000 | 0.005 | 0.000 | 0.015 |
| 87.5 | A | 0.0000 -0.0129 0.0000 | 0.000 | 0.001 | 0.000 | 0.000 | 0.000 | 0.000 | 0.000 |
| 88.2 | B | 0.1881 0.0000 0.0559 | 0.237 | 0.000 | 0.021 | 0.000 | 0.070 | 0.000 | 0.086 |
| 90.9 | B | 0.2697 0.0000 0.0635 | 0.458 | 0.000 | 0.025 | 0.000 | 0.108 | 0.000 | 0.161 |
| 91.2 | A | 0.0000 0.1035 0.0000 | 0.000 | 0.067 | 0.000 | 0.000 | 0.000 | 0.000 | 0.022 |
| 93.1 | A | 0.0000 -0.0273 0.0000 | 0.000 | 0.004 | 0.000 | 0.000 | 0.000 | 0.000 | 0.001 |
| 95.8 | B | -0.2247 0.0000 0.0682 | 0.286 | 0.000 | 0.026 | 0.000 | -0.087 | 0.000 | 0.104 |
| 97.5 | A | 0.0000 -0.0147 0.0000 | 0.000 | 0.001 | 0.000 | 0.000 | 0.000 | 0.000 | 0.000 |
| 98.7 | B | 0.1175 0.0000 0.5948 | 0.074 | 0.000 | 1.891 | 0.000 | 0.374 | 0.000 | 0.655 |
| 99.7 | A | 0.0000 -0.1364 0.0000 | 0.000 | 0.097 | 0.000 | 0.000 | 0.000 | 0.000 | 0.032 |
| 101.8 | B | 0.1087 0.0000 0.0311 | 0.059 | 0.000 | 0.005 | 0.000 | 0.017 | 0.000 | 0.021 |
| 103.9 | A | 0.0000 0.0069 0.0000 | 0.000 | 0.000 | 0.000 | 0.000 | 0.000 | 0.000 | 0.000 |
| 104.8 | B | -0.1942 0.0000 0.1025 | 0.179 | 0.000 | 0.050 | 0.000 | -0.094 | 0.000 | 0.076 |
| 107.5 | A | 0.0000 -0.0425 0.0000 | 0.000 | 0.008 | 0.000 | 0.000 | 0.000 | 0.000 | 0.003 |
| 109.3 | A | 0.0000 0.0246 0.0000 | 0.000 | 0.003 | 0.000 | 0.000 | 0.000 | 0.000 | 0.001 |
| 109.9 | B | -0.0785 0.0000 0.2246 | 0.027 | 0.000 | 0.217 | 0.000 | -0.076 | 0.000 | 0.081 |
| 111.8 | A | 0.0000 0.0201 0.0000 | 0.000 | 0.002 | 0.000 | 0.000 | 0.000 | 0.000 | 0.001 |
| 116.4 | A | 0.0000 -0.2110 0.0000 | 0.000 | 0.171 | 0.000 | 0.000 | 0.000 | 0.000 | 0.057 |
| 117.1 | B | 0.0233 0.0000 0.1242 | 0.002 | 0.000 | 0.059 | 0.000 | 0.011 | 0.000 | 0.020 |
| 118.3 | B | 0.2698 0.0000 0.2065 | 0.271 | 0.000 | 0.159 | 0.000 | 0.207 | 0.000 | 0.143 |
| 119.0 | A | 0.0000 -0.2587 0.0000 | 0.000 | 0.246 | 0.000 | 0.000 | 0.000 | 0.000 | 0.082 |
| 125.7 | B | 0.6407 0.0000 -0.0369 | 1.352 | 0.000 | 0.004 | 0.000 | -0.078 | 0.000 | 0.452 |
| 126.0 | A | 0.0000 -0.5308 0.0000 | 0.000 | 0.923 | 0.000 | 0.000 | 0.000 | 0.000 | 0.308 |
| 129.2 | A | 0.0000 0.4364 0.0000 | 0.000 | 0.594 | 0.000 | 0.000 | 0.000 | 0.000 | 0.198 |
| 131.6 | A | 0.0000 -0.3805 0.0000 | 0.000 | 0.435 | 0.000 | 0.000 | 0.000 | 0.000 | 0.145 |
| 134.5 | B | 0.2582 0.0000 -0.0059 | 0.192 | 0.000 | 0.000 | 0.000 | -0.004 | 0.000 | 0.064 |
| 136.2 | A | 0.0000 0.3614 0.0000 | 0.000 | 0.366 | 0.000 | 0.000 | 0.000 | 0.000 | 0.122 |
| 137.2 | B | 0.1302 0.0000 0.0243 | 0.047 | 0.000 | 0.002 | 0.000 | 0.009 | 0.000 | 0.016 |
| 138.8 | B | -0.1239 0.0000 0.1260 | 0.041 | 0.000 | 0.043 | 0.000 | -0.042 | 0.000 | 0.028 |
| 142.4 | A | 0.0000 0.2616 0.0000 | 0.000 | 0.176 | 0.000 | 0.000 | 0.000 | 0.000 | 0.059 |
| 143.6 | B | -0.1428 0.0000 0.4567 | 0.051 | 0.000 | 0.527 | 0.000 | -0.165 | 0.000 | 0.193 |
| 144.3 | A | 0.0000 0.1730 0.0000 | 0.000 | 0.075 | 0.000 | 0.000 | 0.000 | 0.000 | 0.025 |
| 145.3 | B | 0.0018 0.0000 0.5716 | 0.000 | 0.000 | 0.806 | 0.000 | 0.002 | 0.000 | 0.269 |
| 148.0 | B | -0.1480 0.0000 0.1632 | 0.052 | 0.000 | 0.063 | 0.000 | -0.057 | 0.000 | 0.038 |
| 150.5 | A | 0.0000 -0.0018 0.0000 | 0.000 | 0.000 | 0.000 | 0.000 | 0.000 | 0.000 | 0.000 |
| 151.9 | B | 0.1039 0.0000 0.2371 | 0.024 | 0.000 | 0.127 | 0.000 | 0.056 | 0.000 | 0.050 |
| 153.0 | A | 0.0000 -0.1245 0.0000 | 0.000 | 0.034 | 0.000 | 0.000 | 0.000 | 0.000 | 0.011 |
| 154.1 | A | 0.0000 0.0765 0.0000 | 0.000 | 0.013 | 0.000 | 0.000 | 0.000 | 0.000 | 0.004 |
| 156.8 | B | -0.1009 0.0000 -0.2060 | 0.022 | 0.000 | 0.090 | 0.000 | 0.044 | 0.000 | 0.037 |
| 157.4 | B | -0.2449 0.0000 -0.2777 | 0.126 | 0.000 | 0.162 | 0.000 | 0.143 | 0.000 | 0.096 |
| 160.9 | A | 0.0000 0.0269 0.0000 | 0.000 | 0.001 | 0.000 | 0.000 | 0.000 | 0.000 | 0.000 |
| 161.9 | B | 0.1588 0.0000 0.2256 | 0.050 | 0.000 | 0.101 | 0.000 | 0.071 | 0.000 | 0.050 |
| 162.5 | A | 0.0000 0.0709 0.0000 | 0.000 | 0.010 | 0.000 | 0.000 | 0.000 | 0.000 | 0.003 |
| 165.4 | B | 0.1052 0.0000 0.1871 | 0.021 | 0.000 | 0.067 | 0.000 | 0.037 | 0.000 | 0.029 |
| 166.3 | A | 0.0000 0.0166 0.0000 | 0.000 | 0.001 | 0.000 | 0.000 | 0.000 | 0.000 | 0.000 |
| 167.0 | B | 0.1536 0.0000 0.2470 | 0.044 | 0.000 | 0.114 | 0.000 | 0.071 | 0.000 | 0.053 |
| 171.5 | B | -0.1837 0.0000 -0.4509 | 0.060 | 0.000 | 0.360 | 0.000 | 0.147 | 0.000 | 0.140 |
| 173.3 | A | 0.0000 -0.1450 0.0000 | 0.000 | 0.036 | 0.000 | 0.000 | 0.000 | 0.000 | 0.012 |
| 174.9 | B | 0.1865 0.0000 0.1755 | 0.059 | 0.000 | 0.052 | 0.000 | 0.056 | 0.000 | 0.037 |
| 179.6 | B | -0.2223 0.0000 0.0293 | 0.080 | 0.000 | 0.001 | 0.000 | -0.011 | 0.000 | 0.027 |
| 184.7 | B | 0.0802 0.0000 -0.1999 | 0.010 | 0.000 | 0.061 | 0.000 | -0.024 | 0.000 | 0.024 |
| 184.8 | A | 0.0000 -0.0316 0.0000 | 0.000 | 0.002 | 0.000 | 0.000 | 0.000 | 0.000 | 0.001 |
| 187.0 | A | 0.0000 -0.5435 0.0000 | 0.000 | 0.440 | 0.000 | 0.000 | 0.000 | 0.000 | 0.147 |
| 189.3 | A | 0.0000 -0.1713 0.0000 | 0.000 | 0.043 | 0.000 | 0.000 | 0.000 | 0.000 | 0.014 |
| 191.8 | B | -0.0987 0.0000 0.0441 | 0.014 | 0.000 | 0.003 | 0.000 | -0.006 | 0.000 | 0.006 |
| 195.4 | A | 0.0000 -0.1694 0.0000 | 0.000 | 0.039 | 0.000 | 0.000 | 0.000 | 0.000 | 0.013 |
| 201.1 | A | 0.0000 0.3488 0.0000 | 0.000 | 0.156 | 0.000 | 0.000 | 0.000 | 0.000 | 0.052 |
| 201.3 | B | 0.4307 0.0000 -0.0130 | 0.238 | 0.000 | 0.000 | 0.000 | -0.007 | 0.000 | 0.079 |
| 202.5 | A | 0.0000 -0.1903 0.0000 | 0.000 | 0.046 | 0.000 | 0.000 | 0.000 | 0.000 | 0.015 |
| 206.7 | B | -0.2954 0.0000 -0.0041 | 0.106 | 0.000 | 0.000 | 0.000 | 0.001 | 0.000 | 0.035 |
| 206.9 | A | 0.0000 1.2570 0.0000 | 0.000 | 1.921 | 0.000 | 0.000 | 0.000 | 0.000 | 0.640 |
| 212.2 | B | 1.1215 0.0000 -0.1156 | 1.453 | 0.000 | 0.015 | 0.000 | -0.150 | 0.000 | 0.490 |
| 215.1 | B | -0.1934 0.0000 0.1190 | 0.042 | 0.000 | 0.016 | 0.000 | -0.026 | 0.000 | 0.019 |
| 216.9 | B | 0.6439 0.0000 -0.0292 | 0.459 | 0.000 | 0.001 | 0.000 | -0.021 | 0.000 | 0.153 |
| 219.8 | A | 0.0000 -0.4818 0.0000 | 0.000 | 0.250 | 0.000 | 0.000 | 0.000 | 0.000 | 0.083 |
| 222.0 | B | 0.1461 0.0000 -0.0887 | 0.023 | 0.000 | 0.008 | 0.000 | -0.014 | 0.000 | 0.010 |
| 226.3 | A | 0.0000 -0.2255 0.0000 | 0.000 | 0.052 | 0.000 | 0.000 | 0.000 | 0.000 | 0.017 |
| 227.6 | B | 0.1262 0.0000 -0.0492 | 0.016 | 0.000 | 0.002 | 0.000 | -0.006 | 0.000 | 0.006 |
| 233.1 | A | 0.0000 0.0465 0.0000 | 0.000 | 0.002 | 0.000 | 0.000 | 0.000 | 0.000 | 0.001 |
| 234.0 | A | 0.0000 -0.3721 0.0000 | 0.000 | 0.132 | 0.000 | 0.000 | 0.000 | 0.000 | 0.044 |
| 234.4 | B | 0.5270 0.0000 -0.0564 | 0.263 | 0.000 | 0.003 | 0.000 | -0.028 | 0.000 | 0.089 |
| 237.3 | B | -0.3193 0.0000 -0.5280 | 0.094 | 0.000 | 0.258 | 0.000 | 0.156 | 0.000 | 0.117 |
| 238.0 | A | 0.0000 -0.1875 0.0000 | 0.000 | 0.032 | 0.000 | 0.000 | 0.000 | 0.000 | 0.011 |
| 244.8 | A | 0.0000 0.5533 0.0000 | 0.000 | 0.266 | 0.000 | 0.000 | 0.000 | 0.000 | 0.089 |
| 251.3 | B | 0.0596 0.0000 0.1819 | 0.003 | 0.000 | 0.027 | 0.000 | 0.009 | 0.000 | 0.010 |
| 253.4 | A | 0.0000 0.0165 0.0000 | 0.000 | 0.000 | 0.000 | 0.000 | 0.000 | 0.000 | 0.000 |
| 271.3 | A | 0.0000 0.1468 0.0000 | 0.000 | 0.015 | 0.000 | 0.000 | 0.000 | 0.000 | 0.005 |
| 285.9 | B | -0.0816 0.0000 -0.0484 | 0.004 | 0.000 | 0.001 | 0.000 | 0.003 | 0.000 | 0.002 |
| 300.3 | B | 0.1816 0.0000 0.5377 | 0.019 | 0.000 | 0.167 | 0.000 | 0.056 | 0.000 | 0.062 |
| 321.8 | B | 0.3870 0.0000 -1.3425 | 0.075 | 0.000 | 0.906 | 0.000 | -0.261 | 0.000 | 0.327 |
| 341.3 | A | 0.0000 -0.2052 0.0000 | 0.000 | 0.019 | 0.000 | 0.000 | 0.000 | 0.000 | 0.006 |
| 344.0 | A | 0.0000 -0.4657 0.0000 | 0.000 | 0.095 | 0.000 | 0.000 | 0.000 | 0.000 | 0.032 |
| 353.7 | B | 0.5473 0.0000 0.0885 | 0.125 | 0.000 | 0.003 | 0.000 | 0.020 | 0.000 | 0.043 |
| 355.0 | B | 0.5686 0.0000 0.1392 | 0.134 | 0.000 | 0.008 | 0.000 | 0.033 | 0.000 | 0.047 |
| 355.4 | A | 0.0000 -0.5494 0.0000 | 0.000 | 0.124 | 0.000 | 0.000 | 0.000 | 0.000 | 0.041 |
| 359.2 | A | 0.0000 -0.9570 0.0000 | 0.000 | 0.369 | 0.000 | 0.000 | 0.000 | 0.000 | 0.123 |
| 362.0 | B | 0.1609 0.0000 0.0525 | 0.010 | 0.000 | 0.001 | 0.000 | 0.003 | 0.000 | 0.004 |
| 369.4 | A | 0.0000 -0.8980 0.0000 | 0.000 | 0.307 | 0.000 | 0.000 | 0.000 | 0.000 | 0.102 |
| 378.2 | A | 0.0000 0.4341 0.0000 | 0.000 | 0.069 | 0.000 | 0.000 | 0.000 | 0.000 | 0.023 |
| 378.2 | B | 0.0761 0.0000 -0.1295 | 0.002 | 0.000 | 0.006 | 0.000 | -0.004 | 0.000 | 0.003 |
| 379.2 | B | 0.2227 0.0000 -0.1643 | 0.018 | 0.000 | 0.010 | 0.000 | -0.013 | 0.000 | 0.009 |
| 381.0 | A | 0.0000 -0.4240 0.0000 | 0.000 | 0.064 | 0.000 | 0.000 | 0.000 | 0.000 | 0.021 |
| 383.3 | A | 0.0000 0.6510 0.0000 | 0.000 | 0.150 | 0.000 | 0.000 | 0.000 | 0.000 | 0.050 |
| 384.4 | A | 0.0000 0.0299 0.0000 | 0.000 | 0.000 | 0.000 | 0.000 | 0.000 | 0.000 | 0.000 |
| 386.6 | B | -0.0321 0.0000 0.0317 | 0.000 | 0.000 | 0.000 | 0.000 | 0.000 | 0.000 | 0.000 |
| 388.5 | B | 0.4110 0.0000 0.0469 | 0.058 | 0.000 | 0.001 | 0.000 | 0.007 | 0.000 | 0.020 |
| 388.9 | A | 0.0000 -0.1261 0.0000 | 0.000 | 0.005 | 0.000 | 0.000 | 0.000 | 0.000 | 0.002 |
| 390.1 | B | -0.0820 0.0000 0.0380 | 0.002 | 0.000 | 0.000 | 0.000 | -0.001 | 0.000 | 0.001 |
| 395.1 | A | 0.0000 0.2392 0.0000 | 0.000 | 0.019 | 0.000 | 0.000 | 0.000 | 0.000 | 0.006 |
| 396.3 | B | -0.8574 0.0000 -0.1112 | 0.244 | 0.000 | 0.004 | 0.000 | 0.032 | 0.000 | 0.083 |
| 398.8 | A | 0.0000 -0.1321 0.0000 | 0.000 | 0.006 | 0.000 | 0.000 | 0.000 | 0.000 | 0.002 |
| 401.9 | B | -1.4364 0.0000 -0.1237 | 0.665 | 0.000 | 0.005 | 0.000 | 0.057 | 0.000 | 0.223 |
| 428.7 | A | 0.0000 0.0036 0.0000 | 0.000 | 0.000 | 0.000 | 0.000 | 0.000 | 0.000 | 0.000 |
| 431.6 | B | 0.6118 0.0000 -0.3667 | 0.105 | 0.000 | 0.038 | 0.000 | -0.063 | 0.000 | 0.047 |
| 432.9 | A | 0.0000 -0.3076 0.0000 | 0.000 | 0.026 | 0.000 | 0.000 | 0.000 | 0.000 | 0.009 |
| 440.2 | B | -0.0437 0.0000 -0.0397 | 0.001 | 0.000 | 0.000 | 0.000 | 0.000 | 0.000 | 0.000 |
| 441.8 | B | -0.0301 0.0000 0.2784 | 0.000 | 0.000 | 0.021 | 0.000 | -0.002 | 0.000 | 0.007 |
| 442.7 | A | 0.0000 0.6154 0.0000 | 0.000 | 0.101 | 0.000 | 0.000 | 0.000 | 0.000 | 0.034 |
| 448.5 | B | -0.0738 0.0000 0.1742 | 0.001 | 0.000 | 0.008 | 0.000 | -0.003 | 0.000 | 0.003 |
| 449.3 | A | 0.0000 -0.2952 0.0000 | 0.000 | 0.022 | 0.000 | 0.000 | 0.000 | 0.000 | 0.007 |
| 518.2 | B | 0.0270 0.0000 0.0252 | 0.000 | 0.000 | 0.000 | 0.000 | 0.000 | 0.000 | 0.000 |
| 551.2 | A | 0.0000 0.2800 0.0000 | 0.000 | 0.013 | 0.000 | 0.000 | 0.000 | 0.000 | 0.004 |
| 580.8 | B | -0.0099 0.0000 -0.0274 | 0.000 | 0.000 | 0.000 | 0.000 | 0.000 | 0.000 | 0.000 |
| 682.2 | A | 0.0000 -0.0889 0.0000 | 0.000 | 0.001 | 0.000 | 0.000 | 0.000 | 0.000 | 0.000 |
| 684.3 | B | 0.9692 0.0000 1.6547 | 0.104 | 0.000 | 0.304 | 0.000 | 0.178 | 0.000 | 0.136 |
| 693.8 | B | 0.2229 0.0000 1.0751 | 0.005 | 0.000 | 0.125 | 0.000 | 0.026 | 0.000 | 0.043 |
| 695.9 | A | 0.0000 -0.1409 0.0000 | 0.000 | 0.002 | 0.000 | 0.000 | 0.000 | 0.000 | 0.001 |
| 709.5 | A | 0.0000 -1.4074 0.0000 | 0.000 | 0.205 | 0.000 | 0.000 | 0.000 | 0.000 | 0.068 |
| 716.8 | B | -0.5815 0.0000 -0.0243 | 0.034 | 0.000 | 0.000 | 0.000 | 0.001 | 0.000 | 0.011 |
| 721.5 | B | 0.0765 0.0000 0.0990 | 0.001 | 0.000 | 0.001 | 0.000 | 0.001 | 0.000 | 0.001 |
| 723.4 | B | 1.1472 0.0000 0.1372 | 0.131 | 0.000 | 0.002 | 0.000 | 0.016 | 0.000 | 0.044 |
| 727.8 | A | 0.0000 -0.7620 0.0000 | 0.000 | 0.057 | 0.000 | 0.000 | 0.000 | 0.000 | 0.019 |
| 734.4 | A | 0.0000 -0.5475 0.0000 | 0.000 | 0.029 | 0.000 | 0.000 | 0.000 | 0.000 | 0.010 |
| 740.8 | B | 0.8517 0.0000 0.2394 | 0.069 | 0.000 | 0.005 | 0.000 | 0.019 | 0.000 | 0.025 |
| 741.7 | B | 0.0870 0.0000 0.1928 | 0.001 | 0.000 | 0.004 | 0.000 | 0.002 | 0.000 | 0.001 |
| 746.3 | A | 0.0000 -0.5551 0.0000 | 0.000 | 0.029 | 0.000 | 0.000 | 0.000 | 0.000 | 0.010 |
| 750.4 | A | 0.0000 -0.8507 0.0000 | 0.000 | 0.067 | 0.000 | 0.000 | 0.000 | 0.000 | 0.022 |
| 756.0 | A | 0.0000 0.4455 0.0000 | 0.000 | 0.018 | 0.000 | 0.000 | 0.000 | 0.000 | 0.006 |
| 769.3 | B | 0.0183 0.0000 -0.1288 | 0.000 | 0.000 | 0.001 | 0.000 | 0.000 | 0.000 | 0.000 |
| 795.8 | B | -0.7894 0.0000 0.6315 | 0.051 | 0.000 | 0.033 | 0.000 | -0.041 | 0.000 | 0.028 |
| 807.0 | A | 0.0000 -0.1707 0.0000 | 0.000 | 0.002 | 0.000 | 0.000 | 0.000 | 0.000 | 0.001 |
| 812.3 | A | 0.0000 -0.1563 0.0000 | 0.000 | 0.002 | 0.000 | 0.000 | 0.000 | 0.000 | 0.001 |
| 820.0 | B | 0.0979 0.0000 -0.0428 | 0.001 | 0.000 | 0.000 | 0.000 | 0.000 | 0.000 | 0.000 |
| 825.3 | B | 0.2488 0.0000 -0.2191 | 0.005 | 0.000 | 0.004 | 0.000 | -0.004 | 0.000 | 0.003 |
| 827.1 | B | 0.4672 0.0000 -0.3519 | 0.017 | 0.000 | 0.009 | 0.000 | -0.013 | 0.000 | 0.009 |
| 827.4 | A | 0.0000 0.0842 0.0000 | 0.000 | 0.001 | 0.000 | 0.000 | 0.000 | 0.000 | 0.000 |
| 830.3 | A | 0.0000 0.0609 0.0000 | 0.000 | 0.000 | 0.000 | 0.000 | 0.000 | 0.000 | 0.000 |

With ε∞, the static permittivity is:

```
14.140   0.000   0.606
 0.000  14.238   0.000
 0.606   0.000  10.349
```

Its principal values are 10.25, 14.23 and 14.24, with a mean of 12.91, of which the lattice gives 74%. It is the value at fixed cell shape, harmonic and at 0 K.

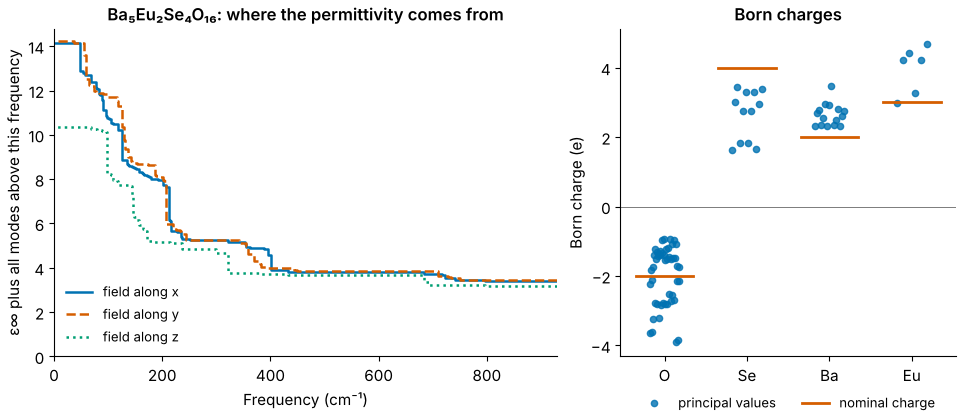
Left: the diagonal entries of the permittivity of polymorph S1 of Ba5Eu2Se4O16, as ε∞ plus what each real polar mode adds, summed from the highest mode down, so that they reach the static values at zero frequency. Right: the three principal values of the Born charge of each site, by element.

### Longitudinal modes

A long longitudinal wave of polarisation carries its own field, which stiffens it. For a wave along the unit vector q, the dynamical matrix gains 4π(e²/4πε₀) (q·p)(q·p)′/(V q·ε∞·q) between any two polar modes. The table has the polar modes' frequencies in cm⁻¹, in order, without that field and for waves along each axis. A row needn't be one mode throughout, since the field mixes them.

| No field | q along x | q along y | q along z |
| --- | --- | --- | --- |
| 36.3 | 36.3 | 36.4 | 36.3 |
| 47.3 | 49.2 | 47.3 | 47.3 |
| 50.8 | 50.8 | 50.8 | 50.8 |
| 54.1 | 54.3 | 54.1 | 54.1 |
| 56.3 | 56.3 | 56.7 | 56.3 |
| 58.1 | 58.2 | 58.1 | 58.1 |
| 58.3 | 58.3 | 60.7 | 58.3 |
| 60.7 | 60.7 | 60.7 | 60.7 |
| 64.8 | 64.8 | 65.7 | 64.8 |
| 65.9 | 65.9 | 65.9 | 65.9 |
| 67.0 | 67.0 | 67.1 | 67.0 |
| 68.0 | 68.0 | 68.0 | 68.0 |
| 69.0 | 69.7 | 69.0 | 69.2 |
| 73.3 | 73.3 | 74.1 | 73.3 |
| 74.4 | 74.4 | 74.4 | 74.4 |
| 74.9 | 74.9 | 74.9 | 74.9 |
| 78.2 | 78.2 | 78.3 | 78.2 |
| 78.4 | 78.9 | 78.4 | 78.4 |
| 80.2 | 80.3 | 80.2 | 80.3 |
| 82.5 | 82.5 | 82.5 | 82.5 |
| 82.9 | 83.4 | 82.9 | 82.9 |
| 83.4 | 83.4 | 83.4 | 83.4 |
| 85.4 | 85.5 | 85.4 | 85.4 |
| 87.5 | 87.5 | 87.5 | 87.5 |
| 88.2 | 88.7 | 88.2 | 88.2 |
| 90.9 | 91.2 | 90.9 | 91.0 |
| 91.2 | 92.4 | 91.4 | 91.2 |
| 93.1 | 93.1 | 93.1 | 93.1 |
| 95.8 | 97.0 | 95.8 | 95.9 |
| 97.5 | 97.5 | 97.5 | 97.5 |
| 98.7 | 99.1 | 98.7 | 99.7 |
| 99.7 | 99.7 | 100.0 | 101.8 |
| 101.8 | 102.1 | 101.8 | 103.9 |
| 103.9 | 103.9 | 103.9 | 104.1 |
| 104.8 | 105.7 | 104.8 | 106.0 |
| 107.5 | 107.5 | 107.5 | 107.5 |
| 109.3 | 109.3 | 109.4 | 109.3 |
| 109.9 | 110.0 | 109.9 | 111.8 |
| 111.8 | 111.8 | 111.8 | 111.8 |
| 116.4 | 116.4 | 116.7 | 116.4 |
| 117.1 | 117.1 | 117.1 | 117.3 |
| 118.3 | 119.0 | 118.3 | 119.0 |
| 119.0 | 119.0 | 119.6 | 119.9 |
| 125.7 | 126.0 | 125.7 | 125.7 |
| 126.0 | 129.2 | 127.4 | 126.0 |
| 129.2 | 131.6 | 130.5 | 129.2 |
| 131.6 | 131.6 | 134.3 | 131.6 |
| 134.5 | 136.2 | 134.5 | 134.5 |
| 136.2 | 136.3 | 137.2 | 136.2 |
| 137.2 | 138.0 | 138.8 | 137.2 |
| 138.8 | 140.1 | 140.0 | 138.9 |
| 142.4 | 142.4 | 143.6 | 142.4 |
| 143.6 | 144.3 | 143.7 | 144.2 |
| 144.3 | 144.3 | 145.3 | 144.3 |
| 145.3 | 145.3 | 147.7 | 147.7 |
| 148.0 | 148.5 | 148.0 | 150.5 |
| 150.5 | 150.5 | 150.5 | 150.6 |
| 151.9 | 152.1 | 151.9 | 153.0 |
| 153.0 | 153.0 | 153.4 | 154.1 |
| 154.1 | 154.1 | 154.4 | 154.1 |
| 156.8 | 156.9 | 156.8 | 157.1 |
| 157.4 | 158.6 | 157.4 | 160.1 |
| 160.9 | 160.9 | 160.9 | 160.9 |
| 161.9 | 162.4 | 161.9 | 162.5 |
| 162.5 | 162.5 | 162.6 | 163.4 |
| 165.4 | 165.5 | 165.4 | 165.9 |
| 166.3 | 166.3 | 166.3 | 166.3 |
| 167.0 | 167.4 | 167.0 | 168.4 |
| 171.5 | 172.0 | 171.5 | 173.3 |
| 173.3 | 173.3 | 173.5 | 174.5 |
| 174.9 | 175.4 | 174.9 | 179.6 |
| 179.6 | 180.3 | 179.6 | 182.7 |
| 184.7 | 184.8 | 184.7 | 184.8 |
| 184.8 | 184.8 | 184.8 | 187.0 |
| 187.0 | 187.0 | 188.7 | 189.3 |
| 189.3 | 189.3 | 190.0 | 191.3 |
| 191.8 | 191.9 | 191.8 | 193.4 |
| 195.4 | 195.4 | 195.6 | 195.4 |
| 201.1 | 201.1 | 201.3 | 201.1 |
| 201.3 | 202.2 | 201.5 | 201.3 |
| 202.5 | 202.5 | 202.7 | 202.5 |
| 206.7 | 206.9 | 206.7 | 206.7 |
| 206.9 | 207.0 | 212.2 | 206.9 |
| 212.2 | 214.9 | 215.1 | 212.6 |
| 215.1 | 215.8 | 216.9 | 215.6 |
| 216.9 | 219.8 | 217.7 | 217.0 |
| 219.8 | 221.9 | 222.0 | 219.8 |
| 222.0 | 226.3 | 225.7 | 222.2 |
| 226.3 | 227.4 | 227.6 | 226.3 |
| 227.6 | 230.5 | 231.1 | 227.7 |
| 233.1 | 233.1 | 233.1 | 233.1 |
| 234.0 | 234.0 | 234.4 | 234.0 |
| 234.4 | 236.7 | 237.2 | 234.4 |
| 237.3 | 238.0 | 237.3 | 238.0 |
| 238.0 | 244.8 | 240.5 | 244.0 |
| 244.8 | 251.2 | 251.3 | 244.8 |
| 251.3 | 253.4 | 253.4 | 252.6 |
| 253.4 | 265.3 | 267.4 | 253.4 |
| 271.3 | 271.3 | 274.4 | 271.3 |
| 285.9 | 286.1 | 285.9 | 285.9 |
| 300.3 | 301.0 | 300.3 | 302.7 |
| 321.8 | 323.9 | 321.8 | 341.3 |
| 341.3 | 341.3 | 341.5 | 344.0 |
| 344.0 | 344.0 | 345.4 | 353.1 |
| 353.7 | 354.3 | 353.7 | 354.4 |
| 355.0 | 355.4 | 355.0 | 355.4 |
| 355.4 | 359.2 | 356.1 | 359.2 |
| 359.2 | 360.0 | 362.0 | 361.8 |
| 362.0 | 362.8 | 364.2 | 368.1 |
| 369.4 | 369.4 | 375.8 | 369.4 |
| 378.2 | 378.2 | 378.2 | 378.2 |
| 378.2 | 378.3 | 379.2 | 378.6 |
| 379.2 | 379.5 | 379.6 | 381.0 |
| 381.0 | 381.0 | 382.0 | 382.3 |
| 383.3 | 383.3 | 384.4 | 383.3 |
| 384.4 | 384.4 | 386.6 | 384.4 |
| 386.6 | 386.6 | 388.5 | 386.7 |
| 388.5 | 388.9 | 388.8 | 388.6 |
| 388.9 | 389.1 | 390.1 | 388.9 |
| 390.1 | 390.1 | 394.5 | 390.2 |
| 395.1 | 395.1 | 396.3 | 395.1 |
| 396.3 | 397.8 | 398.6 | 396.9 |
| 398.8 | 398.8 | 401.9 | 398.8 |
| 401.9 | 427.1 | 420.0 | 402.6 |
| 428.7 | 428.7 | 428.7 | 428.7 |
| 431.6 | 432.9 | 431.6 | 432.9 |
| 432.9 | 440.2 | 434.9 | 434.6 |
| 440.2 | 441.8 | 440.2 | 440.2 |
| 441.8 | 442.7 | 441.8 | 442.7 |
| 442.7 | 448.4 | 448.1 | 444.2 |
| 448.5 | 449.3 | 448.5 | 449.3 |
| 449.3 | 478.8 | 471.0 | 449.9 |
| 518.2 | 518.2 | 518.2 | 518.2 |
| 551.2 | 551.2 | 552.7 | 551.2 |
| 580.8 | 580.8 | 580.8 | 580.8 |
| 682.2 | 682.2 | 682.3 | 682.2 |
| 684.3 | 690.6 | 684.3 | 690.6 |
| 693.8 | 694.7 | 693.8 | 695.9 |
| 695.9 | 695.9 | 696.0 | 709.5 |
| 709.5 | 709.5 | 716.8 | 716.8 |
| 716.8 | 717.8 | 719.6 | 721.1 |
| 721.5 | 721.5 | 721.5 | 722.8 |
| 723.4 | 727.8 | 723.4 | 727.8 |
| 727.8 | 733.2 | 731.6 | 732.1 |
| 734.4 | 734.4 | 739.0 | 734.4 |
| 740.8 | 741.7 | 740.8 | 741.3 |
| 741.7 | 746.3 | 741.7 | 746.3 |
| 746.3 | 750.4 | 747.5 | 746.6 |
| 750.4 | 756.0 | 755.0 | 750.4 |
| 756.0 | 760.7 | 769.3 | 756.0 |
| 769.3 | 769.3 | 784.5 | 769.7 |
| 795.8 | 807.0 | 795.8 | 803.2 |
| 807.0 | 807.1 | 807.9 | 807.0 |
| 812.3 | 812.3 | 813.1 | 812.3 |
| 820.0 | 820.1 | 820.0 | 820.0 |
| 825.3 | 825.7 | 825.3 | 825.7 |
| 827.1 | 827.4 | 827.1 | 827.4 |
| 827.4 | 830.3 | 827.6 | 830.3 |
| 830.3 | 834.2 | 830.4 | 830.5 |

The Lyddane–Sachs–Teller relation checks the bookkeeping: the product of the squared frequencies with the field, over that without it, has to equal ε(0)/ε∞ along q. Along x the product is 4.166, and 14.140/3.394 = 4.166. Along y the product is 4.148, and 14.238/3.432 = 4.148. Along z the product is 3.267, and 10.349/3.167 = 3.267.

Over all directions the highest polar vibration reaches 837 cm⁻¹, against 830 without the field.

### Error bars

The response was calculated again on the same structure on a mesh of 3×3×2, to see how much rests on the k-points. That run printed:

```
  ε∞ (high-frequency dielectric tensor):
        3.403507     0.000000     0.083080
        0.000000     3.438005     0.000000
        0.083082     0.000000     3.168117
  Born effective charges Z* (e; rows j = field, columns β = displacement):
    site 0:
        -2.22793    0.04556   -0.04512
         0.03397   -3.63317    0.02501
        -0.06463    0.04191   -1.83947
    site 1:
        -2.11205   -0.00658    0.02955
        -0.00593   -3.62667   -0.00755
         0.11632   -0.04770   -1.75225
    site 2:
        -2.11205    0.00658    0.02955
         0.00593   -3.62667    0.00755
         0.11632    0.04770   -1.75225
    site 3:
        -2.22793   -0.04556   -0.04512
        -0.03397   -3.63317   -0.02501
        -0.06463   -0.04191   -1.83947
    site 4:
        -1.31542   -0.04489   -0.62647
         0.07633   -1.43186   -0.57668
         0.04228   -0.15994   -3.12197
    site 5:
        -1.49357   -0.15499   -0.56795
        -0.27225   -1.55560   -0.49104
        -0.22561   -0.12891   -2.52089
    site 6:
        -1.51424    0.00200   -0.59601
         0.16036   -1.48550    0.47252
        -0.22604    0.09984   -2.60121
    site 7:
        -1.37097    0.02736   -0.65902
        -0.02780   -1.42814    0.53973
         0.00831    0.13611   -3.09156
    site 8:
        -1.49357    0.15499   -0.56795
         0.27225   -1.55560    0.49104
        -0.22561    0.12891   -2.52089
    site 9:
        -1.31542    0.04489   -0.62647
        -0.07633   -1.43186    0.57668
         0.04228    0.15994   -3.12197
    site 10:
        -1.37097   -0.02736   -0.65902
         0.02780   -1.42814   -0.53973
         0.00831   -0.13611   -3.09156
    site 11:
        -1.51424   -0.00200   -0.59601
        -0.16036   -1.48550   -0.47252
        -0.22604   -0.09984   -2.60121
    site 12:
        -2.68632    0.10939    0.69624
         0.35468   -1.38187   -0.12069
         0.19254   -0.00624   -1.07641
    site 13:
        -2.68632   -0.10939    0.69624
        -0.35468   -1.38187    0.12069
         0.19254    0.00624   -1.07641
    site 14:
        -2.62614    0.05334    0.73991
         0.30391   -1.41072   -0.05789
         0.22949    0.03967   -1.06898
    site 15:
        -2.62614   -0.05334    0.73991
        -0.30391   -1.41072    0.05789
         0.22949   -0.03967   -1.06898
    site 16:
        -2.38579   -0.28501   -0.24365
        -0.55969   -1.62326   -0.02770
        -0.83303   -0.12225   -1.54833
    site 17:
        -2.38579    0.28501   -0.24365
         0.55969   -1.62326    0.02770
        -0.83303    0.12225   -1.54833
    site 18:
        -2.37179   -0.20903   -0.30745
        -0.49095   -1.57853   -0.05067
        -0.92847   -0.11247   -1.56811
    site 19:
        -2.37179    0.20903   -0.30745
         0.49095   -1.57853    0.05067
        -0.92847    0.11247   -1.56811
    site 20:
        -1.19450    0.11748   -0.20974
        -0.39435   -2.50994    0.21660
        -0.30001   -0.18690   -1.22405
    site 21:
        -1.36307    0.46972    0.20674
         0.27856   -2.57341    0.14019
         0.33398   -0.43915   -1.35287
    site 22:
        -1.36307   -0.46972    0.20674
        -0.27856   -2.57341   -0.14019
         0.33398    0.43915   -1.35287
    site 23:
        -1.19450   -0.11748   -0.20974
         0.39435   -2.50994   -0.21660
        -0.30001    0.18690   -1.22405
    site 24:
        -1.23601    0.18688   -0.23858
        -0.28578   -2.53926    0.33798
        -0.28322   -0.05192   -1.23812
    site 25:
        -1.36711    0.46282    0.21031
         0.21747   -2.56648    0.11122
         0.32838   -0.47419   -1.32512
    site 26:
        -1.36711   -0.46282    0.21031
        -0.21747   -2.56648   -0.11122
         0.32838    0.47419   -1.32512
    site 27:
        -1.23601   -0.18688   -0.23858
         0.28578   -2.53926   -0.33798
        -0.28322    0.05192   -1.23812
    site 28:
        -3.88755    0.03851   -0.02958
        -0.07086   -2.14189   -0.02591
        -0.06719   -0.02289   -1.71599
    site 29:
        -3.85317   -0.06669   -0.02546
         0.03485   -2.13553   -0.01184
        -0.05445    0.00564   -1.74963
    site 30:
        -3.88755   -0.03851   -0.02958
         0.07086   -2.14189    0.02591
        -0.06719    0.02289   -1.71599
    site 31:
        -3.85317    0.06669   -0.02546
        -0.03485   -2.13553    0.01184
        -0.05445   -0.00564   -1.74963
    site 32:
         2.47092    0.27047    0.78958
         0.29215    2.91755   -0.24451
         0.90459   -0.18617    2.69691
    site 33:
         3.03677    0.41785   -0.00805
         0.24749    2.73811   -0.42070
         0.07067   -0.51970    2.10726
    site 34:
         3.01376   -0.48669    0.05014
        -0.28571    2.66219    0.44220
         0.08468    0.54728    2.19806
    site 35:
         2.56415   -0.26766    0.74915
        -0.26567    2.84079    0.29622
         0.84960    0.25164    2.63203
    site 36:
         3.03677   -0.41785   -0.00805
        -0.24749    2.73811    0.42070
         0.07067    0.51970    2.10726
    site 37:
         2.47092   -0.27047    0.78958
        -0.29215    2.91755    0.24451
         0.90459    0.18617    2.69691
    site 38:
         2.56415    0.26766    0.74915
         0.26567    2.84079   -0.29622
         0.84960   -0.25164    2.63203
    site 39:
         3.01376    0.48669    0.05014
         0.28571    2.66219   -0.44220
         0.08468   -0.54728    2.19806
    site 40:
         2.78383   -0.02590   -0.16805
         0.03107    2.69860    0.02506
         0.03452   -0.00850    2.31753
    site 41:
         2.78383    0.02590   -0.16805
        -0.03107    2.69860   -0.02506
         0.03452    0.00850    2.31753
    site 42:
         2.54905   -0.04972   -0.13649
         0.03849    2.95526    0.06115
         0.03782    0.00801    2.35269
    site 43:
         2.54905    0.04972   -0.13649
        -0.03849    2.95526   -0.06115
         0.03782   -0.00801    2.35269
    site 44:
         2.33076    0.02718    0.14110
        -0.00327    2.92208   -0.01170
         0.04932    0.01820    3.47804
    site 45:
         2.33076   -0.02718    0.14110
         0.00327    2.92208    0.01170
         0.04932   -0.01820    3.47804
    site 46:
         2.49245    0.07969    0.04152
         0.00960    2.77901   -0.11519
        -0.01749   -0.06635    2.36994
    site 47:
         2.49245   -0.07969    0.04152
        -0.00960    2.77901    0.11519
        -0.01749    0.06635    2.36994
    site 48:
         2.75246    0.08713   -0.00078
         0.00153    2.58385   -0.12563
        -0.00493   -0.08222    2.37086
    site 49:
         2.75246   -0.08713   -0.00078
        -0.00153    2.58385    0.12563
        -0.00493    0.08222    2.37086
    site 50:
         4.37185   -0.11403    0.07964
        -0.01890    4.24010    0.13989
        -0.37490    0.07234    3.00030
    site 51:
         4.37185    0.11403    0.07964
         0.01890    4.24010   -0.13989
        -0.37490   -0.07234    3.00030
    site 52:
         4.63962    0.17132    0.12850
         0.12306    4.28429   -0.06881
         0.09748   -0.01708    3.27135
    site 53:
         4.63962   -0.17132    0.12850
        -0.12306    4.28429    0.06881
         0.09748    0.01708    3.27135
  Z* charge neutrality: 6.668e-4 e pre-enforcement
```

Its mean ε∞ is 3.3365, and its Born charges differ from the first run's by at most 0.002 e.

The mean of ε∞ is 3.33 ± 0.01. Worked out again, it changes by 0.005 with the field's response from the other k-mesh.

The mean static permittivity is 12.91 ± 0.05. Worked out again, it changes by 0.047 with every frequency raised by 0.05%, as the tests moved the first frozen mode, with its noise added in quadrature; by 0.007 with the field's response from the other k-mesh. In quadrature those give 0.048.

The error bars are numerical, and rounded up. They leave out the functional's own error, which is usually the larger, and all effects of temperature.

```
Our DFT code, HSE06 with spin, ε∞ and the Born charges: 54 atoms (P2_1 at rest), 2×2×2 k-points, 500 eV, 9.3 min on one NVIDIA GB200 GPU
Our DFT code, HSE06 with spin, ε∞ and the Born charges on the finer mesh: 54 atoms (P2_1 at rest), 3×3×2 k-points, 500 eV, 22.5 min on one NVIDIA GB200 GPU
```

### Limits

The static value is harmonic, at 0 K and fixed cell shape, and leaves out any conduction by ions or electrons.

## Raman spectrum: polymorph S1 of Ba5Eu2Se4O16

### The Raman tensors

A vibration scatters light if it changes the polarisability. The modes are from r²SCAN+rVV10 with a Hubbard U of 3.59 eV on Eu. Each allowed mode was frozen in, by 0.03 Å for the atom that moves most and in both senses, and ε∞ was calculated for both in HSE06, in our DFT code, on a mesh of 2×2×2 k-points. The slope of the polarisability is V/4π times that of ε∞, and was averaged over the symmetry. This took the place of third-order perturbation theory, which was used only without spin.

The log of the vibrations tells of the spins and the U.

Our DFT code returned these values of ε∞, as xx, yy, zz, yz, xz and xy, with the normal coordinate Q in Å √amu:

| cm⁻¹ | Symmetry | Q | At +Q | At −Q |
| --- | --- | --- | --- | --- |
| 36.3 | A | 0.7399 | 3.394371 3.432218 3.167877 0.000000 0.082942 0.000000 | 3.394295 3.432848 3.167185 0.000000 0.082878 0.000000 |
| 47.3 | B | 0.7850 | 3.394350 3.432438 3.167465 0.001048 0.082937 0.000364 | 3.394351 3.432437 3.167465 -0.001048 0.082937 -0.000364 |
| 50.8 | A | 0.9240 | 3.392662 3.433225 3.164637 0.000000 0.081965 0.000000 | 3.396059 3.431457 3.170140 0.000000 0.083827 0.000000 |
| 54.1 | B | 0.8978 | 3.394272 3.432432 3.167340 -0.001735 0.082908 -0.000545 | 3.394273 3.432432 3.167340 0.001735 0.082908 0.000545 |
| 56.3 | A | 0.9147 | 3.393237 3.432730 3.166048 0.000000 0.082713 0.000000 | 3.395079 3.432191 3.168700 0.000000 0.083108 0.000000 |
| 58.1 | B | 0.7746 | 3.394353 3.432310 3.167378 0.000285 0.082888 0.000005 | 3.394353 3.432310 3.167378 -0.000285 0.082888 -0.000005 |
| 58.3 | A | 0.8000 | 3.392428 3.430878 3.167245 0.000000 0.082995 0.000000 | 3.396108 3.433817 3.167422 0.000000 0.082817 0.000000 |
| 60.7 | B | 0.7931 | 3.394409 3.432466 3.167567 0.000081 0.082921 0.000319 | 3.394408 3.432467 3.167567 -0.000081 0.082921 -0.000319 |
| 64.8 | A | 0.7341 | 3.394104 3.431570 3.166959 0.000000 0.083053 0.000000 | 3.394532 3.433106 3.167719 0.000000 0.082807 0.000000 |
| 65.9 | A | 0.9103 | 3.393183 3.433035 3.165605 0.000000 0.083879 0.000000 | 3.395471 3.431803 3.169240 0.000000 0.082019 0.000000 |
| 67.0 | A | 0.8268 | 3.394192 3.433281 3.167719 0.000000 0.082969 0.000000 | 3.394497 3.431416 3.167074 0.000000 0.082825 0.000000 |
| 68.0 | B | 1.0523 | 3.394330 3.432356 3.167417 -0.000137 0.082925 0.000127 | 3.394330 3.432355 3.167417 0.000137 0.082925 -0.000127 |
| 69.0 | B | 1.0059 | 3.394341 3.432246 3.167399 -0.000694 0.082899 -0.000859 | 3.394342 3.432245 3.167399 0.000694 0.082899 0.000859 |
| 73.3 | A | 0.9180 | 3.393375 3.431062 3.165563 0.000000 0.083292 0.000000 | 3.395181 3.433869 3.169270 0.000000 0.082537 0.000000 |
| 74.4 | A | 1.0988 | 3.394064 3.432287 3.165548 0.000000 0.083292 0.000000 | 3.394895 3.432782 3.169329 0.000000 0.082568 0.000000 |
| 74.9 | B | 0.7185 | 3.394308 3.432363 3.167381 0.000432 0.082932 0.000472 | 3.394308 3.432363 3.167381 -0.000432 0.082932 -0.000472 |
| 78.2 | A | 0.8721 | 3.393125 3.433767 3.161149 0.000000 0.084000 0.000000 | 3.395713 3.430836 3.173763 0.000000 0.081764 0.000000 |
| 78.4 | B | 1.0655 | 3.394182 3.432327 3.167419 0.000886 0.082914 0.000877 | 3.394182 3.432327 3.167419 -0.000886 0.082914 -0.000877 |
| 80.2 | B | 0.7839 | 3.394357 3.432301 3.167357 0.000463 0.082923 0.000002 | 3.394357 3.432301 3.167357 -0.000463 0.082923 -0.000001 |
| 82.5 | A | 0.9265 | 3.392409 3.434282 3.167696 0.000000 0.082255 0.000000 | 3.396217 3.430637 3.166973 0.000000 0.083535 0.000000 |
| 82.9 | B | 0.8431 | 3.394427 3.432431 3.167463 0.000808 0.082947 0.000269 | 3.394428 3.432430 3.167463 -0.000808 0.082947 -0.000269 |
| 83.4 | A | 0.5646 | 3.394563 3.432354 3.166974 0.000000 0.083629 0.000000 | 3.394077 3.432358 3.167788 0.000000 0.082217 0.000000 |
| 85.4 | B | 0.8788 | 3.394237 3.432352 3.167421 -0.000944 0.082909 0.000649 | 3.394237 3.432352 3.167421 0.000944 0.082909 -0.000649 |
| 87.5 | A | 0.9778 | 3.393407 3.430794 3.164958 0.000000 0.081556 0.000000 | 3.395192 3.433659 3.169907 0.000000 0.084206 0.000000 |
| 88.2 | B | 1.1398 | 3.394404 3.432392 3.167513 -0.000708 0.082922 -0.000570 | 3.394404 3.432392 3.167513 0.000708 0.082922 0.000570 |
| 90.9 | B | 0.5576 | 3.394298 3.432394 3.167398 -0.000359 0.082905 -0.000035 | 3.394298 3.432395 3.167398 0.000359 0.082905 0.000035 |
| 91.2 | A | 0.7967 | 3.397778 3.435761 3.174486 0.000000 0.082845 0.000000 | 3.390804 3.429084 3.160452 0.000000 0.082920 0.000000 |
| 93.1 | A | 0.8305 | 3.391587 3.431795 3.162106 0.000000 0.081418 0.000000 | 3.397115 3.432893 3.172806 0.000000 0.084518 0.000000 |
| 95.8 | B | 0.6726 | 3.394305 3.432382 3.167389 -0.000397 0.082892 -0.000489 | 3.394305 3.432382 3.167389 0.000397 0.082892 0.000489 |
| 97.5 | A | 0.5953 | 3.392236 3.432640 3.166616 0.000000 0.081688 0.000000 | 3.396346 3.432079 3.168160 0.000000 0.084201 0.000000 |
| 98.7 | B | 1.0149 | 3.394393 3.432356 3.167089 -0.000105 0.082910 0.000255 | 3.394394 3.432355 3.167089 0.000105 0.082910 -0.000255 |
| 99.7 | A | 0.6991 | 3.395880 3.432507 3.165449 0.000000 0.082144 0.000000 | 3.392616 3.432290 3.169341 0.000000 0.083735 0.000000 |
| 101.8 | B | 0.7579 | 3.394487 3.432354 3.167479 -0.000298 0.082963 -0.000458 | 3.394486 3.432355 3.167479 0.000298 0.082963 0.000458 |
| 103.9 | A | 0.9307 | 3.395816 3.433053 3.168175 0.000000 0.082488 0.000000 | 3.393246 3.431898 3.166933 0.000000 0.083439 0.000000 |
| 104.8 | B | 0.9092 | 3.394422 3.432235 3.167350 0.000970 0.082937 0.001763 | 3.394422 3.432235 3.167350 -0.000970 0.082937 -0.001763 |
| 107.5 | A | 0.9896 | 3.398294 3.427669 3.167165 0.000000 0.083642 0.000000 | 3.390679 3.437341 3.167712 0.000000 0.082408 0.000000 |
| 109.3 | A | 0.7348 | 3.395395 3.432436 3.167551 0.000000 0.083300 0.000000 | 3.393067 3.432256 3.167232 0.000000 0.082507 0.000000 |
| 109.9 | B | 1.1649 | 3.394407 3.432335 3.167580 -0.001171 0.082849 -0.000569 | 3.394406 3.432337 3.167580 0.001171 0.082849 0.000569 |
| 111.8 | A | 1.1806 | 3.391947 3.435515 3.166907 0.000000 0.082227 0.000000 | 3.397127 3.429689 3.167968 0.000000 0.083590 0.000000 |
| 116.4 | A | 0.9336 | 3.397921 3.433019 3.165443 0.000000 0.082521 0.000000 | 3.390756 3.431891 3.169336 0.000000 0.083421 0.000000 |
| 117.1 | B | 0.5465 | 3.394339 3.432385 3.167413 -0.000900 0.082937 -0.000120 | 3.394338 3.432386 3.167413 0.000900 0.082937 0.000120 |
| 118.3 | B | 0.6226 | 3.394306 3.432387 3.167379 -0.000353 0.082916 -0.000044 | 3.394306 3.432388 3.167379 0.000353 0.082916 0.000044 |
| 119.0 | A | 0.7102 | 3.397139 3.432141 3.166524 0.000000 0.083432 0.000000 | 3.391502 3.432625 3.168314 0.000000 0.082429 0.000000 |
| 125.7 | B | 0.8135 | 3.394243 3.432247 3.167421 0.002648 0.082947 0.000192 | 3.394243 3.432246 3.167421 -0.002648 0.082947 -0.000192 |
| 126.0 | A | 0.7223 | 3.391154 3.433957 3.165067 0.000000 0.082121 0.000000 | 3.397671 3.430807 3.169819 0.000000 0.083701 0.000000 |
| 129.2 | A | 0.8300 | 3.387327 3.432726 3.165260 0.000000 0.080425 0.000000 | 3.401274 3.432090 3.169436 0.000000 0.085419 0.000000 |
| 131.6 | A | 0.6170 | 3.393491 3.432852 3.167074 0.000000 0.083356 0.000000 | 3.395089 3.431939 3.167695 0.000000 0.082547 0.000000 |
| 134.5 | B | 0.6958 | 3.394413 3.432524 3.167438 0.000580 0.082924 -0.000589 | 3.394412 3.432524 3.167438 -0.000580 0.082924 0.000589 |
| 136.2 | A | 0.4155 | 3.395341 3.433323 3.168776 0.000000 0.083280 0.000000 | 3.393345 3.431543 3.166058 0.000000 0.082556 0.000000 |
| 137.2 | B | 0.5792 | 3.394385 3.432439 3.167465 0.001382 0.082932 -0.000429 | 3.394385 3.432439 3.167465 -0.001382 0.082932 0.000429 |
| 138.8 | B | 0.6298 | 3.394374 3.432479 3.167488 -0.000101 0.082936 0.000328 | 3.394374 3.432478 3.167488 0.000101 0.082936 -0.000328 |
| 142.4 | A | 0.4031 | 3.394151 3.432793 3.168726 0.000000 0.083526 0.000000 | 3.394586 3.432097 3.166101 0.000000 0.082320 0.000000 |
| 143.6 | B | 0.5704 | 3.394435 3.432530 3.167473 0.001112 0.082941 0.001611 | 3.394435 3.432530 3.167473 -0.001112 0.082941 -0.001611 |
| 144.3 | A | 0.4378 | 3.394023 3.432554 3.168063 0.000000 0.083326 0.000000 | 3.394631 3.432272 3.166669 0.000000 0.082468 0.000000 |
| 145.3 | B | 0.4756 | 3.394376 3.432454 3.167473 0.001045 0.082884 -0.001144 | 3.394377 3.432452 3.167473 -0.001045 0.082884 0.001144 |
| 148.0 | B | 0.5533 | 3.394449 3.432568 3.167512 0.000774 0.082918 0.002128 | 3.394450 3.432568 3.167512 -0.000774 0.082918 -0.002128 |
| 150.5 | A | 0.5851 | 3.398252 3.433808 3.170559 0.000000 0.082284 0.000000 | 3.390489 3.431220 3.164404 0.000000 0.083580 0.000000 |
| 151.9 | B | 0.5724 | 3.394358 3.432466 3.167396 -0.000440 0.082947 0.000193 | 3.394358 3.432467 3.167396 0.000440 0.082947 -0.000193 |
| 153.0 | A | 0.3701 | 3.396969 3.432004 3.170078 0.000000 0.082734 0.000000 | 3.391716 3.432847 3.164783 0.000000 0.083092 0.000000 |
| 154.1 | A | 0.7607 | 3.397333 3.435778 3.168046 0.000000 0.082028 0.000000 | 3.391004 3.429709 3.167415 0.000000 0.083800 0.000000 |
| 156.8 | B | 0.4194 | 3.394288 3.432460 3.167402 0.000892 0.082923 0.000255 | 3.394289 3.432459 3.167402 -0.000892 0.082923 -0.000255 |
| 157.4 | B | 0.4066 | 3.394365 3.432450 3.167463 0.000377 0.082920 0.000065 | 3.394365 3.432450 3.167464 -0.000377 0.082920 -0.000065 |
| 160.9 | A | 0.4469 | 3.393971 3.433356 3.167062 0.000000 0.083397 0.000000 | 3.394858 3.431564 3.167923 0.000000 0.082472 0.000000 |
| 161.9 | B | 0.6054 | 3.394118 3.432450 3.167425 -0.000754 0.082933 0.000240 | 3.394118 3.432449 3.167426 0.000754 0.082933 -0.000240 |
| 162.5 | A | 0.4229 | 3.393595 3.429134 3.167204 0.000000 0.083313 0.000000 | 3.395128 3.435687 3.167830 0.000000 0.082468 0.000000 |
| 165.4 | B | 0.5580 | 3.394522 3.432597 3.167559 -0.000479 0.082948 0.000517 | 3.394522 3.432597 3.167559 0.000479 0.082948 -0.000517 |
| 166.3 | A | 0.4384 | 3.393581 3.431919 3.167517 0.000000 0.083064 0.000000 | 3.395272 3.433061 3.167492 0.000000 0.082800 0.000000 |
| 167.0 | B | 0.3760 | 3.394310 3.432436 3.167431 -0.000643 0.082907 0.001021 | 3.394310 3.432436 3.167431 0.000643 0.082907 -0.001021 |
| 171.5 | B | 0.4543 | 3.394340 3.432376 3.167431 0.000937 0.082898 -0.000678 | 3.394340 3.432376 3.167431 -0.000937 0.082898 0.000678 |
| 173.3 | A | 0.4485 | 3.395068 3.435004 3.165333 0.000000 0.083179 0.000000 | 3.393872 3.430185 3.169789 0.000000 0.082711 0.000000 |
| 174.9 | B | 0.3840 | 3.394388 3.432507 3.167461 -0.002272 0.082971 0.002033 | 3.394389 3.432506 3.167461 0.002272 0.082971 -0.002033 |
| 179.6 | B | 0.4842 | 3.394487 3.432602 3.167568 0.000091 0.082911 -0.000148 | 3.394487 3.432602 3.167568 -0.000091 0.082911 0.000148 |
| 184.7 | B | 0.4369 | 3.394496 3.432578 3.167514 0.000200 0.082941 0.001642 | 3.394497 3.432577 3.167514 -0.000200 0.082941 -0.001642 |
| 184.8 | A | 0.4136 | 3.397013 3.432527 3.162993 0.000000 0.084310 0.000000 | 3.391749 3.432538 3.172041 0.000000 0.081606 0.000000 |
| 187.0 | A | 0.4999 | 3.391781 3.430259 3.171374 0.000000 0.081811 0.000000 | 3.396686 3.434633 3.163766 0.000000 0.084034 0.000000 |
| 189.3 | A | 0.4565 | 3.398847 3.433872 3.163525 0.000000 0.080824 0.000000 | 3.389862 3.431295 3.171674 0.000000 0.085008 0.000000 |
| 191.8 | B | 0.5896 | 3.394456 3.432761 3.167658 -0.001123 0.082977 -0.001155 | 3.394456 3.432760 3.167658 0.001123 0.082977 0.001155 |
| 195.4 | A | 0.4469 | 3.393065 3.434056 3.166971 0.000000 0.084755 0.000000 | 3.396059 3.431208 3.168078 0.000000 0.081067 0.000000 |
| 201.1 | A | 0.4389 | 3.395926 3.433466 3.165830 0.000000 0.083174 0.000000 | 3.392928 3.431611 3.169360 0.000000 0.082779 0.000000 |
| 201.3 | B | 0.4244 | 3.394434 3.432545 3.167595 -0.001010 0.082947 -0.000456 | 3.394434 3.432545 3.167595 0.001010 0.082947 0.000456 |
| 202.5 | A | 0.4318 | 3.393669 3.431589 3.167476 0.000000 0.083144 0.000000 | 3.395373 3.433665 3.167527 0.000000 0.082566 0.000000 |
| 206.7 | B | 0.3565 | 3.394411 3.432528 3.167461 -0.000136 0.082924 0.001128 | 3.394411 3.432528 3.167461 0.000136 0.082924 -0.001128 |
| 206.9 | A | 0.2843 | 3.394017 3.432225 3.167721 0.000000 0.083220 0.000000 | 3.394004 3.432659 3.167110 0.000000 0.082602 0.000000 |
| 212.2 | B | 0.3055 | 3.394429 3.432203 3.167427 0.000510 0.082846 0.000349 | 3.394429 3.432203 3.167427 -0.000510 0.082846 -0.000349 |
| 215.1 | B | 0.2751 | 3.394448 3.432299 3.167420 -0.000949 0.082916 -0.000680 | 3.394448 3.432300 3.167420 0.000949 0.082916 0.000680 |
| 216.9 | B | 0.4364 | 3.394436 3.432491 3.167516 -0.000630 0.083018 -0.001285 | 3.394435 3.432492 3.167516 0.000630 0.083018 0.001285 |
| 219.8 | A | 0.2971 | 3.393378 3.430919 3.168090 0.000000 0.083899 0.000000 | 3.395335 3.433810 3.166783 0.000000 0.081904 0.000000 |
| 222.0 | B | 0.3444 | 3.394250 3.432567 3.167528 0.001883 0.082906 0.000437 | 3.394250 3.432567 3.167528 -0.001883 0.082906 -0.000437 |
| 226.3 | A | 0.3829 | 3.396546 3.432470 3.167268 0.000000 0.084973 0.000000 | 3.392476 3.432441 3.167754 0.000000 0.080795 0.000000 |
| 227.6 | B | 0.3741 | 3.394456 3.432458 3.167503 0.000675 0.082838 0.001491 | 3.394456 3.432457 3.167503 -0.000675 0.082838 -0.001491 |
| 233.1 | A | 0.2769 | 3.394676 3.432296 3.167508 0.000000 0.082560 0.000000 | 3.394246 3.432151 3.167382 0.000000 0.083145 0.000000 |
| 234.0 | A | 0.3032 | 3.393013 3.433554 3.167145 0.000000 0.082096 0.000000 | 3.395490 3.431350 3.167769 0.000000 0.083737 0.000000 |
| 234.4 | B | 0.2791 | 3.394326 3.432421 3.167446 -0.000400 0.082897 -0.000046 | 3.394326 3.432421 3.167446 0.000400 0.082897 0.000046 |
| 237.3 | B | 0.4221 | 3.394459 3.432576 3.167612 -0.000971 0.082937 -0.002849 | 3.394460 3.432576 3.167612 0.000971 0.082937 0.002849 |
| 238.0 | A | 0.2804 | 3.393963 3.431723 3.167333 0.000000 0.081734 0.000000 | 3.394842 3.432990 3.167594 0.000000 0.084195 0.000000 |
| 244.8 | A | 0.3500 | 3.396301 3.435211 3.166804 0.000000 0.083682 0.000000 | 3.392535 3.429929 3.168299 0.000000 0.082109 0.000000 |
| 251.3 | B | 0.3134 | 3.394310 3.432509 3.167530 -0.001861 0.082933 0.000529 | 3.394311 3.432509 3.167531 0.001861 0.082933 -0.000529 |
| 253.4 | A | 0.3247 | 3.395579 3.432793 3.167718 0.000000 0.083128 0.000000 | 3.393291 3.431950 3.167333 0.000000 0.082722 0.000000 |
| 271.3 | A | 0.2662 | 3.394143 3.431011 3.166534 0.000000 0.082746 0.000000 | 3.394450 3.433972 3.168449 0.000000 0.083095 0.000000 |
| 285.9 | B | 0.3499 | 3.394473 3.432875 3.167561 0.000875 0.082901 -0.000267 | 3.394473 3.432874 3.167561 -0.000875 0.082901 0.000267 |
| 300.3 | B | 0.3427 | 3.394805 3.432601 3.167607 -0.000032 0.082926 -0.000957 | 3.394805 3.432600 3.167607 0.000032 0.082926 0.000957 |
| 321.8 | B | 0.3716 | 3.394653 3.432718 3.168049 -0.001618 0.082978 -0.001096 | 3.394653 3.432718 3.168049 0.001618 0.082978 0.001096 |
| 341.3 | A | 0.3131 | 3.399043 3.425887 3.167590 0.000000 0.084515 0.000000 | 3.389932 3.439164 3.167292 0.000000 0.081338 0.000000 |
| 344.0 | A | 0.2314 | 3.392329 3.435676 3.167515 0.000000 0.084366 0.000000 | 3.395871 3.429054 3.167095 0.000000 0.081478 0.000000 |
| 353.7 | B | 0.4123 | 3.394112 3.432758 3.167305 0.000049 0.083011 -0.009833 | 3.394112 3.432758 3.167305 -0.000049 0.083011 0.009833 |
| 355.0 | B | 0.4212 | 3.394087 3.432834 3.167328 0.002080 0.083013 0.006447 | 3.394087 3.432834 3.167328 -0.002080 0.083013 -0.006447 |
| 355.4 | A | 0.3039 | 3.394421 3.433862 3.166973 0.000000 0.079843 0.000000 | 3.394419 3.431305 3.168268 0.000000 0.086171 0.000000 |
| 359.2 | A | 0.3056 | 3.395094 3.431767 3.166969 0.000000 0.081060 0.000000 | 3.393551 3.433320 3.168150 0.000000 0.084931 0.000000 |
| 362.0 | B | 0.3211 | 3.394547 3.432710 3.167714 0.000857 0.083034 -0.001880 | 3.394547 3.432710 3.167714 -0.000857 0.083034 0.001880 |
| 369.4 | A | 0.2628 | 3.393775 3.431721 3.166136 0.000000 0.084386 0.000000 | 3.394334 3.433177 3.168575 0.000000 0.081500 0.000000 |
| 378.2 | A | 0.4223 | 3.394965 3.432510 3.167467 0.000000 0.083187 0.000000 | 3.394088 3.433326 3.168078 0.000000 0.082924 0.000000 |
| 378.2 | B | 0.4678 | 3.394976 3.433316 3.168175 -0.007948 0.083150 -0.004237 | 3.394975 3.433316 3.168175 0.007948 0.083150 0.004237 |
| 379.2 | B | 0.2981 | 3.394664 3.432597 3.167551 -0.001209 0.082903 0.006244 | 3.394664 3.432597 3.167551 0.001209 0.082903 -0.006244 |
| 381.0 | A | 0.3479 | 3.394279 3.432811 3.168491 0.000000 0.082485 0.000000 | 3.394298 3.432571 3.166694 0.000000 0.083545 0.000000 |
| 383.3 | A | 0.3894 | 3.391266 3.430683 3.168709 0.000000 0.081738 0.000000 | 3.398624 3.435001 3.167065 0.000000 0.084351 0.000000 |
| 384.4 | A | 0.4214 | 3.391416 3.431433 3.171838 0.000000 0.080026 0.000000 | 3.398337 3.434523 3.163853 0.000000 0.085936 0.000000 |
| 386.6 | B | 0.4291 | 3.395159 3.432932 3.168103 -0.002067 0.083074 -0.002048 | 3.395159 3.432933 3.168103 0.002067 0.083074 0.002048 |
| 388.5 | B | 0.3908 | 3.394829 3.433014 3.167920 0.002153 0.083103 0.002427 | 3.394828 3.433014 3.167921 -0.002153 0.083103 -0.002427 |
| 388.9 | A | 0.4640 | 3.393912 3.431467 3.168456 0.000000 0.083732 0.000000 | 3.395451 3.433938 3.167246 0.000000 0.082392 0.000000 |
| 390.1 | B | 0.4197 | 3.394848 3.433297 3.167933 0.000743 0.083000 -0.002155 | 3.394848 3.433296 3.167933 -0.000743 0.083000 0.002155 |
| 395.1 | A | 0.3144 | 3.395348 3.430924 3.166661 0.000000 0.082509 0.000000 | 3.392716 3.432889 3.167796 0.000000 0.083272 0.000000 |
| 396.3 | B | 0.4659 | 3.394602 3.432649 3.167857 -0.000131 0.083014 0.001023 | 3.394602 3.432649 3.167857 0.000131 0.083014 -0.001023 |
| 398.8 | A | 0.4070 | 3.395896 3.431599 3.167083 0.000000 0.083302 0.000000 | 3.394038 3.434374 3.168548 0.000000 0.082541 0.000000 |
| 401.9 | B | 0.2953 | 3.394095 3.431981 3.167263 -0.000164 0.082900 0.000061 | 3.394094 3.431981 3.167263 0.000164 0.082900 -0.000061 |
| 428.7 | A | 0.4309 | 3.394809 3.433049 3.167784 0.000000 0.083382 0.000000 | 3.395364 3.433969 3.168511 0.000000 0.082858 0.000000 |
| 431.6 | B | 0.5133 | 3.395505 3.433901 3.168612 0.004345 0.083113 0.000956 | 3.395505 3.433900 3.168612 -0.004345 0.083113 -0.000956 |
| 432.9 | A | 0.4407 | 3.389308 3.432396 3.167485 0.000000 0.085767 0.000000 | 3.400933 3.434591 3.169161 0.000000 0.080558 0.000000 |
| 440.2 | B | 0.3448 | 3.394828 3.433176 3.167841 0.000084 0.083045 -0.000791 | 3.394827 3.433177 3.167841 -0.000084 0.083045 0.000791 |
| 441.8 | B | 0.4401 | 3.395553 3.433414 3.168291 -0.002220 0.082911 0.004127 | 3.395553 3.433415 3.168291 0.002220 0.082911 -0.004127 |
| 442.7 | A | 0.3590 | 3.396327 3.431376 3.166143 0.000000 0.084344 0.000000 | 3.393787 3.434686 3.169766 0.000000 0.081342 0.000000 |
| 448.5 | B | 0.3674 | 3.394969 3.433327 3.167930 -0.001253 0.082805 0.001630 | 3.394968 3.433329 3.167930 0.001253 0.082805 -0.001630 |
| 449.3 | A | 0.3539 | 3.394492 3.433758 3.168929 0.000000 0.082312 0.000000 | 3.395395 3.432598 3.166891 0.000000 0.083323 0.000000 |
| 518.2 | B | 0.2483 | 3.394168 3.433196 3.167438 0.000086 0.082922 -0.000433 | 3.394168 3.433196 3.167438 -0.000086 0.082922 0.000433 |
| 551.2 | A | 0.2527 | 3.394793 3.431942 3.165223 0.000000 0.083283 0.000000 | 3.395696 3.432705 3.169701 0.000000 0.082507 0.000000 |
| 580.8 | B | 0.3280 | 3.395851 3.433777 3.167587 0.000072 0.082927 0.000867 | 3.395851 3.433777 3.167587 -0.000072 0.082927 -0.000867 |
| 682.2 | A | 0.2966 | 3.394934 3.431658 3.168128 0.000000 0.082746 0.000000 | 3.393784 3.433113 3.168018 0.000000 0.083367 0.000000 |
| 684.3 | B | 0.3051 | 3.394419 3.432413 3.168089 -0.002223 0.083067 -0.001477 | 3.394418 3.432414 3.168089 0.002223 0.083067 0.001477 |
| 693.8 | B | 0.3501 | 3.394480 3.433641 3.168137 0.000351 0.082982 0.003122 | 3.394480 3.433641 3.168137 -0.000351 0.082982 -0.003122 |
| 695.9 | A | 0.2834 | 3.394451 3.432939 3.168608 0.000000 0.083066 0.000000 | 3.394450 3.432033 3.167431 0.000000 0.082968 0.000000 |
| 709.5 | A | 0.3643 | 3.387520 3.452387 3.168117 0.000000 0.079319 0.000000 | 3.402695 3.416034 3.168040 0.000000 0.086662 0.000000 |
| 716.8 | B | 0.3240 | 3.395068 3.433203 3.168239 -0.000443 0.083080 0.000798 | 3.395068 3.433202 3.168239 0.000443 0.083080 -0.000798 |
| 721.5 | B | 0.2958 | 3.394819 3.433005 3.168156 -0.000185 0.083044 -0.000109 | 3.394819 3.433005 3.168156 0.000185 0.083044 0.000109 |
| 723.4 | B | 0.3415 | 3.395215 3.433495 3.167874 0.000937 0.083032 -0.002002 | 3.395215 3.433495 3.167874 -0.000937 0.083032 0.002002 |
| 727.8 | A | 0.2814 | 3.400540 3.411753 3.174913 0.000000 0.083627 0.000000 | 3.388841 3.454954 3.160498 0.000000 0.082270 0.000000 |
| 734.4 | A | 0.2600 | 3.406174 3.427939 3.167117 0.000000 0.083263 0.000000 | 3.384063 3.437363 3.168077 0.000000 0.082680 0.000000 |
| 740.8 | B | 0.3986 | 3.394954 3.434662 3.168212 0.004684 0.083017 -0.000674 | 3.394954 3.434663 3.168212 -0.004684 0.083017 0.000674 |
| 741.7 | B | 0.3880 | 3.396240 3.433158 3.168202 0.001391 0.083065 0.000602 | 3.396240 3.433158 3.168202 -0.001391 0.083065 -0.000602 |
| 746.3 | A | 0.3457 | 3.419839 3.448716 3.152171 0.000000 0.081437 0.000000 | 3.371091 3.417346 3.184890 0.000000 0.084602 0.000000 |
| 750.4 | A | 0.3721 | 3.387787 3.436050 3.179018 0.000000 0.086031 0.000000 | 3.402521 3.431367 3.157645 0.000000 0.080019 0.000000 |
| 756.0 | A | 0.3085 | 3.398907 3.432591 3.162271 0.000000 0.082056 0.000000 | 3.390450 3.433537 3.173283 0.000000 0.083748 0.000000 |
| 769.3 | B | 0.3525 | 3.394636 3.433296 3.167770 -0.000378 0.082909 -0.000607 | 3.394636 3.433296 3.167770 0.000378 0.082909 0.000607 |
| 795.8 | B | 0.4126 | 3.396099 3.434485 3.168924 0.002100 0.083012 0.000835 | 3.396098 3.434485 3.168924 -0.002100 0.083012 -0.000835 |
| 807.0 | A | 0.3709 | 3.369189 3.403312 3.137858 0.000000 0.074699 0.000000 | 3.421973 3.464208 3.200394 0.000000 0.091557 0.000000 |
| 812.3 | A | 0.3259 | 3.386731 3.421838 3.158656 0.000000 0.080318 0.000000 | 3.403722 3.445097 3.178151 0.000000 0.085534 0.000000 |
| 820.0 | B | 0.4026 | 3.395829 3.434205 3.168608 -0.000588 0.082916 0.000459 | 3.395829 3.434205 3.168608 0.000588 0.082916 -0.000459 |
| 825.3 | B | 0.3174 | 3.395151 3.433068 3.168235 -0.000960 0.082900 0.001897 | 3.395151 3.433068 3.168235 0.000960 0.082900 -0.001897 |
| 827.1 | B | 0.2918 | 3.395283 3.432859 3.167985 -0.002875 0.082837 0.003175 | 3.395284 3.432857 3.167985 0.002875 0.082837 -0.003175 |
| 827.4 | A | 0.3926 | 3.399181 3.438490 3.171277 0.000000 0.082414 0.000000 | 3.392291 3.429009 3.165493 0.000000 0.083250 0.000000 |
| 830.3 | A | 0.3060 | 3.412580 3.436928 3.174837 0.000000 0.079398 0.000000 | 3.378255 3.428439 3.161677 0.000000 0.086461 0.000000 |

So the Raman tensors, in Å²/√amu, are as follows, with one for each partner of a degenerate mode.

| cm⁻¹ | Symmetry | xx | yy | zz | yz | xz | xy |
| --- | --- | --- | --- | --- | --- | --- | --- |
| 36.3 | A | 0.004 | -0.032 | 0.035 | 0.000 | 0.003 | 0.000 |
| 47.3 | B | 0.000 | 0.000 | 0.000 | 0.100 | 0.000 | 0.035 |
| 50.8 | A | -0.138 | 0.072 | -0.224 | 0.000 | -0.076 | 0.000 |
| 54.1 | B | 0.000 | 0.000 | 0.000 | -0.145 | 0.000 | -0.046 |
| 56.3 | A | -0.076 | 0.022 | -0.109 | 0.000 | -0.016 | 0.000 |
| 58.1 | B | 0.000 | 0.000 | 0.000 | 0.028 | 0.000 | 0.000 |
| 58.3 | A | -0.173 | -0.138 | -0.008 | 0.000 | 0.008 | 0.000 |
| 60.7 | B | 0.000 | 0.000 | 0.000 | 0.008 | 0.000 | 0.030 |
| 64.8 | A | -0.022 | -0.079 | -0.039 | 0.000 | 0.013 | 0.000 |
| 65.9 | A | -0.095 | 0.051 | -0.150 | 0.000 | 0.077 | 0.000 |
| 67.0 | A | -0.014 | 0.085 | 0.029 | 0.000 | 0.007 | 0.000 |
| 68.0 | B | 0.000 | 0.000 | 0.000 | -0.010 | 0.000 | 0.009 |
| 69.0 | B | 0.000 | 0.000 | 0.000 | -0.052 | 0.000 | -0.064 |
| 73.3 | A | -0.074 | -0.115 | -0.152 | 0.000 | 0.031 | 0.000 |
| 74.4 | A | -0.028 | -0.017 | -0.129 | 0.000 | 0.025 | 0.000 |
| 74.9 | B | 0.000 | 0.000 | 0.000 | 0.045 | 0.000 | 0.049 |
| 78.2 | A | -0.112 | 0.126 | -0.544 | 0.000 | 0.097 | 0.000 |
| 78.4 | B | 0.000 | 0.000 | 0.000 | 0.063 | 0.000 | 0.062 |
| 80.2 | B | 0.000 | 0.000 | 0.000 | 0.044 | 0.000 | 0.000 |
| 82.5 | A | -0.155 | 0.148 | 0.029 | 0.000 | -0.052 | 0.000 |
| 82.9 | B | 0.000 | 0.000 | 0.000 | 0.072 | 0.000 | 0.024 |
| 83.4 | A | 0.032 | 0.000 | -0.054 | 0.000 | 0.094 | 0.000 |
| 85.4 | B | 0.000 | 0.000 | 0.000 | -0.081 | 0.000 | 0.055 |
| 87.5 | A | -0.069 | -0.110 | -0.190 | 0.000 | -0.102 | 0.000 |
| 88.2 | B | 0.000 | 0.000 | 0.000 | -0.047 | 0.000 | -0.037 |
| 90.9 | B | 0.000 | 0.000 | 0.000 | -0.048 | 0.000 | -0.005 |
| 91.2 | A | 0.329 | 0.315 | 0.663 | 0.000 | -0.003 | 0.000 |
| 93.1 | A | -0.250 | -0.050 | -0.485 | 0.000 | -0.140 | 0.000 |
| 95.8 | B | 0.000 | 0.000 | 0.000 | -0.044 | 0.000 | -0.055 |
| 97.5 | A | -0.260 | 0.035 | -0.098 | 0.000 | -0.159 | 0.000 |
| 98.7 | B | 0.000 | 0.000 | 0.000 | -0.008 | 0.000 | 0.019 |
| 99.7 | A | 0.176 | 0.012 | -0.209 | 0.000 | -0.086 | 0.000 |
| 101.8 | B | 0.000 | 0.000 | 0.000 | -0.030 | 0.000 | -0.046 |
| 103.9 | A | 0.104 | 0.047 | 0.050 | 0.000 | -0.038 | 0.000 |
| 104.8 | B | 0.000 | 0.000 | 0.000 | 0.080 | 0.000 | 0.146 |
| 107.5 | A | 0.289 | -0.368 | -0.021 | 0.000 | 0.047 | 0.000 |
| 109.3 | A | 0.119 | 0.009 | 0.016 | 0.000 | 0.041 | 0.000 |
| 109.9 | B | 0.000 | 0.000 | 0.000 | -0.076 | 0.000 | -0.037 |
| 111.8 | A | -0.165 | 0.186 | -0.034 | 0.000 | -0.043 | 0.000 |
| 116.4 | A | 0.289 | 0.045 | -0.157 | 0.000 | -0.036 | 0.000 |
| 117.1 | B | 0.000 | 0.000 | 0.000 | -0.124 | 0.000 | -0.016 |
| 118.3 | B | 0.000 | 0.000 | 0.000 | -0.043 | 0.000 | -0.005 |
| 119.0 | A | 0.299 | -0.026 | -0.095 | 0.000 | 0.053 | 0.000 |
| 125.7 | B | 0.000 | 0.000 | 0.000 | 0.245 | 0.000 | 0.018 |
| 126.0 | A | -0.339 | 0.164 | -0.248 | 0.000 | -0.082 | 0.000 |
| 129.2 | A | -0.632 | 0.029 | -0.189 | 0.000 | -0.226 | 0.000 |
| 131.6 | A | -0.097 | 0.056 | -0.038 | 0.000 | 0.049 | 0.000 |
| 134.5 | B | 0.000 | 0.000 | 0.000 | 0.063 | 0.000 | -0.064 |
| 136.2 | A | 0.181 | 0.161 | 0.246 | 0.000 | 0.066 | 0.000 |
| 137.2 | B | 0.000 | 0.000 | 0.000 | 0.180 | 0.000 | -0.056 |
| 138.8 | B | 0.000 | 0.000 | 0.000 | -0.012 | 0.000 | 0.039 |
| 142.4 | A | -0.041 | 0.065 | 0.245 | 0.000 | 0.113 | 0.000 |
| 143.6 | B | 0.000 | 0.000 | 0.000 | 0.147 | 0.000 | 0.213 |
| 144.3 | A | -0.052 | 0.024 | 0.120 | 0.000 | 0.074 | 0.000 |
| 145.3 | B | 0.000 | 0.000 | 0.000 | 0.165 | 0.000 | -0.181 |
| 148.0 | B | 0.000 | 0.000 | 0.000 | 0.105 | 0.000 | 0.290 |
| 150.5 | A | 0.499 | 0.166 | 0.396 | 0.000 | -0.083 | 0.000 |
| 151.9 | B | 0.000 | 0.000 | 0.000 | -0.058 | 0.000 | 0.025 |
| 153.0 | A | 0.534 | -0.086 | 0.538 | 0.000 | -0.036 | 0.000 |
| 154.1 | A | 0.313 | 0.300 | 0.031 | 0.000 | -0.088 | 0.000 |
| 156.8 | B | 0.000 | 0.000 | 0.000 | 0.160 | 0.000 | 0.046 |
| 157.4 | B | 0.000 | 0.000 | 0.000 | 0.070 | 0.000 | 0.012 |
| 160.9 | A | -0.075 | 0.151 | -0.072 | 0.000 | 0.078 | 0.000 |
| 161.9 | B | 0.000 | 0.000 | 0.000 | -0.094 | 0.000 | 0.030 |
| 162.5 | A | -0.136 | -0.583 | -0.056 | 0.000 | 0.075 | 0.000 |
| 165.4 | B | 0.000 | 0.000 | 0.000 | -0.065 | 0.000 | 0.070 |
| 166.3 | A | -0.145 | -0.098 | 0.002 | 0.000 | 0.023 | 0.000 |
| 167.0 | B | 0.000 | 0.000 | 0.000 | -0.129 | 0.000 | 0.204 |
| 171.5 | B | 0.000 | 0.000 | 0.000 | 0.155 | 0.000 | -0.112 |
| 173.3 | A | 0.100 | 0.404 | -0.374 | 0.000 | 0.039 | 0.000 |
| 174.9 | B | 0.000 | 0.000 | 0.000 | -0.445 | 0.000 | 0.398 |
| 179.6 | B | 0.000 | 0.000 | 0.000 | 0.014 | 0.000 | -0.023 |
| 184.7 | B | 0.000 | 0.000 | 0.000 | 0.034 | 0.000 | 0.283 |
| 184.8 | A | 0.479 | -0.001 | -0.823 | 0.000 | 0.246 | 0.000 |
| 187.0 | A | -0.369 | -0.329 | 0.572 | 0.000 | -0.167 | 0.000 |
| 189.3 | A | 0.740 | 0.212 | -0.672 | 0.000 | -0.345 | 0.000 |
| 191.8 | B | 0.000 | 0.000 | 0.000 | -0.143 | 0.000 | -0.147 |
| 195.4 | A | -0.252 | 0.240 | -0.093 | 0.000 | 0.311 | 0.000 |
| 201.1 | A | 0.257 | 0.159 | -0.303 | 0.000 | 0.034 | 0.000 |
| 201.3 | B | 0.000 | 0.000 | 0.000 | -0.179 | 0.000 | -0.081 |
| 202.5 | A | -0.148 | -0.181 | -0.004 | 0.000 | 0.050 | 0.000 |
| 206.7 | B | 0.000 | 0.000 | 0.000 | -0.029 | 0.000 | 0.238 |
| 206.9 | A | 0.002 | -0.057 | 0.081 | 0.000 | 0.082 | 0.000 |
| 212.2 | B | 0.000 | 0.000 | 0.000 | 0.126 | 0.000 | 0.085 |
| 215.1 | B | 0.000 | 0.000 | 0.000 | -0.260 | 0.000 | -0.186 |
| 216.9 | B | 0.000 | 0.000 | 0.000 | -0.109 | 0.000 | -0.222 |
| 219.8 | A | -0.248 | -0.366 | 0.166 | 0.000 | 0.253 | 0.000 |
| 222.0 | B | 0.000 | 0.000 | 0.000 | 0.411 | 0.000 | 0.095 |
| 226.3 | A | 0.400 | 0.003 | -0.048 | 0.000 | 0.410 | 0.000 |
| 227.6 | B | 0.000 | 0.000 | 0.000 | 0.136 | 0.000 | 0.300 |
| 233.1 | A | 0.058 | 0.020 | 0.017 | 0.000 | -0.080 | 0.000 |
| 234.0 | A | -0.307 | 0.273 | -0.077 | 0.000 | -0.204 | 0.000 |
| 234.4 | B | 0.000 | 0.000 | 0.000 | -0.108 | 0.000 | -0.013 |
| 237.3 | B | 0.000 | 0.000 | 0.000 | -0.173 | 0.000 | -0.508 |
| 238.0 | A | -0.118 | -0.170 | -0.035 | 0.000 | -0.330 | 0.000 |
| 244.8 | A | 0.405 | 0.568 | -0.161 | 0.000 | 0.169 | 0.000 |
| 251.3 | B | 0.000 | 0.000 | 0.000 | -0.447 | 0.000 | 0.127 |
| 253.4 | A | 0.265 | 0.098 | 0.045 | 0.000 | 0.047 | 0.000 |
| 271.3 | A | -0.043 | -0.418 | -0.271 | 0.000 | -0.049 | 0.000 |
| 285.9 | B | 0.000 | 0.000 | 0.000 | 0.188 | 0.000 | -0.058 |
| 300.3 | B | 0.000 | 0.000 | 0.000 | -0.007 | 0.000 | -0.210 |
| 321.8 | B | 0.000 | 0.000 | 0.000 | -0.328 | 0.000 | -0.221 |
| 341.3 | A | 1.095 | -1.596 | 0.036 | 0.000 | 0.382 | 0.000 |
| 344.0 | A | -0.576 | 1.077 | 0.068 | 0.000 | 0.470 | 0.000 |
| 353.7 | B | 0.000 | 0.000 | 0.000 | 0.009 | 0.000 | -1.794 |
| 355.0 | B | 0.000 | 0.000 | 0.000 | 0.372 | 0.000 | 1.152 |
| 355.4 | A | 0.000 | 0.317 | -0.160 | 0.000 | -0.783 | 0.000 |
| 359.2 | A | 0.190 | -0.191 | -0.145 | 0.000 | -0.477 | 0.000 |
| 362.0 | B | 0.000 | 0.000 | 0.000 | 0.201 | 0.000 | -0.441 |
| 369.4 | A | -0.080 | -0.208 | -0.349 | 0.000 | 0.413 | 0.000 |
| 378.2 | A | 0.078 | -0.073 | -0.054 | 0.000 | 0.023 | 0.000 |
| 378.2 | B | 0.000 | 0.000 | 0.000 | -1.278 | 0.000 | -0.681 |
| 379.2 | B | 0.000 | 0.000 | 0.000 | -0.305 | 0.000 | 1.576 |
| 381.0 | A | -0.002 | 0.026 | 0.194 | 0.000 | -0.115 | 0.000 |
| 383.3 | A | -0.711 | -0.417 | 0.159 | 0.000 | -0.252 | 0.000 |
| 384.4 | A | -0.618 | -0.276 | 0.713 | 0.000 | -0.528 | 0.000 |
| 386.6 | B | 0.000 | 0.000 | 0.000 | -0.362 | 0.000 | -0.359 |
| 388.5 | B | 0.000 | 0.000 | 0.000 | 0.415 | 0.000 | 0.467 |
| 388.9 | A | -0.125 | -0.200 | 0.098 | 0.000 | 0.109 | 0.000 |
| 390.1 | B | 0.000 | 0.000 | 0.000 | 0.133 | 0.000 | -0.386 |
| 395.1 | A | 0.315 | -0.235 | -0.136 | 0.000 | -0.091 | 0.000 |
| 396.3 | B | 0.000 | 0.000 | 0.000 | -0.021 | 0.000 | 0.165 |
| 398.8 | A | 0.172 | -0.256 | -0.135 | 0.000 | 0.070 | 0.000 |
| 401.9 | B | 0.000 | 0.000 | 0.000 | -0.042 | 0.000 | 0.015 |
| 428.7 | A | -0.048 | -0.080 | -0.063 | 0.000 | 0.046 | 0.000 |
| 431.6 | B | 0.000 | 0.000 | 0.000 | 0.637 | 0.000 | 0.140 |
| 432.9 | A | -0.992 | -0.187 | -0.143 | 0.000 | 0.445 | 0.000 |
| 440.2 | B | 0.000 | 0.000 | 0.000 | 0.018 | 0.000 | -0.172 |
| 441.8 | B | 0.000 | 0.000 | 0.000 | -0.380 | 0.000 | 0.705 |
| 442.7 | A | 0.266 | -0.347 | -0.380 | 0.000 | 0.314 | 0.000 |
| 448.5 | B | 0.000 | 0.000 | 0.000 | -0.257 | 0.000 | 0.334 |
| 449.3 | A | -0.096 | 0.123 | 0.217 | 0.000 | -0.107 | 0.000 |
| 518.2 | B | 0.000 | 0.000 | 0.000 | 0.026 | 0.000 | -0.132 |
| 551.2 | A | -0.134 | -0.114 | -0.667 | 0.000 | 0.116 | 0.000 |
| 580.8 | B | 0.000 | 0.000 | 0.000 | 0.017 | 0.000 | 0.199 |
| 682.2 | A | 0.146 | -0.185 | 0.014 | 0.000 | -0.079 | 0.000 |
| 684.3 | B | 0.000 | 0.000 | 0.000 | -0.548 | 0.000 | -0.364 |
| 693.8 | B | 0.000 | 0.000 | 0.000 | 0.076 | 0.000 | 0.671 |
| 695.9 | A | 0.000 | 0.120 | 0.156 | 0.000 | 0.013 | 0.000 |
| 709.5 | A | -1.567 | 3.754 | 0.008 | 0.000 | -0.758 | 0.000 |
| 716.8 | B | 0.000 | 0.000 | 0.000 | -0.103 | 0.000 | 0.185 |
| 721.5 | B | 0.000 | 0.000 | 0.000 | -0.047 | 0.000 | -0.028 |
| 723.4 | B | 0.000 | 0.000 | 0.000 | 0.206 | 0.000 | -0.441 |
| 727.8 | A | 1.564 | -5.776 | 1.927 | 0.000 | 0.181 | 0.000 |
| 734.4 | A | 3.199 | -1.363 | -0.139 | 0.000 | 0.084 | 0.000 |
| 740.8 | B | 0.000 | 0.000 | 0.000 | 0.884 | 0.000 | -0.127 |
| 741.7 | B | 0.000 | 0.000 | 0.000 | 0.270 | 0.000 | 0.117 |
| 746.3 | A | 5.305 | 3.414 | -3.561 | 0.000 | -0.344 | 0.000 |
| 750.4 | A | -1.490 | 0.473 | 2.161 | 0.000 | 0.608 | 0.000 |
| 756.0 | A | 1.031 | -0.115 | -1.343 | 0.000 | -0.206 | 0.000 |
| 769.3 | B | 0.000 | 0.000 | 0.000 | -0.081 | 0.000 | -0.129 |
| 795.8 | B | 0.000 | 0.000 | 0.000 | 0.383 | 0.000 | 0.152 |
| 807.0 | A | -5.354 | -6.177 | -6.343 | 0.000 | -1.710 | 0.000 |
| 812.3 | A | -1.961 | -2.685 | -2.250 | 0.000 | -0.602 | 0.000 |
| 820.0 | B | 0.000 | 0.000 | 0.000 | -0.110 | 0.000 | 0.086 |
| 825.3 | B | 0.000 | 0.000 | 0.000 | -0.228 | 0.000 | 0.450 |
| 827.1 | B | 0.000 | 0.000 | 0.000 | -0.741 | 0.000 | 0.819 |
| 827.4 | A | 0.660 | 0.908 | 0.554 | 0.000 | -0.080 | 0.000 |
| 830.3 | A | 4.221 | 1.044 | 1.618 | 0.000 | -0.868 | 0.000 |

### The lines of a powder

A powder sees only a tensor's mean a and its anisotropy γ, summed in squares over any partners. The activity, here for each primitive cell, is 45a² + 7γ², and the depolarisation ratio is 3γ²/(45a² + 4γ²), which is 0.75 unless the mode keeps the whole symmetry. For the strongest line, at 807 cm⁻¹ (A), a² = 35.4961 and γ² = 9.6129 Å⁴/amu, so 45a² + 7γ² = 1664.61. A line's area is the activity times (ν₀ − ν)⁴ (n + 1)/ν, where ν₀ is the laser's 18,797 cm⁻¹ and n is the mode's occupation, here 0.021 at 300 K. These modes include polar ones. Light that is sent straight back makes a wave along its own path, whose field mixes those modes and moves some of their scattering to other frequencies. So the waves were found for 300 directions, and each one's scattering was shared among the modes that it is made of, with a weight of 1/(1 + (Δ/15 cm⁻¹)⁴) for its distance Δ from each. That usually lowers a polar line's activity, and mixing can raise it. The depolarisation ratios are those of the plain tensors. For this line the activity that is seen becomes 1268.99. As the share of the light that is sent straight back, this line's is 104 × 10⁻⁹ per cm and steradian.

| cm⁻¹ | Symmetry | a² | γ² | Activity (Å⁴/amu) | Activity seen | Depolarisation | Area (strongest = 100) | Kinetic energy and motion |
| --- | --- | --- | --- | --- | --- | --- | --- | --- |
| 36.3 | A | 0 | 0.0034 | 0.0242 | 0.0231 | 0.74 | 0.3 | Ba 53%, O 32% |
| 47.3 | B | 0 | 0.0340 | 0.238 | 0.255 | 0.75 | 2.0 | Ba 48%, O 24%, Eu 19% |
| 50.8 | A | 0.0094 | 0.0868 | 1.03 | 1.04 | 0.34 | 6.9 | Ba 51%, Se 28%, O 19% |
| 54.1 | B | 0 | 0.0696 | 0.488 | 0.468 | 0.75 | 2.8 | Ba 64%, Se 21% |
| 56.3 | A | 0.0029 | 0.0148 | 0.236 | 0.204 | 0.23 | 1.1 | Ba 65%, O 16% |
| 58.1 | B | 0 | 0.0023 | 0.0160 | 0.0800 | 0.75 | 0.4 | Ba 72% |
| 58.3 | A | 0.0113 | 0.0228 | 0.670 | 0.651 | 0.11 | 3.4 | Ba 55%, Se 18%, O 18% |
| 60.7 | B | 0 | 0.0029 | 0.0206 | 0.0238 | 0.75 | 0.1 | Ba 57%, O 28% |
| 64.8 | A | 0.0022 | 0.0030 | 0.119 | 0.106 | 0.08 | 0.4 | Ba 81% |
| 65.9 | A | 0.0042 | 0.0501 | 0.538 | 0.538 | 0.39 | 2.2 | Ba 76% |
| 67.0 | A | 0.0011 | 0.0075 | 0.103 | 0.106 | 0.28 | 0.4 | Ba 78% |
| 68.0 | B | 0 | 0.0005 | 0.0038 | 0.0058 | 0.75 | 0.0 | Ba 79% |
| 69.0 | B | 0 | 0.0205 | 0.143 | 0.149 | 0.75 | 0.6 | Ba 79% |
| 73.3 | A | 0.0129 | 0.0074 | 0.633 | 0.767 | 0.04 | 2.6 | Ba 72% |
| 74.4 | A | 0.0034 | 0.0133 | 0.246 | 0.282 | 0.19 | 0.9 | Ba 61%, O 16% |
| 74.9 | B | 0 | 0.0135 | 0.0942 | 0.0897 | 0.75 | 0.3 | Ba 73% |
| 78.2 | A | 0.0311 | 0.375 | 4.02 | 3.54 | 0.39 | 10.6 | Ba 66%, O 20% |
| 78.4 | B | 0 | 0.0232 | 0.163 | 0.481 | 0.75 | 1.4 | Ba 64%, Eu 16% |
| 80.2 | B | 0 | 0.0059 | 0.0414 | 0.0441 | 0.75 | 0.1 | Ba 70% |
| 82.5 | A | 0.0001 | 0.0779 | 0.548 | 0.543 | 0.74 | 1.5 | Ba 56%, Se 21%, O 17% |
| 82.9 | B | 0 | 0.0174 | 0.121 | 0.144 | 0.75 | 0.4 | Ba 61%, O 16%, Se 15% |
| 83.4 | A | 0.0001 | 0.0323 | 0.228 | 0.228 | 0.74 | 0.6 | O 34%, Ba 28%, Se 20% |
| 85.4 | B | 0 | 0.0288 | 0.202 | 0.219 | 0.75 | 0.6 | Ba 34%, Se 30%, O 20% |
| 87.5 | A | 0.0152 | 0.0427 | 0.981 | 0.961 | 0.15 | 2.3 | Ba 48%, Se 21%, O 18% |
| 88.2 | B | 0 | 0.0108 | 0.0754 | 0.0784 | 0.75 | 0.2 | Ba 63%, Se 17% |
| 90.9 | B | 0 | 0.0071 | 0.0498 | 1.62 | 0.75 | 3.7 | O 40%, Se 35%, Ba 21%; shifts SeO₃ groups |
| 91.2 | A | 0.190 | 0.116 | 9.36 | 7.46 | 0.04 | 16.8 | Ba 66%, O 19% |
| 93.1 | A | 0.0684 | 0.201 | 4.49 | 4.61 | 0.16 | 10.0 | Ba 60%, O 21% |
| 95.8 | B | 0 | 0.0149 | 0.105 | 0.114 | 0.75 | 0.2 | Se 35%, Ba 32%, O 28%; shifts SeO₃ groups |
| 97.5 | A | 0.0115 | 0.141 | 1.51 | 1.51 | 0.39 | 3.0 | O 33%, Ba 24%, Se 22% |
| 98.7 | B | 0 | 0.0013 | 0.0088 | 0.241 | 0.75 | 0.5 | Ba 46%, Eu 22%, Se 19% |
| 99.7 | A | 0.0001 | 0.134 | 0.940 | 0.786 | 0.75 | 1.5 | Eu 30%, Se 27%, O 27% |
| 101.8 | B | 0 | 0.0088 | 0.0619 | 0.0611 | 0.75 | 0.1 | Ba 51%, O 25% |
| 103.9 | A | 0.0045 | 0.0075 | 0.254 | 0.254 | 0.10 | 0.5 | Eu 59%, Se 16% |
| 104.8 | B | 0 | 0.0833 | 0.583 | 0.561 | 0.75 | 1.0 | Ba 50%, Se 23%, O 21% |
| 107.5 | A | 0.0011 | 0.331 | 2.37 | 2.33 | 0.72 | 3.9 | Ba 45%, Eu 34%, O 16% |
| 109.3 | A | 0.0023 | 0.0163 | 0.219 | 0.224 | 0.29 | 0.4 | Eu 58%, Ba 26% |
| 109.9 | B | 0 | 0.0212 | 0.148 | 0.135 | 0.75 | 0.2 | Ba 45%, Eu 31%, O 16% |
| 111.8 | A | 0 | 0.0999 | 0.700 | 0.683 | 0.75 | 1.1 | Ba 46%, Eu 37% |
| 116.4 | A | 0.0035 | 0.153 | 1.23 | 0.982 | 0.60 | 1.4 | Eu 34%, Ba 26%, Se 25% |
| 117.1 | B | 0 | 0.0469 | 0.328 | 0.358 | 0.75 | 0.5 | Ba 39%, O 39%, Se 19% |
| 118.3 | B | 0 | 0.0055 | 0.0388 | 0.328 | 0.75 | 0.5 | Ba 37%, O 31%, Se 30% |
| 119.0 | A | 0.0035 | 0.141 | 1.14 | 1.13 | 0.59 | 1.6 | Ba 44%, Se 28%, O 22% |
| 125.7 | B | 0 | 0.181 | 1.27 | 1.59 | 0.75 | 2.0 | Ba 45%, Se 27%, O 23% |
| 126.0 | A | 0.0199 | 0.236 | 2.55 | 3.18 | 0.39 | 4.0 | Ba 33%, O 31%, Se 29% |
| 129.2 | A | 0.0698 | 0.494 | 6.60 | 4.02 | 0.29 | 4.9 | Se 42%, O 27%, Ba 27%; shifts SeO₃ groups |
| 131.6 | A | 0.0007 | 0.0252 | 0.208 | 1.49 | 0.57 | 1.7 | O 38%, Se 33%, Ba 24%; shifts SeO₃ groups |
| 134.5 | B | 0 | 0.0241 | 0.168 | 0.679 | 0.75 | 0.8 | Se 43%, O 30%, Ba 23%; shifts SeO₃ groups |
| 136.2 | A | 0.0384 | 0.0188 | 1.86 | 1.25 | 0.03 | 1.4 | O 51%, Se 26%, Ba 18% |
| 137.2 | B | 0 | 0.106 | 0.742 | 0.828 | 0.75 | 0.9 | O 40%, Se 31%, Ba 27% |
| 138.8 | B | 0 | 0.0050 | 0.0352 | 0.502 | 0.75 | 0.5 | Se 41%, O 35%, Ba 15%; shifts SeO₃ groups |
| 142.4 | A | 0.0081 | 0.101 | 1.07 | 1.14 | 0.39 | 1.2 | O 66%, Se 16% |
| 143.6 | B | 0 | 0.200 | 1.40 | 1.11 | 0.75 | 1.1 | O 44%, Se 39% |
| 144.3 | A | 0.0009 | 0.0386 | 0.312 | 0.744 | 0.59 | 0.7 | O 40%, Se 37%, Ba 21% |
| 145.3 | B | 0 | 0.180 | 1.26 | 1.42 | 0.75 | 1.4 | O 51%, Eu 24% |
| 148.0 | B | 0 | 0.285 | 1.99 | 2.03 | 0.75 | 1.9 | O 54%, Se 31% |
| 150.5 | A | 0.125 | 0.108 | 6.39 | 6.34 | 0.05 | 5.9 | O 51%, Se 31%, Ba 17% |
| 151.9 | B | 0 | 0.0120 | 0.0838 | 1.10 | 0.75 | 1.0 | O 50%, Se 32%, Ba 15%; shifts SeO₃ groups |
| 153.0 | A | 0.108 | 0.391 | 7.60 | 6.20 | 0.18 | 5.6 | O 66%, Se 19% |
| 154.1 | A | 0.0461 | 0.0990 | 2.77 | 2.55 | 0.12 | 2.3 | O 44%, Se 42% |
| 156.8 | B | 0 | 0.0831 | 0.582 | 0.466 | 0.75 | 0.4 | O 52%, Se 26% |
| 157.4 | B | 0 | 0.0150 | 0.105 | 0.387 | 0.75 | 0.3 | O 60%, Eu 21%, Ba 15% |
| 160.9 | A | 0 | 0.0685 | 0.480 | 0.480 | 0.75 | 0.4 | O 65%, Se 21% |
| 161.9 | B | 0 | 0.0290 | 0.203 | 0.719 | 0.75 | 0.6 | Eu 44%, O 28%, Ba 20% |
| 162.5 | A | 0.0667 | 0.259 | 4.82 | 4.31 | 0.19 | 3.5 | O 74% |
| 165.4 | B | 0 | 0.0271 | 0.189 | 0.171 | 0.75 | 0.1 | O 60%, Ba 23%, Se 16% |
| 166.3 | A | 0.0065 | 0.0185 | 0.420 | 0.423 | 0.15 | 0.3 | O 56%, Se 18%, Eu 15% |
| 167.0 | B | 0 | 0.175 | 1.22 | 0.671 | 0.75 | 0.5 | O 63% |
| 171.5 | B | 0 | 0.110 | 0.769 | 1.43 | 0.75 | 1.1 | O 44%, Eu 41% |
| 173.3 | A | 0.0019 | 0.466 | 3.35 | 3.24 | 0.72 | 2.4 | O 75%; turns SeO₃ groups |
| 174.9 | B | 0 | 1.07 | 7.49 | 6.04 | 0.75 | 4.3 | O 81%; turns SeO₃ groups |
| 179.6 | B | 0 | 0.0022 | 0.0154 | 0.872 | 0.75 | 0.6 | O 50%, Eu 25%, Se 20% |
| 184.7 | B | 0 | 0.244 | 1.71 | 2.51 | 0.75 | 1.7 | O 66%, Se 15%; turns SeO₃ groups |
| 184.8 | A | 0.0132 | 1.48 | 11.0 | 10.7 | 0.68 | 7.0 | O 74%; turns SeO₃ groups |
| 187.0 | A | 0.0018 | 0.934 | 6.62 | 8.49 | 0.73 | 5.5 | O 43%, Se 25%, Eu 22% |
| 189.3 | A | 0.0088 | 1.88 | 13.6 | 9.91 | 0.71 | 6.3 | O 70% |
| 191.8 | B | 0 | 0.127 | 0.888 | 1.01 | 0.75 | 0.6 | Eu 44%, O 28%, Se 16% |
| 195.4 | A | 0.0012 | 0.478 | 3.40 | 3.15 | 0.73 | 1.9 | O 62%, Eu 24% |
| 201.1 | A | 0.0014 | 0.271 | 1.96 | 1.44 | 0.71 | 0.8 | O 49%, Eu 22%, Se 21% |
| 201.3 | B | 0 | 0.116 | 0.811 | 1.12 | 0.75 | 0.6 | O 71%, Se 20%; turns SeO₃ groups |
| 202.5 | A | 0.0124 | 0.0341 | 0.796 | 0.957 | 0.15 | 0.5 | O 80%; turns SeO₃ groups |
| 206.7 | B | 0 | 0.173 | 1.21 | 1.13 | 0.75 | 0.6 | O 84%; turns SeO₃ groups |
| 206.9 | A | 0.0001 | 0.0345 | 0.245 | 0.784 | 0.73 | 0.4 | O 74%, Eu 20% |
| 212.2 | B | 0 | 0.0692 | 0.485 | 0.848 | 0.75 | 0.4 | O 84% |
| 215.1 | B | 0 | 0.306 | 2.14 | 1.44 | 0.75 | 0.7 | O 80% |
| 216.9 | B | 0 | 0.183 | 1.28 | 2.21 | 0.75 | 1.1 | O 88% |
| 219.8 | A | 0.0223 | 0.425 | 3.98 | 3.24 | 0.47 | 1.6 | O 85% |
| 222.0 | B | 0 | 0.535 | 3.75 | 3.61 | 0.75 | 1.8 | O 83% |
| 226.3 | A | 0.0140 | 0.686 | 5.43 | 4.02 | 0.61 | 1.9 | O 87%; turns SeO₃ groups |
| 227.6 | B | 0 | 0.325 | 2.28 | 2.34 | 0.75 | 1.1 | O 89% |
| 233.1 | A | 0.0010 | 0.0206 | 0.190 | 0.279 | 0.48 | 0.1 | O 92% |
| 234.0 | A | 0.0014 | 0.381 | 2.73 | 2.75 | 0.72 | 1.2 | O 85% |
| 234.4 | B | 0 | 0.0353 | 0.247 | 1.65 | 0.75 | 0.7 | O 89% |
| 237.3 | B | 0 | 0.864 | 6.05 | 3.78 | 0.75 | 1.7 | O 70%, Se 20% |
| 238.0 | A | 0.0116 | 0.341 | 2.91 | 3.50 | 0.54 | 1.5 | O 82% |
| 244.8 | A | 0.0732 | 0.524 | 6.97 | 5.29 | 0.29 | 2.2 | O 79%; turns SeO₃ groups |
| 251.3 | B | 0 | 0.647 | 4.53 | 4.43 | 0.75 | 1.8 | O 81%, Se 15% |
| 253.4 | A | 0.0184 | 0.0464 | 1.15 | 1.18 | 0.14 | 0.5 | O 82% |
| 271.3 | A | 0.0596 | 0.114 | 3.48 | 3.16 | 0.11 | 1.1 | O 90% |
| 285.9 | B | 0 | 0.116 | 0.813 | 0.899 | 0.75 | 0.3 | O 81% |
| 300.3 | B | 0 | 0.132 | 0.927 | 1.04 | 0.75 | 0.3 | O 80% |
| 321.8 | B | 0 | 0.469 | 3.28 | 2.34 | 0.75 | 0.6 | O 87% |
| 341.3 | A | 0.0240 | 5.95 | 42.7 | 41.3 | 0.72 | 10.4 | O 97% |
| 344.0 | A | 0.0360 | 2.74 | 20.8 | 21.8 | 0.65 | 5.4 | O 95%; stretches Eu–O |
| 353.7 | B | 0 | 9.65 | 67.6 | 64.9 | 0.75 | 15.5 | O 94%; stretches Eu–O |
| 355.0 | B | 0 | 4.39 | 30.7 | 29.8 | 0.75 | 7.1 | O 93%; stretches Eu–O |
| 355.4 | A | 0.0027 | 2.02 | 14.2 | 13.3 | 0.74 | 3.1 | O 89%; bends SeO₃ groups |
| 359.2 | A | 0.0024 | 0.811 | 5.79 | 6.94 | 0.73 | 1.6 | O 90%; bends SeO₃ groups |
| 362.0 | B | 0 | 0.703 | 4.92 | 5.11 | 0.75 | 1.2 | O 90%; bends SeO₃ groups |
| 369.4 | A | 0.0452 | 0.567 | 6.00 | 7.43 | 0.40 | 1.7 | O 93%; stretches Eu–O |
| 378.2 | A | 0.0003 | 0.0219 | 0.166 | 18.0 | 0.66 | 3.9 | O 91%; bends SeO₃ groups |
| 378.2 | B | 0 | 6.29 | 44.1 | 39.0 | 0.75 | 8.4 | O 88%; bends SeO₃ groups |
| 379.2 | B | 0 | 7.73 | 54.1 | 34.1 | 0.75 | 7.3 | O 93%; bends SeO₃ groups |
| 381.0 | A | 0.0053 | 0.0732 | 0.751 | 6.20 | 0.41 | 1.3 | O 91%; bends SeO₃ groups |
| 383.3 | A | 0.104 | 0.778 | 10.1 | 6.95 | 0.30 | 1.5 | O 91%; bends SeO₃ groups |
| 384.4 | A | 0.0036 | 2.27 | 16.0 | 15.3 | 0.74 | 3.2 | O 92%; bends SeO₃ groups |
| 386.6 | B | 0 | 0.782 | 5.47 | 5.27 | 0.75 | 1.1 | O 91%; bends SeO₃ groups |
| 388.5 | B | 0 | 1.17 | 8.20 | 5.60 | 0.75 | 1.2 | O 88%; bends SeO₃ groups |
| 388.9 | A | 0.0057 | 0.108 | 1.01 | 2.83 | 0.47 | 0.6 | O 93%; bends SeO₃ groups |
| 390.1 | B | 0 | 0.501 | 3.51 | 4.23 | 0.75 | 0.9 | O 92%; bends SeO₃ groups |
| 395.1 | A | 0.0003 | 0.283 | 1.99 | 2.28 | 0.74 | 0.5 | O 95%; stretches Eu–O |
| 396.3 | B | 0 | 0.0832 | 0.583 | 1.17 | 0.75 | 0.2 | O 90%; bends SeO₃ groups |
| 398.8 | A | 0.0054 | 0.161 | 1.37 | 1.25 | 0.54 | 0.3 | O 92%; bends SeO₃ groups |
| 401.9 | B | 0 | 0.0060 | 0.0418 | 0.914 | 0.75 | 0.2 | O 94%; stretches Eu–O |
| 428.7 | A | 0.0041 | 0.0070 | 0.234 | 0.256 | 0.10 | 0.0 | O 79%, Se 21%; bends SeO₃ groups |
| 431.6 | B | 0 | 1.28 | 8.93 | 7.56 | 0.75 | 1.4 | O 77%, Se 22%; bends SeO₃ groups |
| 432.9 | A | 0.194 | 1.28 | 17.7 | 12.9 | 0.28 | 2.3 | O 78%, Se 22%; bends SeO₃ groups |
| 440.2 | B | 0 | 0.0903 | 0.632 | 1.05 | 0.75 | 0.2 | O 82%, Se 18%; bends SeO₃ groups |
| 441.8 | B | 0 | 1.92 | 13.5 | 11.3 | 0.75 | 2.0 | O 80%, Se 19%; bends SeO₃ groups |
| 442.7 | A | 0.0235 | 0.694 | 5.91 | 7.39 | 0.54 | 1.3 | O 81%, Se 19%; bends SeO₃ groups |
| 448.5 | B | 0 | 0.532 | 3.72 | 3.00 | 0.75 | 0.5 | O 83%, Se 17%; bends SeO₃ groups |
| 449.3 | A | 0.0066 | 0.112 | 1.08 | 2.21 | 0.45 | 0.4 | O 82%, Se 17%; bends SeO₃ groups |
| 518.2 | B | 0 | 0.0539 | 0.378 | 0.375 | 0.75 | 0.1 | O 98%; stretches Eu–O |
| 551.2 | A | 0.0930 | 0.335 | 6.53 | 6.19 | 0.18 | 0.8 | O 98%; stretches Eu–O |
| 580.8 | B | 0 | 0.119 | 0.836 | 0.831 | 0.75 | 0.1 | O 98%; stretches Eu–O |
| 682.2 | A | 0.0001 | 0.102 | 0.714 | 0.675 | 0.74 | 0.1 | O 83%, Se 17%; stretches Se–O out of phase |
| 684.3 | B | 0 | 1.30 | 9.10 | 12.0 | 0.75 | 1.2 | O 83%, Se 17%; stretches Se–O out of phase |
| 693.8 | B | 0 | 1.37 | 9.57 | 14.7 | 0.75 | 1.4 | O 83%, Se 17%; stretches Se–O out of phase |
| 695.9 | A | 0.0085 | 0.0206 | 0.527 | 1.25 | 0.13 | 0.1 | O 83%, Se 17%; stretches Se–O out of phase |
| 709.5 | A | 0.535 | 24.1 | 193 | 152 | 0.60 | 14.1 | O 84%, Se 16%; stretches Se–O out of phase |
| 716.8 | B | 0 | 0.135 | 0.945 | 30.5 | 0.75 | 2.8 | O 85%; stretches Se–O out of phase |
| 721.5 | B | 0 | 0.0090 | 0.0631 | 11.3 | 0.75 | 1.0 | O 85%; stretches Se–O out of phase |
| 723.4 | B | 0 | 0.711 | 4.98 | 77.2 | 0.75 | 7.0 | O 83%, Se 17%; stretches Se–O out of phase |
| 727.8 | A | 0.580 | 56.8 | 423 | 313 | 0.67 | 28.1 | O 83%, Se 17%; stretches Se–O out of phase |
| 734.4 | A | 0.320 | 16.7 | 132 | 90.7 | 0.62 | 8.0 | O 82%, Se 17%; stretches Se–O out of phase |
| 740.8 | B | 0 | 2.39 | 16.8 | 62.9 | 0.75 | 5.5 | O 83%, Se 17%; stretches Se–O |
| 741.7 | B | 0 | 0.259 | 1.81 | 11.7 | 0.75 | 1.0 | O 83%, Se 17%; stretches Se–O out of phase |
| 746.3 | A | 2.96 | 65.8 | 593 | 439 | 0.50 | 38.2 | O 84%, Se 16%; stretches Se–O out of phase |
| 750.4 | A | 0.146 | 11.1 | 84.4 | 168 | 0.65 | 14.5 | O 84%, Se 16%; stretches Se–O out of phase |
| 756.0 | A | 0.0202 | 4.36 | 31.4 | 28.8 | 0.71 | 2.5 | O 81%, Se 19%; stretches Se–O out of phase |
| 769.3 | B | 0 | 0.0698 | 0.489 | 4.28 | 0.75 | 0.4 | O 81%, Se 19%; stretches Se–O out of phase |
| 795.8 | B | 0 | 0.510 | 3.57 | 195 | 0.75 | 15.7 | O 89%; stretches Se–O symmetrically |
| 807.0 | A | 35.5 | 9.61 | 1665 | 1269 | 0.02 | 100.0 | O 90%; stretches Se–O symmetrically |
| 812.3 | A | 5.28 | 1.49 | 248 | 309 | 0.02 | 24.2 | O 89%; stretches Se–O symmetrically |
| 820.0 | B | 0 | 0.0584 | 0.409 | 1.42 | 0.75 | 0.1 | O 89%; stretches Se–O symmetrically |
| 825.3 | B | 0 | 0.762 | 5.33 | 7.68 | 0.75 | 0.6 | O 88%; stretches Se–O |
| 827.1 | B | 0 | 3.66 | 25.6 | 41.2 | 0.75 | 3.1 | O 88%; stretches Se–O |
| 827.4 | A | 0.501 | 0.118 | 23.4 | 26.8 | 0.02 | 2.0 | O 89%; stretches Se–O symmetrically |
| 830.3 | A | 5.26 | 10.9 | 313 | 297 | 0.12 | 22.6 | O 87%; stretches Se–O |

The Raman tensors are static ones, which hold for a laser well below the crystal's electronic transitions. On its k-mesh, r²SCAN+rVV10+U gives a gap of 1.57 eV and a smallest direct gap of 1.68 eV. The HSE06 run for the field gives a gap of 3.15 eV on its own mesh. The laser's 2.33 eV lies within the range of these gaps, so the light may be absorbed, and the scattering may be resonant or nearly so.

These gaps are only a guide to where absorption starts, since semilocal functionals tend to make gaps too small, a k-mesh can miss the band edges, and excitons are left out. The modes' frequencies and symmetries don't depend on the laser, but the strengths are those of scattering far from resonance, and a spectrum measured with this laser may have different ones.

A band gap doesn't give the energies of any transitions within the f shell of Eu, which can lie below it. One near the laser's energy could change the lines' strengths.

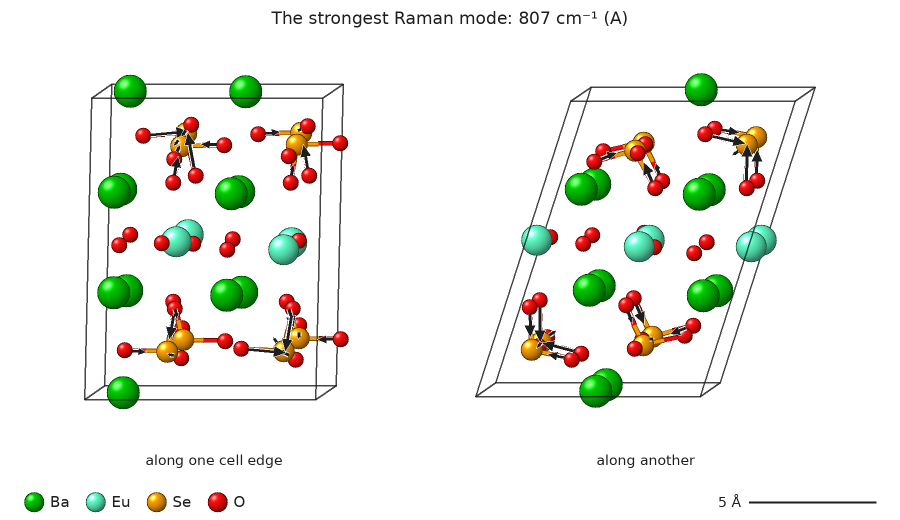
The strongest Raman mode of polymorph S1 of Ba5Eu2Se4O16, at 807 cm⁻¹ (A). Its kinetic energy and motion: O 90%; stretches Se–O symmetrically. The arrows give the atoms' displacements, much enlarged and seen along two edges of the cell. Those under 15% of the largest are left out.

With each line a Lorentzian of 6 cm⁻¹, an assumed width, the spectrum's peaks are as follows, in % of the tallest.

| cm⁻¹ | Height |
| --- | --- |
| 51 | 9.8 |
| 66 | 5.9 |
| 78 | 15.4 |
| 92 | 29.3 |
| 107 | 7.6 |
| 118 | 5.9 |
| 127 | 10.2 |
| 152 | 13.9 |
| 162 | 7.0 |
| 174 | 8.6 |
| 186 | 15.5 |
| 201 | 3.8 |
| 221 | 4.6 |
| 226 | 4.5 |
| 237 | 4.8 |
| 245 | 3.3 |
| 251 | 2.8 |
| 271 | 1.4 |
| 286 | 0.6 |
| 300 | 0.6 |
| 322 | 1.3 |
| 342 | 14.2 |
| 354 | 24.5 |
| 379 | 20.7 |
| 432 | 3.8 |
| 442 | 3.7 |
| 518 | 0.1 |
| 551 | 0.8 |
| 581 | 0.2 |
| 684 | 1.9 |
| 694 | 2.6 |
| 710 | 15.2 |
| 728 | 31.8 |
| 734 | 16.8 |
| 746 | 43.6 |
| 796 | 22.2 |
| 807 | 100.0 |
| 830 | 26.0 |

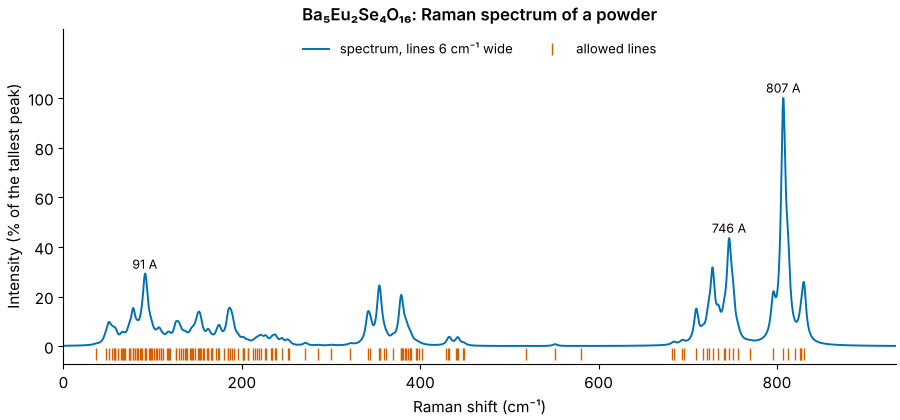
The Stokes Raman spectrum of a powder of polymorph S1 of Ba5Eu2Se4O16, for a laser at 532 nm and 300 K, with resonance left out, with an assumed width of 6 cm⁻¹. The ticks mark every real line that symmetry allows.

### Error bars

Strong modes were repeated from a mesh of 3×3×2, which returned:

| cm⁻¹ | Symmetry | Q | At +Q | At −Q |
| --- | --- | --- | --- | --- |
| 807.0 | A | 0.3709 | 3.378057 3.408686 3.138594 0.000000 0.074837 0.000000 | 3.431760 3.470284 3.201213 0.000000 0.091777 0.000000 |
| 353.7 | B | 0.4123 | 3.403386 3.438481 3.168079 0.000045 0.083186 -0.009865 | 3.403387 3.438480 3.168079 -0.000045 0.083186 0.009864 |

For the mode at 807 cm⁻¹ (A), the tensor above, which is averaged over the symmetry, has a summed square of 112.9 Å⁴/amu. Times (8πQ/V)², with V = 945.52 Å³, that is 0.01097 for the change in ε∞. The repeat gives 0.01117, which differs by 2%, rounded up. For the mode at 354 cm⁻¹ (B), the tensor above, which is averaged over the symmetry, has a summed square of 6.436 Å⁴/amu. Times (8πQ/V)², with V = 945.52 Å³, that is 0.0007732 for the change in ε∞. The repeat gives 0.0007782, which differs by 1%, rounded up. The areas are uncertain by about as much.

The error bars are numerical, and rounded up. They leave out the functional's own error, which is usually the larger, and all effects of temperature.

```
Our DFT code, HSE06 with spin, ε∞ of a frozen mode: 54 atoms (P2_1 at rest), 2×2×2 k-points, 500 eV, 9.1 min (median of 64 runs) on one NVIDIA GB200 GPU
Our DFT code, HSE06 with spin, ε∞ of a frozen mode, from a finer mesh: 54 atoms (P2_1 at rest), 3×3×2 k-points, 500 eV, 23.1 min (median of 4 runs) on one NVIDIA GB200 GPU
```

### Limits

The polarisability is the static one. Widths are assumed, and overtones and longitudinal lines are left out.

## The vibrations under pressure: polymorph S1 of Ba5Eu2Se4O16

The modes are from r²SCAN+rVV10 with a Hubbard U of 3.59 eV on Eu, in our DFT code. The log of the vibrations tells of the spins and the U.

Pressure shortens bonds and usually raises their frequencies, and a mode that falls instead may point to a coming distortion. The elastic constants and the atoms' shifts under strain, from strained cells, gave the cell and the atoms for a small pressure of each sign. Each of those cells then had its force constants calculated as the relaxed one had, by displacements of 0.015 Å in r²SCAN+rVV10 with a Hubbard U of 3.59 eV on Eu, in our DFT code.

### The squeezed cell

Its vectors, as rows in Å, are:

```
 8.8539   0.0000   0.0127
 0.0000   9.1243   0.0000
-3.8127   0.0000  11.5587
```

It returned this stress in GPa, positive in tension:

```
-0.5473   0.0000   0.0022
 0.0000  -0.5404   0.0000
 0.0022   0.0000  -0.5505
```

So its pressure is +0.5460 GPa from the relaxed cell's 0.0001, at a volume -1.20% from it. The largest force left on an atom is 8.5 meV/Å. Its displaced cells returned these forces in eV/Å, with the shifts in Å:

```
at rest
O1 -0.00105 0.00014 -0.00055
O2 -0.00041 -0.00085 0.00069
O3 0.00041 -0.00085 -0.00069
O4 0.00105 0.00014 0.00055
O5 -0.00018 -0.00082 -0.00176
O6 0.00287 0.00124 0.00087
O7 -0.00210 -0.00045 0.00080
O8 0.00012 0.00026 0.00108
O9 -0.00287 0.00124 -0.00087
O10 0.00018 -0.00082 0.00176
O11 -0.00012 0.00026 -0.00108
O12 0.00210 -0.00045 -0.00080
O13 -0.00173 0.00027 0.00077
O14 0.00173 0.00027 -0.00077
O15 -0.00123 0.00067 -0.00007
O16 0.00123 0.00067 0.00007
O17 -0.00733 -0.00246 -0.00181
O18 0.00733 -0.00246 0.00181
O19 -0.00792 -0.00237 -0.00210
O20 0.00792 -0.00237 0.00210
O21 -0.00033 0.00264 -0.00097
O22 0.00058 -0.00265 -0.00094
O23 -0.00058 -0.00265 0.00094
O24 0.00033 0.00264 0.00097
O25 0.00146 0.00187 0.00040
O26 0.00095 -0.00371 -0.00048
O27 -0.00095 -0.00371 0.00048
O28 -0.00146 0.00187 -0.00040
O29 -0.00022 -0.00001 -0.00004
O30 0.00098 0.00034 0.00111
O31 0.00022 -0.00001 0.00004
O32 -0.00098 0.00034 -0.00111
Se1 0.00781 0.00001 -0.00158
Se2 0.00029 0.00171 0.00084
Se3 0.00060 0.00353 -0.00335
Se4 -0.00705 -0.00186 0.00101
Se5 -0.00029 0.00171 -0.00084
Se6 -0.00781 0.00001 0.00158
Se7 0.00705 -0.00186 -0.00101
Se8 -0.00060 0.00353 0.00335
Ba1 -0.00101 0.00089 0.00015
Ba2 0.00101 0.00089 -0.00015
Ba3 -0.00106 0.00025 -0.00025
Ba4 0.00106 0.00025 0.00025
Ba5 -0.00092 -0.00074 -0.00144
Ba6 0.00092 -0.00074 0.00144
Ba7 0.00038 0.00122 0.00050
Ba8 -0.00038 0.00122 -0.00050
Ba9 0.00050 0.00070 -0.00045
Ba10 -0.00050 0.00070 0.00045
Eu1 0.00125 0.00013 -0.00164
Eu2 -0.00125 0.00013 0.00164
Eu3 0.00006 0.00005 0.00030
Eu4 -0.00006 0.00005 -0.00030

O1 moved by 0.01500 0.00000 0.00002
O1 -0.06120 0.00212 -0.00161
O2 0.00218 -0.00118 0.00060
O3 0.01134 -0.00100 -0.00134
O4 0.00282 0.00005 0.00083
O5 -0.00305 -0.00035 0.00224
O6 0.00601 0.00387 0.00235
O7 0.00032 -0.00093 0.00267
O8 -0.00334 0.00019 -0.00217
O9 -0.00083 0.00140 0.00100
O10 -0.00178 -0.00112 -0.00139
O11 -0.00199 -0.00055 0.00210
O12 0.00480 -0.00261 0.00001
O13 0.00061 0.00105 -0.00086
O14 0.00414 0.00326 -0.00267
O15 0.00110 -0.00053 -0.00158
O16 0.00335 -0.00195 -0.00158
O17 -0.00910 -0.00394 -0.00069
O18 0.00767 -0.00241 0.00238
O19 -0.00863 -0.00216 -0.00203
O20 0.00829 -0.00219 0.00286
O21 -0.00193 0.00324 -0.00064
O22 0.00130 -0.00265 -0.00069
O23 0.00332 -0.00274 0.00122
O24 -0.00008 0.00251 0.00056
O25 0.00118 0.00235 0.00080
O26 0.00576 -0.00517 0.00139
O27 -0.00006 -0.00324 0.00078
O28 -0.00416 0.00272 -0.00011
O29 -0.00113 -0.00834 -0.00034
O30 0.01334 0.01154 0.00048
O31 0.01527 -0.01239 0.00001
O32 -0.00162 0.01030 -0.00115
Se1 0.00905 -0.00082 0.00003
Se2 -0.00308 0.00227 0.00015
Se3 -0.00270 0.00533 -0.00416
Se4 -0.00646 -0.00287 -0.00029
Se5 -0.00359 0.00130 -0.00234
Se6 -0.00746 -0.00017 0.00012
Se7 0.00900 -0.00131 0.00064
Se8 -0.00428 0.00286 0.00259
Ba1 -0.00145 0.00108 0.00229
Ba2 0.00783 0.00083 -0.00022
Ba3 -0.00546 -0.00009 0.01145
Ba4 0.00223 0.00023 0.00055
Ba5 -0.00129 -0.00055 -0.00189
Ba6 0.00059 -0.00102 -0.00050
Ba7 0.00109 0.00141 -0.00007
Ba8 -0.00939 0.00028 -0.01121
Ba9 0.00719 0.00153 0.00178
Ba10 -0.00134 0.00110 -0.00152
Eu1 -0.01058 -0.00211 -0.00193
Eu2 -0.01177 0.00239 0.00173
Eu3 0.01964 -0.00354 -0.00004
Eu4 0.01833 0.00267 -0.00056

O1 moved by -0.01500 0.00000 -0.00002
O1 0.05847 -0.00179 0.00025
O2 -0.00301 -0.00053 0.00076
O3 -0.01041 -0.00071 -0.00004
O4 -0.00069 0.00022 0.00032
O5 0.00268 -0.00128 -0.00564
O6 -0.00026 -0.00136 -0.00060
O7 -0.00453 0.00005 -0.00106
O8 0.00357 0.00035 0.00420
O9 -0.00490 0.00107 -0.00273
O10 0.00215 -0.00055 0.00481
O11 0.00175 0.00105 -0.00416
O12 -0.00058 0.00169 -0.00162
O13 -0.00406 -0.00053 0.00241
O14 -0.00067 -0.00269 0.00112
O15 -0.00356 0.00187 0.00145
O16 -0.00089 0.00325 0.00171
O17 -0.00561 -0.00102 -0.00292
O18 0.00702 -0.00252 0.00125
O19 -0.00723 -0.00257 -0.00218
O20 0.00757 -0.00256 0.00136
O21 0.00127 0.00205 -0.00130
O22 -0.00013 -0.00265 -0.00119
O23 -0.00448 -0.00259 0.00063
O24 0.00074 0.00277 0.00136
O25 0.00174 0.00141 0.00002
O26 -0.00383 -0.00228 -0.00232
O27 -0.00183 -0.00417 0.00019
O28 0.00123 0.00105 -0.00069
O29 0.00056 0.00827 0.00028
O30 -0.01137 -0.01113 0.00171
O31 -0.01483 0.01270 0.00005
O32 -0.00049 -0.00956 -0.00104
Se1 0.00659 0.00079 -0.00315
Se2 0.00365 0.00118 0.00153
Se3 0.00388 0.00178 -0.00255
Se4 -0.00764 -0.00088 0.00227
Se5 0.00301 0.00210 0.00064
Se6 -0.00818 0.00019 0.00299
Se7 0.00513 -0.00239 -0.00261
Se8 0.00307 0.00418 0.00411
Ba1 -0.00061 0.00070 -0.00196
Ba2 -0.00540 0.00095 -0.00054
Ba3 0.00313 0.00059 -0.01184
Ba4 -0.00009 0.00028 -0.00008
Ba5 -0.00055 -0.00092 -0.00100
Ba6 0.00125 -0.00047 0.00337
Ba7 -0.00029 0.00104 0.00110
Ba8 0.00848 0.00216 0.01017
Ba9 -0.00561 -0.00018 -0.00208
Ba10 0.00028 0.00030 0.00239
Eu1 0.01309 0.00230 -0.00134
Eu2 0.00926 -0.00206 0.00156
Eu3 -0.01946 0.00345 0.00062
Eu4 -0.01840 -0.00241 0.00000

O1 moved by 0.00000 0.01500 0.00000
O1 0.00182 -0.17614 0.00046
O2 -0.00023 0.01032 0.00084
O3 -0.00010 -0.01217 -0.00033
O4 0.00107 0.05527 0.00023
O5 0.00034 0.00157 0.01459
O6 0.00243 0.00045 0.00338
O7 -0.00183 -0.00088 -0.00172
O8 0.00046 0.00337 -0.01558
O9 -0.00306 0.00131 0.00103
O10 -0.00026 0.00341 0.01536
O11 -0.00057 0.00392 -0.01414
O12 0.00246 -0.00034 -0.00280
O13 -0.00170 0.00007 0.00063
O14 0.00172 -0.00025 -0.00104
O15 -0.00145 0.00065 0.00036
O16 0.00111 0.00002 0.00025
O17 -0.00942 -0.00291 -0.00305
O18 0.00548 -0.00204 0.00054
O19 -0.00591 -0.00196 -0.00091
O20 0.01004 -0.00284 0.00338
O21 -0.00106 -0.00071 -0.00139
O22 0.00046 -0.00130 -0.00088
O23 -0.00045 -0.00385 0.00083
O24 -0.00048 0.00701 0.00015
O25 0.00187 0.00608 0.00089
O26 0.00062 -0.00466 -0.00087
O27 -0.00090 -0.00231 0.00027
O28 -0.00080 -0.00170 -0.00011
O29 -0.02246 0.01331 0.00040
O30 0.02576 -0.00001 -0.00101
O31 -0.02791 -0.00205 0.00043
O32 0.02410 0.01359 -0.00377
Se1 0.00619 0.00247 -0.00850
Se2 -0.00012 0.00282 0.00044
Se3 0.00089 0.00417 -0.00280
Se4 -0.00539 0.00043 0.00756
Se5 -0.00039 0.00062 -0.00140
Se6 -0.00923 -0.00226 -0.00555
Se7 0.00895 -0.00390 0.00643
Se8 -0.00011 0.00245 0.00432
Ba1 -0.00093 -0.00540 -0.00012
Ba2 0.00211 0.01354 -0.00035
Ba3 -0.00186 0.01323 0.00010
Ba4 0.00100 -0.00887 0.00094
Ba5 -0.00089 -0.00331 -0.00132
Ba6 0.00088 0.00187 0.00175
Ba7 -0.00024 -0.00785 -0.00018
Ba8 -0.00156 0.01304 -0.00052
Ba9 0.00216 0.01193 -0.00032
Ba10 0.00002 -0.00520 0.00112
Eu1 0.00051 0.00126 -0.00223
Eu2 -0.00030 -0.00089 0.00121
Eu3 -0.00391 0.04465 0.00150
Eu4 0.00108 0.02100 0.00152

O1 moved by 0.00000 -0.01500 0.00000
O1 -0.00210 0.17531 -0.00140
O2 -0.00056 -0.01199 0.00054
O3 0.00075 0.01045 -0.00105
O4 0.00091 -0.05504 0.00091
O5 -0.00070 -0.00308 -0.01833
O6 0.00327 0.00197 -0.00162
O7 -0.00238 -0.00006 0.00327
O8 -0.00020 -0.00274 0.01798
O9 -0.00269 0.00122 -0.00284
O10 0.00063 -0.00511 -0.01157
O11 0.00033 -0.00347 0.01174
O12 0.00173 -0.00048 0.00126
O13 -0.00178 0.00052 0.00093
O14 0.00171 0.00070 -0.00049
O15 -0.00102 0.00064 -0.00050
O16 0.00135 0.00139 -0.00011
O17 -0.00520 -0.00198 -0.00059
O18 0.00918 -0.00291 0.00307
O19 -0.00991 -0.00281 -0.00328
O20 0.00576 -0.00188 0.00082
O21 0.00040 0.00591 -0.00051
O22 0.00071 -0.00403 -0.00098
O23 -0.00074 -0.00139 0.00111
O24 0.00115 -0.00172 0.00181
O25 0.00105 -0.00232 -0.00010
O26 0.00124 -0.00269 -0.00018
O27 -0.00101 -0.00513 0.00068
O28 -0.00209 0.00535 -0.00077
O29 0.02252 -0.01335 -0.00047
O30 -0.02425 0.00092 0.00325
O31 0.02781 0.00175 -0.00035
O32 -0.02547 -0.01290 0.00152
Se1 0.00942 -0.00232 0.00526
Se2 0.00073 0.00051 0.00126
Se3 0.00033 0.00280 -0.00391
Se4 -0.00870 -0.00404 -0.00548
Se5 -0.00020 0.00284 -0.00026
Se6 -0.00638 0.00225 0.00875
Se7 0.00510 0.00016 -0.00848
Se8 -0.00103 0.00466 0.00238
Ba1 -0.00103 0.00717 0.00031
Ba2 0.00010 -0.01176 -0.00012
Ba3 -0.00044 -0.01274 -0.00048
Ba4 0.00106 0.00937 -0.00031
Ba5 -0.00095 0.00182 -0.00157
Ba6 0.00097 -0.00333 0.00116
Ba7 0.00094 0.01029 0.00107
Ba8 0.00059 -0.01062 -0.00058
Ba9 -0.00092 -0.01061 -0.00042
Ba10 -0.00095 0.00659 -0.00012
Eu1 0.00201 -0.00084 -0.00106
Eu2 -0.00222 0.00101 0.00207
Eu3 0.00311 -0.03817 -0.00096
Eu4 -0.00192 -0.02607 -0.00228

O1 moved by -0.00470 0.00000 0.01425
O1 0.01635 0.00054 -0.04776
O2 -0.00129 -0.00088 -0.00138
O3 -0.00304 -0.00046 -0.01002
O4 0.00077 0.00048 0.00113
O5 0.00202 0.00640 0.00682
O6 0.00388 0.00325 0.00041
O7 -0.00292 -0.00152 -0.00056
O8 -0.00005 -0.00745 0.01133
O9 -0.00360 0.00232 -0.00311
O10 0.00025 0.00493 0.00396
O11 0.00130 -0.00477 0.00038
O12 0.00289 -0.00250 -0.00204
O13 -0.00260 -0.00164 0.00189
O14 -0.00153 -0.00404 0.00219
O15 -0.00280 0.00246 0.00134
O16 -0.00124 0.00475 0.00237
O17 -0.00546 -0.00279 0.00096
O18 0.00959 -0.00327 0.00339
O19 -0.00544 -0.00145 -0.00013
O20 0.01016 -0.00248 0.00442
O21 0.00170 0.00106 0.00234
O22 -0.00008 -0.00171 -0.00024
O23 -0.00397 -0.00104 0.00448
O24 0.00131 0.00001 0.00307
O25 0.00224 0.00419 0.00213
O26 0.00080 -0.00528 0.00335
O27 -0.00212 -0.00496 0.00121
O28 -0.00075 0.00396 0.00391
O29 -0.00099 0.00317 -0.00482
O30 -0.00286 -0.00421 -0.00477
O31 -0.00449 0.00437 -0.00633
O32 -0.00137 -0.00389 -0.00620
Se1 0.00615 -0.00303 -0.00655
Se2 0.00348 -0.00087 0.00024
Se3 0.00122 0.00594 -0.00448
Se4 -0.00946 0.00071 -0.00323
Se5 0.00102 0.00027 -0.00277
Se6 -0.01003 -0.00146 -0.00588
Se7 0.00556 -0.00030 -0.00901
Se8 0.00348 0.00545 0.00184
Ba1 -0.00023 0.00112 0.00202
Ba2 0.00149 0.00133 0.00802
Ba3 0.00897 0.00027 -0.00438
Ba4 0.00140 0.00016 0.00210
Ba5 -0.00188 -0.00072 -0.00557
Ba6 0.00012 -0.00077 -0.00437
Ba7 -0.00055 0.00119 0.00329
Ba8 -0.00685 0.00132 0.00355
Ba9 -0.00369 0.00066 0.01070
Ba10 -0.00102 0.00065 0.00309
Eu1 0.00507 0.00100 0.00347
Eu2 0.00179 -0.00073 0.00688
Eu3 -0.00628 -0.00004 0.01494
Eu4 -0.00637 0.00032 0.01237

O1 moved by 0.00470 0.00000 -0.01425
O1 -0.01952 0.00003 0.04740
O2 0.00046 -0.00083 0.00272
O3 0.00392 -0.00126 0.00875
O4 0.00139 -0.00020 -0.00006
O5 -0.00244 -0.00816 -0.01037
O6 0.00185 -0.00076 0.00128
O7 -0.00126 0.00064 0.00221
O8 0.00031 0.00784 -0.00909
O9 -0.00211 0.00015 0.00144
O10 0.00012 -0.00648 -0.00050
O11 -0.00157 0.00537 -0.00249
O12 0.00131 0.00159 0.00039
O13 -0.00087 0.00215 -0.00035
O14 0.00504 0.00467 -0.00377
O15 0.00032 -0.00110 -0.00148
O16 0.00373 -0.00349 -0.00226
O17 -0.00920 -0.00214 -0.00458
O18 0.00507 -0.00165 0.00023
O19 -0.01039 -0.00328 -0.00408
O20 0.00568 -0.00226 -0.00022
O21 -0.00240 0.00425 -0.00431
O22 0.00125 -0.00360 -0.00165
O23 0.00288 -0.00431 -0.00264
O24 -0.00063 0.00524 -0.00112
O25 0.00068 -0.00048 -0.00132
O26 0.00107 -0.00216 -0.00430
O27 0.00023 -0.00245 -0.00023
O28 -0.00215 -0.00018 -0.00468
O29 0.00037 -0.00307 0.00480
O30 0.00501 0.00480 0.00688
O31 0.00513 -0.00430 0.00634
O32 -0.00077 0.00448 0.00409
Se1 0.00947 0.00298 0.00339
Se2 -0.00295 0.00435 0.00141
Se3 0.00000 0.00116 -0.00219
Se4 -0.00462 -0.00449 0.00527
Se5 -0.00158 0.00315 0.00111
Se6 -0.00559 0.00149 0.00907
Se7 0.00854 -0.00341 0.00695
Se8 -0.00475 0.00159 0.00485
Ba1 -0.00181 0.00066 -0.00164
Ba2 0.00136 0.00046 -0.00938
Ba3 -0.01120 0.00023 0.00411
Ba4 0.00073 0.00034 -0.00170
Ba5 0.00003 -0.00075 0.00269
Ba6 0.00171 -0.00071 0.00727
Ba7 0.00133 0.00125 -0.00221
Ba8 0.00602 0.00112 -0.00471
Ba9 0.00496 0.00071 -0.01136
Ba10 -0.00001 0.00074 -0.00226
Eu1 -0.00257 -0.00078 -0.00677
Eu2 -0.00431 0.00104 -0.00362
Eu3 0.00645 -0.00026 -0.01437
Eu4 0.00629 0.00009 -0.01297

O2 moved by 0.01500 0.00000 0.00002
O1 0.00154 0.00030 -0.00065
O2 -0.05693 -0.00103 -0.00046
O3 0.00236 -0.00057 0.00006
O4 0.01198 0.00057 0.00047
O5 0.00102 -0.00021 -0.00057
O6 0.00068 0.00303 -0.00463
O7 -0.00504 -0.00101 0.00272
O8 0.00194 0.00088 0.00074
O9 -0.00640 0.00225 0.00050
O10 0.00360 -0.00130 0.00144
O11 0.00272 -0.00103 -0.00062
O12 -0.00076 -0.00256 -0.00667
O13 -0.00533 0.00289 0.00286
O14 0.00084 0.00053 0.00037
O15 -0.00461 -0.00171 0.00208
O16 0.00020 0.00022 0.00117
O17 -0.00675 -0.00214 -0.00227
O18 0.00820 -0.00406 0.00020
O19 -0.00730 -0.00198 -0.00280
O20 0.00761 -0.00205 0.00170
O21 -0.00002 0.00212 -0.00089
O22 -0.00203 -0.00286 -0.00189
O23 -0.00113 -0.00278 0.00093
O24 0.00402 0.00314 0.00104
O25 0.00479 0.00364 -0.00113
O26 -0.00001 -0.00383 -0.00128
O27 -0.00299 -0.00466 0.00025
O28 -0.00100 0.00182 -0.00047
O29 0.01234 -0.00992 0.00082
O30 -0.00024 0.00923 0.00024
O31 -0.00029 -0.01077 -0.00051
O32 0.01370 0.01091 0.00049
Se1 0.00652 0.00020 -0.00196
Se2 0.00178 0.00204 0.00089
Se3 0.00578 0.00337 -0.00089
Se4 -0.00874 -0.00084 0.00118
Se5 0.00490 0.00243 0.00127
Se6 -0.00810 -0.00149 0.00116
Se7 0.00599 -0.00318 -0.00137
Se8 0.00097 0.00449 0.00275
Ba1 0.00534 0.00101 -0.00132
Ba2 0.00016 0.00070 -0.00242
Ba3 -0.00086 0.00026 -0.00080
Ba4 -0.00693 0.00061 -0.00913
Ba5 -0.00052 -0.00084 0.00059
Ba6 0.00123 -0.00068 0.00202
Ba7 -0.00762 0.00059 0.01107
Ba8 0.00072 0.00141 -0.00005
Ba9 -0.00040 0.00069 0.00147
Ba10 0.00603 0.00181 0.00096
Eu1 0.02125 0.00321 -0.00125
Eu2 0.01833 -0.00268 0.00230
Eu3 -0.01190 0.00225 0.00032
Eu4 -0.01065 -0.00243 -0.00004

O2 moved by -0.01500 0.00000 -0.00002
O1 -0.00365 -0.00002 -0.00046
O2 0.05540 -0.00064 0.00168
O3 -0.00151 -0.00114 -0.00146
O4 -0.00977 -0.00028 0.00061
O5 -0.00139 -0.00141 -0.00293
O6 0.00508 -0.00053 0.00630
O7 0.00081 0.00013 -0.00105
O8 -0.00169 -0.00033 0.00141
O9 0.00064 0.00023 -0.00215
O10 -0.00323 -0.00038 0.00207
O11 -0.00296 0.00153 -0.00153
O12 0.00501 0.00164 0.00498
O13 0.00183 -0.00231 -0.00129
O14 0.00263 0.00000 -0.00192
O15 0.00211 0.00301 -0.00220
O16 0.00228 0.00111 -0.00104
O17 -0.00790 -0.00278 -0.00135
O18 0.00648 -0.00089 0.00341
O19 -0.00854 -0.00277 -0.00140
O20 0.00823 -0.00268 0.00251
O21 -0.00064 0.00315 -0.00105
O22 0.00320 -0.00246 0.00000
O23 -0.00004 -0.00254 0.00096
O24 -0.00334 0.00217 0.00094
O25 -0.00185 0.00013 0.00192
O26 0.00190 -0.00359 0.00030
O27 0.00108 -0.00278 0.00073
O28 -0.00192 0.00192 -0.00033
O29 -0.01269 0.01015 -0.00092
O30 0.00203 -0.00850 0.00194
O31 0.00055 0.01067 0.00057
O32 -0.01560 -0.01051 -0.00271
Se1 0.00911 -0.00016 -0.00123
Se2 -0.00123 0.00139 0.00075
Se3 -0.00453 0.00370 -0.00576
Se4 -0.00538 -0.00286 0.00085
Se5 -0.00544 0.00100 -0.00290
Se6 -0.00753 0.00147 0.00201
Se7 0.00810 -0.00059 -0.00066
Se8 -0.00218 0.00261 0.00391
Ba1 -0.00682 0.00081 0.00213
Ba2 0.00184 0.00108 0.00210
Ba3 -0.00124 0.00024 0.00033
Ba4 0.00902 -0.00011 0.00966
Ba5 -0.00132 -0.00064 -0.00348
Ba6 0.00061 -0.00079 0.00086
Ba7 0.00813 0.00186 -0.00996
Ba8 -0.00147 0.00104 -0.00098
Ba9 0.00138 0.00069 -0.00233
Ba10 -0.00662 -0.00041 -0.00052
Eu1 -0.01870 -0.00289 -0.00206
Eu2 -0.02082 0.00289 0.00100
Eu3 0.01201 -0.00206 0.00029
Eu4 0.01053 0.00246 -0.00055

O2 moved by 0.00000 0.01500 0.00000
O1 -0.00137 0.01133 -0.00064
O2 0.00034 -0.15936 -0.00035
O3 0.00005 0.05247 -0.00024
O4 0.00111 -0.01122 0.00015
O5 -0.00027 -0.00046 -0.00446
O6 0.00506 0.00547 -0.01138
O7 -0.00268 0.00245 0.01292
O8 0.00032 0.00054 0.00363
O9 -0.00225 0.00399 -0.01435
O10 0.00021 -0.00176 -0.00087
O11 0.00010 -0.00033 0.00173
O12 -0.00029 0.00411 0.01431
O13 0.00033 0.00053 0.00134
O14 0.00349 0.00028 -0.00047
O15 -0.00319 0.00056 -0.00089
O16 -0.00060 0.00084 -0.00019
O17 -0.00749 -0.00237 -0.00132
O18 0.00746 -0.00272 0.00200
O19 -0.00779 -0.00251 -0.00244
O20 0.00810 -0.00231 0.00188
O21 0.00003 0.00404 -0.00098
O22 0.00086 -0.00632 -0.00175
O23 -0.00044 0.00115 0.00047
O24 0.00078 0.00125 0.00082
O25 0.00073 0.00018 0.00104
O26 0.00094 0.00053 0.00035
O27 -0.00110 -0.00710 0.00108
O28 -0.00163 0.00326 -0.00022
O29 -0.02545 -0.00100 -0.00032
O30 0.02462 0.01461 0.00261
O31 -0.02488 0.01426 0.00052
O32 0.02446 -0.00184 0.00080
Se1 0.00810 -0.00109 -0.00101
Se2 0.00385 -0.00117 0.00586
Se3 -0.00313 0.00058 -0.01012
Se4 -0.00766 -0.00301 0.00007
Se5 0.00241 0.00391 0.00557
Se6 -0.00749 0.00156 0.00238
Se7 0.00662 -0.00062 -0.00183
Se8 -0.00352 0.00593 -0.00181
Ba1 -0.00099 0.01314 -0.00008
Ba2 0.00096 -0.00474 -0.00056
Ba3 -0.00099 -0.00852 0.00003
Ba4 0.00124 0.00973 0.00037
Ba5 -0.00099 0.00149 -0.00157
Ba6 0.00093 -0.00295 0.00137
Ba7 0.00044 0.01443 0.00055
Ba8 -0.00046 -0.00817 -0.00069
Ba9 0.00079 -0.00596 -0.00037
Ba10 -0.00052 0.01301 0.00017
Eu1 0.00203 0.02451 -0.00317
Eu2 -0.00123 0.02495 -0.00098
Eu3 0.00165 0.00064 0.00073
Eu4 -0.00158 -0.00021 0.00032

O2 moved by 0.00000 -0.01500 0.00000
O1 -0.00072 -0.01105 -0.00038
O2 0.00073 0.15795 0.00251
O3 0.00062 -0.05416 -0.00122
O4 0.00083 0.01148 0.00089
O5 -0.00011 -0.00122 0.00089
O6 0.00068 -0.00290 0.01339
O7 -0.00151 -0.00324 -0.01155
O8 -0.00008 -0.00007 -0.00141
O9 -0.00346 -0.00161 0.01240
O10 0.00015 0.00019 0.00440
O11 -0.00038 0.00091 -0.00393
O12 0.00449 -0.00509 -0.01565
O13 -0.00373 -0.00007 0.00018
O14 -0.00003 0.00029 -0.00108
O15 0.00076 0.00084 0.00074
O16 0.00305 0.00047 0.00032
O17 -0.00721 -0.00258 -0.00230
O18 0.00719 -0.00217 0.00164
O19 -0.00805 -0.00222 -0.00177
O20 0.00776 -0.00245 0.00232
O21 -0.00069 0.00127 -0.00098
O22 0.00033 0.00110 -0.00021
O23 -0.00072 -0.00646 0.00138
O24 -0.00013 0.00395 0.00106
O25 0.00214 0.00349 -0.00018
O26 0.00097 -0.00796 -0.00130
O27 -0.00078 -0.00025 -0.00006
O28 -0.00130 0.00052 -0.00057
O29 0.02458 0.00081 0.00019
O30 -0.02216 -0.01392 -0.00031
O31 0.02587 -0.01426 -0.00039
O32 -0.02684 0.00274 -0.00307
Se1 0.00753 0.00105 -0.00213
Se2 -0.00324 0.00461 -0.00418
Se3 0.00424 0.00650 0.00341
Se4 -0.00641 -0.00075 0.00196
Se5 -0.00307 -0.00063 -0.00729
Se6 -0.00814 -0.00146 0.00081
Se7 0.00750 -0.00300 -0.00021
Se8 0.00234 0.00102 0.00853
Ba1 -0.00085 -0.01133 0.00055
Ba2 0.00114 0.00651 0.00035
Ba3 -0.00117 0.00902 -0.00064
Ba4 0.00075 -0.00921 0.00005
Ba5 -0.00085 -0.00295 -0.00132
Ba6 0.00091 0.00147 0.00152
Ba7 0.00011 -0.01200 0.00054
Ba8 -0.00037 0.01061 -0.00020
Ba9 0.00028 0.00735 -0.00063
Ba10 -0.00031 -0.01166 0.00054
Eu1 -0.00047 -0.02972 -0.00040
Eu2 -0.00210 -0.01954 0.00384
Eu3 -0.00153 -0.00068 -0.00014
Eu4 0.00145 0.00047 -0.00092

O2 moved by -0.00470 0.00000 0.01425
O1 -0.00194 0.00022 -0.00254
O2 0.01572 -0.00219 -0.04464
O3 0.00058 -0.00140 -0.00047
O4 -0.00294 -0.00034 -0.00903
O5 -0.00091 -0.00174 -0.00300
O6 0.00143 -0.00571 0.00330
O7 -0.00074 0.00590 0.00353
O8 0.00016 0.00142 -0.00004
O9 -0.00067 -0.00628 0.00515
O10 -0.00003 -0.00353 0.00186
O11 -0.00277 0.00314 -0.00075
O12 0.00114 0.00785 0.00606
O13 -0.00107 0.00226 0.00196
O14 0.00376 0.00106 -0.00078
O15 0.00008 -0.00163 0.00088
O16 0.00296 0.00007 0.00029
O17 -0.00679 -0.00176 -0.00023
O18 0.00634 -0.00068 0.00524
O19 -0.00808 -0.00284 -0.00008
O20 0.00861 -0.00313 0.00404
O21 -0.00018 0.00362 -0.00025
O22 -0.00046 -0.00429 0.00529
O23 -0.00058 -0.00467 0.00262
O24 0.00085 0.00473 0.00443
O25 -0.00150 -0.00136 0.00464
O26 0.00070 -0.00139 0.00121
O27 0.00019 -0.00253 0.00489
O28 -0.00126 0.00115 0.00018
O29 -0.00140 0.00281 -0.00575
O30 0.00011 -0.00213 -0.00380
O31 -0.00026 0.00346 -0.00536
O32 -0.00264 -0.00212 -0.00748
Se1 0.00711 0.00147 -0.00410
Se2 -0.00327 0.00404 -0.00531
Se3 -0.00133 0.00062 -0.00967
Se4 -0.00603 -0.00377 -0.00161
Se5 -0.00138 0.00542 -0.00581
Se6 -0.00843 0.00297 0.00063
Se7 0.00604 -0.00451 -0.00210
Se8 -0.00364 0.00134 -0.00118
Ba1 -0.00515 0.00080 0.00951
Ba2 0.00052 0.00074 0.00217
Ba3 -0.00199 0.00049 0.00268
Ba4 -0.00381 0.00030 0.00164
Ba5 -0.00013 -0.00062 -0.00857
Ba6 0.00164 -0.00080 -0.00289
Ba7 0.01218 0.00186 0.00031
Ba8 0.00053 0.00114 0.00110
Ba9 0.00196 0.00067 0.00184
Ba10 0.00238 -0.00107 0.00800
Eu1 -0.00481 0.00233 0.01478
Eu2 -0.00713 -0.00159 0.01711
Eu3 0.00354 -0.00040 0.00563
Eu4 0.00279 0.00061 0.00447

O2 moved by 0.00470 0.00000 -0.01425
O1 -0.00017 0.00006 0.00150
O2 -0.01760 0.00041 0.04668
O3 0.00036 -0.00029 -0.00100
O4 0.00509 0.00063 0.01015
O5 0.00055 0.00012 -0.00044
O6 0.00433 0.00810 -0.00156
O7 -0.00354 -0.00692 -0.00194
O8 0.00009 -0.00089 0.00216
O9 -0.00517 0.00894 -0.00696
O10 0.00039 0.00187 0.00162
O11 0.00258 -0.00268 -0.00137
O12 0.00309 -0.00862 -0.00760
O13 -0.00238 -0.00172 -0.00044
O14 -0.00032 -0.00054 -0.00074
O15 -0.00252 0.00295 -0.00104
O16 -0.00051 0.00127 -0.00013
O17 -0.00789 -0.00316 -0.00341
O18 0.00835 -0.00429 -0.00164
O19 -0.00777 -0.00191 -0.00413
O20 0.00722 -0.00160 0.00017
O21 -0.00049 0.00164 -0.00167
O22 0.00163 -0.00106 -0.00710
O23 -0.00059 -0.00061 -0.00074
O24 -0.00020 0.00057 -0.00248
O25 0.00449 0.00517 -0.00388
O26 0.00121 -0.00602 -0.00219
O27 -0.00212 -0.00493 -0.00395
O28 -0.00166 0.00258 -0.00101
O29 0.00115 -0.00281 0.00554
O30 0.00167 0.00272 0.00611
O31 0.00055 -0.00340 0.00558
O32 0.00089 0.00278 0.00517
Se1 0.00853 -0.00144 0.00095
Se2 0.00390 -0.00064 0.00699
Se3 0.00250 0.00642 0.00298
Se4 -0.00811 0.00010 0.00363
Se5 0.00077 -0.00193 0.00416
Se6 -0.00720 -0.00301 0.00251
Se7 0.00806 0.00077 0.00010
Se8 0.00247 0.00577 0.00785
Ba1 0.00336 0.00100 -0.00894
Ba2 0.00149 0.00105 -0.00256
Ba3 -0.00013 0.00002 -0.00311
Ba4 0.00589 0.00020 -0.00126
Ba5 -0.00169 -0.00087 0.00571
Ba6 0.00020 -0.00066 0.00579
Ba7 -0.01156 0.00059 0.00094
Ba8 -0.00128 0.00131 -0.00220
Ba9 -0.00099 0.00072 -0.00264
Ba10 -0.00259 0.00245 -0.00815
Eu1 0.00734 -0.00177 -0.01807
Eu2 0.00467 0.00155 -0.01378
Eu3 -0.00342 0.00056 -0.00506
Eu4 -0.00292 -0.00055 -0.00509

O5 moved by 0.01500 0.00000 0.00002
O1 -0.00392 0.00067 0.00090
O2 0.00079 -0.00094 0.00032
O3 0.00383 -0.00088 0.00024
O4 -0.00091 0.00058 -0.00006
O5 -0.06670 0.00214 -0.01821
O6 0.00311 0.00126 0.00106
O7 0.00082 -0.00167 0.00283
O8 0.00007 0.00030 0.00149
O9 0.00198 0.00135 0.00242
O10 -0.00003 -0.00084 0.00181
O11 -0.00138 0.00005 -0.00131
O12 0.00250 -0.00036 -0.00069
O13 -0.00173 0.00026 0.00007
O14 0.00375 0.00123 -0.00250
O15 -0.00102 0.00063 -0.00030
O16 0.01325 0.00046 -0.00429
O17 -0.00622 -0.00230 -0.00108
O18 0.00680 -0.00244 0.00185
O19 -0.00755 -0.00244 -0.00172
O20 0.00422 0.00032 0.04116
O21 -0.00244 0.00232 -0.00049
O22 0.00060 -0.00276 -0.00081
O23 0.00202 -0.00066 0.00162
O24 0.00049 0.00270 0.00096
O25 -0.01007 0.00185 0.00839
O26 0.00075 -0.00341 -0.00053
O27 0.00019 -0.00385 0.00065
O28 -0.00135 0.00194 -0.00039
O29 0.00302 -0.00111 0.00593
O30 0.00343 0.00071 -0.00527
O31 -0.00018 -0.00178 -0.00216
O32 -0.00106 0.00017 0.00041
Se1 0.00749 0.00001 -0.00162
Se2 -0.00718 -0.00010 -0.00282
Se3 0.00103 0.00334 -0.00280
Se4 -0.00651 -0.00195 0.00185
Se5 -0.00050 0.00170 -0.00096
Se6 0.05153 -0.00112 -0.02910
Se7 0.00597 -0.00205 -0.00082
Se8 -0.00368 0.00330 0.00198
Ba1 -0.00105 0.00078 0.00084
Ba2 0.00311 -0.00109 -0.00156
Ba3 -0.00094 0.00053 0.00085
Ba4 -0.00016 0.00662 -0.00055
Ba5 -0.00145 -0.00239 -0.00217
Ba6 0.00023 0.00104 0.00020
Ba7 0.00041 0.00177 -0.00031
Ba8 0.00337 0.00119 0.00069
Ba9 0.00050 0.00040 -0.00130
Ba10 -0.00251 -0.00436 0.00079
Eu1 -0.00141 0.00016 -0.00151
Eu2 -0.00743 -0.00054 0.00178
Eu3 0.00271 -0.00016 0.00011
Eu4 0.00942 -0.00062 0.00414

O5 moved by -0.01500 0.00000 -0.00002
O1 0.00181 -0.00042 -0.00197
O2 -0.00162 -0.00077 0.00106
O3 -0.00300 -0.00083 -0.00157
O4 0.00302 -0.00027 0.00113
O5 0.06654 -0.00508 0.01332
O6 0.00263 0.00123 0.00071
O7 -0.00505 0.00080 -0.00127
O8 0.00017 0.00022 0.00070
O9 -0.00775 0.00112 -0.00417
O10 0.00040 -0.00080 0.00171
O11 0.00114 0.00049 -0.00091
O12 0.00172 -0.00054 -0.00087
O13 -0.00173 0.00027 0.00149
O14 -0.00029 -0.00067 0.00093
O15 -0.00145 0.00070 0.00017
O16 -0.01051 0.00084 0.00428
O17 -0.00843 -0.00264 -0.00253
O18 0.00790 -0.00247 0.00177
O19 -0.00827 -0.00230 -0.00248
O20 0.01145 -0.00508 -0.03766
O21 0.00178 0.00289 -0.00145
O22 0.00057 -0.00254 -0.00105
O23 -0.00317 -0.00463 0.00024
O24 0.00018 0.00257 0.00099
O25 0.01309 0.00222 -0.00748
O26 0.00115 -0.00402 -0.00043
O27 -0.00208 -0.00356 0.00030
O28 -0.00156 0.00181 -0.00041
O29 -0.00348 0.00109 -0.00598
O30 -0.00143 -0.00005 0.00755
O31 0.00064 0.00180 0.00230
O32 -0.00092 0.00052 -0.00261
Se1 0.00812 0.00000 -0.00155
Se2 0.00777 0.00349 0.00450
Se3 0.00016 0.00373 -0.00393
Se4 -0.00759 -0.00181 0.00022
Se5 -0.00008 0.00171 -0.00073
Se6 -0.06736 0.00151 0.03444
Se7 0.00811 -0.00166 -0.00120
Se8 0.00247 0.00374 0.00475
Ba1 -0.00097 0.00100 -0.00055
Ba2 -0.00078 0.00311 0.00128
Ba3 -0.00118 -0.00002 -0.00138
Ba4 0.00238 -0.00613 0.00108
Ba5 -0.00046 0.00090 -0.00076
Ba6 0.00157 -0.00249 0.00268
Ba7 0.00036 0.00067 0.00130
Ba8 -0.00454 0.00165 -0.00160
Ba9 0.00050 0.00099 0.00038
Ba10 0.00144 0.00578 0.00014
Eu1 0.00393 0.00007 -0.00180
Eu2 0.00493 0.00083 0.00145
Eu3 -0.00259 0.00024 0.00049
Eu4 -0.00962 0.00077 -0.00498

O5 moved by 0.00000 0.01500 0.00000
O1 -0.00060 0.00246 0.00729
O2 0.00019 -0.00047 -0.00009
O3 0.00087 -0.00184 0.00233
O4 0.00134 0.00439 -0.00532
O5 0.00362 -0.08603 -0.06708
O6 0.00296 0.00176 0.00149
O7 -0.00269 0.00248 -0.00037
O8 0.00007 -0.00007 0.00058
O9 -0.00203 -0.00048 -0.00103
O10 0.00021 -0.00020 0.00187
O11 -0.00040 0.00292 0.00018
O12 0.00209 -0.00089 -0.00061
O13 -0.00174 -0.00016 0.00088
O14 0.00221 0.00294 -0.00154
O15 -0.00139 0.00106 0.00011
O16 0.00031 -0.00189 0.00020
O17 -0.00732 -0.00290 -0.00158
O18 0.00544 0.00080 0.00144
O19 -0.00760 -0.00200 -0.00193
O20 0.01135 -0.01057 0.00123
O21 0.00001 0.01507 -0.00825
O22 0.00058 -0.00177 -0.00039
O23 -0.00083 -0.00459 -0.00053
O24 0.00063 0.00233 0.00121
O25 -0.00009 0.02119 0.04337
O26 0.00098 -0.00423 -0.00027
O27 -0.00068 -0.00203 0.00063
O28 -0.00148 0.00223 -0.00024
O29 -0.00223 -0.00211 -0.00181
O30 0.00232 -0.00268 0.00212
O31 0.00045 0.00250 0.00159
O32 -0.00117 0.00289 -0.00144
Se1 0.00756 -0.00050 -0.00170
Se2 0.00004 0.00387 0.00085
Se3 0.00063 0.00435 -0.00358
Se4 -0.00597 -0.01100 -0.00020
Se5 -0.00028 0.00040 -0.00129
Se6 -0.00703 0.05830 0.03545
Se7 0.00696 -0.00128 -0.00106
Se8 -0.00093 0.00155 0.00472
Ba1 -0.00150 0.00081 0.00054
Ba2 -0.00168 0.00274 -0.00091
Ba3 -0.00086 0.00053 -0.00138
Ba4 0.00730 -0.00544 0.00209
Ba5 -0.00393 -0.00155 -0.00365
Ba6 0.00146 0.00003 0.00240
Ba7 0.00072 0.00087 0.00080
Ba8 -0.00126 0.00634 -0.00131
Ba9 0.00017 0.00116 -0.00173
Ba10 -0.00689 -0.00465 0.00198
Eu1 0.00170 -0.00274 -0.00260
Eu2 -0.00066 0.00297 0.00143
Eu3 0.00001 -0.00625 -0.00043
Eu4 -0.00094 0.00940 -0.00443

O5 moved by 0.00000 -0.01500 0.00000
O1 -0.00151 -0.00220 -0.00834
O2 -0.00101 -0.00123 0.00147
O3 -0.00004 0.00011 -0.00366
O4 0.00075 -0.00415 0.00651
O5 -0.00379 0.08374 0.06438
O6 0.00277 0.00073 0.00027
O7 -0.00153 -0.00335 0.00195
O8 0.00017 0.00060 0.00158
O9 -0.00368 0.00296 -0.00075
O10 0.00016 -0.00144 0.00166
O11 0.00014 -0.00238 -0.00233
O12 0.00212 -0.00001 -0.00095
O13 -0.00174 0.00069 0.00069
O14 0.00127 -0.00239 -0.00003
O15 -0.00108 0.00027 -0.00025
O16 0.00211 0.00320 -0.00009
O17 -0.00733 -0.00202 -0.00202
O18 0.00918 -0.00570 0.00217
O19 -0.00823 -0.00274 -0.00226
O20 0.00477 0.00580 0.00310
O21 -0.00070 -0.00956 0.00611
O22 0.00058 -0.00352 -0.00148
O23 -0.00032 -0.00076 0.00238
O24 0.00004 0.00295 0.00073
O25 0.00297 -0.01818 -0.04379
O26 0.00092 -0.00321 -0.00068
O27 -0.00121 -0.00536 0.00033
O28 -0.00143 0.00151 -0.00056
O29 0.00177 0.00211 0.00172
O30 -0.00033 0.00333 0.00009
O31 -0.00001 -0.00251 -0.00149
O32 -0.00079 -0.00219 -0.00074
Se1 0.00805 0.00051 -0.00147
Se2 0.00050 -0.00041 0.00085
Se3 0.00058 0.00273 -0.00317
Se4 -0.00808 0.00726 0.00217
Se5 -0.00030 0.00301 -0.00038
Se6 -0.00881 -0.05760 -0.03161
Se7 0.00712 -0.00245 -0.00098
Se8 -0.00029 0.00550 0.00201
Ba1 -0.00051 0.00096 -0.00026
Ba2 0.00391 -0.00073 0.00063
Ba3 -0.00126 -0.00001 0.00084
Ba4 -0.00516 0.00587 -0.00157
Ba5 0.00207 -0.00001 0.00074
Ba6 0.00037 -0.00141 0.00049
Ba7 0.00004 0.00156 0.00017
Ba8 0.00017 -0.00361 0.00041
Ba9 0.00084 0.00025 0.00081
Ba10 0.00590 0.00600 -0.00107
Eu1 0.00081 0.00297 -0.00071
Eu2 -0.00186 -0.00269 0.00184
Eu3 0.00011 0.00637 0.00100
Eu4 0.00079 -0.00919 0.00354

O5 moved by -0.00470 0.00000 0.01425
O1 0.00363 0.01576 0.00883
O2 0.00034 -0.00337 -0.00011
O3 -0.00098 0.00168 -0.00101
O4 -0.00129 -0.01291 0.00196
O5 0.00704 -0.06097 -0.36457
O6 0.00368 0.00183 0.00435
O7 -0.00415 0.00162 -0.00401
O8 0.00065 0.00056 0.02090
O9 -0.00420 0.00134 -0.01001
O10 0.00029 -0.00091 0.00633
O11 0.00007 0.00157 -0.01025
O12 0.00305 -0.00087 0.00728
O13 -0.00357 -0.00010 0.00537
O14 0.00099 0.00099 -0.00271
O15 -0.00262 0.00089 0.00200
O16 -0.00618 -0.00065 -0.00323
O17 -0.00173 -0.00210 0.00275
O18 0.00919 -0.00071 0.00078
O19 -0.00503 -0.00179 0.00057
O20 0.05140 -0.00700 0.00622
O21 0.00025 -0.00434 -0.00356
O22 -0.00003 -0.00057 0.00221
O23 0.00001 -0.00527 -0.00217
O24 0.00173 0.00100 0.00344
O25 0.01267 0.04374 -0.00762
O26 0.00067 -0.00426 0.00339
O27 -0.00020 -0.00153 -0.00146
O28 -0.00058 0.00213 0.00185
O29 0.01457 -0.00456 0.00179
O30 -0.01511 0.00252 0.00951
O31 -0.00188 0.00092 0.00045
O32 0.00107 0.00187 -0.00273
Se1 0.00559 -0.00001 -0.00561
Se2 0.00045 0.00261 0.00668
Se3 0.00085 0.00393 -0.01316
Se4 -0.00646 -0.00412 0.00721
Se5 0.00033 -0.00029 -0.00445
Se6 -0.05593 0.03067 0.28905
Se7 0.00346 0.00046 -0.00880
Se8 -0.00012 0.00175 0.00713
Ba1 0.00134 0.00209 -0.00527
Ba2 -0.00472 -0.00245 0.01101
Ba3 0.00106 -0.00178 -0.00678
Ba4 0.00213 0.00206 0.01269
Ba5 -0.00887 -0.00731 -0.00945
Ba6 -0.00363 0.00615 -0.00392
Ba7 -0.00168 0.00310 -0.00416
Ba8 0.00302 -0.00242 0.01060
Ba9 -0.00282 -0.00018 -0.00584
Ba10 0.00126 0.00542 0.01116
Eu1 0.00207 -0.00109 -0.00168
Eu2 0.00091 0.00189 0.00266
Eu3 -0.00045 -0.00310 0.00286
Eu4 -0.00151 -0.00391 0.03154

O5 moved by 0.00470 0.00000 -0.01425
O1 -0.00563 -0.01519 -0.00995
O2 -0.00116 0.00163 0.00147
O3 0.00176 -0.00333 -0.00048
O4 0.00337 0.01296 -0.00091
O5 -0.00571 0.06642 0.38309
O6 0.00206 0.00065 -0.00262
O7 -0.00006 -0.00253 0.00559
O8 -0.00040 -0.00001 -0.01851
O9 -0.00152 0.00116 0.00822
O10 0.00008 -0.00073 -0.00281
O11 -0.00030 -0.00108 0.00805
O12 0.00114 -0.00002 -0.00892
O13 0.00010 0.00064 -0.00384
O14 0.00243 -0.00048 0.00121
O15 0.00015 0.00044 -0.00213
O16 0.00853 0.00200 0.00343
O17 -0.01289 -0.00282 -0.00634
O18 0.00551 -0.00427 0.00286
O19 -0.01080 -0.00295 -0.00477
O20 -0.03618 0.00233 -0.00182
O21 -0.00091 0.00948 0.00172
O22 0.00119 -0.00475 -0.00407
O23 -0.00121 -0.00004 0.00408
O24 -0.00105 0.00424 -0.00150
O25 -0.00990 -0.04052 0.00882
O26 0.00121 -0.00313 -0.00436
O27 -0.00171 -0.00590 0.00244
O28 -0.00233 0.00163 -0.00265
O29 -0.01481 0.00449 -0.00200
O30 0.01672 -0.00175 -0.00725
O31 0.00227 -0.00098 -0.00047
O32 -0.00299 -0.00116 0.00049
Se1 0.01003 0.00002 0.00242
Se2 0.00024 0.00081 -0.00506
Se3 0.00039 0.00311 0.00655
Se4 -0.00768 0.00054 -0.00518
Se5 -0.00090 0.00371 0.00277
Se6 0.03919 -0.03685 -0.31290
Se7 0.01060 -0.00414 0.00676
Se8 -0.00103 0.00533 -0.00045
Ba1 -0.00334 -0.00026 0.00556
Ba2 0.00689 0.00438 -0.01117
Ba3 -0.00316 0.00222 0.00625
Ba4 0.00007 -0.00173 -0.01210
Ba5 0.00705 0.00587 0.00653
Ba6 0.00546 -0.00766 0.00674
Ba7 0.00242 -0.00061 0.00516
Ba8 -0.00398 0.00498 -0.01142
Ba9 0.00379 0.00154 0.00495
Ba10 -0.00231 -0.00410 -0.01017
Eu1 0.00046 0.00138 -0.00155
Eu2 -0.00335 -0.00164 0.00070
Eu3 0.00055 0.00322 -0.00219
Eu4 0.00164 0.00345 -0.02828

O6 moved by 0.01500 0.00000 0.00002
O1 0.00207 -0.00028 0.00155
O2 -0.00263 0.00132 -0.00154
O3 -0.00308 -0.00144 0.00052
O4 0.00308 0.00032 0.00041
O5 0.00005 -0.00072 -0.00083
O6 -0.13391 -0.04005 -0.10998
O7 -0.00198 -0.00063 -0.00103
O8 0.00341 0.00120 -0.00024
O9 -0.00315 0.00138 -0.00093
O10 0.00502 -0.00163 0.00193
O11 0.00029 0.00026 0.00022
O12 -0.00065 0.00052 -0.00345
O13 -0.00239 0.00081 0.00085
O14 0.00158 0.00022 -0.00012
O15 0.03453 0.00633 0.03238
O16 0.00095 0.00062 0.00049
O17 -0.00746 -0.00175 -0.00309
O18 0.00707 -0.00262 0.00223
O19 0.00282 -0.00534 -0.01281
O20 0.00781 -0.00225 0.00215
O21 -0.00052 0.00239 -0.00058
O22 -0.00918 0.00906 0.00161
O23 -0.00076 -0.00274 0.00101
O24 0.00126 0.00299 0.00023
O25 0.00161 0.00229 0.00087
O26 -0.00135 -0.00547 -0.00056
O27 -0.00117 -0.00372 0.00061
O28 0.00138 0.00236 -0.00152
O29 -0.00101 -0.00032 0.00299
O30 0.00132 -0.00019 -0.00002
O31 0.00409 -0.00017 -0.00427
O32 0.00021 -0.00060 0.00693
Se1 -0.00419 -0.00027 -0.00027
Se2 0.00064 0.00174 0.00085
Se3 0.00206 0.00229 -0.00037
Se4 -0.00690 -0.00164 -0.00043
Se5 0.09174 0.02026 0.09056
Se6 -0.00789 -0.00039 0.00086
Se7 0.00617 -0.00263 0.00043
Se8 -0.00022 0.00354 0.00367
Ba1 -0.00553 -0.00536 0.00376
Ba2 0.00108 0.00088 -0.00170
Ba3 -0.00698 0.00821 0.00255
Ba4 0.00104 0.00041 -0.00120
Ba5 0.00163 -0.00060 -0.00160
Ba6 0.00230 -0.00101 0.00348
Ba7 0.00496 0.00371 -0.00056
Ba8 -0.00038 0.00182 -0.00035
Ba9 0.00682 0.00636 0.00022
Ba10 -0.00075 0.00031 0.00060
Eu1 0.01314 0.00189 -0.01530
Eu2 0.00176 -0.00122 0.00151
Eu3 -0.00656 0.00019 -0.00125
Eu4 -0.00329 -0.00067 -0.00143

O6 moved by -0.01500 0.00000 -0.00002
O1 -0.00419 0.00056 -0.00267
O2 0.00177 -0.00305 0.00296
O3 0.00396 -0.00023 -0.00192
O4 -0.00099 -0.00004 0.00067
O5 -0.00042 -0.00092 -0.00270
O6 0.13873 0.04145 0.10631
O7 -0.00225 -0.00027 0.00270
O8 -0.00320 -0.00070 0.00243
O9 -0.00259 0.00111 -0.00081
O10 -0.00472 0.00002 0.00156
O11 -0.00053 0.00026 -0.00242
O12 0.00489 -0.00143 0.00190
O13 -0.00109 -0.00028 0.00072
O14 0.00189 0.00032 -0.00143
O15 -0.03568 -0.00476 -0.03131
O16 0.00152 0.00071 -0.00035
O17 -0.00719 -0.00319 -0.00051
O18 0.00760 -0.00231 0.00136
O19 -0.01874 0.00068 0.00882
O20 0.00802 -0.00250 0.00205
O21 -0.00015 0.00289 -0.00137
O22 0.01024 -0.01456 -0.00354
O23 -0.00040 -0.00257 0.00086
O24 -0.00059 0.00229 0.00172
O25 0.00130 0.00145 -0.00006
O26 0.00324 -0.00190 -0.00041
O27 -0.00072 -0.00371 0.00037
O28 -0.00430 0.00136 0.00073
O29 0.00057 0.00029 -0.00311
O30 0.00064 0.00087 0.00223
O31 -0.00360 0.00014 0.00433
O32 -0.00216 0.00132 -0.00925
Se1 0.01979 0.00029 -0.00291
Se2 -0.00006 0.00169 0.00082
Se3 -0.00085 0.00480 -0.00638
Se4 -0.00718 -0.00209 0.00249
Se5 -0.09168 -0.01569 -0.08808
Se6 -0.00773 0.00042 0.00233
Se7 0.00793 -0.00108 -0.00248
Se8 -0.00101 0.00352 0.00300
Ba1 0.00354 0.00711 -0.00347
Ba2 0.00094 0.00089 0.00142
Ba3 0.00488 -0.00766 -0.00306
Ba4 0.00107 0.00010 0.00172
Ba5 -0.00354 -0.00086 -0.00127
Ba6 -0.00051 -0.00048 -0.00061
Ba7 -0.00438 -0.00107 0.00153
Ba8 -0.00038 0.00062 -0.00064
Ba9 -0.00605 -0.00538 -0.00120
Ba10 -0.00024 0.00109 0.00030
Eu1 -0.01098 -0.00170 0.01211
Eu2 -0.00429 0.00149 0.00177
Eu3 0.00669 -0.00010 0.00192
Eu4 0.00320 0.00080 0.00086

O6 moved by 0.00000 0.01500 0.00000
O1 0.00153 -0.00061 0.00239
O2 0.00140 0.00335 -0.00603
O3 -0.00059 0.00194 0.00693
O4 0.00087 0.00017 -0.00065
O5 -0.00017 -0.00031 -0.00114
O6 -0.03719 -0.09894 -0.06877
O7 -0.00223 -0.00075 0.00091
O8 0.00202 0.00351 -0.00063
O9 -0.00300 0.00197 -0.00085
O10 0.00005 -0.00254 0.00165
O11 -0.00007 -0.00018 -0.00105
O12 0.00219 0.00294 0.00025
O13 -0.00348 0.00223 0.00113
O14 0.00149 -0.00009 -0.00056
O15 0.00439 -0.00936 0.00246
O16 0.00123 0.00100 0.00018
O17 -0.00672 -0.00081 -0.00283
O18 0.00773 -0.00325 0.00166
O19 -0.00965 -0.00547 -0.00114
O20 0.00790 -0.00171 0.00216
O21 -0.00038 0.00218 -0.00093
O22 0.01149 0.01766 0.04081
O23 -0.00054 -0.00221 0.00115
O24 -0.00059 0.00467 0.00160
O25 0.00175 0.00265 0.00089
O26 -0.00143 0.00873 -0.00690
O27 -0.00134 -0.00434 0.00076
O28 -0.00014 -0.00035 -0.00182
O29 -0.00016 0.00405 -0.00113
O30 0.00090 0.00163 0.00133
O31 -0.00022 -0.00186 0.00074
O32 -0.00117 -0.00318 -0.00235
Se1 0.00741 0.00289 -0.00100
Se2 0.00035 0.00108 0.00073
Se3 0.00234 -0.00456 -0.00507
Se4 -0.00718 -0.00102 0.00103
Se5 0.01551 0.06179 0.02911
Se6 -0.00789 -0.00122 0.00121
Se7 0.00682 -0.00455 0.00042
Se8 -0.00041 0.00437 0.00306
Ba1 -0.00557 -0.00183 0.00134
Ba2 0.00059 0.00105 -0.00162
Ba3 0.00363 -0.00048 0.00028
Ba4 0.00130 0.00021 0.00072
Ba5 0.00182 -0.00168 -0.00444
Ba6 -0.00007 -0.00068 0.00391
Ba7 0.00110 0.00436 0.00446
Ba8 -0.00003 0.00114 -0.00132
Ba9 0.00404 0.01240 0.00002
Ba10 -0.00107 0.00097 0.00091
Eu1 0.00206 0.00970 -0.00464
Eu2 -0.00042 -0.00672 0.00121
Eu3 0.00015 0.00321 0.00048
Eu4 -0.00035 -0.00313 -0.00100

O6 moved by 0.00000 -0.01500 0.00000
O1 -0.00369 0.00092 -0.00355
O2 -0.00219 -0.00503 0.00734
O3 0.00146 -0.00363 -0.00843
O4 0.00120 0.00009 0.00174
O5 -0.00020 -0.00133 -0.00239
O6 0.04408 0.10197 0.06978
O7 -0.00198 -0.00015 0.00073
O8 -0.00184 -0.00302 0.00284
O9 -0.00273 0.00052 -0.00091
O10 0.00028 0.00090 0.00192
O11 -0.00017 0.00070 -0.00116
O12 0.00205 -0.00386 -0.00183
O13 0.00006 -0.00170 0.00040
O14 0.00198 0.00062 -0.00101
O15 -0.00722 0.01059 -0.00254
O16 0.00124 0.00034 -0.00004
O17 -0.00796 -0.00412 -0.00076
O18 0.00694 -0.00168 0.00193
O19 -0.00613 0.00072 -0.00309
O20 0.00793 -0.00303 0.00204
O21 -0.00028 0.00311 -0.00103
O22 -0.00995 -0.02225 -0.04153
O23 -0.00062 -0.00308 0.00071
O24 0.00125 0.00058 0.00036
O25 0.00116 0.00108 -0.00008
O26 0.00340 -0.01638 0.00611
O27 -0.00056 -0.00310 0.00021
O28 -0.00281 0.00415 0.00104
O29 -0.00028 -0.00408 0.00099
O30 0.00108 -0.00094 0.00089
O31 0.00065 0.00185 -0.00063
O32 -0.00077 0.00389 0.00014
Se1 0.00825 -0.00293 -0.00223
Se2 0.00023 0.00234 0.00095
Se3 -0.00117 0.01163 -0.00158
Se4 -0.00691 -0.00271 0.00106
Se5 -0.01617 -0.05895 -0.03137
Se6 -0.00773 0.00124 0.00196
Se7 0.00729 0.00086 -0.00248
Se8 -0.00081 0.00271 0.00364
Ba1 0.00354 0.00371 -0.00110
Ba2 0.00144 0.00072 0.00136
Ba3 -0.00576 0.00087 -0.00083
Ba4 0.00083 0.00032 -0.00018
Ba5 -0.00368 0.00027 0.00155
Ba6 0.00188 -0.00087 -0.00104
Ba7 -0.00072 -0.00135 -0.00354
Ba8 -0.00074 0.00128 0.00034
Ba9 -0.00366 -0.01181 -0.00108
Ba10 0.00006 0.00044 0.00000
Eu1 0.00028 -0.00955 0.00174
Eu2 -0.00214 0.00700 0.00210
Eu3 0.00001 -0.00313 0.00013
Eu4 0.00028 0.00326 0.00044

O6 moved by -0.00470 0.00000 0.01425
O1 -0.00061 0.00261 -0.00111
O2 -0.00490 -0.01317 0.00215
O3 0.00274 0.01189 0.00538
O4 0.00219 -0.00173 -0.00111
O5 -0.00010 -0.00027 0.00149
O6 -0.06115 -0.05409 -0.29879
O7 -0.00306 -0.00088 0.01863
O8 0.00135 0.00120 -0.00249
O9 -0.00285 0.00118 0.00175
O10 0.00183 -0.00043 -0.00637
O11 -0.00008 0.00039 0.00638
O12 0.00063 0.00065 -0.00770
O13 -0.00019 0.00111 -0.00114
O14 0.00347 0.00024 0.00078
O15 0.01775 -0.00043 -0.03615
O16 0.00106 0.00068 0.00133
O17 -0.00851 -0.00227 -0.00304
O18 0.00702 -0.00257 0.00748
O19 -0.02094 -0.00126 0.00383
O20 0.00862 -0.00234 0.00391
O21 -0.00020 0.00176 0.00190
O22 0.00185 0.03260 -0.00667
O23 -0.00144 -0.00307 0.00314
O24 0.00014 0.00400 -0.00017
O25 0.00205 0.00278 0.00266
O26 0.00149 -0.00907 -0.00338
O27 -0.00203 -0.00607 0.00270
O28 -0.00110 -0.00127 -0.00247
O29 0.00203 0.00086 -0.00097
O30 -0.00142 -0.00013 -0.00074
O31 -0.01166 0.00097 -0.00065
O32 0.01524 -0.00458 0.00716
Se1 0.01031 0.00281 0.00514
Se2 0.00028 0.00247 -0.00152
Se3 0.00063 0.00182 0.00202
Se4 -0.00931 -0.00124 -0.00786
Se5 0.05795 0.03049 0.25545
Se6 -0.00909 -0.00083 -0.00162
Se7 0.00736 -0.00272 0.00157
Se8 -0.00356 0.00639 -0.00170
Ba1 -0.00077 0.00004 0.01045
Ba2 -0.00154 -0.00043 -0.00438
Ba3 0.00213 0.00022 0.00817
Ba4 -0.00069 0.00219 -0.00366
Ba5 0.00491 -0.00514 -0.00766
Ba6 0.00528 0.00419 -0.00336
Ba7 -0.00185 0.00681 0.01141
Ba8 0.00211 -0.00042 -0.00430
Ba9 -0.00514 -0.00520 0.00751
Ba10 0.00236 0.00151 -0.00342
Eu1 -0.00550 -0.00126 0.03322
Eu2 -0.00081 -0.00124 0.00420
Eu3 -0.00339 0.00076 0.00226
Eu4 -0.00086 -0.00051 0.00038

O6 moved by 0.00470 0.00000 -0.01425
O1 -0.00145 -0.00238 0.00013
O2 0.00411 0.01174 -0.00070
O3 -0.00198 -0.01391 -0.00678
O4 -0.00008 0.00204 0.00222
O5 -0.00027 -0.00137 -0.00501
O6 0.05812 0.05211 0.29301
O7 -0.00112 -0.00003 -0.01736
O8 -0.00106 -0.00066 0.00466
O9 -0.00290 0.00132 -0.00352
O10 -0.00140 -0.00121 0.00992
O11 -0.00018 0.00013 -0.00854
O12 0.00356 -0.00154 0.00615
O13 -0.00331 -0.00057 0.00269
O14 -0.00003 0.00030 -0.00233
O15 -0.02043 0.00165 0.03534
O16 0.00140 0.00065 -0.00120
O17 -0.00616 -0.00266 -0.00060
O18 0.00762 -0.00235 -0.00386
O19 0.00491 -0.00343 -0.00795
O20 0.00721 -0.00241 0.00027
O21 -0.00048 0.00350 -0.00384
O22 -0.00058 -0.03769 0.00449
O23 0.00028 -0.00224 -0.00129
O24 0.00053 0.00127 0.00210
O25 0.00086 0.00098 -0.00187
O26 0.00041 0.00175 0.00234
O27 0.00015 -0.00131 -0.00176
O28 -0.00181 0.00502 0.00165
O29 -0.00251 -0.00087 0.00094
O30 0.00342 0.00080 0.00302
O31 0.01236 -0.00101 0.00083
O32 -0.01759 0.00537 -0.00950
Se1 0.00531 -0.00279 -0.00826
Se2 0.00030 0.00095 0.00322
Se3 0.00061 0.00518 -0.00873
Se4 -0.00476 -0.00247 0.00982
Se5 -0.05044 -0.02322 -0.24378
Se6 -0.00652 0.00085 0.00481
Se7 0.00674 -0.00100 -0.00357
Se8 0.00241 0.00063 0.00844
Ba1 -0.00125 0.00178 -0.01027
Ba2 0.00361 0.00226 0.00409
Ba3 -0.00419 0.00024 -0.00881
Ba4 0.00283 -0.00174 0.00418
Ba5 -0.00676 0.00366 0.00486
Ba6 -0.00343 -0.00565 0.00634
Ba7 0.00259 -0.00430 -0.01063
Ba8 -0.00291 0.00291 0.00332
Ba9 0.00618 0.00661 -0.00860
Ba10 -0.00340 -0.00016 0.00435
Eu1 0.00891 0.00178 -0.04065
Eu2 -0.00166 0.00151 -0.00098
Eu3 0.00352 -0.00063 -0.00176
Eu4 0.00070 0.00061 -0.00103

O7 moved by 0.01500 0.00000 0.00002
O1 0.00138 0.00041 -0.00062
O2 -0.00336 -0.00144 0.00120
O3 -0.00247 0.00155 -0.00268
O4 0.00374 -0.00022 0.00228
O5 0.00277 -0.00140 -0.00296
O6 0.00301 0.00112 -0.00010
O7 -0.12669 0.02522 -0.10196
O8 0.00040 0.00017 0.00193
O9 -0.00566 0.00117 -0.00337
O10 0.00057 -0.00080 0.00292
O11 0.00419 0.00065 -0.00075
O12 0.00180 -0.00044 -0.00079
O13 -0.00196 0.00017 0.00118
O14 0.03355 -0.00215 0.03251
O15 -0.00141 0.00077 0.00056
O16 0.00023 0.00037 0.00026
O17 -0.00749 -0.00263 -0.00179
O18 0.01870 -0.00028 -0.00889
O19 -0.00819 -0.00217 -0.00178
O20 0.00764 -0.00279 0.00117
O21 0.00210 0.00208 -0.00210
O22 0.00031 -0.00254 -0.00081
O23 -0.00305 -0.00155 0.00047
O24 0.00040 0.00215 0.00138
O25 0.00289 0.00167 -0.00049
O26 0.00083 -0.00365 -0.00044
O27 -0.01054 -0.01462 0.00497
O28 -0.00155 0.00216 0.00002
O29 0.00010 -0.00066 -0.00099
O30 0.00021 -0.00133 0.00436
O31 0.00235 0.00001 0.00908
O32 0.00401 -0.00029 -0.00691
Se1 0.00803 -0.00030 -0.00287
Se2 0.00208 0.00294 0.00359
Se3 0.00088 0.00349 -0.00334
Se4 -0.01875 -0.00105 0.00214
Se5 0.00004 0.00159 -0.00051
Se6 -0.00849 0.00041 0.00291
Se7 0.00700 -0.00129 -0.00170
Se8 0.08224 -0.00778 0.08005
Ba1 -0.00097 0.00089 -0.00124
Ba2 -0.00514 -0.00731 0.00322
Ba3 -0.00113 0.00039 -0.00179
Ba4 -0.00389 0.00694 0.00311
Ba5 0.00148 -0.00098 -0.00136
Ba6 0.00213 -0.00038 0.00321
Ba7 0.00048 0.00192 0.00077
Ba8 0.00592 -0.00159 -0.00097
Ba9 0.00033 0.00034 -0.00017
Ba10 0.00541 0.00245 -0.00011
Eu1 0.01226 -0.00061 -0.01113
Eu2 0.00172 -0.00027 0.00151
Eu3 -0.00716 -0.00041 -0.00085
Eu4 -0.00331 -0.00008 -0.00136

O7 moved by -0.01500 0.00000 -0.00002
O1 -0.00347 -0.00013 -0.00046
O2 0.00250 -0.00029 0.00017
O3 0.00331 -0.00322 0.00126
O4 -0.00163 0.00050 -0.00116
O5 -0.00311 -0.00025 -0.00058
O6 0.00274 0.00137 0.00178
O7 0.12283 -0.02683 0.10813
O8 -0.00016 0.00035 0.00025
O9 -0.00012 0.00131 0.00158
O10 -0.00020 -0.00084 0.00063
O11 -0.00438 -0.00012 -0.00139
O12 0.00241 -0.00045 -0.00080
O13 -0.00151 0.00037 0.00037
O14 -0.03129 0.00280 -0.03528
O15 -0.00107 0.00056 -0.00070
O16 0.00226 0.00095 -0.00014
O17 -0.00718 -0.00230 -0.00183
O18 -0.00392 -0.00457 0.01229
O19 -0.00765 -0.00257 -0.00240
O20 0.00818 -0.00196 0.00301
O21 -0.00277 0.00317 0.00015
O22 0.00085 -0.00277 -0.00107
O23 0.00189 -0.00370 0.00140
O24 0.00027 0.00311 0.00057
O25 0.00003 0.00208 0.00129
O26 0.00106 -0.00377 -0.00053
O27 0.00874 0.00699 -0.00396
O28 -0.00137 0.00160 -0.00082
O29 -0.00053 0.00063 0.00092
O30 0.00174 0.00200 -0.00210
O31 -0.00191 -0.00003 -0.00889
O32 -0.00603 0.00100 0.00476
Se1 0.00756 0.00030 -0.00034
Se2 -0.00151 0.00050 -0.00187
Se3 0.00033 0.00358 -0.00335
Se4 0.00466 -0.00265 -0.00012
Se5 -0.00060 0.00184 -0.00114
Se6 -0.00713 -0.00039 0.00029
Se7 0.00709 -0.00241 -0.00034
Se8 -0.08360 0.01558 -0.07653
Ba1 -0.00105 0.00090 0.00152
Ba2 0.00713 0.00913 -0.00353
Ba3 -0.00099 0.00010 0.00126
Ba4 0.00597 -0.00648 -0.00257
Ba5 -0.00325 -0.00048 -0.00155
Ba6 -0.00024 -0.00110 -0.00030
Ba7 0.00028 0.00053 0.00022
Ba8 -0.00644 0.00365 0.00004
Ba9 0.00067 0.00105 -0.00074
Ba10 -0.00615 -0.00073 0.00106
Eu1 -0.00951 0.00082 0.00764
Eu2 -0.00420 0.00053 0.00177
Eu3 0.00729 0.00052 0.00140
Eu4 0.00316 0.00020 0.00073

O7 moved by 0.00000 0.01500 0.00000
O1 -0.00153 -0.00025 -0.00184
O2 -0.00100 0.00199 0.00728
O3 0.00251 0.00375 -0.00862
O4 0.00322 0.00020 0.00343
O5 -0.00140 0.00208 0.00000
O6 0.00269 0.00094 0.00035
O7 0.02308 -0.09674 0.06400
O8 0.00012 0.00081 0.00052
O9 -0.00385 0.00464 -0.00234
O10 0.00009 -0.00126 0.00219
O11 0.00021 -0.00158 -0.00119
O12 0.00210 0.00028 -0.00099
O13 -0.00182 0.00062 0.00063
O14 -0.00006 -0.01023 -0.00260
O15 -0.00104 0.00031 -0.00023
O16 0.00265 0.00247 -0.00024
O17 -0.00720 -0.00176 -0.00193
O18 0.00900 -0.00554 0.00077
O19 -0.00828 -0.00315 -0.00165
O20 0.00744 -0.00097 0.00260
O21 -0.00133 0.00087 0.00009
O22 0.00086 -0.00338 -0.00111
O23 0.00137 0.01002 0.00660
O24 0.00017 0.00344 0.00038
O25 0.00250 0.00388 -0.00070
O26 0.00080 -0.00329 -0.00061
O27 -0.01096 0.01376 -0.04427
O28 -0.00131 0.00147 -0.00040
O29 0.00010 0.00148 0.00015
O30 0.00082 0.00381 -0.00117
O31 -0.00065 -0.00340 -0.00252
O32 -0.00186 -0.00183 0.00019
Se1 0.00769 0.00080 -0.00210
Se2 -0.00116 -0.00581 0.00337
Se3 0.00069 0.00297 -0.00316
Se4 -0.00719 0.00068 0.00073
Se5 -0.00028 0.00266 -0.00067
Se6 -0.00782 -0.00272 0.00035
Se7 0.00700 -0.00325 -0.00064
Se8 -0.01078 0.06270 -0.01500
Ba1 -0.00137 0.00080 -0.00068
Ba2 -0.00538 -0.00084 -0.00034
Ba3 -0.00079 0.00033 0.00084
Ba4 0.00526 -0.00198 -0.00070
Ba5 -0.00336 -0.00134 0.00149
Ba6 0.00217 -0.00108 -0.00061
Ba7 0.00066 0.00122 0.00008
Ba8 -0.00342 0.00863 0.00045
Ba9 -0.00010 0.00060 0.00053
Ba10 0.00039 0.00935 -0.00203
Eu1 0.00020 0.00960 -0.00068
Eu2 -0.00131 -0.00668 0.00213
Eu3 0.00086 0.00317 -0.00007
Eu4 0.00060 -0.00321 -0.00005

O7 moved by 0.00000 -0.01500 0.00000
O1 -0.00055 0.00055 0.00076
O2 0.00016 -0.00370 -0.00584
O3 -0.00172 -0.00546 0.00734
O4 -0.00108 0.00005 -0.00228
O5 0.00108 -0.00374 -0.00355
O6 0.00305 0.00154 0.00137
O7 -0.02878 0.09622 -0.06236
O8 0.00013 -0.00029 0.00166
O9 -0.00191 -0.00216 0.00060
O10 0.00028 -0.00038 0.00136
O11 -0.00042 0.00210 -0.00103
O12 0.00211 -0.00118 -0.00059
O13 -0.00165 -0.00009 0.00092
O14 0.00389 0.01074 0.00104
O15 -0.00143 0.00102 0.00010
O16 -0.00023 -0.00114 0.00040
O17 -0.00746 -0.00317 -0.00170
O18 0.00562 0.00060 0.00287
O19 -0.00756 -0.00160 -0.00251
O20 0.00840 -0.00377 0.00158
O21 0.00069 0.00446 -0.00206
O22 0.00030 -0.00194 -0.00076
O23 -0.00259 -0.01559 -0.00490
O24 0.00050 0.00182 0.00156
O25 0.00042 -0.00015 0.00149
O26 0.00109 -0.00412 -0.00035
O27 0.00871 -0.02052 0.04409
O28 -0.00161 0.00230 -0.00039
O29 -0.00055 -0.00150 -0.00024
O30 0.00114 -0.00316 0.00345
O31 0.00109 0.00343 0.00267
O32 -0.00008 0.00250 -0.00244
Se1 0.00792 -0.00080 -0.00112
Se2 0.00177 0.00922 -0.00176
Se3 0.00052 0.00409 -0.00354
Se4 -0.00696 -0.00444 0.00135
Se5 -0.00028 0.00077 -0.00101
Se6 -0.00781 0.00274 0.00285
Se7 0.00709 -0.00046 -0.00139
Se8 0.00992 -0.05625 0.02285
Ba1 -0.00066 0.00099 0.00095
Ba2 0.00743 0.00252 0.00008
Ba3 -0.00133 0.00016 -0.00138
Ba4 -0.00314 0.00257 0.00126
Ba5 0.00153 -0.00008 -0.00438
Ba6 -0.00031 -0.00046 0.00352
Ba7 0.00011 0.00124 0.00091
Ba8 0.00318 -0.00678 -0.00132
Ba9 0.00111 0.00078 -0.00144
Ba10 -0.00088 -0.00730 0.00301
Eu1 0.00246 -0.00938 -0.00292
Eu2 -0.00115 0.00695 0.00112
Eu3 -0.00079 -0.00307 0.00067
Eu4 -0.00077 0.00333 -0.00058

O7 moved by -0.00470 0.00000 0.01425
O1 -0.00005 -0.00233 -0.00135
O2 0.00234 0.01110 0.00383
O3 -0.00425 -0.01599 0.00492
O4 0.00096 0.00219 -0.00100
O5 0.00083 -0.00174 -0.00554
O6 0.00100 0.00136 0.01873
O7 -0.05806 0.04953 -0.30497
O8 0.00020 -0.00034 0.00457
O9 -0.00451 0.00027 -0.00788
O10 0.00014 -0.00099 0.00952
O11 0.00147 0.00003 -0.00956
O12 0.00220 -0.00026 0.00225
O13 -0.00174 0.00019 0.00206
O14 0.02456 0.00204 -0.03324
O15 0.00040 0.00074 0.00163
O16 0.00286 -0.00036 -0.00213
O17 -0.00685 -0.00258 0.00012
O18 -0.00467 -0.00307 0.00661
O19 -0.00803 -0.00217 0.00421
O20 0.00651 -0.00242 0.00104
O21 0.00021 0.00556 -0.00284
O22 -0.00057 -0.00037 0.00143
O23 -0.00036 0.00262 -0.00218
O24 0.00090 0.00130 0.00336
O25 0.00152 0.00067 -0.00097
O26 0.00014 -0.00324 0.00168
O27 0.00162 -0.04004 -0.00310
O28 -0.00132 0.00313 0.00272
O29 -0.00277 -0.00135 -0.00179
O30 0.00342 0.00069 0.00064
O31 0.01820 -0.00283 0.00895
O32 -0.01419 0.00349 -0.00130
Se1 0.00496 -0.00075 -0.01094
Se2 0.00035 0.00372 0.00653
Se3 0.00038 0.00261 -0.00594
Se4 -0.00577 -0.00493 0.00774
Se5 -0.00319 -0.00142 -0.00610
Se6 -0.00733 0.00069 0.00429
Se7 0.00589 -0.00055 -0.00441
Se8 0.04298 -0.01320 0.25500
Ba1 -0.00340 -0.00029 -0.00372
Ba2 0.00598 0.00150 0.00971
Ba3 -0.00300 0.00219 -0.00467
Ba4 0.00123 0.00001 0.01107
Ba5 0.00510 0.00356 -0.00767
Ba6 0.00549 -0.00575 -0.00320
Ba7 0.00281 -0.00016 -0.00346
Ba8 -0.00551 0.00816 0.00823
Ba9 0.00341 0.00198 -0.00469
Ba10 -0.00387 -0.00390 0.01211
Eu1 -0.00371 0.00104 0.03342
Eu2 -0.00115 0.00158 0.00392
Eu3 -0.00292 -0.00139 0.00187
Eu4 -0.00086 0.00051 0.00044

O7 moved by 0.00470 0.00000 -0.01425
O1 -0.00206 0.00257 0.00023
O2 -0.00308 -0.01252 -0.00248
O3 0.00503 0.01397 -0.00634
O4 0.00109 -0.00187 0.00199
O5 -0.00124 0.00011 0.00203
O6 0.00469 0.00112 -0.01668
O7 0.06259 -0.05431 0.31629
O8 0.00004 0.00086 -0.00240
O9 -0.00120 0.00221 0.00609
O10 0.00024 -0.00065 -0.00602
O11 -0.00178 0.00050 0.00735
O12 0.00202 -0.00064 -0.00382
O13 -0.00172 0.00034 -0.00050
O14 -0.02096 -0.00158 0.03241
O15 -0.00285 0.00059 -0.00177
O16 -0.00036 0.00170 0.00226
O17 -0.00781 -0.00235 -0.00372
O18 0.01950 -0.00182 -0.00306
O19 -0.00777 -0.00256 -0.00842
O20 0.00933 -0.00232 0.00318
O21 -0.00089 -0.00028 0.00092
O22 0.00172 -0.00489 -0.00328
O23 -0.00081 -0.00781 0.00413
O24 -0.00023 0.00398 -0.00141
O25 0.00138 0.00307 0.00179
O26 0.00176 -0.00418 -0.00263
O27 -0.00366 0.03294 0.00433
O28 -0.00158 0.00060 -0.00353
O29 0.00229 0.00133 0.00166
O30 -0.00142 0.00002 0.00150
O31 -0.01734 0.00273 -0.00876
O32 0.01198 -0.00274 -0.00095
Se1 0.01063 0.00077 0.00784
Se2 0.00019 -0.00036 -0.00485
Se3 0.00081 0.00446 -0.00078
Se4 -0.00831 0.00122 -0.00575
Se5 0.00256 0.00480 0.00438
Se6 -0.00830 -0.00067 -0.00115
Se7 0.00820 -0.00316 0.00236
Se8 -0.05235 0.02369 -0.26371
Ba1 0.00133 0.00203 0.00401
Ba2 -0.00402 0.00022 -0.00986
Ba3 0.00086 -0.00163 0.00415
Ba4 0.00086 0.00052 -0.01045
Ba5 -0.00693 -0.00504 0.00469
Ba6 -0.00367 0.00429 0.00599
Ba7 -0.00201 0.00255 0.00443
Ba8 0.00474 -0.00572 -0.00902
Ba9 -0.00237 -0.00055 0.00377
Ba10 0.00287 0.00535 -0.01099
Eu1 0.00556 -0.00063 -0.03271
Eu2 -0.00140 -0.00133 -0.00058
Eu3 0.00305 0.00148 -0.00118
Eu4 0.00077 -0.00039 -0.00098

O8 moved by 0.01500 0.00000 0.00002
O1 -0.00452 0.00043 -0.00187
O2 0.00140 -0.00065 0.00131
O3 0.00327 -0.00110 -0.00258
O4 -0.00081 0.00062 0.00145
O5 -0.00023 -0.00087 -0.00120
O6 0.00618 0.00319 0.00324
O7 -0.00182 -0.00045 0.00097
O8 -0.07097 -0.00123 -0.02119
O9 -0.00246 0.00119 -0.00069
O10 -0.00108 -0.00054 0.00155
O11 -0.00035 0.00028 -0.00088
O12 0.00640 -0.00077 0.00231
O13 0.01013 -0.00011 -0.00353
O14 0.00190 0.00019 -0.00094
O15 0.00118 -0.00024 -0.00197
O16 0.00134 0.00073 -0.00057
O17 -0.00839 -0.00333 0.03957
O18 0.00773 -0.00241 0.00222
O19 -0.00854 -0.00238 -0.00215
O20 0.00910 -0.00252 0.00289
O21 -0.00018 0.00255 -0.00087
O22 0.00193 -0.00252 -0.00065
O23 -0.00072 -0.00296 0.00093
O24 -0.01108 0.00221 0.00981
O25 0.00158 0.00184 0.00035
O26 0.00341 -0.00562 -0.00001
O27 -0.00097 -0.00365 0.00061
O28 -0.00378 0.00189 -0.00013
O29 0.00299 -0.00114 -0.00672
O30 0.00578 0.00025 0.00903
O31 0.00011 -0.00139 0.00225
O32 -0.00121 0.00009 -0.00219
Se1 0.00845 0.00020 -0.00072
Se2 0.00046 0.00199 0.00126
Se3 -0.00673 0.00565 -0.00700
Se4 -0.00740 -0.00177 0.00092
Se5 -0.00385 0.00186 -0.00244
Se6 -0.00889 0.00005 0.00165
Se7 0.06483 -0.00174 -0.02850
Se8 -0.00073 0.00360 0.00319
Ba1 -0.00312 -0.00486 -0.00082
Ba2 0.00107 0.00072 0.00084
Ba3 0.00416 0.00214 -0.00108
Ba4 0.00123 0.00060 0.00100
Ba5 -0.00146 0.00097 -0.00228
Ba6 0.00027 -0.00261 0.00001
Ba7 -0.00139 0.00694 0.00132
Ba8 -0.00043 0.00177 -0.00158
Ba9 0.00458 0.00251 0.00049
Ba10 -0.00055 0.00042 -0.00032
Eu1 -0.00138 -0.00049 -0.00143
Eu2 -0.00812 0.00009 0.00163
Eu3 0.00259 -0.00042 0.00006
Eu4 0.00913 0.00078 0.00343

O8 moved by -0.01500 0.00000 -0.00002
O1 0.00240 -0.00018 0.00076
O2 -0.00223 -0.00106 0.00005
O3 -0.00242 -0.00062 0.00117
O4 0.00292 -0.00032 -0.00034
O5 -0.00014 -0.00077 -0.00233
O6 -0.00042 -0.00066 -0.00146
O7 -0.00239 -0.00044 0.00060
O8 0.07118 0.00040 0.02468
O9 -0.00328 0.00129 -0.00109
O10 0.00144 -0.00108 0.00201
O11 0.00010 0.00024 -0.00129
O12 -0.00217 -0.00014 -0.00391
O13 -0.01387 0.00064 0.00523
O14 0.00157 0.00035 -0.00061
O15 -0.00364 0.00159 0.00186
O16 0.00113 0.00060 0.00070
O17 -0.00609 -0.00157 -0.04241
O18 0.00693 -0.00251 0.00139
O19 -0.00732 -0.00234 -0.00205
O20 0.00672 -0.00223 0.00131
O21 -0.00049 0.00272 -0.00107
O22 -0.00078 -0.00278 -0.00121
O23 -0.00045 -0.00235 0.00093
O24 0.01161 0.00336 -0.00799
O25 0.00133 0.00190 0.00045
O26 -0.00152 -0.00178 -0.00094
O27 -0.00093 -0.00376 0.00034
O28 0.00086 0.00181 -0.00067
O29 -0.00346 0.00112 0.00660
O30 -0.00381 0.00042 -0.00689
O31 0.00035 0.00140 -0.00221
O32 -0.00077 0.00060 -0.00005
Se1 0.00717 -0.00023 -0.00249
Se2 0.00013 0.00144 0.00044
Se3 0.00792 0.00139 0.00032
Se4 -0.00669 -0.00195 0.00111
Se5 0.00328 0.00154 0.00074
Se6 -0.00672 -0.00002 0.00152
Se7 -0.05061 -0.00169 0.02434
Se8 -0.00047 0.00345 0.00353
Ba1 0.00099 0.00662 0.00111
Ba2 0.00096 0.00106 -0.00112
Ba3 -0.00665 -0.00131 0.00055
Ba4 0.00089 -0.00010 -0.00047
Ba5 -0.00030 -0.00246 -0.00057
Ba6 0.00161 0.00116 0.00289
Ba7 0.00223 -0.00449 -0.00034
Ba8 -0.00033 0.00068 0.00060
Ba9 -0.00313 -0.00068 -0.00148
Ba10 -0.00045 0.00097 0.00123
Eu1 0.00388 0.00073 -0.00181
Eu2 0.00560 0.00019 0.00169
Eu3 -0.00247 0.00051 0.00054
Eu4 -0.00919 -0.00064 -0.00386

O8 moved by 0.00000 0.01500 0.00000
O1 -0.00112 0.00318 -0.00861
O2 0.00018 -0.00054 0.00210
O3 0.00170 -0.00148 -0.00336
O4 0.00184 0.00383 0.00607
O5 -0.00015 -0.00115 -0.00145
O6 0.00383 0.00452 0.00217
O7 -0.00220 0.00010 0.00013
O8 -0.00080 -0.08177 0.06133
O9 -0.00288 0.00081 -0.00103
O10 0.00041 0.00184 0.00043
O11 -0.00015 0.00091 -0.00124
O12 0.00172 -0.00229 -0.00065
O13 -0.00042 -0.00235 0.00043
O14 0.00195 0.00074 -0.00093
O15 -0.00172 0.00371 0.00066
O16 0.00121 0.00023 0.00006
O17 -0.00918 -0.01125 0.00114
O18 0.00698 -0.00202 0.00168
O19 -0.00615 0.00059 -0.00153
O20 0.00793 -0.00281 0.00199
O21 -0.00036 0.00298 -0.00105
O22 0.00013 -0.00083 -0.00120
O23 -0.00052 -0.00312 0.00074
O24 0.00034 0.01989 -0.04426
O25 0.00116 0.00148 0.00022
O26 0.00101 -0.00559 0.00096
O27 -0.00086 -0.00275 -0.00013
O28 -0.00197 0.01350 0.00560
O29 -0.00211 -0.00229 0.00188
O30 0.00161 -0.00312 -0.00024
O31 0.00026 0.00259 -0.00176
O32 -0.00089 0.00241 -0.00073
Se1 0.00658 -0.00894 -0.00054
Se2 0.00025 0.00251 0.00090
Se3 0.00050 0.00572 -0.00356
Se4 -0.00674 -0.00238 0.00113
Se5 0.00005 -0.00046 -0.00233
Se6 -0.00775 0.00065 0.00167
Se7 0.00567 0.05388 -0.02391
Se8 -0.00073 0.00210 0.00380
Ba1 -0.00780 -0.00320 -0.00106
Ba2 0.00070 0.00103 0.00110
Ba3 -0.00162 0.00325 0.00036
Ba4 0.00129 0.00000 -0.00019
Ba5 0.00231 -0.00120 0.00074
Ba6 0.00041 -0.00044 0.00041
Ba7 0.00618 -0.00371 -0.00161
Ba8 -0.00015 0.00153 0.00061
Ba9 0.00113 0.00668 0.00008
Ba10 -0.00098 0.00043 0.00006
Eu1 0.00171 -0.00282 -0.00081
Eu2 -0.00067 0.00300 0.00182
Eu3 -0.00014 -0.00634 0.00104
Eu4 -0.00097 0.00879 0.00088

O8 moved by 0.00000 -0.01500 0.00000
O1 -0.00098 -0.00292 0.00752
O2 -0.00103 -0.00115 -0.00073
O3 -0.00086 -0.00024 0.00193
O4 0.00026 -0.00357 -0.00511
O5 -0.00022 -0.00048 -0.00208
O6 0.00193 -0.00201 -0.00040
O7 -0.00202 -0.00100 0.00145
O8 0.00100 0.08167 -0.05941
O9 -0.00287 0.00168 -0.00076
O10 -0.00003 -0.00346 0.00307
O11 -0.00010 -0.00039 -0.00095
O12 0.00248 0.00139 -0.00089
O13 -0.00299 0.00288 0.00114
O14 0.00152 -0.00020 -0.00061
O15 -0.00077 -0.00237 -0.00077
O16 0.00126 0.00110 0.00006
O17 -0.00578 0.00624 -0.00491
O18 0.00768 -0.00291 0.00193
O19 -0.00964 -0.00530 -0.00266
O20 0.00788 -0.00193 0.00219
O21 -0.00031 0.00228 -0.00089
O22 0.00102 -0.00445 -0.00065
O23 -0.00065 -0.00220 0.00112
O24 0.00041 -0.01527 0.04740
O25 0.00176 0.00228 0.00058
O26 0.00087 -0.00188 -0.00190
O27 -0.00103 -0.00466 0.00110
O28 -0.00093 -0.00952 -0.00624
O29 0.00163 0.00231 -0.00199
O30 0.00040 0.00375 0.00250
O31 0.00020 -0.00257 0.00187
O32 -0.00108 -0.00175 -0.00155
Se1 0.00901 0.00891 -0.00259
Se2 0.00034 0.00092 0.00082
Se3 0.00074 0.00139 -0.00316
Se4 -0.00734 -0.00134 0.00091
Se5 -0.00062 0.00387 0.00063
Se6 -0.00787 -0.00064 0.00151
Se7 0.00856 -0.05696 0.02072
Se8 -0.00048 0.00496 0.00289
Ba1 0.00575 0.00489 0.00134
Ba2 0.00133 0.00077 -0.00138
Ba3 -0.00081 -0.00244 -0.00089
Ba4 0.00082 0.00049 0.00071
Ba5 -0.00413 -0.00035 -0.00361
Ba6 0.00144 -0.00095 0.00249
Ba7 -0.00541 0.00607 0.00260
Ba8 -0.00061 0.00093 -0.00159
Ba9 0.00021 -0.00498 -0.00106
Ba10 -0.00001 0.00096 0.00086
Eu1 0.00080 0.00306 -0.00244
Eu2 -0.00182 -0.00273 0.00148
Eu3 0.00026 0.00646 -0.00042
Eu4 0.00083 -0.00864 -0.00119

O8 moved by -0.00470 0.00000 0.01425
O1 -0.00300 -0.01576 0.00904
O2 -0.00128 0.00144 -0.00069
O3 -0.00006 -0.00343 0.00039
O4 0.00457 0.01219 0.00274
O5 0.00018 -0.00126 0.01778
O6 0.00057 -0.00102 -0.00385
O7 -0.00140 -0.00099 0.00449
O8 -0.00005 0.06088 -0.38460
O9 -0.00175 0.00121 0.00696
O10 0.00040 -0.00210 -0.00736
O11 0.00013 0.00039 0.00343
O12 0.00107 -0.00026 -0.01011
O13 -0.00980 0.00152 -0.00248
O14 0.00037 0.00005 0.00128
O15 -0.00180 0.00018 -0.00204
O16 -0.00074 0.00114 0.00446
O17 0.03589 0.00395 -0.00057
O18 0.01001 -0.00312 0.00443
O19 -0.00643 -0.00463 -0.00300
O20 0.01360 -0.00263 0.00654
O21 0.00055 0.00262 0.00115
O22 0.00146 -0.00488 -0.00327
O23 -0.00092 -0.00202 0.00469
O24 0.01380 -0.03944 -0.00345
O25 0.00279 0.00314 0.00286
O26 0.00164 -0.00115 -0.00334
O27 -0.00157 -0.00598 0.00372
O28 -0.00120 0.00731 -0.00383
O29 -0.01647 0.00478 0.00801
O30 0.01619 -0.00191 0.00433
O31 0.00236 0.00028 -0.00073
O32 -0.00303 -0.00092 -0.00122
Se1 0.00855 0.00335 0.00434
Se2 0.00069 0.00128 -0.00833
Se3 0.00080 0.00219 0.00296
Se4 -0.00926 -0.00202 -0.00282
Se5 0.00014 0.00348 0.00300
Se6 -0.01151 -0.00235 -0.00631
Se7 -0.03343 -0.02937 0.31669
Se8 0.00006 0.00580 -0.00040
Ba1 -0.00155 -0.00104 0.01156
Ba2 0.00350 0.00191 -0.00611
Ba3 -0.00675 0.00553 0.01114
Ba4 0.00278 -0.00159 -0.00540
Ba5 -0.00933 0.00556 -0.00949
Ba6 -0.00343 -0.00734 -0.00380
Ba7 0.00263 -0.00542 0.01100
Ba8 -0.00281 0.00284 -0.00577
Ba9 0.00517 0.00268 0.01128
Ba10 -0.00305 -0.00026 -0.00409
Eu1 0.00172 0.00119 -0.00178
Eu2 0.00078 -0.00098 0.00213
Eu3 -0.00048 0.00297 0.00250
Eu4 -0.00132 0.00201 0.02192

O8 moved by 0.00470 0.00000 -0.01425
O1 0.00092 0.01634 -0.01020
O2 0.00048 -0.00318 0.00213
O3 0.00087 0.00177 -0.00170
O4 -0.00254 -0.01212 -0.00153
O5 -0.00055 -0.00034 -0.02152
O6 0.00517 0.00348 0.00561
O7 -0.00281 0.00009 -0.00289
O8 -0.00196 -0.05454 0.36415
O9 -0.00397 0.00128 -0.00866
O10 -0.00004 0.00044 0.01091
O11 -0.00038 0.00013 -0.00560
O12 0.00313 -0.00062 0.00855
O13 0.00644 -0.00096 0.00397
O14 0.00310 0.00049 -0.00284
O15 -0.00063 0.00113 0.00186
O16 0.00322 0.00019 -0.00431
O17 -0.04996 -0.00879 -0.00331
O18 0.00465 -0.00181 -0.00083
O19 -0.00943 -0.00016 -0.00122
O20 0.00219 -0.00211 -0.00237
O21 -0.00122 0.00266 -0.00310
O22 -0.00027 -0.00044 0.00138
O23 -0.00023 -0.00325 -0.00281
O24 -0.01297 0.04413 0.00508
O25 0.00011 0.00057 -0.00206
O26 0.00030 -0.00627 0.00234
O27 -0.00032 -0.00145 -0.00276
O28 -0.00173 -0.00371 0.00293
O29 0.01639 -0.00488 -0.00815
O30 -0.01443 0.00265 -0.00196
O31 -0.00197 -0.00034 0.00086
O32 0.00111 0.00161 -0.00094
Se1 0.00711 -0.00320 -0.00751
Se2 -0.00015 0.00212 0.00992
Se3 0.00030 0.00488 -0.00961
Se4 -0.00483 -0.00170 0.00487
Se5 -0.00077 -0.00004 -0.00465
Se6 -0.00406 0.00239 0.00950
Se7 0.04919 0.02060 -0.29142
Se8 -0.00127 0.00127 0.00710
Ba1 -0.00057 0.00267 -0.01135
Ba2 -0.00150 -0.00017 0.00582
Ba3 0.00453 -0.00487 -0.01179
Ba4 -0.00068 0.00215 0.00593
Ba5 0.00747 -0.00700 0.00664
Ba6 0.00526 0.00583 0.00675
Ba7 -0.00179 0.00780 -0.01012
Ba8 0.00206 -0.00043 0.00476
Ba9 -0.00398 -0.00117 -0.01233
Ba10 0.00207 0.00169 0.00499
Eu1 0.00077 -0.00091 -0.00155
Eu2 -0.00338 0.00122 0.00106
Eu3 0.00062 -0.00286 -0.00195
Eu4 0.00096 -0.00226 -0.02609

O13 moved by 0.01500 0.00000 0.00002
O1 0.00127 0.00019 -0.00070
O2 -0.00397 0.00117 0.00021
O3 -0.00047 -0.00261 0.00116
O4 0.00343 0.00012 -0.00209
O5 -0.00018 -0.00082 -0.00369
O6 0.00223 -0.00051 0.00231
O7 -0.00233 -0.00053 0.00072
O8 0.01225 0.00157 -0.00362
O9 -0.00302 0.00149 0.00093
O10 0.00218 -0.00129 0.00164
O11 0.00005 0.00005 -0.00246
O12 0.03402 0.00148 0.03344
O13 -0.44042 0.04665 0.06877
O14 0.00163 0.00026 -0.00063
O15 -0.00643 -0.00054 0.00326
O16 0.00140 0.00089 0.00083
O17 0.01801 -0.00116 -0.00248
O18 0.00716 -0.00275 0.00123
O19 -0.00497 -0.00245 -0.00131
O20 0.00748 -0.00221 -0.00124
O21 -0.00075 0.00195 -0.00181
O22 -0.00164 0.00026 -0.00015
O23 0.00022 -0.00193 0.00077
O24 0.00639 -0.00018 0.00015
O25 0.00099 0.00254 -0.00007
O26 0.01226 -0.03916 -0.00003
O27 -0.00041 -0.00388 0.00030
O28 0.00077 0.00381 -0.00004
O29 0.00423 0.00046 0.00313
O30 -0.00220 0.00031 -0.00423
O31 -0.00118 0.00123 -0.00394
O32 -0.00012 0.00052 -0.00042
Se1 0.00559 -0.00029 -0.00277
Se2 -0.00108 0.00105 -0.00070
Se3 0.37913 -0.01273 -0.09846
Se4 -0.00641 -0.00103 0.00208
Se5 0.00514 0.00521 -0.00285
Se6 -0.00423 -0.00077 0.00440
Se7 -0.01045 -0.00161 0.00128
Se8 -0.00077 0.00363 0.00327
Ba1 0.00379 0.00435 0.00325
Ba2 0.00085 0.00105 -0.00062
Ba3 0.00402 -0.00509 0.00191
Ba4 0.00099 -0.00001 -0.00006
Ba5 -0.00628 -0.00328 0.00008
Ba6 -0.00550 0.00056 0.00497
Ba7 -0.00554 -0.00312 -0.00027
Ba8 -0.00020 0.00146 0.00102
Ba9 -0.00922 0.00401 -0.00370
Ba10 -0.00023 0.00054 0.00192
Eu1 0.00421 0.00110 -0.00257
Eu2 0.00601 -0.00047 -0.00961
Eu3 -0.00301 0.00083 0.00201
Eu4 -0.00472 -0.00033 0.00546

O13 moved by -0.01500 0.00000 -0.00002
O1 -0.00340 0.00011 -0.00039
O2 0.00318 -0.00289 0.00119
O3 0.00132 0.00092 -0.00254
O4 -0.00138 0.00014 0.00321
O5 -0.00018 -0.00082 0.00016
O6 0.00354 0.00303 -0.00054
O7 -0.00188 -0.00037 0.00088
O8 -0.01175 -0.00100 0.00559
O9 -0.00271 0.00100 -0.00266
O10 -0.00185 -0.00034 0.00184
O11 -0.00029 0.00047 0.00030
O12 -0.03081 -0.00247 -0.03578
O13 0.47633 -0.05147 -0.07590
O14 0.00183 0.00028 -0.00092
O15 0.00399 0.00189 -0.00342
O16 0.00105 0.00045 -0.00069
O17 -0.03242 -0.00375 -0.00115
O18 0.00753 -0.00218 0.00240
O19 -0.01088 -0.00230 -0.00290
O20 0.00839 -0.00253 0.00550
O21 0.00009 0.00332 -0.00012
O22 0.00288 -0.00544 -0.00174
O23 -0.00139 -0.00338 0.00112
O24 -0.00565 0.00534 0.00178
O25 0.00194 0.00120 0.00087
O26 -0.01044 0.03236 -0.00087
O27 -0.00149 -0.00355 0.00068
O28 -0.00371 -0.00004 -0.00078
O29 -0.00471 -0.00048 -0.00330
O30 0.00413 0.00037 0.00656
O31 0.00164 -0.00125 0.00407
O32 -0.00185 0.00014 -0.00182
Se1 0.01006 0.00031 -0.00037
Se2 0.00168 0.00238 0.00234
Se3 -0.41668 0.02453 0.10114
Se4 -0.00770 -0.00269 -0.00006
Se5 -0.00576 -0.00190 0.00118
Se6 -0.01147 0.00078 -0.00124
Se7 0.02436 -0.00208 -0.00317
Se8 -0.00043 0.00345 0.00341
Ba1 -0.00572 -0.00259 -0.00301
Ba2 0.00118 0.00073 0.00032
Ba3 -0.00611 0.00565 -0.00248
Ba4 0.00114 0.00052 0.00058
Ba5 0.00440 0.00187 -0.00301
Ba6 0.00735 -0.00210 -0.00213
Ba7 0.00630 0.00564 0.00130
Ba8 -0.00057 0.00099 -0.00204
Ba9 0.01025 -0.00269 0.00286
Ba10 -0.00078 0.00085 -0.00104
Eu1 -0.00173 -0.00085 -0.00072
Eu2 -0.00868 0.00073 0.01293
Eu3 0.00317 -0.00073 -0.00142
Eu4 0.00467 0.00045 -0.00600

O13 moved by 0.00000 0.01500 0.00000
O1 -0.00024 -0.00010 -0.00227
O2 0.00215 -0.00053 0.00362
O3 0.00015 -0.00088 -0.00161
O4 -0.00189 -0.00032 0.00410
O5 -0.00019 -0.00124 -0.00217
O6 0.00341 0.00319 0.00193
O7 -0.00221 -0.00009 0.00068
O8 -0.00021 -0.00234 0.00228
O9 -0.00282 0.00089 -0.00082
O10 -0.00074 0.00184 0.00068
O11 -0.00004 0.00073 -0.00084
O12 0.00475 -0.01090 -0.00166
O13 0.04608 -0.09507 -0.01288
O14 0.00174 0.00066 -0.00072
O15 -0.00166 0.00554 -0.00025
O16 0.00101 0.00019 0.00006
O17 -0.00680 -0.00407 -0.00172
O18 0.00727 -0.00175 0.00184
O19 -0.00749 -0.00107 -0.00216
O20 0.00826 -0.00318 0.00153
O21 -0.00018 0.00330 -0.00043
O22 0.00380 0.00328 -0.00222
O23 -0.00090 -0.00351 0.00133
O24 -0.00184 0.00026 0.00011
O25 0.00150 0.00131 0.00004
O26 -0.04431 0.00363 0.01428
O27 -0.00088 -0.00312 0.00039
O28 -0.00035 0.00411 0.00040
O29 -0.00038 -0.00069 -0.00010
O30 0.00104 -0.00388 -0.00041
O31 -0.00065 0.00549 -0.00314
O32 -0.00088 0.00104 -0.00111
Se1 0.00794 -0.00378 -0.00093
Se2 0.00033 0.00274 0.00078
Se3 -0.01251 0.06572 -0.00536
Se4 -0.00711 -0.00310 0.00084
Se5 -0.00006 -0.00566 -0.00152
Se6 -0.00759 0.00127 0.00227
Se7 0.00938 0.00197 -0.00089
Se8 -0.00060 0.00271 0.00331
Ba1 -0.00296 0.01778 0.00725
Ba2 0.00097 0.00093 -0.00004
Ba3 0.00218 0.01455 -0.00440
Ba4 0.00120 0.00012 0.00004
Ba5 -0.00188 -0.00168 -0.00023
Ba6 0.00280 -0.00051 -0.00094
Ba7 0.00009 0.00105 0.00006
Ba8 -0.00036 0.00153 0.00018
Ba9 0.00226 0.00085 0.00155
Ba10 -0.00064 0.00035 -0.00037
Eu1 0.00190 -0.00252 -0.00177
Eu2 -0.00125 0.00308 0.00157
Eu3 -0.00048 -0.00357 0.00033
Eu4 -0.00010 0.00342 -0.00045

O13 moved by 0.00000 -0.01500 0.00000
O1 -0.00182 0.00035 0.00121
O2 -0.00305 -0.00113 -0.00227
O3 0.00067 -0.00087 0.00024
O4 0.00407 0.00063 -0.00313
O5 -0.00018 -0.00039 -0.00138
O6 0.00232 -0.00073 -0.00020
O7 -0.00201 -0.00081 0.00090
O8 0.00054 0.00289 -0.00009
O9 -0.00293 0.00160 -0.00091
O10 0.00116 -0.00349 0.00286
O11 -0.00020 -0.00021 -0.00135
O12 -0.00020 0.01007 0.00052
O13 -0.05188 0.09586 0.01620
O14 0.00172 -0.00012 -0.00082
O15 -0.00087 -0.00423 0.00015
O16 0.00146 0.00114 0.00008
O17 -0.00769 -0.00085 -0.00189
O18 0.00739 -0.00318 0.00177
O19 -0.00832 -0.00366 -0.00203
O20 0.00758 -0.00157 0.00263
O21 -0.00049 0.00196 -0.00151
O22 -0.00276 -0.00868 0.00037
O23 -0.00027 -0.00181 0.00054
O24 0.00256 0.00505 0.00185
O25 0.00142 0.00245 0.00076
O26 0.04525 -0.01071 -0.01502
O27 -0.00101 -0.00429 0.00057
O28 -0.00254 -0.00037 -0.00120
O29 -0.00002 0.00071 0.00001
O30 0.00088 0.00451 0.00268
O31 0.00107 -0.00545 0.00319
O32 -0.00109 -0.00038 -0.00114
Se1 0.00765 0.00379 -0.00228
Se2 0.00025 0.00069 0.00089
Se3 0.01618 -0.05916 -0.00219
Se4 -0.00698 -0.00061 0.00120
Se5 -0.00048 0.00914 -0.00015
Se6 -0.00800 -0.00127 0.00095
Se7 0.00447 -0.00577 -0.00125
Se8 -0.00060 0.00435 0.00338
Ba1 0.00124 -0.01700 -0.00769
Ba2 0.00106 0.00086 -0.00025
Ba3 -0.00392 -0.01309 0.00325
Ba4 0.00092 0.00037 0.00047
Ba5 0.00000 0.00012 -0.00263
Ba6 -0.00101 -0.00091 0.00386
Ba7 0.00062 0.00130 0.00093
Ba8 -0.00040 0.00094 -0.00116
Ba9 -0.00135 0.00062 -0.00248
Ba10 -0.00035 0.00103 0.00131
Eu1 0.00065 0.00279 -0.00150
Eu2 -0.00119 -0.00284 0.00156
Eu3 0.00054 0.00369 0.00032
Eu4 -0.00007 -0.00333 -0.00011

O13 moved by -0.00470 0.00000 0.01425
O1 -0.00333 -0.00001 0.00011
O2 0.00266 -0.00094 0.00269
O3 0.00178 -0.00059 -0.00092
O4 -0.00150 0.00040 0.00376
O5 -0.00086 -0.00073 0.00322
O6 0.00314 0.00214 -0.00146
O7 -0.00165 -0.00056 0.00223
O8 -0.00771 -0.00047 -0.00209
O9 -0.00220 0.00095 0.00032
O10 -0.00206 0.00004 -0.00070
O11 -0.00033 0.00048 0.00135
O12 0.02438 0.00065 -0.03394
O13 0.21455 -0.02939 -0.09445
O14 0.00190 0.00023 -0.00040
O15 0.00357 0.00165 -0.00416
O16 0.00186 0.00065 0.00082
O17 -0.02140 -0.00357 -0.00393
O18 0.00758 -0.00250 0.00265
O19 -0.01015 -0.00266 -0.00328
O20 0.00761 -0.00229 0.00557
O21 -0.00023 0.00368 0.00021
O22 0.00204 -0.00644 -0.00323
O23 -0.00084 -0.00275 0.00179
O24 -0.00195 0.00232 -0.00091
O25 0.00127 0.00096 0.00210
O26 -0.00371 0.02141 -0.01172
O27 -0.00141 -0.00429 0.00142
O28 -0.00307 0.00177 -0.00189
O29 -0.00181 0.00003 -0.00026
O30 0.00030 -0.00059 0.01216
O31 0.00135 -0.00088 0.00434
O32 -0.00142 0.00017 -0.00096
Se1 0.00966 -0.00008 0.00169
Se2 -0.00017 0.00204 -0.00021
Se3 -0.22044 0.00602 0.11450
Se4 -0.00757 -0.00271 -0.00078
Se5 -0.00462 0.00040 0.00162
Se6 -0.00865 0.00051 -0.00412
Se7 0.01821 0.00001 0.00624
Se8 -0.00083 0.00416 0.00239
Ba1 -0.00493 0.00773 0.00856
Ba2 0.00092 0.00048 -0.00158
Ba3 -0.00550 -0.00167 0.00561
Ba4 0.00092 0.00070 -0.00154
Ba5 0.00340 0.00353 -0.00376
Ba6 0.00537 -0.00372 -0.00148
Ba7 0.00279 0.00235 0.00237
Ba8 -0.00040 0.00124 -0.00368
Ba9 0.00548 -0.00022 0.00310
Ba10 -0.00046 0.00075 -0.00261
Eu1 -0.00156 -0.00084 -0.00154
Eu2 -0.00863 0.00048 0.00129
Eu3 0.00312 -0.00060 -0.00191
Eu4 0.00554 0.00055 -0.00459

O13 moved by 0.00470 0.00000 -0.01425
O1 0.00124 0.00029 -0.00121
O2 -0.00352 -0.00077 -0.00132
O3 -0.00096 -0.00111 -0.00044
O4 0.00362 -0.00013 -0.00267
O5 0.00050 -0.00091 -0.00675
O6 0.00259 0.00035 0.00322
O7 -0.00257 -0.00033 -0.00064
O8 0.00811 0.00101 0.00422
O9 -0.00354 0.00153 -0.00208
O10 0.00246 -0.00169 0.00423
O11 0.00009 0.00004 -0.00353
O12 -0.01978 -0.00157 0.03216
O13 -0.20971 0.02893 0.09743
O14 0.00156 0.00031 -0.00115
O15 -0.00607 -0.00033 0.00406
O16 0.00060 0.00068 -0.00068
O17 0.00676 -0.00134 0.00031
O18 0.00709 -0.00244 0.00096
O19 -0.00567 -0.00209 -0.00092
O20 0.00822 -0.00245 -0.00137
O21 -0.00044 0.00158 -0.00216
O22 -0.00086 0.00118 0.00135
O23 -0.00033 -0.00255 0.00008
O24 0.00263 0.00294 0.00286
O25 0.00165 0.00279 -0.00129
O26 0.00575 -0.02879 0.01058
O27 -0.00049 -0.00314 -0.00045
O28 0.00016 0.00197 0.00109
O29 0.00139 -0.00004 0.00021
O30 0.00171 0.00130 -0.01016
O31 -0.00092 0.00087 -0.00428
O32 -0.00055 0.00051 -0.00125
Se1 0.00595 0.00010 -0.00488
Se2 0.00076 0.00137 0.00189
Se3 0.21256 0.00209 -0.12150
Se4 -0.00653 -0.00100 0.00281
Se5 0.00407 0.00300 -0.00330
Se6 -0.00696 -0.00050 0.00731
Se7 -0.00435 -0.00374 -0.00835
Se8 -0.00037 0.00291 0.00431
Ba1 0.00306 -0.00650 -0.00852
Ba2 0.00111 0.00130 0.00129
Ba3 0.00350 0.00256 -0.00629
Ba4 0.00120 -0.00020 0.00205
Ba5 -0.00525 -0.00499 0.00086
Ba6 -0.00355 0.00224 0.00438
Ba7 -0.00206 0.00006 -0.00138
Ba8 -0.00037 0.00120 0.00271
Ba9 -0.00452 0.00164 -0.00402
Ba10 -0.00055 0.00065 0.00352
Eu1 0.00409 0.00111 -0.00174
Eu2 0.00624 -0.00022 0.00194
Eu3 -0.00303 0.00071 0.00252
Eu4 -0.00574 -0.00044 0.00401

O15 moved by 0.01500 0.00000 0.00002
O1 0.00126 -0.00008 -0.00143
O2 -0.00376 -0.00283 0.00096
O3 -0.00061 0.00097 0.00079
O4 0.00315 0.00027 -0.00134
O5 0.00004 -0.00097 -0.00314
O6 0.03739 0.00695 0.03215
O7 -0.00227 -0.00025 0.00246
O8 0.00251 -0.00021 0.00124
O9 -0.00315 0.00124 -0.00114
O10 0.01218 0.00011 -0.00216
O11 -0.00001 0.00028 -0.00312
O12 0.00110 -0.00187 0.00057
O13 -0.00693 -0.00012 0.00411
O14 0.00190 0.00050 -0.00005
O15 -0.43419 0.03707 0.08584
O16 0.00114 0.00061 0.00018
O17 -0.00445 -0.00237 -0.00123
O18 0.00693 -0.00223 -0.00105
O19 0.01558 -0.00167 -0.00209
O20 0.00761 -0.00271 0.00144
O21 -0.00068 0.00321 -0.00153
O22 0.01504 -0.03791 -0.00161
O23 -0.00016 -0.00273 0.00065
O24 0.00258 0.00441 0.00153
O25 0.00103 0.00132 -0.00031
O26 -0.00159 -0.00069 0.00014
O27 -0.00009 -0.00302 0.00030
O28 0.00411 -0.00056 -0.00119
O29 0.00072 -0.00067 0.00096
O30 -0.00060 -0.00155 -0.00384
O31 -0.00258 0.00042 -0.00614
O32 0.00287 0.00013 0.00204
Se1 -0.00949 0.00053 -0.00065
Se2 0.00020 0.00166 0.00086
Se3 0.00629 0.00646 -0.00520
Se4 -0.00391 -0.00257 0.00376
Se5 0.36838 -0.00491 -0.10895
Se6 -0.00712 0.00070 0.00268
Se7 0.00471 -0.00237 -0.00225
Se8 -0.00192 0.00292 0.00200
Ba1 0.00423 -0.00371 0.00139
Ba2 0.00075 0.00074 -0.00053
Ba3 0.00311 0.00339 0.00278
Ba4 0.00100 0.00057 -0.00009
Ba5 -0.00716 0.00064 0.00225
Ba6 -0.00389 -0.00313 0.00322
Ba7 -0.00775 0.00500 -0.00361
Ba8 -0.00008 0.00116 0.00114
Ba9 -0.00607 -0.00385 -0.00108
Ba10 -0.00027 0.00089 0.00208
Eu1 0.00964 0.00059 -0.01223
Eu2 0.00211 0.00019 0.00097
Eu3 -0.00525 -0.00015 0.00606
Eu4 -0.00358 0.00016 0.00138

O15 moved by -0.01500 0.00000 -0.00002
O1 -0.00339 0.00035 0.00034
O2 0.00296 0.00113 0.00045
O3 0.00146 -0.00269 -0.00219
O4 -0.00109 0.00002 0.00245
O5 -0.00041 -0.00067 -0.00037
O6 -0.03281 -0.00467 -0.03110
O7 -0.00193 -0.00065 -0.00085
O8 -0.00230 0.00074 0.00089
O9 -0.00259 0.00124 -0.00060
O10 -0.01157 -0.00170 0.00551
O11 -0.00023 0.00024 0.00096
O12 0.00314 0.00100 -0.00214
O13 0.00349 0.00066 -0.00258
O14 0.00155 0.00004 -0.00150
O15 0.47017 -0.03935 -0.09654
O16 0.00132 0.00072 -0.00004
O17 -0.01022 -0.00257 -0.00240
O18 0.00777 -0.00269 0.00472
O19 -0.03120 -0.00306 -0.00211
O20 0.00825 -0.00204 0.00277
O21 0.00003 0.00206 -0.00041
O22 -0.01405 0.03323 -0.00015
O23 -0.00101 -0.00258 0.00124
O24 -0.00193 0.00088 0.00040
O25 0.00189 0.00242 0.00112
O26 0.00356 -0.00660 -0.00113
O27 -0.00181 -0.00441 0.00068
O28 -0.00696 0.00421 0.00037
O29 -0.00117 0.00065 -0.00106
O30 0.00259 0.00225 0.00608
O31 0.00298 -0.00045 0.00631
O32 -0.00486 0.00057 -0.00431
Se1 0.02496 -0.00049 -0.00240
Se2 0.00038 0.00177 0.00080
Se3 -0.00513 0.00051 -0.00150
Se4 -0.01025 -0.00114 -0.00175
Se5 -0.40638 0.01149 0.11847
Se6 -0.00852 -0.00069 0.00048
Se7 0.00941 -0.00135 0.00026
Se8 0.00073 0.00415 0.00466
Ba1 -0.00622 0.00551 -0.00113
Ba2 0.00128 0.00104 0.00023
Ba3 -0.00517 -0.00299 -0.00336
Ba4 0.00112 -0.00007 0.00061
Ba5 0.00533 -0.00216 -0.00519
Ba6 0.00570 0.00171 -0.00037
Ba7 0.00853 -0.00262 0.00466
Ba8 -0.00068 0.00128 -0.00216
Ba9 0.00707 0.00531 0.00020
Ba10 -0.00074 0.00051 -0.00120
Eu1 -0.00732 -0.00035 0.00896
Eu2 -0.00465 0.00008 0.00230
Eu3 0.00544 0.00026 -0.00540
Eu4 0.00350 -0.00005 -0.00199

O15 moved by 0.00000 0.01500 0.00000
O1 -0.00223 0.00015 0.00093
O2 -0.00280 -0.00102 -0.00251
O3 0.00085 -0.00065 0.00010
O4 0.00369 -0.00057 -0.00298
O5 -0.00022 -0.00043 -0.00154
O6 0.00858 -0.00866 0.00183
O7 -0.00200 -0.00080 0.00092
O8 -0.00076 0.00329 0.00030
O9 -0.00283 0.00158 -0.00088
O10 0.00043 -0.00336 0.00323
O11 -0.00019 -0.00017 -0.00163
O12 0.00238 0.00134 0.00037
O13 -0.00298 0.00515 0.00143
O14 0.00151 -0.00020 -0.00083
O15 0.03557 -0.09712 -0.00957
O16 0.00129 0.00100 0.00011
O17 -0.00687 -0.00121 -0.00183
O18 0.00769 -0.00326 0.00115
O19 -0.00683 -0.00397 -0.00199
O20 0.00789 -0.00168 0.00211
O21 -0.00031 0.00221 -0.00143
O22 -0.04438 0.00319 0.01565
O23 -0.00048 -0.00211 0.00077
O24 0.00116 0.00453 0.00154
O25 0.00158 0.00244 0.00075
O26 0.00397 0.00310 -0.00187
O27 -0.00127 -0.00457 0.00076
O28 -0.00375 -0.00055 -0.00145
O29 -0.00020 0.00086 -0.00015
O30 0.00170 0.00680 0.00361
O31 0.00010 -0.00357 0.00275
O32 -0.00100 -0.00064 -0.00106
Se1 0.00931 0.00410 -0.00209
Se2 0.00029 0.00099 0.00081
Se3 0.00212 -0.00382 -0.00454
Se4 -0.00684 -0.00084 0.00196
Se5 -0.00349 0.06383 -0.00672
Se6 -0.00787 -0.00110 0.00149
Se7 0.00700 -0.00526 -0.00044
Se8 -0.00054 0.00458 0.00336
Ba1 0.00182 0.01939 -0.00643
Ba2 0.00114 0.00080 -0.00020
Ba3 -0.00486 0.01359 0.00379
Ba4 0.00103 0.00038 0.00057
Ba5 0.00078 -0.00036 -0.00365
Ba6 -0.00011 -0.00188 0.00284
Ba7 0.00177 0.00161 0.00225
Ba8 -0.00051 0.00098 -0.00123
Ba9 0.00008 -0.00004 -0.00112
Ba10 -0.00053 0.00105 0.00124
Eu1 0.00078 0.00351 -0.00230
Eu2 -0.00148 -0.00253 0.00181
Eu3 0.00075 0.00340 0.00017
Eu4 0.00006 -0.00350 -0.00015

O15 moved by 0.00000 -0.01500 0.00000
O1 0.00017 0.00015 -0.00205
O2 0.00192 -0.00074 0.00387
O3 -0.00004 -0.00102 -0.00146
O4 -0.00152 0.00081 0.00401
O5 -0.00015 -0.00121 -0.00199
O6 -0.00251 0.01129 0.00036
O7 -0.00221 -0.00010 0.00069
O8 0.00106 -0.00279 0.00190
O9 -0.00292 0.00091 -0.00088
O10 0.00004 0.00174 0.00032
O11 -0.00006 0.00069 -0.00058
O12 0.00181 -0.00226 -0.00198
O13 -0.00054 -0.00461 0.00015
O14 0.00195 0.00074 -0.00072
O15 -0.04074 0.09832 0.01133
O16 0.00118 0.00033 0.00003
O17 -0.00777 -0.00371 -0.00178
O18 0.00698 -0.00167 0.00243
O19 -0.00884 -0.00076 -0.00220
O20 0.00794 -0.00306 0.00210
O21 -0.00036 0.00308 -0.00052
O22 0.04464 -0.00821 -0.01729
O23 -0.00068 -0.00319 0.00110
O24 -0.00046 0.00074 0.00041
O25 0.00133 0.00129 0.00005
O26 -0.00219 -0.01062 0.00093
O27 -0.00063 -0.00286 0.00020
O28 0.00089 0.00434 0.00067
O29 -0.00023 -0.00087 0.00006
O30 0.00023 -0.00614 -0.00148
O31 0.00029 0.00360 -0.00268
O32 -0.00092 0.00130 -0.00113
Se1 0.00610 -0.00417 -0.00120
Se2 0.00029 0.00243 0.00086
Se3 -0.00087 0.01093 -0.00214
Se4 -0.00722 -0.00289 0.00012
Se5 0.00555 -0.06073 0.00402
Se6 -0.00775 0.00112 0.00168
Se7 0.00705 0.00154 -0.00163
Se8 -0.00067 0.00249 0.00333
Ba1 -0.00347 -0.01645 0.00596
Ba2 0.00088 0.00097 -0.00010
Ba3 0.00315 -0.01406 -0.00489
Ba4 0.00109 0.00014 -0.00005
Ba5 -0.00266 -0.00106 0.00079
Ba6 0.00190 0.00033 0.00009
Ba7 -0.00108 0.00091 -0.00129
Ba8 -0.00025 0.00144 0.00026
Ba9 0.00087 0.00134 0.00021
Ba10 -0.00047 0.00036 -0.00032
Eu1 0.00180 -0.00324 -0.00113
Eu2 -0.00097 0.00279 0.00150
Eu3 -0.00068 -0.00329 0.00046
Eu4 -0.00026 0.00360 -0.00040

O15 moved by -0.00470 0.00000 0.01425
O1 -0.00322 0.00061 0.00068
O2 0.00266 -0.00100 0.00224
O3 0.00179 -0.00119 -0.00059
O4 -0.00117 -0.00007 0.00292
O5 -0.00048 -0.00060 0.00066
O6 0.02237 0.00179 -0.03493
O7 -0.00146 -0.00067 0.00217
O8 -0.00243 0.00109 -0.00151
O9 -0.00239 0.00114 0.00060
O10 -0.00752 -0.00123 -0.00173
O11 -0.00076 0.00025 0.00374
O12 0.00262 0.00031 -0.00335
O13 0.00307 0.00020 -0.00332
O14 0.00239 0.00021 -0.00002
O15 0.23197 -0.02172 -0.10553
O16 0.00137 0.00065 0.00043
O17 -0.00951 -0.00277 -0.00292
O18 0.00712 -0.00238 0.00525
O19 -0.02172 -0.00337 -0.00452
O20 0.00830 -0.00235 0.00302
O21 -0.00052 0.00187 0.00070
O22 -0.00536 0.02346 -0.01274
O23 -0.00098 -0.00321 0.00201
O24 -0.00125 0.00278 -0.00043
O25 0.00165 0.00277 0.00153
O26 0.00246 -0.00790 -0.00256
O27 -0.00131 -0.00389 0.00133
O28 -0.00373 0.00119 -0.00250
O29 -0.00067 0.00069 -0.00035
O30 0.00222 0.00157 0.00594
O31 -0.00113 0.00092 0.01182
O32 -0.00250 -0.00011 -0.00178
Se1 0.01894 0.00171 0.00684
Se2 0.00004 0.00235 -0.00013
Se3 -0.00389 0.00265 -0.00086
Se4 -0.00815 -0.00134 -0.00469
Se5 -0.23268 -0.00141 0.13317
Se6 -0.00841 -0.00078 -0.00024
Se7 0.00902 -0.00202 0.00231
Se8 -0.00102 0.00388 0.00212
Ba1 -0.00581 -0.00318 0.00707
Ba2 0.00095 0.00125 -0.00166
Ba3 -0.00469 0.00385 0.00535
Ba4 0.00094 -0.00021 -0.00126
Ba5 0.00361 -0.00391 -0.00466
Ba6 0.00508 0.00359 -0.00129
Ba7 0.00466 -0.00008 0.00455
Ba8 -0.00044 0.00086 -0.00380
Ba9 0.00345 0.00219 0.00145
Ba10 -0.00040 0.00058 -0.00272
Eu1 -0.00833 -0.00027 -0.00330
Eu2 -0.00435 0.00035 0.00170
Eu3 0.00634 0.00078 -0.00379
Eu4 0.00325 0.00012 -0.00247

O15 moved by 0.00470 0.00000 -0.01425
O1 0.00113 -0.00034 -0.00175
O2 -0.00351 -0.00070 -0.00087
O3 -0.00097 -0.00052 -0.00078
O4 0.00328 0.00036 -0.00185
O5 0.00011 -0.00104 -0.00419
O6 -0.01622 0.00068 0.03642
O7 -0.00276 -0.00023 -0.00059
O8 0.00270 -0.00057 0.00369
O9 -0.00336 0.00135 -0.00236
O10 0.00805 -0.00038 0.00522
O11 0.00052 0.00027 -0.00591
O12 0.00159 -0.00120 0.00177
O13 -0.00656 0.00034 0.00490
O14 0.00106 0.00033 -0.00154
O15 -0.22426 0.02207 0.10589
O16 0.00110 0.00068 -0.00030
O17 -0.00515 -0.00217 -0.00070
O18 0.00754 -0.00254 -0.00163
O19 0.00585 -0.00135 0.00032
O20 0.00754 -0.00240 0.00118
O21 -0.00014 0.00340 -0.00264
O22 0.00666 -0.02868 0.01068
O23 -0.00019 -0.00210 -0.00014
O24 0.00192 0.00249 0.00238
O25 0.00126 0.00097 -0.00073
O26 -0.00055 0.00054 0.00159
O27 -0.00058 -0.00353 -0.00037
O28 0.00081 0.00255 0.00170
O29 0.00022 -0.00071 0.00026
O30 -0.00025 -0.00088 -0.00374
O31 0.00164 -0.00098 -0.01195
O32 0.00054 0.00078 -0.00042
Se1 -0.00349 -0.00170 -0.01013
Se2 0.00055 0.00108 0.00180
Se3 0.00512 0.00439 -0.00585
Se4 -0.00595 -0.00237 0.00672
Se5 0.22109 0.00567 -0.13429
Se6 -0.00721 0.00080 0.00341
Se7 0.00507 -0.00169 -0.00436
Se8 -0.00018 0.00319 0.00458
Ba1 0.00390 0.00539 -0.00694
Ba2 0.00108 0.00053 0.00136
Ba3 0.00270 -0.00376 -0.00601
Ba4 0.00118 0.00072 0.00178
Ba5 -0.00546 0.00242 0.00179
Ba6 -0.00325 -0.00504 0.00417
Ba7 -0.00393 0.00255 -0.00358
Ba8 -0.00033 0.00160 0.00282
Ba9 -0.00247 -0.00082 -0.00236
Ba10 -0.00061 0.00080 0.00364
Eu1 0.01098 0.00055 0.00002
Eu2 0.00187 -0.00010 0.00157
Eu3 -0.00629 -0.00068 0.00440
Eu4 -0.00340 -0.00002 0.00188

O17 moved by 0.01500 0.00000 0.00002
O1 -0.00279 -0.00196 0.00085
O2 0.00016 -0.00100 0.00144
O3 0.00126 -0.00098 -0.00146
O4 0.00138 0.00198 0.00302
O5 0.00091 -0.00081 0.00448
O6 0.00273 0.00186 -0.00042
O7 -0.00226 -0.00032 0.00124
O8 -0.00096 -0.00140 0.04554
O9 -0.00314 0.00085 -0.00132
O10 -0.00036 0.00103 0.00353
O11 0.00027 0.00060 0.00186
O12 0.01344 -0.00216 -0.00992
O13 0.02355 0.00073 -0.00582
O14 0.00155 0.00033 -0.00058
O15 0.00165 0.00112 -0.00141
O16 0.00084 0.00031 -0.00030
O17 -0.37308 -0.08481 -0.07247
O18 0.01040 -0.00173 0.00468
O19 -0.01340 -0.00062 -0.00489
O20 0.01462 -0.00359 0.00872
O21 0.00136 0.00308 0.00034
O22 0.00177 -0.00490 -0.00255
O23 -0.00234 -0.00437 0.00186
O24 -0.00938 0.04081 0.00893
O25 0.00259 0.00069 0.00144
O26 0.01165 -0.00157 -0.00391
O27 -0.00241 -0.00345 0.00086
O28 -0.00410 -0.00291 -0.00069
O29 -0.00358 -0.00011 0.00105
O30 0.00475 -0.00024 0.00314
O31 0.00105 0.00014 0.00107
O32 -0.00170 0.00085 -0.00064
Se1 0.01182 -0.00391 -0.00080
Se2 0.00275 0.00384 0.00117
Se3 -0.01943 0.00601 0.00598
Se4 -0.01032 -0.00253 -0.00111
Se5 -0.00245 0.00155 0.00085
Se6 -0.01462 0.00126 -0.00229
Se7 0.34518 0.04503 0.01998
Se8 0.00022 0.00334 0.00327
Ba1 -0.00807 -0.00092 -0.00257
Ba2 0.00087 0.00111 -0.00095
Ba3 -0.00726 0.00386 -0.00107
Ba4 0.00072 -0.00012 -0.00089
Ba5 0.00635 0.00617 -0.00038
Ba6 0.00496 -0.00519 -0.00007
Ba7 0.00643 0.00332 0.00164
Ba8 -0.00020 0.00134 -0.00298
Ba9 0.00788 -0.00173 0.00694
Ba10 -0.00034 0.00048 -0.00187
Eu1 0.00077 -0.00081 -0.00163
Eu2 -0.00240 0.00096 0.00504
Eu3 0.00039 -0.00070 -0.00236
Eu4 0.00030 0.00021 -0.01358

O17 moved by -0.01500 0.00000 -0.00002
O1 0.00071 0.00227 -0.00197
O2 -0.00099 -0.00071 -0.00010
O3 -0.00046 -0.00072 0.00009
O4 0.00073 -0.00173 -0.00193
O5 -0.00128 -0.00082 -0.00801
O6 0.00299 0.00062 0.00215
O7 -0.00195 -0.00058 0.00033
O8 0.00135 0.00198 -0.04410
O9 -0.00261 0.00163 -0.00053
O10 0.00074 -0.00272 0.00003
O11 -0.00052 -0.00009 -0.00405
O12 -0.00917 0.00122 0.00806
O13 -0.02689 -0.00016 0.00721
O14 0.00192 0.00021 -0.00098
O15 -0.00412 0.00022 0.00128
O16 0.00169 0.00101 0.00041
O17 0.38871 0.08893 0.07652
O18 0.00423 -0.00319 -0.00110
O19 -0.00242 -0.00416 0.00070
O20 0.00118 -0.00114 -0.00445
O21 -0.00206 0.00220 -0.00229
O22 -0.00064 -0.00043 0.00069
O23 0.00118 -0.00094 -0.00003
O24 0.01041 -0.03626 -0.00705
O25 0.00031 0.00305 -0.00063
O26 -0.00956 -0.00563 0.00290
O27 0.00052 -0.00395 0.00011
O28 0.00127 0.00653 -0.00010
O29 0.00316 0.00010 -0.00114
O30 -0.00280 0.00092 -0.00096
O31 -0.00062 -0.00015 -0.00102
O32 -0.00026 -0.00017 -0.00158
Se1 0.00380 0.00407 -0.00240
Se2 -0.00223 -0.00042 0.00060
Se3 0.02057 0.00098 -0.01246
Se4 -0.00373 -0.00118 0.00315
Se5 0.00189 0.00186 -0.00252
Se6 -0.00098 -0.00124 0.00544
Se7 -0.36253 -0.05716 -0.02878
Se8 -0.00144 0.00373 0.00344
Ba1 0.00607 0.00278 0.00293
Ba2 0.00114 0.00068 0.00067
Ba3 0.00513 -0.00343 0.00062
Ba4 0.00139 0.00062 0.00142
Ba5 -0.00812 -0.00777 -0.00248
Ba6 -0.00300 0.00380 0.00302
Ba7 -0.00566 -0.00090 -0.00068
Ba8 -0.00055 0.00110 0.00201
Ba9 -0.00677 0.00316 -0.00796
Ba10 -0.00065 0.00091 0.00280
Eu1 0.00175 0.00108 -0.00163
Eu2 -0.00011 -0.00071 -0.00168
Eu3 -0.00028 0.00081 0.00297
Eu4 -0.00044 -0.00010 0.01307

O17 moved by 0.00000 0.01500 0.00000
O1 -0.00252 -0.00034 -0.00136
O2 -0.00010 -0.00074 0.00153
O3 0.00202 -0.00114 -0.00206
O4 0.00100 0.00060 0.00139
O5 -0.00001 -0.00126 -0.00129
O6 0.00359 0.00290 0.00130
O7 -0.00227 0.00026 0.00064
O8 -0.00072 -0.00849 0.00776
O9 -0.00272 0.00045 -0.00071
O10 0.00017 0.00244 -0.00016
O11 -0.00017 0.00070 -0.00039
O12 -0.00005 -0.00351 -0.00083
O13 -0.00034 -0.00135 0.00002
O14 0.00202 0.00099 -0.00064
O15 -0.00113 0.00191 -0.00036
O16 0.00100 -0.00013 -0.00010
O17 -0.09387 -0.11807 -0.02309
O18 0.00663 0.00461 0.00173
O19 -0.00675 0.00189 -0.00204
O20 0.00900 -0.00607 0.00298
O21 0.00145 0.00420 0.00058
O22 -0.00080 0.00016 -0.00017
O23 -0.00195 -0.00525 0.00262
O24 0.04596 0.02555 0.00746
O25 0.00064 0.00061 -0.00033
O26 0.00733 -0.00645 -0.00174
O27 0.00024 -0.00142 -0.00089
O28 -0.00863 0.01550 -0.00112
O29 -0.00070 -0.00107 0.00048
O30 0.00151 -0.00032 0.00156
O31 0.00022 0.00050 0.00021
O32 -0.00094 0.00177 -0.00059
Se1 0.00651 -0.00996 -0.00092
Se2 0.00081 0.00574 0.00042
Se3 -0.00381 0.01086 -0.00132
Se4 -0.00696 -0.00398 0.00033
Se5 -0.00078 -0.00221 -0.00103
Se6 -0.00871 0.00189 0.00136
Se7 0.05220 0.06517 0.00641
Se8 -0.00066 0.00042 0.00321
Ba1 -0.00354 0.00035 -0.00234
Ba2 0.00112 0.00090 -0.00021
Ba3 -0.00139 0.00117 0.00060
Ba4 0.00092 0.00014 0.00018
Ba5 0.00142 0.00493 -0.00215
Ba6 0.00284 0.01287 0.00669
Ba7 0.00239 -0.00262 -0.00492
Ba8 -0.00056 0.00142 -0.00147
Ba9 -0.00043 0.00282 0.00428
Ba10 -0.00032 0.00046 0.00078
Eu1 0.00112 -0.00144 -0.00155
Eu2 -0.00140 0.00169 0.00138
Eu3 0.00011 -0.00131 0.00023
Eu4 -0.00001 0.00125 -0.00238

O17 moved by 0.00000 -0.01500 0.00000
O1 0.00039 0.00058 0.00027
O2 -0.00073 -0.00095 -0.00015
O3 -0.00116 -0.00059 0.00068
O4 0.00111 -0.00028 -0.00027
O5 -0.00035 -0.00038 -0.00217
O6 0.00215 -0.00041 0.00042
O7 -0.00194 -0.00115 0.00098
O8 0.00106 0.00901 -0.00507
O9 -0.00302 0.00202 -0.00104
O10 0.00020 -0.00405 0.00361
O11 -0.00007 -0.00018 -0.00172
O12 0.00423 0.00262 -0.00073
O13 -0.00293 0.00188 0.00151
O14 0.00144 -0.00045 -0.00089
O15 -0.00132 -0.00058 0.00020
O16 0.00146 0.00145 0.00022
O17 0.07949 0.11257 0.01853
O18 0.00809 -0.00952 0.00195
O19 -0.00911 -0.00660 -0.00220
O20 0.00686 0.00131 0.00125
O21 -0.00207 0.00107 -0.00248
O22 0.00198 -0.00547 -0.00174
O23 0.00076 -0.00010 -0.00072
O24 -0.04662 -0.02102 -0.00579
O25 0.00230 0.00315 0.00116
O26 -0.00528 -0.00102 0.00072
O27 -0.00216 -0.00600 0.00188
O28 0.00553 -0.01154 0.00025
O29 0.00022 0.00107 -0.00054
O30 0.00050 0.00098 0.00070
O31 0.00023 -0.00052 -0.00011
O32 -0.00103 -0.00109 -0.00163
Se1 0.00908 0.00997 -0.00221
Se2 -0.00021 -0.00225 0.00126
Se3 0.00482 -0.00363 -0.00529
Se4 -0.00720 0.00024 0.00165
Se5 0.00018 0.00563 -0.00061
Se6 -0.00696 -0.00189 0.00178
Se7 -0.03772 -0.06822 -0.00872
Se8 -0.00052 0.00665 0.00346
Ba1 0.00149 0.00136 0.00262
Ba2 0.00090 0.00090 -0.00011
Ba3 -0.00077 -0.00056 -0.00112
Ba4 0.00119 0.00034 0.00030
Ba5 -0.00300 -0.00711 -0.00023
Ba6 -0.00065 -0.01349 -0.00317
Ba7 -0.00160 0.00502 0.00595
Ba8 -0.00021 0.00105 0.00043
Ba9 0.00149 -0.00124 -0.00529
Ba10 -0.00069 0.00091 0.00007
Eu1 0.00138 0.00169 -0.00173
Eu2 -0.00112 -0.00143 0.00187
Eu3 0.00002 0.00141 0.00037
Eu4 -0.00011 -0.00114 0.00160

O17 moved by -0.00470 0.00000 0.01425
O1 0.00053 -0.00037 0.00212
O2 -0.00103 -0.00034 0.00190
O3 -0.00137 -0.00098 0.00248
O4 0.00149 0.00076 0.00155
O5 0.00016 -0.00062 0.00107
O6 0.00169 0.00008 -0.00034
O7 -0.00204 -0.00060 0.00258
O8 0.03921 0.00366 0.00113
O9 -0.00237 0.00150 0.00510
O10 0.00039 -0.00105 0.00020
O11 0.00015 0.00027 0.00075
O12 -0.01137 0.00106 0.00348
O13 -0.01019 0.00021 0.00048
O14 0.00123 0.00022 -0.00018
O15 -0.00157 0.00050 -0.00057
O16 -0.00141 0.00139 0.00273
O17 0.04018 0.00451 -0.05725
O18 0.00910 -0.00258 0.00359
O19 -0.00891 -0.00280 -0.00359
O20 0.01235 -0.00291 0.00420
O21 0.00044 0.00267 -0.00031
O22 0.00091 -0.00240 -0.00241
O23 -0.00070 -0.00154 0.00273
O24 0.01071 -0.00222 -0.01026
O25 0.00196 0.00135 0.00100
O26 -0.00223 -0.00547 -0.00250
O27 -0.00133 -0.00504 0.00120
O28 -0.00048 0.00131 -0.00281
O29 -0.00001 0.00065 0.00231
O30 0.00147 0.00022 0.00317
O31 0.00013 -0.00010 0.00086
O32 -0.00083 0.00009 0.00062
Se1 0.00959 0.00078 -0.00045
Se2 0.00152 -0.00003 -0.00350
Se3 0.00947 0.00357 0.00154
Se4 -0.00886 -0.00192 -0.00016
Se5 0.00012 0.00260 0.00086
Se6 -0.00996 0.00060 0.00024
Se7 -0.07987 -0.01018 0.04545
Se8 -0.00016 0.00413 0.00219
Ba1 -0.00011 -0.00023 0.00095
Ba2 0.00136 0.00032 -0.00293
Ba3 -0.00064 0.00129 0.00082
Ba4 0.00130 0.00081 -0.00188
Ba5 -0.00234 -0.00364 0.00484
Ba6 0.00160 0.00763 0.01083
Ba7 -0.00051 -0.00422 -0.00200
Ba8 -0.00080 0.00082 -0.00304
Ba9 0.00140 0.00506 -0.00412
Ba10 -0.00086 0.00109 -0.00155
Eu1 0.00230 0.00092 -0.00330
Eu2 0.00023 -0.00082 -0.00393
Eu3 -0.00077 0.00098 -0.00077
Eu4 -0.00030 -0.00100 -0.00518

O17 moved by 0.00470 0.00000 -0.01425
O1 -0.00267 0.00064 -0.00321
O2 0.00021 -0.00137 -0.00051
O3 0.00223 -0.00072 -0.00388
O4 0.00061 -0.00048 -0.00045
O5 -0.00053 -0.00103 -0.00457
O6 0.00407 0.00243 0.00212
O7 -0.00218 -0.00030 -0.00099
O8 -0.03936 -0.00314 0.00079
O9 -0.00335 0.00100 -0.00677
O10 -0.00003 -0.00057 0.00336
O11 -0.00039 0.00025 -0.00292
O12 0.01586 -0.00200 -0.00518
O13 0.00686 0.00033 0.00105
O14 0.00223 0.00032 -0.00137
O15 -0.00088 0.00083 0.00043
O16 0.00382 -0.00005 -0.00257
O17 -0.05706 -0.01026 0.05443
O18 0.00555 -0.00234 0.00003
O19 -0.00696 -0.00192 -0.00063
O20 0.00351 -0.00184 0.00002
O21 -0.00111 0.00261 -0.00163
O22 0.00026 -0.00290 0.00053
O23 -0.00046 -0.00374 -0.00084
O24 -0.00990 0.00781 0.01228
O25 0.00095 0.00239 -0.00020
O26 0.00417 -0.00194 0.00153
O27 -0.00057 -0.00239 -0.00025
O28 -0.00243 0.00238 0.00201
O29 -0.00046 -0.00067 -0.00241
O30 0.00053 0.00045 -0.00092
O31 0.00032 0.00009 -0.00075
O32 -0.00115 0.00059 -0.00285
Se1 0.00607 -0.00081 -0.00273
Se2 -0.00091 0.00341 0.00519
Se3 -0.00834 0.00349 -0.00820
Se4 -0.00523 -0.00180 0.00219
Se5 -0.00072 0.00081 -0.00255
Se6 -0.00566 -0.00058 0.00292
Se7 0.09577 0.00679 -0.04791
Se8 -0.00104 0.00292 0.00451
Ba1 -0.00197 0.00201 -0.00070
Ba2 0.00068 0.00146 0.00263
Ba3 -0.00151 -0.00078 -0.00135
Ba4 0.00082 -0.00030 0.00238
Ba5 0.00062 0.00203 -0.00767
Ba6 0.00037 -0.00892 -0.00792
Ba7 0.00131 0.00671 0.00298
Ba8 0.00003 0.00161 0.00203
Ba9 -0.00036 -0.00348 0.00295
Ba10 -0.00016 0.00031 0.00244
Eu1 0.00019 -0.00068 0.00002
Eu2 -0.00276 0.00109 0.00722
Eu3 0.00091 -0.00090 0.00134
Eu4 0.00020 0.00112 0.00452

O19 moved by 0.01500 0.00000 0.00002
O1 -0.00175 0.00213 0.00182
O2 0.00020 -0.00071 0.00072
O3 0.00010 -0.00103 -0.00007
O4 0.00141 -0.00199 0.00301
O5 0.00017 -0.00051 0.00139
O6 0.01367 -0.00055 -0.00931
O7 -0.00238 -0.00081 0.00052
O8 -0.00049 0.00198 0.00248
O9 -0.00298 0.00126 -0.00017
O10 -0.00333 -0.00406 0.04634
O11 0.00106 0.00024 0.00531
O12 0.00183 0.00003 -0.00237
O13 0.00122 0.00068 -0.00060
O14 0.00131 -0.00007 -0.00126
O15 0.02222 0.00169 -0.00696
O16 0.00092 0.00069 0.00037
O17 -0.01282 -0.00130 -0.00464
O18 0.01403 -0.00353 0.00872
O19 -0.38434 -0.07680 -0.08572
O20 0.01159 -0.00184 0.00521
O21 0.00092 0.00172 0.00014
O22 0.01172 0.00001 -0.00504
O23 -0.00221 -0.00275 0.00174
O24 -0.00269 -0.00248 0.00018
O25 0.00310 0.00201 0.00178
O26 0.00252 -0.00614 -0.00219
O27 -0.00274 -0.00533 0.00139
O28 -0.00889 0.04091 0.01023
O29 -0.00111 0.00123 -0.00031
O30 0.00183 0.00097 0.00245
O31 0.00375 0.00002 0.00210
O32 -0.00437 -0.00060 -0.00027
Se1 0.36046 0.04090 0.03168
Se2 0.00116 0.00196 0.00056
Se3 -0.00167 0.00365 -0.00140
Se4 -0.01413 -0.00055 -0.00281
Se5 -0.02041 0.00375 0.00946
Se6 -0.01137 -0.00040 -0.00080
Se7 0.01107 -0.00512 -0.00008
Se8 0.00216 0.00548 0.00321
Ba1 -0.00751 0.00359 -0.00025
Ba2 0.00087 0.00052 -0.00133
Ba3 -0.00792 -0.00237 -0.00380
Ba4 0.00079 0.00066 -0.00089
Ba5 0.00334 -0.00524 -0.00268
Ba6 0.00719 0.00569 0.00256
Ba7 0.00672 -0.00143 0.00757
Ba8 -0.00022 0.00092 -0.00310
Ba9 0.00729 0.00316 0.00066
Ba10 -0.00037 0.00066 -0.00236
Eu1 -0.00006 0.00043 0.00173
Eu2 -0.00192 -0.00046 0.00139
Eu3 0.00049 -0.00047 -0.01333
Eu4 0.00058 -0.00040 -0.00297

O19 moved by -0.01500 0.00000 -0.00002
O1 -0.00034 -0.00187 -0.00292
O2 -0.00104 -0.00098 0.00063
O3 0.00073 -0.00069 -0.00134
O4 0.00070 0.00230 -0.00196
O5 -0.00054 -0.00114 -0.00493
O6 -0.00789 0.00298 0.01079
O7 -0.00184 -0.00010 0.00095
O8 0.00074 -0.00151 -0.00027
O9 -0.00277 0.00123 -0.00160
O10 0.00392 0.00251 -0.04350
O11 -0.00130 0.00028 -0.00750
O12 0.00237 -0.00093 0.00077
O13 -0.00469 -0.00014 0.00216
O14 0.00223 0.00060 -0.00032
O15 -0.02459 -0.00032 0.00664
O16 0.00156 0.00064 -0.00023
O17 -0.00184 -0.00366 0.00104
O18 0.00060 -0.00138 -0.00503
O19 0.39994 0.08010 0.09090
O20 0.00421 -0.00290 -0.00104
O21 -0.00161 0.00354 -0.00208
O22 -0.01037 -0.00509 0.00311
O23 0.00105 -0.00254 0.00013
O24 0.00345 0.00762 0.00177
O25 -0.00020 0.00175 -0.00098
O26 -0.00064 -0.00131 0.00124
O27 0.00085 -0.00211 -0.00046
O28 0.00629 -0.03789 -0.01114
O29 0.00066 -0.00126 0.00022
O30 0.00013 -0.00030 -0.00025
O31 -0.00332 -0.00003 -0.00203
O32 0.00242 0.00129 -0.00197
Se1 -0.37740 -0.04835 -0.04336
Se2 -0.00059 0.00146 0.00113
Se3 0.00289 0.00340 -0.00529
Se4 0.00005 -0.00316 0.00481
Se5 0.01978 -0.00041 -0.01091
Se6 -0.00421 0.00041 0.00399
Se7 0.00303 0.00154 -0.00199
Se8 -0.00343 0.00160 0.00360
Ba1 0.00548 -0.00188 0.00061
Ba2 0.00115 0.00126 0.00106
Ba3 0.00584 0.00296 0.00336
Ba4 0.00131 -0.00016 0.00142
Ba5 -0.00505 0.00388 -0.00014
Ba6 -0.00527 -0.00730 0.00036
Ba7 -0.00588 0.00392 -0.00669
Ba8 -0.00053 0.00152 0.00213
Ba9 -0.00628 -0.00180 -0.00159
Ba10 -0.00061 0.00073 0.00329
Eu1 0.00257 -0.00017 -0.00492
Eu2 -0.00057 0.00072 0.00191
Eu3 -0.00038 0.00058 0.01402
Eu4 -0.00072 0.00051 0.00239

O19 moved by 0.00000 0.01500 0.00000
O1 -0.00085 0.00059 0.00051
O2 -0.00002 -0.00101 0.00033
O3 0.00010 -0.00077 0.00002
O4 0.00087 -0.00036 0.00061
O5 -0.00025 -0.00045 -0.00114
O6 -0.00015 -0.00184 0.00104
O7 -0.00191 -0.00123 0.00106
O8 0.00011 0.00322 -0.00131
O9 -0.00299 0.00190 -0.00094
O10 -0.00248 -0.00903 0.00605
O11 0.00003 -0.00018 -0.00073
O12 0.00252 0.00095 -0.00062
O13 -0.00180 0.00156 0.00044
O14 0.00157 -0.00054 -0.00091
O15 -0.00045 -0.00094 -0.00091
O16 0.00156 0.00136 0.00016
O17 -0.00557 0.00179 -0.00171
O18 0.00857 -0.00616 0.00279
O19 -0.08639 -0.11495 -0.02537
O20 0.00742 0.00485 0.00213
O21 -0.00148 0.00118 -0.00189
O22 0.00741 -0.00519 -0.00247
O23 0.00075 -0.00036 -0.00045
O24 -0.00687 0.01724 -0.00019
O25 0.00270 0.00324 0.00167
O26 -0.00031 -0.00106 0.00024
O27 -0.00224 -0.00628 0.00231
O28 0.04526 0.02251 0.00890
O29 -0.00033 0.00189 -0.00105
O30 0.00092 0.00124 0.00162
O31 0.00050 -0.00070 0.00057
O32 -0.00133 -0.00091 -0.00148
Se1 0.04744 0.06484 0.00794
Se2 0.00008 -0.00139 0.00060
Se3 0.00026 -0.00022 -0.00331
Se4 -0.00799 0.00032 0.00087
Se5 -0.00385 0.00925 0.00150
Se6 -0.00776 -0.00166 0.00102
Se7 0.00505 -0.01094 0.00030
Se8 -0.00026 0.00770 0.00255
Ba1 -0.00128 0.00127 0.00116
Ba2 0.00093 0.00081 -0.00013
Ba3 -0.00327 -0.00057 -0.00289
Ba4 0.00118 0.00040 0.00007
Ba5 0.00110 0.01247 0.00329
Ba6 0.00222 0.00684 -0.00067
Ba7 -0.00032 0.00045 0.00688
Ba8 -0.00024 0.00103 -0.00022
Ba9 0.00258 -0.00326 -0.00559
Ba10 -0.00069 0.00088 -0.00066
Eu1 0.00085 0.00125 -0.00199
Eu2 -0.00193 -0.00099 0.00162
Eu3 0.00041 0.00099 -0.00125
Eu4 0.00065 -0.00102 -0.00032

O19 moved by 0.00000 -0.01500 0.00000
O1 -0.00126 -0.00026 -0.00156
O2 -0.00081 -0.00072 0.00105
O3 0.00073 -0.00091 -0.00138
O4 0.00124 0.00059 0.00050
O5 -0.00011 -0.00118 -0.00232
O6 0.00586 0.00435 0.00073
O7 -0.00231 0.00032 0.00052
O8 0.00014 -0.00268 0.00341
O9 -0.00275 0.00059 -0.00078
O10 0.00293 0.00735 -0.00199
O11 -0.00026 0.00070 -0.00137
O12 0.00169 -0.00185 -0.00100
O13 -0.00165 -0.00103 0.00109
O14 0.00190 0.00107 -0.00065
O15 -0.00184 0.00227 0.00076
O16 0.00089 -0.00003 0.00000
O17 -0.00912 -0.00670 -0.00195
O18 0.00613 0.00121 0.00087
O19 0.07016 0.10955 0.02003
O20 0.00848 -0.00958 0.00215
O21 0.00085 0.00412 -0.00003
O22 -0.00609 -0.00017 0.00053
O23 -0.00194 -0.00494 0.00235
O24 0.00734 -0.01170 0.00207
O25 0.00026 0.00050 -0.00083
O26 0.00223 -0.00636 -0.00124
O27 0.00032 -0.00119 -0.00132
O28 -0.04944 -0.01941 -0.01005
O29 -0.00012 -0.00187 0.00093
O30 0.00106 -0.00058 0.00064
O31 -0.00001 0.00071 -0.00042
O32 -0.00068 0.00155 -0.00074
Se1 -0.03081 -0.06407 -0.01125
Se2 0.00052 0.00482 0.00104
Se3 0.00092 0.00729 -0.00334
Se4 -0.00617 -0.00406 0.00113
Se5 0.00308 -0.00570 -0.00306
Se6 -0.00793 0.00166 0.00210
Se7 0.00902 0.00723 -0.00228
Se8 -0.00093 -0.00057 0.00415
Ba1 -0.00079 0.00060 -0.00087
Ba2 0.00109 0.00095 -0.00019
Ba3 0.00112 0.00100 0.00237
Ba4 0.00093 0.00013 0.00042
Ba5 -0.00256 -0.01308 -0.00556
Ba6 -0.00007 -0.00907 0.00413
Ba7 0.00113 0.00212 -0.00591
Ba8 -0.00052 0.00139 -0.00082
Ba9 -0.00156 0.00461 0.00473
Ba10 -0.00031 0.00053 0.00151
Eu1 0.00166 -0.00099 -0.00132
Eu2 -0.00059 0.00125 0.00165
Eu3 -0.00028 -0.00090 0.00166
Eu4 -0.00077 0.00113 -0.00028

O19 moved by -0.00470 0.00000 0.01425
O1 -0.00077 0.00064 0.00070
O2 -0.00127 -0.00120 0.00248
O3 0.00013 -0.00059 0.00093
O4 0.00164 -0.00041 0.00234
O5 0.00006 -0.00076 0.00004
O6 -0.01064 0.00269 0.00645
O7 -0.00173 0.00008 0.00733
O8 0.00026 0.00026 -0.00024
O9 -0.00279 0.00118 0.00074
O10 0.03852 0.00112 0.00392
O11 0.00025 0.00036 0.00162
O12 0.00132 -0.00108 -0.00166
O13 -0.00189 0.00008 0.00028
O14 -0.00136 0.00091 0.00180
O15 -0.00849 0.00045 -0.00036
O16 0.00070 0.00065 0.00069
O17 -0.00828 -0.00275 -0.00328
O18 0.01150 -0.00296 0.00382
O19 0.02985 0.00025 -0.05700
O20 0.00972 -0.00253 0.00381
O21 0.00011 0.00218 -0.00047
O22 -0.00316 -0.00481 -0.00270
O23 -0.00093 -0.00398 0.00166
O24 0.00115 0.00219 -0.00121
O25 0.00210 0.00187 0.00096
O26 0.00130 -0.00333 -0.00186
O27 -0.00118 -0.00247 0.00225
O28 0.01082 -0.00059 -0.01108
O29 0.00000 -0.00162 0.00259
O30 0.00094 0.00005 0.00183
O31 0.00075 0.00048 0.00193
O32 -0.00096 0.00085 0.00162
Se1 -0.07122 -0.00477 0.04299
Se2 0.00075 0.00221 -0.00018
Se3 0.00077 0.00429 -0.00195
Se4 -0.00904 -0.00116 -0.00013
Se5 0.00838 0.00207 0.00381
Se6 -0.00955 -0.00005 0.00042
Se7 0.00896 -0.00180 -0.00015
Se8 0.00127 0.00148 -0.00060
Ba1 -0.00076 0.00201 0.00071
Ba2 0.00133 0.00155 -0.00234
Ba3 -0.00050 -0.00087 0.00029
Ba4 0.00151 -0.00034 -0.00232
Ba5 -0.00021 0.00708 0.00774
Ba6 0.00018 -0.00452 0.00812
Ba7 0.00113 0.00798 -0.00558
Ba8 -0.00074 0.00158 -0.00253
Ba9 -0.00024 -0.00458 -0.00269
Ba10 -0.00117 0.00016 -0.00196
Eu1 0.00281 -0.00011 -0.00729
Eu2 -0.00014 0.00056 0.00006
Eu3 -0.00016 -0.00056 -0.00495
Eu4 -0.00103 0.00055 -0.00140

O19 moved by 0.00470 0.00000 -0.01425
O1 -0.00135 -0.00036 -0.00179
O2 0.00046 -0.00049 -0.00110
O3 0.00070 -0.00112 -0.00229
O4 0.00045 0.00068 -0.00122
O5 -0.00043 -0.00088 -0.00356
O6 0.01668 -0.00026 -0.00485
O7 -0.00247 -0.00096 -0.00563
O8 -0.00003 0.00028 0.00244
O9 -0.00295 0.00131 -0.00248
O10 -0.03859 -0.00272 -0.00067
O11 -0.00049 0.00016 -0.00377
O12 0.00290 0.00019 0.00008
O13 -0.00155 0.00046 0.00127
O14 0.00475 -0.00036 -0.00333
O15 0.00614 0.00088 0.00021
O16 0.00176 0.00068 -0.00055
O17 -0.00642 -0.00216 -0.00035
O18 0.00320 -0.00198 -0.00018
O19 -0.04825 -0.00568 0.05323
O20 0.00610 -0.00221 0.00040
O21 -0.00078 0.00308 -0.00147
O22 0.00437 -0.00049 0.00083
O23 -0.00023 -0.00133 0.00021
O24 -0.00049 0.00303 0.00315
O25 0.00081 0.00188 -0.00015
O26 0.00061 -0.00409 0.00089
O27 -0.00072 -0.00493 -0.00126
O28 -0.01359 0.00464 0.01041
O29 -0.00046 0.00165 -0.00270
O30 0.00103 0.00064 0.00040
O31 -0.00028 -0.00050 -0.00183
O32 -0.00103 -0.00019 -0.00385
Se1 0.08906 0.00514 -0.04632
Se2 -0.00017 0.00120 0.00185
Se3 0.00042 0.00278 -0.00475
Se4 -0.00506 -0.00254 0.00214
Se5 -0.00901 0.00134 -0.00547
Se6 -0.00606 0.00005 0.00275
Se7 0.00517 -0.00196 -0.00188
Se8 -0.00242 0.00554 0.00733
Ba1 -0.00130 -0.00022 -0.00043
Ba2 0.00071 0.00025 0.00204
Ba3 -0.00167 0.00136 -0.00085
Ba4 0.00062 0.00083 0.00283
Ba5 -0.00152 -0.00843 -0.01063
Ba6 0.00178 0.00292 -0.00518
Ba7 -0.00033 -0.00550 0.00647
Ba8 -0.00004 0.00088 0.00153
Ba9 0.00130 0.00602 0.00178
Ba10 0.00014 0.00122 0.00284
Eu1 -0.00032 0.00038 0.00401
Eu2 -0.00239 -0.00031 0.00321
Eu3 0.00030 0.00068 0.00548
Eu4 0.00093 -0.00046 0.00078

O21 moved by 0.01500 0.00000 0.00002
O1 -0.00266 -0.00057 0.00108
O2 -0.00010 -0.00050 0.00095
O3 0.00410 -0.00130 0.00110
O4 0.00064 0.00094 0.00143
O5 -0.00229 -0.00051 -0.00183
O6 0.00269 0.00120 0.00097
O7 0.00034 -0.00145 0.00217
O8 0.00027 0.00023 0.00207
O9 -0.00194 0.00215 -0.00076
O10 0.00034 -0.00111 0.00326
O11 -0.01149 0.00026 0.00904
O12 0.00217 -0.00028 -0.00019
O13 -0.00215 0.00042 0.00075
O14 0.00778 0.00251 -0.00121
O15 -0.00159 0.00069 -0.00039
O16 0.00349 -0.00016 -0.00085
O17 -0.00563 -0.00073 -0.00044
O18 -0.00262 -0.04845 0.00932
O19 -0.00665 -0.00352 -0.00121
O20 0.00485 0.00470 0.00195
O21 -0.06586 -0.01009 -0.00731
O22 0.00012 -0.00246 -0.00085
O23 0.00279 -0.00118 -0.00014
O24 0.00089 0.00314 0.00122
O25 -0.00048 0.00637 0.00002
O26 -0.00063 -0.00294 0.00053
O27 0.00117 -0.00223 -0.00004
O28 0.00100 0.00080 0.00096
O29 -0.00010 -0.00010 0.00079
O30 0.00060 0.00236 -0.00061
O31 -0.00028 -0.00154 -0.00073
O32 -0.00051 0.00081 0.00010
Se1 0.00580 0.00138 -0.00212
Se2 -0.00302 -0.00007 0.00121
Se3 0.00141 0.00252 -0.00370
Se4 0.06699 0.04901 -0.00890
Se5 0.00085 0.00168 -0.00045
Se6 -0.00186 -0.00520 0.00310
Se7 0.00491 -0.00249 -0.00179
Se8 -0.00801 0.00242 0.00335
Ba1 -0.00112 0.00056 0.00006
Ba2 -0.00082 0.00329 -0.00504
Ba3 -0.00117 0.00062 -0.00012
Ba4 -0.00012 -0.00182 -0.00157
Ba5 -0.00080 -0.00051 -0.00185
Ba6 0.00462 -0.00233 0.00182
Ba7 0.00047 0.00100 -0.00041
Ba8 0.00255 0.00114 0.00100
Ba9 0.00060 0.00087 -0.00235
Ba10 0.00054 0.00023 0.00123
Eu1 -0.00007 0.00002 -0.00206
Eu2 -0.00284 0.00014 0.00149
Eu3 0.00130 0.00010 -0.00303
Eu4 0.00157 -0.00005 -0.00100

O21 moved by -0.01500 0.00000 -0.00002
O1 0.00054 0.00088 -0.00215
O2 -0.00072 -0.00122 0.00042
O3 -0.00325 -0.00039 -0.00245
O4 0.00146 -0.00070 -0.00039
O5 0.00193 -0.00120 -0.00165
O6 0.00306 0.00130 0.00079
O7 -0.00453 0.00057 -0.00058
O8 -0.00003 0.00029 0.00009
O9 -0.00380 0.00031 -0.00097
O10 0.00003 -0.00052 0.00021
O11 0.01120 0.00006 -0.01164
O12 0.00205 -0.00062 -0.00141
O13 -0.00131 0.00011 0.00080
O14 -0.00426 -0.00188 -0.00035
O15 -0.00088 0.00064 0.00025
O16 -0.00103 0.00146 0.00100
O17 -0.00905 -0.00425 -0.00320
O18 0.01717 0.04413 -0.00583
O19 -0.00918 -0.00119 -0.00299
O20 0.01099 -0.00951 0.00226
O21 0.06649 0.01747 0.00557
O22 0.00105 -0.00285 -0.00102
O23 -0.00397 -0.00416 0.00203
O24 -0.00023 0.00212 0.00072
O25 0.00339 -0.00276 0.00080
O26 0.00255 -0.00449 -0.00151
O27 -0.00304 -0.00517 0.00101
O28 -0.00396 0.00298 -0.00180
O29 -0.00036 0.00008 -0.00090
O30 0.00139 -0.00173 0.00288
O31 0.00076 0.00157 0.00083
O32 -0.00150 -0.00014 -0.00236
Se1 0.00983 -0.00141 -0.00103
Se2 0.00360 0.00354 0.00045
Se3 -0.00021 0.00456 -0.00299
Se4 -0.08171 -0.05525 0.01128
Se5 -0.00143 0.00173 -0.00124
Se6 -0.01377 0.00550 0.00007
Se7 0.00920 -0.00121 -0.00022
Se8 0.00674 0.00463 0.00337
Ba1 -0.00090 0.00123 0.00025
Ba2 0.00305 -0.00156 0.00484
Ba3 -0.00094 -0.00013 -0.00038
Ba4 0.00229 0.00238 0.00209
Ba5 -0.00107 -0.00091 -0.00108
Ba6 -0.00331 0.00078 0.00059
Ba7 0.00030 0.00145 0.00142
Ba8 -0.00351 0.00121 -0.00178
Ba9 0.00040 0.00052 0.00148
Ba10 -0.00160 0.00123 -0.00030
Eu1 0.00258 0.00022 -0.00123
Eu2 0.00034 0.00015 0.00178
Eu3 -0.00117 -0.00003 0.00378
Eu4 -0.00170 0.00019 0.00040

O21 moved by 0.00000 0.01500 0.00000
O1 -0.00045 -0.00318 -0.00204
O2 -0.00094 0.00053 0.00157
O3 -0.00008 -0.00220 -0.00305
O4 0.00118 0.00452 0.00337
O5 -0.00045 0.01140 -0.00899
O6 0.00262 0.00077 -0.00012
O7 -0.00267 -0.00226 0.00369
O8 0.00004 0.00061 0.00104
O9 -0.00322 0.00330 -0.00242
O10 0.00011 -0.00113 0.00346
O11 0.00042 0.01804 0.04357
O12 0.00259 0.00037 0.00077
O13 -0.00242 0.00094 0.00165
O14 0.00443 -0.00217 0.00047
O15 -0.00066 0.00022 -0.00068
O16 -0.00052 0.00258 -0.00066
O17 -0.00689 -0.00087 -0.00163
O18 -0.03163 0.02112 -0.00574
O19 -0.00883 -0.00385 -0.00288
O20 0.01284 0.01197 0.00417
O21 -0.01546 -0.48216 -0.00133
O22 0.00065 -0.00247 -0.00182
O23 0.00017 -0.00263 0.00085
O24 -0.00018 0.00393 0.00089
O25 0.00565 0.02225 -0.00349
O26 0.00119 -0.00256 0.00214
O27 -0.00281 -0.00222 0.00083
O28 -0.00036 -0.00024 0.00037
O29 -0.00033 0.00152 -0.00017
O30 0.00092 0.00200 -0.00023
O31 -0.00206 -0.00280 0.00068
O32 0.00148 -0.00036 0.00032
Se1 0.00814 0.00274 -0.00144
Se2 0.00063 -0.00066 0.00157
Se3 0.00068 0.00043 -0.00589
Se4 0.04142 0.41666 -0.03185
Se5 -0.00072 0.00292 0.00127
Se6 -0.00917 -0.01996 0.00577
Se7 0.00716 -0.00347 -0.00162
Se8 0.00272 0.00462 0.00160
Ba1 -0.00077 -0.00034 -0.00034
Ba2 0.00652 0.00637 0.00586
Ba3 -0.00059 0.00169 -0.00074
Ba4 -0.00162 -0.00726 -0.00095
Ba5 0.00016 -0.01005 0.00168
Ba6 -0.00643 0.00880 -0.00329
Ba7 0.00017 -0.00003 0.00020
Ba8 -0.00551 0.00678 0.00547
Ba9 -0.00007 0.00157 -0.00086
Ba10 0.00313 -0.00713 -0.00335
Eu1 0.00120 0.00243 -0.00258
Eu2 -0.00170 -0.00221 0.00198
Eu3 -0.00022 0.00426 -0.01140
Eu4 0.00052 -0.00313 0.00429

O21 moved by 0.00000 -0.01500 0.00000
O1 -0.00164 0.00345 0.00092
O2 0.00010 -0.00223 -0.00018
O3 0.00089 0.00049 0.00165
O4 0.00093 -0.00422 -0.00222
O5 0.00010 -0.01323 0.00574
O6 0.00312 0.00170 0.00188
O7 -0.00156 0.00133 -0.00209
O8 0.00021 -0.00009 0.00114
O9 -0.00252 -0.00079 0.00068
O10 0.00025 -0.00051 0.00009
O11 -0.00060 -0.01712 -0.04478
O12 0.00163 -0.00125 -0.00236
O13 -0.00105 -0.00039 -0.00011
O14 -0.00108 0.00263 -0.00201
O15 -0.00181 0.00109 0.00055
O16 0.00301 -0.00121 0.00080
O17 -0.00777 -0.00401 -0.00199
O18 0.04543 -0.02544 0.00913
O19 -0.00702 -0.00092 -0.00134
O20 0.00273 -0.01696 -0.00004
O21 0.01222 0.44726 -0.00002
O22 0.00052 -0.00288 -0.00007
O23 -0.00132 -0.00262 0.00102
O24 0.00084 0.00136 0.00104
O25 -0.00283 -0.01863 0.00438
O26 0.00070 -0.00480 -0.00308
O27 0.00086 -0.00523 0.00014
O28 -0.00254 0.00395 -0.00116
O29 -0.00010 -0.00151 0.00009
O30 0.00102 -0.00129 0.00244
O31 0.00248 0.00276 -0.00059
O32 -0.00342 0.00101 -0.00253
Se1 0.00750 -0.00269 -0.00174
Se2 -0.00005 0.00401 0.00011
Se3 0.00053 0.00657 -0.00079
Se4 -0.05192 -0.38045 0.03242
Se5 0.00014 0.00058 -0.00296
Se6 -0.00630 0.02004 -0.00274
Se7 0.00692 -0.00027 -0.00041
Se8 -0.00380 0.00251 0.00505
Ba1 -0.00125 0.00212 0.00063
Ba2 -0.00441 -0.00465 -0.00604
Ba3 -0.00152 -0.00119 0.00021
Ba4 0.00366 0.00775 0.00140
Ba5 -0.00194 0.00853 -0.00449
Ba6 0.00818 -0.01037 0.00616
Ba7 0.00059 0.00247 0.00079
Ba8 0.00469 -0.00441 -0.00638
Ba9 0.00107 -0.00018 -0.00004
Ba10 -0.00406 0.00850 0.00417
Eu1 0.00131 -0.00213 -0.00071
Eu2 -0.00082 0.00243 0.00129
Eu3 0.00034 -0.00408 0.01190
Eu4 -0.00064 0.00319 -0.00494

O21 moved by -0.00470 0.00000 0.01425
O1 -0.00023 -0.00005 0.00238
O2 -0.00043 -0.00097 0.00134
O3 -0.00072 -0.00059 0.00225
O4 0.00080 0.00066 0.00223
O5 0.00094 -0.00778 -0.00422
O6 0.00329 0.00131 0.00384
O7 -0.00393 0.00090 -0.00189
O8 0.00017 0.00019 0.00293
O9 -0.00387 0.00035 -0.00228
O10 0.00012 -0.00095 0.00374
O11 0.01198 0.04408 -0.00569
O12 0.00246 0.00005 0.00152
O13 -0.00241 0.00073 0.00170
O14 -0.00094 0.00041 -0.00278
O15 -0.00166 0.00023 0.00152
O16 0.00106 0.00038 -0.00087
O17 -0.00662 -0.00156 -0.00117
O18 0.01818 0.00565 -0.00933
O19 -0.00725 -0.00289 -0.00152
O20 0.00811 -0.00357 -0.00029
O21 0.01468 0.00750 -0.06098
O22 0.00077 -0.00362 0.00025
O23 -0.00091 -0.00234 -0.00155
O24 0.00040 0.00255 0.00135
O25 0.00177 -0.00263 -0.00138
O26 0.00134 -0.00107 0.00233
O27 -0.00090 -0.00430 -0.00038
O28 -0.00102 0.00153 0.00090
O29 0.00011 -0.00063 0.00064
O30 0.00111 -0.00184 0.00403
O31 -0.00019 0.00172 0.00235
O32 -0.00031 0.00097 -0.00026
Se1 0.00783 0.00076 -0.00329
Se2 0.00100 0.00162 0.00246
Se3 0.00070 0.00020 -0.00524
Se4 -0.03942 -0.05271 0.06531
Se5 -0.00071 0.00298 -0.00458
Se6 -0.00826 0.00545 0.00712
Se7 0.00661 -0.00199 -0.00224
Se8 0.00135 0.00360 0.00585
Ba1 -0.00056 0.00122 -0.00183
Ba2 -0.00275 0.00071 0.00176
Ba3 -0.00060 -0.00019 -0.00348
Ba4 0.00048 0.00073 0.00275
Ba5 -0.00203 0.00079 -0.00141
Ba6 0.00008 -0.00286 0.00658
Ba7 -0.00003 0.00145 -0.00107
Ba8 -0.00040 0.00162 0.00179
Ba9 -0.00006 0.00059 -0.00290
Ba10 0.00068 0.00057 0.00193
Eu1 0.00200 -0.00141 -0.00299
Eu2 -0.00011 0.00187 0.00005
Eu3 -0.00056 -0.00080 -0.00477
Eu4 -0.00114 0.00139 -0.00249

O21 moved by 0.00470 0.00000 -0.01425
O1 -0.00185 0.00034 -0.00345
O2 -0.00039 -0.00074 0.00003
O3 0.00151 -0.00110 -0.00359
O4 0.00130 -0.00041 -0.00115
O5 -0.00130 0.00608 0.00070
O6 0.00244 0.00118 -0.00210
O7 -0.00028 -0.00177 0.00344
O8 0.00008 0.00033 -0.00076
O9 -0.00188 0.00211 0.00052
O10 0.00025 -0.00068 -0.00023
O11 -0.01204 -0.04293 0.00375
O12 0.00174 -0.00096 -0.00312
O13 -0.00105 -0.00020 -0.00015
O14 0.00437 0.00014 0.00122
O15 -0.00081 0.00111 -0.00166
O16 0.00140 0.00095 0.00101
O17 -0.00804 -0.00337 -0.00245
O18 -0.00323 -0.01077 0.01295
O19 -0.00857 -0.00185 -0.00267
O20 0.00769 -0.00126 0.00447
O21 -0.01473 0.00015 0.05793
O22 0.00039 -0.00166 -0.00212
O23 -0.00026 -0.00297 0.00341
O24 0.00028 0.00272 0.00060
O25 0.00112 0.00626 0.00219
O26 0.00054 -0.00637 -0.00332
O27 -0.00098 -0.00314 0.00134
O28 -0.00189 0.00222 -0.00170
O29 -0.00056 0.00061 -0.00074
O30 0.00087 0.00247 -0.00178
O31 0.00064 -0.00169 -0.00225
O32 -0.00167 -0.00028 -0.00198
Se1 0.00777 -0.00076 0.00012
Se2 -0.00041 0.00182 -0.00077
Se3 0.00051 0.00690 -0.00145
Se4 0.02483 0.04632 -0.06282
Se5 0.00013 0.00041 0.00290
Se6 -0.00737 -0.00517 -0.00397
Se7 0.00747 -0.00172 0.00021
Se8 -0.00257 0.00346 0.00088
Ba1 -0.00147 0.00057 0.00213
Ba2 0.00480 0.00103 -0.00202
Ba3 -0.00152 0.00068 0.00297
Ba4 0.00165 -0.00019 -0.00222
Ba5 0.00018 -0.00220 -0.00152
Ba6 0.00168 0.00131 -0.00373
Ba7 0.00080 0.00100 0.00207
Ba8 -0.00075 0.00068 -0.00240
Ba9 0.00107 0.00080 0.00200
Ba10 -0.00171 0.00087 -0.00098
Eu1 0.00053 0.00164 -0.00027
Eu2 -0.00238 -0.00158 0.00322
Eu3 0.00068 0.00086 0.00543
Eu4 0.00099 -0.00125 0.00188

O22 moved by 0.01500 0.00000 0.00002
O1 -0.00033 0.00002 -0.00101
O2 -0.00304 -0.00061 -0.00125
O3 -0.00013 -0.00097 -0.00084
O4 0.00496 -0.00001 -0.00179
O5 -0.00017 -0.00082 -0.00239
O6 -0.00673 0.01207 -0.00091
O7 -0.00238 -0.00017 -0.00048
O8 0.00148 -0.00018 0.00242
O9 -0.00305 0.00120 -0.00183
O10 0.00277 -0.00057 0.00324
O11 -0.00025 0.00019 -0.00149
O12 -0.00035 -0.00241 -0.00138
O13 -0.00401 0.00356 0.00154
O14 0.00253 0.00058 -0.00077
O15 0.01347 -0.04434 -0.00169
O16 0.00165 0.00057 -0.00021
O17 -0.00613 -0.00384 -0.00108
O18 0.00559 -0.00113 0.00110
O19 0.00300 0.00429 -0.00241
O20 0.00630 -0.00370 0.00120
O21 -0.00080 0.00270 -0.00093
O22 -0.09009 0.04667 0.00568
O23 -0.00057 -0.00309 0.00058
O24 0.00370 0.00191 0.00174
O25 0.00019 0.00222 0.00029
O26 -0.00052 -0.00439 0.00007
O27 0.00095 -0.00156 -0.00118
O28 0.00067 0.00377 0.00053
O29 -0.00039 -0.00217 0.00161
O30 0.00077 0.00014 -0.00081
O31 0.00053 -0.00012 -0.00207
O32 -0.00126 0.00225 0.00010
Se1 -0.00173 -0.00140 -0.00526
Se2 0.00003 0.00212 0.00176
Se3 0.00673 0.00308 -0.00325
Se4 -0.00510 -0.00189 0.00095
Se5 0.06028 -0.01744 -0.00117
Se6 -0.00623 -0.00037 0.00210
Se7 0.00433 -0.00109 -0.00249
Se8 -0.00126 0.00164 0.00397
Ba1 -0.00259 -0.00179 0.00620
Ba2 0.00086 0.00099 0.00003
Ba3 -0.00230 0.00358 0.00241
Ba4 0.00071 0.00013 0.00012
Ba5 0.00882 -0.00367 -0.00849
Ba6 0.00165 -0.00077 0.00113
Ba7 0.00732 0.00145 0.00130
Ba8 -0.00021 0.00137 0.00052
Ba9 0.00060 0.00092 -0.00061
Ba10 -0.00014 0.00056 0.00239
Eu1 0.00363 0.00070 -0.00015
Eu2 0.00103 -0.00008 0.00216
Eu3 -0.00232 -0.00011 0.00063
Eu4 -0.00247 0.00001 0.00016

O22 moved by -0.01500 0.00000 -0.00002
O1 -0.00177 0.00027 -0.00009
O2 0.00219 -0.00113 0.00265
O3 0.00096 -0.00070 -0.00050
O4 -0.00285 0.00028 0.00284
O5 -0.00020 -0.00082 -0.00112
O6 0.01268 -0.00948 0.00296
O7 -0.00183 -0.00073 0.00211
O8 -0.00123 0.00072 -0.00028
O9 -0.00269 0.00128 0.00010
O10 -0.00242 -0.00108 0.00026
O11 0.00001 0.00032 -0.00069
O12 0.00459 0.00156 -0.00021
O13 0.00052 -0.00300 0.00000
O14 0.00092 -0.00005 -0.00077
O15 -0.01562 0.04463 0.00142
O16 0.00081 0.00077 0.00035
O17 -0.00853 -0.00106 -0.00255
O18 0.00910 -0.00383 0.00251
O19 -0.01907 -0.00921 -0.00176
O20 0.00955 -0.00101 0.00301
O21 0.00013 0.00258 -0.00102
O22 0.09204 -0.05320 -0.00719
O23 -0.00059 -0.00221 0.00130
O24 -0.00305 0.00339 0.00020
O25 0.00274 0.00152 0.00052
O26 0.00240 -0.00284 -0.00106
O27 -0.00287 -0.00590 0.00216
O28 -0.00359 -0.00007 -0.00136
O29 -0.00003 0.00221 -0.00172
O30 0.00119 0.00055 0.00303
O31 -0.00012 0.00010 0.00217
O32 -0.00066 -0.00161 -0.00232
Se1 0.01739 0.00143 0.00215
Se2 0.00055 0.00128 -0.00011
Se3 -0.00556 0.00386 -0.00341
Se4 -0.00900 -0.00181 0.00112
Se5 -0.06140 0.02281 -0.00089
Se6 -0.00941 0.00037 0.00106
Se7 0.00977 -0.00267 0.00048
Se8 0.00005 0.00546 0.00271
Ba1 0.00089 0.00366 -0.00610
Ba2 0.00116 0.00079 -0.00034
Ba3 0.00022 -0.00312 -0.00294
Ba4 0.00141 0.00039 0.00039
Ba5 -0.01101 0.00241 0.00610
Ba6 0.00011 -0.00075 0.00180
Ba7 -0.00700 0.00110 -0.00071
Ba8 -0.00056 0.00106 -0.00152
Ba9 0.00035 0.00041 -0.00029
Ba10 -0.00086 0.00085 -0.00151
Eu1 -0.00109 -0.00042 -0.00328
Eu2 -0.00354 0.00033 0.00111
Eu3 0.00245 0.00025 -0.00002
Eu4 0.00235 0.00006 -0.00075

O22 moved by 0.00000 0.01500 0.00000
O1 -0.00106 0.00150 0.00043
O2 -0.00061 -0.00456 -0.00105
O3 0.00053 0.00294 0.00147
O4 0.00112 -0.00108 -0.00112
O5 -0.00030 0.00005 0.00040
O6 0.01449 0.02091 0.04134
O7 -0.00200 -0.00116 0.00320
O8 0.00026 0.00206 -0.00121
O9 -0.00279 0.00167 -0.00042
O10 -0.00179 -0.00272 0.00386
O11 0.00018 -0.00020 -0.00164
O12 0.00101 0.01247 -0.00676
O13 0.00119 0.00628 -0.00231
O14 0.00101 -0.00058 -0.00091
O15 -0.03643 0.00633 0.01553
O16 0.00131 0.00120 0.00067
O17 -0.00958 0.00033 -0.00228
O18 0.00904 -0.00501 0.00120
O19 -0.00528 -0.00483 -0.00353
O20 0.00802 -0.00010 0.00354
O21 -0.00013 0.00286 -0.00193
O22 0.04763 -0.39778 -0.01477
O23 -0.00015 -0.00108 0.00084
O24 -0.00115 0.00261 0.00015
O25 0.00227 0.00257 0.00286
O26 0.00068 0.01929 -0.00434
O27 -0.00324 -0.00732 0.00253
O28 -0.00272 0.00335 -0.00030
O29 -0.00054 0.00155 -0.00108
O30 0.00142 0.00202 0.00175
O31 -0.00184 -0.00037 0.00269
O32 0.00136 -0.00272 -0.00011
Se1 0.01302 0.00030 -0.00299
Se2 0.00037 -0.00002 -0.00013
Se3 -0.00036 -0.01449 -0.00008
Se4 -0.00810 -0.00039 0.00339
Se5 -0.02683 0.34805 -0.03699
Se6 -0.00866 -0.00265 -0.00127
Se7 0.00773 -0.00399 0.00120
Se8 -0.00055 0.00707 0.00316
Ba1 -0.00720 0.00939 0.00507
Ba2 0.00082 -0.00006 -0.00091
Ba3 0.00077 -0.00957 -0.00291
Ba4 0.00090 0.00158 -0.00035
Ba5 0.00327 0.00539 -0.00357
Ba6 -0.00164 -0.00681 0.00472
Ba7 0.00495 0.00971 0.00623
Ba8 -0.00017 -0.00017 -0.00157
Ba9 -0.00212 -0.00724 -0.00069
Ba10 -0.00038 0.00198 -0.00082
Eu1 0.00312 0.00371 -0.01441
Eu2 -0.00248 -0.00246 0.00585
Eu3 0.00092 0.00198 -0.00107
Eu4 0.00071 -0.00183 -0.00057

O22 moved by 0.00000 -0.01500 0.00000
O1 -0.00105 -0.00123 -0.00156
O2 -0.00022 0.00286 0.00248
O3 0.00030 -0.00467 -0.00288
O4 0.00098 0.00137 0.00227
O5 -0.00007 -0.00170 -0.00393
O6 -0.00902 -0.01899 -0.04044
O7 -0.00221 0.00027 -0.00163
O8 -0.00001 -0.00157 0.00338
O9 -0.00295 0.00080 -0.00134
O10 0.00219 0.00111 -0.00033
O11 -0.00043 0.00073 -0.00054
O12 0.00314 -0.01314 0.00493
O13 -0.00452 -0.00568 0.00382
O14 0.00245 0.00112 -0.00064
O15 0.03475 -0.00507 -0.01589
O16 0.00116 0.00013 -0.00054
O17 -0.00511 -0.00529 -0.00133
O18 0.00561 0.00013 0.00238
O19 -0.01038 0.00019 -0.00067
O20 0.00781 -0.00468 0.00068
O21 -0.00053 0.00245 0.00001
O22 -0.05250 0.42845 0.01365
O23 -0.00103 -0.00425 0.00104
O24 0.00184 0.00262 0.00179
O25 0.00063 0.00114 -0.00207
O26 0.00122 -0.02658 0.00330
O27 0.00135 -0.00008 -0.00157
O28 -0.00018 0.00045 -0.00049
O29 0.00008 -0.00161 0.00101
O30 0.00056 -0.00136 0.00044
O31 0.00231 0.00037 -0.00264
O32 -0.00335 0.00344 -0.00212
Se1 0.00247 -0.00034 -0.00024
Se2 0.00022 0.00346 0.00181
Se3 0.00153 0.02144 -0.00650
Se4 -0.00597 -0.00341 -0.00137
Se5 0.03169 -0.38057 0.03578
Se6 -0.00696 0.00271 0.00442
Se7 0.00636 0.00033 -0.00322
Se8 -0.00065 -0.00003 0.00355
Ba1 0.00526 -0.00756 -0.00483
Ba2 0.00122 0.00185 0.00062
Ba3 -0.00295 0.01011 0.00246
Ba4 0.00122 -0.00108 0.00086
Ba5 -0.00521 -0.00677 0.00079
Ba6 0.00355 0.00531 -0.00190
Ba7 -0.00421 -0.00718 -0.00531
Ba8 -0.00060 0.00261 0.00058
Ba9 0.00320 0.00866 -0.00018
Ba10 -0.00063 -0.00059 0.00172
Eu1 -0.00065 -0.00354 0.01123
Eu2 -0.00004 0.00278 -0.00251
Eu3 -0.00081 -0.00191 0.00168
Eu4 -0.00084 0.00198 -0.00001

O22 moved by -0.00470 0.00000 0.01425
O1 -0.00104 0.00023 0.00039
O2 -0.00051 -0.00167 0.00716
O3 0.00057 -0.00036 0.00105
O4 0.00011 0.00031 0.00491
O5 -0.00008 -0.00030 0.00164
O6 0.00826 0.03682 -0.00318
O7 -0.00190 -0.00071 0.00362
O8 -0.00003 0.00015 -0.00159
O9 -0.00274 0.00105 0.00167
O10 0.00002 0.00048 -0.00161
O11 -0.00008 0.00046 0.00280
O12 0.00244 -0.00529 -0.00391
O13 -0.00026 -0.00198 -0.00152
O14 0.00131 -0.00021 0.00003
O15 -0.00647 0.03018 -0.01136
O16 0.00082 0.00085 0.00115
O17 -0.00925 -0.00126 -0.00403
O18 0.00880 -0.00450 0.00413
O19 -0.01525 -0.00593 -0.00507
O20 0.00920 -0.00060 0.00337
O21 -0.00011 0.00178 0.00022
O22 0.03588 -0.03295 -0.07026
O23 -0.00093 -0.00241 0.00200
O24 -0.00176 0.00295 -0.00210
O25 0.00279 0.00361 0.00329
O26 0.00204 -0.00723 -0.00319
O27 -0.00326 -0.00650 0.00329
O28 -0.00260 0.00080 -0.00180
O29 0.00028 -0.00098 0.00173
O30 0.00050 -0.00052 0.00246
O31 -0.00078 0.00088 0.00165
O32 -0.00010 0.00104 0.00087
Se1 0.01281 0.00071 0.00326
Se2 0.00039 0.00160 -0.00118
Se3 -0.00181 0.00762 0.00310
Se4 -0.00939 -0.00045 -0.00349
Se5 -0.02215 -0.02998 0.06377
Se6 -0.00947 -0.00259 -0.00097
Se7 0.00941 -0.00234 0.00219
Se8 -0.00022 0.00620 0.00173
Ba1 0.00333 0.00240 -0.00075
Ba2 0.00061 0.00090 -0.00227
Ba3 -0.00037 -0.00114 -0.00015
Ba4 0.00069 0.00028 -0.00293
Ba5 -0.01048 0.00368 0.01292
Ba6 0.00277 0.00062 0.00135
Ba7 -0.00179 0.00203 0.00399
Ba8 -0.00001 0.00117 -0.00291
Ba9 -0.00082 -0.00027 0.00091
Ba10 -0.00002 0.00052 -0.00391
Eu1 0.00186 -0.00230 -0.00798
Eu2 -0.00122 0.00268 -0.00086
Eu3 0.00005 -0.00134 -0.00151
Eu4 -0.00002 0.00184 -0.00213

O22 moved by 0.00470 0.00000 -0.01425
O1 -0.00106 0.00006 -0.00147
O2 -0.00033 -0.00004 -0.00586
O3 0.00026 -0.00131 -0.00239
O4 0.00201 -0.00005 -0.00383
O5 -0.00029 -0.00133 -0.00512
O6 -0.00274 -0.03465 0.00514
O7 -0.00231 -0.00020 -0.00199
O8 0.00028 0.00039 0.00373
O9 -0.00299 0.00144 -0.00340
O10 0.00033 -0.00213 0.00514
O11 -0.00015 0.00006 -0.00495
O12 0.00177 0.00440 0.00232
O13 -0.00320 0.00254 0.00305
O14 0.00214 0.00074 -0.00157
O15 0.00399 -0.02898 0.01155
O16 0.00164 0.00049 -0.00099
O17 -0.00543 -0.00363 0.00038
O18 0.00590 -0.00049 -0.00048
O19 -0.00059 0.00115 0.00081
O20 0.00665 -0.00410 0.00085
O21 -0.00056 0.00348 -0.00217
O22 -0.03359 0.02534 0.06773
O23 -0.00023 -0.00288 -0.00012
O24 0.00240 0.00233 0.00402
O25 0.00015 0.00016 -0.00245
O26 -0.00014 -0.00001 0.00218
O27 0.00133 -0.00097 -0.00229
O28 -0.00033 0.00296 0.00099
O29 -0.00072 0.00097 -0.00180
O30 0.00146 0.00122 -0.00023
O31 0.00120 -0.00091 -0.00153
O32 -0.00185 -0.00038 -0.00306
Se1 0.00285 -0.00069 -0.00643
Se2 0.00020 0.00179 0.00283
Se3 0.00299 -0.00072 -0.00969
Se4 -0.00475 -0.00322 0.00550
Se5 0.02147 0.03568 -0.06579
Se6 -0.00617 0.00257 0.00411
Se7 0.00471 -0.00141 -0.00419
Se8 -0.00097 0.00092 0.00495
Ba1 -0.00508 -0.00051 0.00085
Ba2 0.00142 0.00087 0.00195
Ba3 -0.00172 0.00156 -0.00040
Ba4 0.00143 0.00024 0.00342
Ba5 0.00775 -0.00473 -0.01495
Ba6 -0.00097 -0.00215 0.00160
Ba7 0.00243 0.00050 -0.00308
Ba8 -0.00076 0.00127 0.00189
Ba9 0.00178 0.00159 -0.00181
Ba10 -0.00099 0.00088 0.00478
Eu1 0.00069 0.00263 0.00458
Eu2 -0.00128 -0.00247 0.00411
Eu3 0.00007 0.00148 0.00208
Eu4 -0.00010 -0.00175 0.00152

O25 moved by 0.01500 0.00000 0.00002
O1 -0.00133 0.00053 0.00016
O2 0.00290 -0.00155 -0.00135
O3 0.00087 -0.00069 -0.00033
O4 -0.00164 -0.00048 0.00041
O5 -0.01177 -0.00239 0.00607
O6 0.00303 0.00153 0.00155
O7 -0.00067 0.00058 0.00135
O8 0.00025 -0.00004 0.00252
O9 -0.00003 -0.00008 0.00043
O10 0.00029 -0.00079 0.00272
O11 -0.00244 0.00072 -0.00156
O12 0.00202 -0.00059 -0.00068
O13 -0.00221 0.00031 0.00042
O14 0.00397 -0.00084 -0.00173
O15 -0.00166 0.00079 0.00000
O16 0.00680 0.00303 -0.00050
O17 -0.00619 -0.00328 -0.00090
O18 0.00465 0.00459 0.00195
O19 -0.00627 -0.00116 -0.00088
O20 0.00028 -0.04940 0.01235
O21 -0.00228 0.00679 -0.00125
O22 -0.00069 -0.00183 0.00003
O23 0.00157 -0.00138 0.00044
O24 0.00280 0.00156 0.00223
O25 -0.06782 -0.00216 -0.00618
O26 0.00042 -0.00355 -0.00036
O27 0.00258 -0.00275 -0.00052
O28 -0.00094 0.00229 -0.00012
O29 0.00033 0.00146 0.00248
O30 0.00050 0.00007 0.00118
O31 -0.00004 0.00076 -0.00044
O32 -0.00097 -0.00215 0.00176
Se1 0.00592 -0.00043 -0.00236
Se2 -0.00732 0.00067 0.00078
Se3 0.00200 0.00354 -0.00302
Se4 -0.00123 -0.00667 0.00218
Se5 0.00045 0.00065 -0.00124
Se6 0.06468 0.04450 -0.00846
Se7 0.00519 -0.00061 -0.00149
Se8 -0.00415 0.00250 0.00342
Ba1 -0.00092 0.00116 0.00048
Ba2 0.00012 -0.00055 -0.00155
Ba3 -0.00114 -0.00004 -0.00041
Ba4 0.00745 0.00289 -0.00035
Ba5 -0.00166 -0.00271 -0.00450
Ba6 0.00082 -0.00005 0.00077
Ba7 0.00023 0.00132 -0.00129
Ba8 0.00032 0.00096 0.00032
Ba9 0.00055 0.00061 -0.00148
Ba10 0.00251 0.00210 0.00089
Eu1 -0.00083 -0.00062 -0.00188
Eu2 -0.00295 0.00086 0.00117
Eu3 0.00214 -0.00016 -0.00024
Eu4 0.00154 0.00020 -0.00293

O25 moved by -0.01500 0.00000 -0.00002
O1 -0.00078 -0.00029 -0.00131
O2 -0.00375 -0.00014 0.00276
O3 -0.00005 -0.00102 -0.00105
O4 0.00375 0.00080 0.00071
O5 0.01139 0.00055 -0.01003
O6 0.00271 0.00095 0.00019
O7 -0.00353 -0.00150 0.00026
O8 -0.00001 0.00056 -0.00039
O9 -0.00569 0.00259 -0.00218
O10 0.00008 -0.00085 0.00079
O11 0.00220 -0.00030 -0.00058
O12 0.00219 -0.00030 -0.00090
O13 -0.00126 0.00023 0.00113
O14 -0.00051 0.00135 0.00019
O15 -0.00080 0.00054 -0.00013
O16 -0.00427 -0.00161 0.00063
O17 -0.00846 -0.00163 -0.00271
O18 0.01002 -0.00958 0.00167
O19 -0.00957 -0.00361 -0.00333
O20 0.01545 0.04532 -0.00832
O21 0.00159 -0.00167 -0.00066
O22 0.00187 -0.00348 -0.00191
O23 -0.00270 -0.00391 0.00143
O24 -0.00216 0.00375 -0.00032
O25 0.07149 0.00806 0.00668
O26 0.00148 -0.00388 -0.00060
O27 -0.00448 -0.00470 0.00149
O28 -0.00198 0.00145 -0.00069
O29 -0.00080 -0.00144 -0.00254
O30 0.00150 0.00062 0.00101
O31 0.00049 -0.00080 0.00052
O32 -0.00100 0.00279 -0.00394
Se1 0.00971 0.00046 -0.00080
Se2 0.00782 0.00272 0.00093
Se3 -0.00079 0.00353 -0.00370
Se4 -0.01284 0.00322 -0.00013
Se5 -0.00103 0.00279 -0.00044
Se6 -0.08080 -0.04691 0.01206
Se7 0.00890 -0.00315 -0.00052
Se8 0.00294 0.00462 0.00327
Ba1 -0.00110 0.00061 -0.00018
Ba2 0.00197 0.00239 0.00127
Ba3 -0.00097 0.00056 -0.00009
Ba4 -0.00490 -0.00250 0.00119
Ba5 -0.00053 0.00118 0.00131
Ba6 0.00099 -0.00136 0.00208
Ba7 0.00054 0.00111 0.00229
Ba8 -0.00115 0.00156 -0.00128
Ba9 0.00046 0.00079 0.00059
Ba10 -0.00375 -0.00087 0.00029
Eu1 0.00334 0.00091 -0.00141
Eu2 0.00043 -0.00063 0.00210
Eu3 -0.00201 0.00030 0.00082
Eu4 -0.00164 -0.00014 0.00249

O25 moved by 0.00000 0.01500 0.00000
O1 -0.00058 0.00436 0.00208
O2 0.00135 -0.00250 -0.00218
O3 0.00046 0.00051 0.00009
O4 0.00021 -0.00340 -0.00192
O5 -0.00040 0.01913 0.04300
O6 0.00329 0.00203 0.00195
O7 -0.00231 0.00158 -0.00053
O8 0.00009 -0.00015 0.00244
O9 -0.00338 -0.00102 0.00228
O10 0.00012 -0.00046 0.00147
O11 -0.00014 0.01168 -0.00678
O12 0.00183 -0.00087 -0.00221
O13 -0.00106 -0.00031 0.00004
O14 -0.00018 0.00253 -0.00130
O15 -0.00179 0.00125 0.00070
O16 0.00356 -0.00181 0.00158
O17 -0.00851 -0.00375 -0.00276
O18 0.01193 0.01095 0.00390
O19 -0.00778 -0.00098 -0.00206
O20 -0.03190 0.01886 -0.00828
O21 0.00419 0.02302 -0.00411
O22 0.00093 -0.00191 0.00100
O23 -0.00253 -0.00122 0.00145
O24 0.00143 0.00053 0.00170
O25 -0.00442 -0.45836 0.01615
O26 0.00103 -0.00351 -0.00155
O27 -0.00078 -0.00383 0.00085
O28 -0.00188 0.00312 -0.00042
O29 0.00207 -0.00306 -0.00039
O30 -0.00119 -0.00037 0.00284
O31 0.00032 0.00206 -0.00016
O32 -0.00109 0.00246 -0.00290
Se1 0.00815 -0.00146 -0.00206
Se2 0.00368 0.00310 -0.00125
Se3 0.00009 0.00480 -0.00069
Se4 -0.00874 -0.02187 0.00387
Se5 -0.00032 -0.00080 -0.00293
Se6 0.03305 0.39389 -0.04364
Se7 0.00761 0.00092 -0.00070
Se8 0.00004 0.00134 0.00379
Ba1 -0.00056 0.00214 0.00004
Ba2 -0.00209 -0.00567 -0.00148
Ba3 -0.00093 -0.00122 -0.00062
Ba4 0.00569 0.00603 0.00626
Ba5 -0.00765 0.00883 -0.00617
Ba6 0.00217 -0.01021 0.00431
Ba7 -0.00003 0.00242 0.00063
Ba8 0.00307 -0.00683 -0.00376
Ba9 0.00025 -0.00022 -0.00046
Ba10 -0.00595 0.00614 0.00619
Eu1 0.00157 -0.00246 -0.00100
Eu2 -0.00046 0.00264 0.00092
Eu3 -0.00015 -0.00338 0.00495
Eu4 -0.00137 0.00535 -0.01214

O25 moved by 0.00000 -0.01500 0.00000
O1 -0.00151 -0.00405 -0.00315
O2 -0.00217 0.00079 0.00354
O3 0.00037 -0.00222 -0.00145
O4 0.00188 0.00367 0.00299
O5 0.00009 -0.02024 -0.04557
O6 0.00245 0.00047 -0.00021
O7 -0.00190 -0.00245 0.00213
O8 0.00015 0.00066 -0.00024
O9 -0.00237 0.00348 -0.00401
O10 0.00025 -0.00118 0.00205
O11 -0.00008 -0.01135 0.00485
O12 0.00238 -0.00004 0.00063
O13 -0.00240 0.00083 0.00152
O14 0.00367 -0.00195 -0.00024
O15 -0.00069 0.00010 -0.00084
O16 -0.00120 0.00307 -0.00143
O17 -0.00616 -0.00121 -0.00088
O18 0.00248 -0.01609 -0.00034
O19 -0.00805 -0.00372 -0.00214
O20 0.04688 -0.02306 0.01219
O21 -0.00495 -0.01786 0.00224
O22 0.00023 -0.00335 -0.00285
O23 0.00131 -0.00412 0.00044
O24 -0.00075 0.00472 0.00026
O25 0.00594 0.42390 -0.01318
O26 0.00086 -0.00395 0.00057
O27 -0.00111 -0.00354 0.00011
O28 -0.00104 0.00064 -0.00039
O29 -0.00248 0.00302 0.00029
O30 0.00313 0.00104 -0.00061
O31 0.00011 -0.00205 0.00026
O32 -0.00085 -0.00173 0.00066
Se1 0.00747 0.00145 -0.00111
Se2 -0.00298 0.00038 0.00286
Se3 0.00111 0.00234 -0.00601
Se4 -0.00522 0.01824 -0.00196
Se5 -0.00025 0.00417 0.00128
Se6 -0.04617 -0.35608 0.04390
Se7 0.00650 -0.00459 -0.00133
Se8 -0.00124 0.00567 0.00290
Ba1 -0.00146 -0.00036 0.00025
Ba2 0.00405 0.00744 0.00114
Ba3 -0.00118 0.00172 0.00010
Ba4 -0.00355 -0.00564 -0.00565
Ba5 0.00571 -0.01038 0.00324
Ba6 -0.00028 0.00869 -0.00135
Ba7 0.00079 0.00003 0.00037
Ba8 -0.00377 0.00925 0.00271
Ba9 0.00075 0.00162 -0.00044
Ba10 0.00488 -0.00480 -0.00521
Eu1 0.00095 0.00269 -0.00228
Eu2 -0.00204 -0.00236 0.00236
Eu3 0.00026 0.00345 -0.00440
Eu4 0.00124 -0.00515 0.01145

O25 moved by -0.00470 0.00000 0.01425
O1 -0.00060 0.00047 0.00105
O2 -0.00293 -0.00004 0.00514
O3 0.00020 -0.00107 -0.00023
O4 0.00218 0.00003 0.00503
O5 0.01107 0.04132 -0.00993
O6 0.00325 0.00161 0.00306
O7 -0.00340 -0.00183 -0.00104
O8 0.00003 0.00018 0.00307
O9 -0.00482 0.00303 -0.00372
O10 0.00016 -0.00098 0.00371
O11 0.00087 -0.00555 -0.00422
O12 0.00253 -0.00040 0.00243
O13 -0.00203 -0.00008 0.00243
O14 0.00138 -0.00015 -0.00185
O15 -0.00178 0.00096 0.00082
O16 -0.00125 0.00095 -0.00210
O17 -0.00670 -0.00291 -0.00116
O18 0.00788 -0.00408 -0.00075
O19 -0.00712 -0.00157 -0.00149
O20 0.02060 0.00336 -0.00851
O21 -0.00011 -0.00248 -0.00278
O22 0.00086 -0.00058 0.00159
O23 -0.00034 -0.00315 -0.00001
O24 0.00087 0.00226 0.00230
O25 0.01756 0.01843 -0.06189
O26 0.00111 -0.00461 0.00077
O27 -0.00112 -0.00329 -0.00203
O28 -0.00135 0.00175 0.00006
O29 0.00040 0.00081 0.00139
O30 0.00057 0.00122 0.00212
O31 -0.00001 -0.00139 0.00126
O32 -0.00082 -0.00057 0.00024
Se1 0.00735 -0.00004 -0.00291
Se2 0.00205 0.00136 0.00352
Se3 0.00003 0.00469 -0.00736
Se4 -0.00750 0.00366 0.00664
Se5 -0.00032 -0.00102 -0.00271
Se6 -0.04030 -0.05657 0.06975
Se7 0.00712 -0.00113 -0.00277
Se8 0.00024 0.00342 0.00539
Ba1 -0.00058 0.00049 -0.00323
Ba2 0.00043 0.00160 0.00217
Ba3 -0.00066 0.00061 -0.00216
Ba4 -0.00019 -0.00008 0.00446
Ba5 -0.00382 -0.00317 0.00191
Ba6 -0.00041 0.00114 0.00118
Ba7 -0.00001 0.00106 -0.00206
Ba8 0.00045 0.00157 0.00101
Ba9 -0.00001 0.00096 -0.00208
Ba10 -0.00137 -0.00077 0.00455
Eu1 0.00193 0.00205 -0.00333
Eu2 -0.00095 -0.00168 0.00042
Eu3 -0.00036 0.00189 -0.00182
Eu4 -0.00027 -0.00167 -0.00535

O25 moved by 0.00470 0.00000 -0.01425
O1 -0.00150 -0.00021 -0.00217
O2 0.00206 -0.00164 -0.00371
O3 0.00062 -0.00064 -0.00115
O4 -0.00005 0.00026 -0.00385
O5 -0.01129 -0.04240 0.00658
O6 0.00248 0.00087 -0.00132
O7 -0.00083 0.00090 0.00262
O8 0.00021 0.00034 -0.00091
O9 -0.00092 -0.00052 0.00193
O10 0.00021 -0.00066 -0.00019
O11 -0.00110 0.00601 0.00206
O12 0.00168 -0.00049 -0.00403
O13 -0.00143 0.00063 -0.00089
O14 0.00208 0.00068 0.00031
O15 -0.00069 0.00037 -0.00096
O16 0.00369 0.00039 0.00223
O17 -0.00795 -0.00201 -0.00245
O18 0.00676 -0.00094 0.00434
O19 -0.00871 -0.00318 -0.00270
O20 -0.00447 -0.00831 0.01277
O21 -0.00058 0.00764 0.00085
O22 0.00029 -0.00475 -0.00348
O23 -0.00081 -0.00217 0.00188
O24 -0.00020 0.00303 -0.00036
O25 -0.01406 -0.01254 0.06142
O26 0.00079 -0.00279 -0.00173
O27 -0.00079 -0.00414 0.00298
O28 -0.00156 0.00199 -0.00086
O29 -0.00085 -0.00082 -0.00147
O30 0.00140 -0.00052 0.00008
O31 0.00045 0.00134 -0.00118
O32 -0.00115 0.00125 -0.00246
Se1 0.00826 0.00007 -0.00026
Se2 -0.00149 0.00205 -0.00182
Se3 0.00118 0.00234 0.00066
Se4 -0.00660 -0.00714 -0.00461
Se5 -0.00025 0.00446 0.00104
Se6 0.02424 0.05433 -0.06598
Se7 0.00695 -0.00260 0.00074
Se8 -0.00143 0.00366 0.00132
Ba1 -0.00145 0.00129 0.00352
Ba2 0.00161 0.00022 -0.00246
Ba3 -0.00146 -0.00010 0.00165
Ba4 0.00235 0.00053 -0.00391
Ba5 0.00192 0.00163 -0.00486
Ba6 0.00223 -0.00254 0.00167
Ba7 0.00078 0.00138 0.00305
Ba8 -0.00124 0.00092 -0.00197
Ba9 0.00102 0.00044 0.00118
Ba10 -0.00008 0.00195 -0.00326
Eu1 0.00059 -0.00175 0.00004
Eu2 -0.00155 0.00191 0.00286
Eu3 0.00046 -0.00174 0.00241
Eu4 0.00014 0.00171 0.00480

O26 moved by 0.01500 0.00000 0.00002
O1 0.00373 -0.00017 0.00085
O2 -0.00137 -0.00084 0.00012
O3 -0.00161 -0.00071 -0.00013
O4 0.00194 0.00009 -0.00038
O5 -0.00038 -0.00079 -0.00211
O6 0.00058 -0.00116 0.00068
O7 -0.00222 -0.00059 -0.00008
O8 0.00258 0.00032 0.00259
O9 -0.00309 0.00163 -0.00207
O10 0.00132 -0.00108 0.00291
O11 -0.00014 0.00018 -0.00174
O12 -0.00743 0.00950 -0.00103
O13 0.00976 -0.04497 -0.00053
O14 0.00227 0.00021 -0.00107
O15 -0.00381 0.00375 0.00066
O16 0.00209 0.00098 -0.00003
O17 0.00315 0.00376 -0.00168
O18 0.00587 -0.00365 0.00093
O19 -0.00634 -0.00363 -0.00122
O20 0.00614 -0.00111 0.00127
O21 -0.00192 0.00289 -0.00107
O22 -0.00088 -0.00283 -0.00029
O23 0.00131 -0.00038 -0.00083
O24 0.00243 0.00445 0.00170
O25 0.00093 0.00196 0.00040
O26 -0.08235 0.03555 0.00525
O27 -0.00081 -0.00411 0.00012
O28 0.00207 0.00172 0.00058
O29 -0.00041 0.00047 0.00001
O30 0.00116 -0.00071 -0.00186
O31 0.00001 0.00117 -0.00240
O32 -0.00098 0.00003 -0.00106
Se1 0.00505 0.00007 -0.00307
Se2 -0.00046 -0.00030 0.00140
Se3 0.06063 -0.00408 -0.00585
Se4 -0.00547 -0.00217 0.00145
Se5 0.00597 0.00101 -0.00089
Se6 -0.00560 0.00010 0.00168
Se7 -0.00250 -0.00338 -0.00436
Se8 -0.00109 0.00387 0.00422
Ba1 -0.00183 0.00371 0.00302
Ba2 0.00082 0.00085 -0.00030
Ba3 -0.00313 -0.00235 0.00563
Ba4 0.00092 0.00032 0.00059
Ba5 -0.00055 -0.00098 -0.00161
Ba6 0.01046 -0.00337 -0.00438
Ba7 0.00029 0.00130 0.00021
Ba8 -0.00014 0.00108 0.00124
Ba9 0.00352 0.00106 -0.00173
Ba10 -0.00034 0.00079 0.00150
Eu1 0.00303 0.00051 -0.00117
Eu2 0.00074 0.00004 0.00265
Eu3 -0.00179 0.00063 0.00103
Eu4 -0.00211 -0.00063 0.00025

O26 moved by -0.01500 0.00000 -0.00002
O1 -0.00586 0.00045 -0.00203
O2 0.00054 -0.00082 0.00128
O3 0.00246 -0.00102 -0.00123
O4 0.00017 0.00020 0.00150
O5 0.00002 -0.00085 -0.00142
O6 0.00518 0.00369 0.00106
O7 -0.00199 -0.00030 0.00169
O8 -0.00235 0.00018 -0.00044
O9 -0.00265 0.00085 0.00036
O10 -0.00095 -0.00054 0.00058
O11 -0.00010 0.00035 -0.00042
O12 0.01184 -0.01029 -0.00022
O13 -0.01295 0.04454 0.00197
O14 0.00119 0.00033 -0.00046
O15 0.00133 -0.00241 -0.00081
O16 0.00037 0.00034 0.00017
O17 -0.01805 -0.00885 -0.00193
O18 0.00881 -0.00125 0.00270
O19 -0.00949 -0.00108 -0.00299
O20 0.00973 -0.00366 0.00292
O21 0.00126 0.00238 -0.00086
O22 0.00203 -0.00228 -0.00161
O23 -0.00250 -0.00497 0.00273
O24 -0.00177 0.00078 0.00023
O25 0.00199 0.00179 0.00040
O26 0.08496 -0.04452 -0.00604
O27 -0.00108 -0.00330 0.00085
O28 -0.00499 0.00205 -0.00139
O29 0.00001 -0.00050 -0.00007
O30 0.00077 0.00136 0.00408
O31 0.00042 -0.00116 0.00247
O32 -0.00098 0.00067 -0.00115
Se1 0.01058 -0.00010 -0.00009
Se2 0.00104 0.00376 0.00025
Se3 -0.05983 0.01343 -0.00117
Se4 -0.00864 -0.00156 0.00056
Se5 -0.00658 0.00226 -0.00074
Se6 -0.01002 -0.00007 0.00152
Se7 0.01664 -0.00032 0.00238
Se8 -0.00011 0.00318 0.00246
Ba1 -0.00014 -0.00198 -0.00275
Ba2 0.00120 0.00094 0.00000
Ba3 0.00132 0.00292 -0.00633
Ba4 0.00120 0.00018 -0.00009
Ba5 -0.00135 -0.00055 -0.00124
Ba6 -0.00903 0.00212 0.00777
Ba7 0.00042 0.00108 0.00078
Ba8 -0.00063 0.00138 -0.00225
Ba9 -0.00290 0.00042 0.00050
Ba10 -0.00066 0.00059 -0.00061
Eu1 -0.00052 -0.00027 -0.00211
Eu2 -0.00321 0.00024 0.00047
Eu3 0.00190 -0.00056 -0.00042
Eu4 0.00198 0.00077 -0.00083

O26 moved by 0.00000 0.01500 0.00000
O1 -0.00248 -0.00085 -0.00265
O2 -0.00054 0.00339 0.00306
O3 0.00135 -0.00427 -0.00162
O4 0.00059 0.00155 0.00171
O5 0.00012 -0.00132 -0.00226
O6 0.00105 0.01390 -0.00553
O7 -0.00204 -0.00003 0.00131
O8 -0.00178 -0.00158 0.00315
O9 -0.00287 0.00062 0.00161
O10 0.00033 0.00083 -0.00049
O11 -0.00018 0.00120 0.00128
O12 0.01273 0.01646 0.04074
O13 -0.03712 0.00737 0.01530
O14 0.00190 0.00085 -0.00012
O15 0.00179 0.00757 -0.00356
O16 0.00054 -0.00018 0.00003
O17 -0.00521 -0.00513 -0.00299
O18 0.00708 -0.00019 0.00313
O19 -0.01035 0.00026 -0.00249
O20 0.00952 -0.00489 0.00132
O21 0.00043 0.00373 0.00206
O22 -0.00020 0.02036 -0.00504
O23 -0.00276 -0.00626 0.00313
O24 -0.00113 0.00417 0.00110
O25 0.00163 0.00211 -0.00049
O26 0.03864 -0.40597 -0.02200
O27 -0.00055 -0.00210 0.00036
O28 -0.00242 0.00171 -0.00118
O29 0.00245 -0.00046 0.00233
O30 -0.00122 -0.00185 0.00289
O31 0.00051 0.00086 -0.00028
O32 -0.00118 0.00164 -0.00114
Se1 0.00842 -0.00203 0.00066
Se2 0.00032 0.00529 0.00060
Se3 -0.01518 0.35858 -0.03241
Se4 -0.00762 -0.00514 -0.00209
Se5 -0.00045 -0.01704 0.00324
Se6 -0.00863 0.00158 0.00382
Se7 0.01293 -0.00178 -0.00244
Se8 -0.00057 0.00182 0.00234
Ba1 0.00098 -0.00874 -0.00294
Ba2 0.00071 0.00190 -0.00085
Ba3 -0.00736 0.00953 0.00449
Ba4 0.00094 -0.00112 -0.00053
Ba5 -0.00358 -0.00700 0.00160
Ba6 0.00534 0.00531 -0.00143
Ba7 -0.00188 -0.00667 0.00017
Ba8 -0.00020 0.00271 -0.00181
Ba9 0.00573 0.00898 0.00520
Ba10 -0.00021 -0.00051 -0.00062
Eu1 0.00041 -0.00245 0.00266
Eu2 0.00109 0.00313 -0.01080
Eu3 0.00014 -0.00185 0.00004
Eu4 0.00004 0.00196 -0.00155

O26 moved by 0.00000 -0.01500 0.00000
O1 0.00041 0.00113 0.00160
O2 -0.00029 -0.00511 -0.00173
O3 -0.00054 0.00257 0.00028
O4 0.00152 -0.00127 -0.00063
O5 -0.00049 -0.00030 -0.00128
O6 0.00460 -0.01121 0.00703
O7 -0.00217 -0.00087 0.00028
O8 0.00206 0.00213 -0.00097
O9 -0.00287 0.00187 -0.00340
O10 0.00004 -0.00249 0.00401
O11 -0.00007 -0.00070 -0.00345
O12 -0.00877 -0.01781 -0.04321
O13 0.03445 -0.00697 -0.01395
O14 0.00157 -0.00032 -0.00143
O15 -0.00413 -0.00615 0.00338
O16 0.00193 0.00152 0.00011
O17 -0.00927 0.00030 -0.00062
O18 0.00759 -0.00477 0.00050
O19 -0.00551 -0.00504 -0.00170
O20 0.00630 0.00020 0.00285
O21 -0.00111 0.00149 -0.00402
O22 0.00135 -0.02552 0.00308
O23 0.00160 0.00097 -0.00126
O24 0.00182 0.00116 0.00085
O25 0.00129 0.00168 0.00131
O26 -0.04168 0.43537 0.02263
O27 -0.00136 -0.00534 0.00062
O28 -0.00048 0.00199 0.00036
O29 -0.00293 0.00047 -0.00246
O30 0.00321 0.00257 -0.00068
O31 -0.00005 -0.00091 0.00037
O32 -0.00080 -0.00098 -0.00110
Se1 0.00719 0.00210 -0.00383
Se2 0.00026 -0.00189 0.00109
Se3 0.02074 -0.38836 0.02540
Se4 -0.00647 0.00148 0.00409
Se5 -0.00015 0.02032 -0.00479
Se6 -0.00696 -0.00165 -0.00065
Se7 0.00103 -0.00200 0.00037
Se8 -0.00063 0.00527 0.00436
Ba1 -0.00307 0.01057 0.00332
Ba2 0.00132 -0.00012 0.00056
Ba3 0.00532 -0.00897 -0.00506
Ba4 0.00118 0.00162 0.00106
Ba5 0.00182 0.00550 -0.00456
Ba6 -0.00361 -0.00668 0.00443
Ba7 0.00271 0.00914 0.00085
Ba8 -0.00057 -0.00027 0.00083
Ba9 -0.00479 -0.00753 -0.00620
Ba10 -0.00081 0.00191 0.00153
Eu1 0.00208 0.00276 -0.00587
Eu2 -0.00364 -0.00294 0.01417
Eu3 -0.00001 0.00200 0.00057
Eu4 -0.00015 -0.00190 0.00096

O26 moved by -0.00470 0.00000 0.01425
O1 -0.00079 -0.00010 0.00339
O2 -0.00087 -0.00005 0.00234
O3 0.00081 -0.00145 0.00348
O4 0.00105 0.00036 0.00167
O5 -0.00017 -0.00063 0.00222
O6 0.00352 -0.00417 -0.00195
O7 -0.00203 -0.00053 0.00325
O8 -0.00021 0.00159 -0.00208
O9 -0.00269 0.00085 0.00180
O10 0.00000 -0.00087 -0.00051
O11 0.00001 0.00088 0.00242
O12 0.00924 0.03821 -0.00290
O13 -0.00490 0.02815 -0.00970
O14 0.00137 0.00038 0.00020
O15 0.00018 -0.00162 -0.00218
O16 0.00078 0.00029 0.00089
O17 -0.01388 -0.00563 -0.00495
O18 0.00815 -0.00076 0.00294
O19 -0.01005 -0.00125 -0.00431
O20 0.00937 -0.00453 0.00442
O21 0.00114 0.00506 0.00223
O22 0.00158 -0.00610 -0.00367
O23 -0.00278 -0.00534 0.00377
O24 -0.00083 0.00174 -0.00029
O25 0.00174 0.00083 0.00169
O26 0.03314 -0.03853 -0.06701
O27 -0.00134 -0.00345 0.00141
O28 -0.00352 0.00158 -0.00354
O29 0.00071 0.00052 0.00158
O30 -0.00003 0.00154 0.00390
O31 -0.00008 -0.00122 0.00237
O32 -0.00059 -0.00012 0.00018
Se1 0.01026 0.00014 0.00140
Se2 0.00078 0.00430 -0.00060
Se3 -0.02364 -0.02417 0.06067
Se4 -0.00853 -0.00515 -0.00147
Se5 -0.00266 0.00590 0.00555
Se6 -0.01031 0.00159 -0.00318
Se7 0.01185 -0.00107 0.00336
Se8 -0.00041 0.00343 0.00149
Ba1 -0.00015 -0.00052 0.00001
Ba2 0.00058 0.00089 -0.00325
Ba3 0.00300 0.00154 -0.00095
Ba4 0.00068 0.00025 -0.00185
Ba5 0.00103 0.00070 -0.00133
Ba6 -0.00750 0.00264 0.01331
Ba7 -0.00092 -0.00007 0.00146
Ba8 -0.00003 0.00119 -0.00452
Ba9 -0.00302 0.00131 0.00217
Ba10 -0.00007 0.00064 -0.00200
Eu1 0.00110 0.00183 -0.00428
Eu2 -0.00080 -0.00149 -0.00499
Eu3 0.00046 0.00176 -0.00166
Eu4 0.00026 -0.00126 -0.00238

O26 moved by 0.00470 0.00000 -0.01425
O1 -0.00130 0.00037 -0.00451
O2 0.00003 -0.00162 -0.00093
O3 0.00000 -0.00027 -0.00487
O4 0.00105 -0.00007 -0.00054
O5 -0.00019 -0.00101 -0.00571
O6 0.00222 0.00667 0.00370
O7 -0.00218 -0.00036 -0.00164
O8 0.00044 -0.00109 0.00426
O9 -0.00305 0.00162 -0.00350
O10 0.00037 -0.00075 0.00401
O11 -0.00025 -0.00035 -0.00455
O12 -0.00529 -0.03953 0.00147
O13 0.00138 -0.02773 0.01156
O14 0.00208 0.00017 -0.00174
O15 -0.00264 0.00298 0.00203
O16 0.00168 0.00103 -0.00075
O17 -0.00078 0.00066 0.00129
O18 0.00652 -0.00413 0.00070
O19 -0.00580 -0.00345 0.00008
O20 0.00649 -0.00028 -0.00018
O21 -0.00179 0.00025 -0.00413
O22 -0.00042 0.00099 0.00175
O23 0.00159 -0.00001 -0.00187
O24 0.00148 0.00354 0.00223
O25 0.00118 0.00290 -0.00088
O26 -0.03019 0.02892 0.06531
O27 -0.00055 -0.00395 -0.00044
O28 0.00059 0.00218 0.00272
O29 -0.00113 -0.00053 -0.00163
O30 0.00198 -0.00090 -0.00167
O31 0.00052 0.00123 -0.00229
O32 -0.00137 0.00081 -0.00238
Se1 0.00538 -0.00017 -0.00454
Se2 -0.00019 -0.00083 0.00226
Se3 0.02482 0.03358 -0.06760
Se4 -0.00558 0.00139 0.00347
Se5 0.00206 -0.00266 -0.00710
Se6 -0.00536 -0.00153 0.00634
Se7 0.00230 -0.00265 -0.00539
Se8 -0.00079 0.00362 0.00518
Ba1 -0.00185 0.00222 0.00025
Ba2 0.00145 0.00090 0.00293
Ba3 -0.00486 -0.00094 0.00025
Ba4 0.00143 0.00025 0.00235
Ba5 -0.00290 -0.00223 -0.00150
Ba6 0.00852 -0.00375 -0.00970
Ba7 0.00165 0.00245 -0.00047
Ba8 -0.00073 0.00127 0.00349
Ba9 0.00391 0.00015 -0.00312
Ba10 -0.00093 0.00074 0.00288
Eu1 0.00142 -0.00161 0.00099
Eu2 -0.00168 0.00180 0.00815
Eu3 -0.00035 -0.00167 0.00225
Eu4 -0.00039 0.00139 0.00176

O29 moved by 0.01500 0.00000 0.00002
O1 -0.00177 -0.02218 -0.00151
O2 0.01213 -0.02611 0.00354
O3 -0.00017 0.02470 -0.00130
O4 0.01608 0.02774 0.00040
O5 0.00309 -0.00282 0.01466
O6 0.00206 0.00132 0.00302
O7 -0.00182 -0.00012 -0.00181
O8 0.00342 -0.00161 -0.01503
O9 0.00096 0.00169 -0.01247
O10 -0.00020 -0.00104 -0.00056
O11 -0.00021 0.00025 0.00115
O12 0.00413 0.00040 0.01874
O13 0.00273 0.00009 0.00057
O14 0.00027 0.00116 0.00000
O15 -0.00031 0.00068 -0.00022
O16 -0.00164 0.00074 -0.00220
O17 -0.01069 -0.00292 -0.00268
O18 0.00817 -0.00246 0.00198
O19 -0.00879 -0.00247 -0.00217
O20 0.01145 -0.00263 0.00381
O21 -0.00019 0.00253 -0.00058
O22 0.00038 -0.00296 -0.00048
O23 -0.00028 -0.00057 0.00000
O24 -0.00017 0.00488 0.00035
O25 0.00205 0.00412 0.00127
O26 0.00073 -0.00100 0.00042
O27 -0.00118 -0.00400 0.00011
O28 -0.00171 0.00177 -0.00073
O29 -0.19658 -0.00225 -0.00555
O30 0.06280 0.00151 0.00009
O31 0.01170 -0.00008 -0.00002
O32 -0.01235 0.00067 -0.00141
Se1 0.00822 -0.00020 -0.00039
Se2 0.00219 -0.00081 0.00728
Se3 -0.00378 0.00061 -0.01008
Se4 -0.00755 -0.00219 -0.00015
Se5 -0.00127 0.00132 -0.00177
Se6 -0.00949 -0.00223 -0.00705
Se7 0.00921 -0.00392 0.00632
Se8 0.00123 0.00307 0.00450
Ba1 -0.00948 0.00073 0.00068
Ba2 0.01086 0.00119 -0.00043
Ba3 -0.00599 0.00084 0.00071
Ba4 0.01148 0.00020 -0.00042
Ba5 -0.00082 -0.00087 -0.00165
Ba6 0.00095 -0.00050 0.00132
Ba7 0.01361 0.00266 -0.00018
Ba8 -0.00743 0.00135 -0.00025
Ba9 0.01261 0.00071 -0.00087
Ba10 -0.00998 0.00120 0.00082
Eu1 0.00131 0.00105 -0.00112
Eu2 0.04072 0.00528 0.00051
Eu3 0.00012 -0.00211 0.00015
Eu4 0.03921 -0.00639 0.00072

O29 moved by -0.01500 0.00000 -0.00002
O1 -0.00007 0.02282 0.00043
O2 -0.01290 0.02386 -0.00208
O3 0.00067 -0.02599 -0.00011
O4 -0.01404 -0.02802 0.00069
O5 -0.00338 0.00120 -0.01847
O6 0.00361 0.00119 -0.00126
O7 -0.00244 -0.00077 0.00333
O8 -0.00306 0.00213 0.01744
O9 -0.00674 0.00081 0.01035
O10 0.00063 -0.00057 0.00410
O11 0.00003 0.00029 -0.00333
O12 -0.00011 -0.00134 -0.02015
O13 -0.00622 0.00045 0.00099
O14 0.00309 -0.00056 -0.00148
O15 -0.00219 0.00065 0.00010
O16 0.00393 0.00054 0.00252
O17 -0.00395 -0.00200 -0.00094
O18 0.00650 -0.00247 0.00163
O19 -0.00702 -0.00225 -0.00208
O20 0.00437 -0.00212 0.00037
O21 -0.00045 0.00277 -0.00136
O22 0.00073 -0.00234 -0.00143
O23 -0.00092 -0.00472 0.00187
O24 0.00088 0.00034 0.00157
O25 0.00091 -0.00044 -0.00044
O26 0.00115 -0.00639 -0.00139
O27 -0.00077 -0.00344 0.00087
O28 -0.00119 0.00199 -0.00008
O29 0.19646 -0.00020 0.00481
O30 -0.06088 -0.00079 0.00218
O31 -0.01126 0.00005 0.00011
O32 0.01040 0.00019 -0.00081
Se1 0.00737 0.00020 -0.00278
Se2 -0.00134 0.00420 -0.00551
Se3 0.00497 0.00643 0.00341
Se4 -0.00658 -0.00155 0.00216
Se5 0.00074 0.00207 0.00012
Se6 -0.00614 0.00233 0.01027
Se7 0.00485 0.00026 -0.00840
Se8 -0.00231 0.00399 0.00222
Ba1 0.00744 0.00113 -0.00050
Ba2 -0.00884 0.00077 0.00002
Ba3 0.00387 -0.00042 -0.00130
Ba4 -0.00939 0.00006 0.00070
Ba5 -0.00101 -0.00057 -0.00121
Ba6 0.00089 -0.00100 0.00159
Ba7 -0.01278 -0.00046 0.00139
Ba8 0.00667 0.00097 -0.00066
Ba9 -0.01158 0.00087 0.00009
Ba10 0.00896 0.00028 0.00019
Eu1 0.00134 -0.00078 -0.00217
Eu2 -0.03675 -0.00386 0.00302
Eu3 -0.00015 0.00221 0.00045
Eu4 -0.04601 0.00801 -0.00105

O29 moved by 0.00000 0.01500 0.00000
O1 -0.00945 0.01346 0.00006
O2 -0.01041 -0.00169 0.00034
O3 0.01125 0.01341 -0.00076
O4 0.01353 -0.00169 0.00007
O5 -0.00128 -0.00294 -0.00683
O6 0.00259 0.00531 0.00170
O7 -0.00275 0.00103 -0.00084
O8 -0.00100 -0.00205 0.00574
O9 -0.00273 -0.00060 -0.00184
O10 0.00197 0.00168 0.00134
O11 0.00126 0.00283 -0.00096
O12 0.00209 -0.00386 0.00206
O13 -0.00126 -0.00043 0.00095
O14 0.00050 0.00574 -0.00026
O15 -0.00189 0.00152 0.00044
O16 0.00080 -0.00292 -0.00105
O17 -0.00745 -0.00354 -0.00115
O18 0.00719 -0.00196 0.00186
O19 -0.00668 -0.00050 -0.00340
O20 0.00789 -0.00307 0.00158
O21 -0.00042 0.00414 -0.00165
O22 -0.00159 -0.00107 -0.00268
O23 -0.00047 -0.00304 0.00004
O24 0.00187 -0.00012 -0.00031
O25 0.00290 -0.00115 0.00174
O26 0.00144 -0.00419 0.00022
O27 -0.00211 -0.00282 0.00139
O28 -0.00225 0.00392 0.00077
O29 -0.00117 -0.05470 -0.00028
O30 -0.00104 0.00246 0.00187
O31 0.00029 0.00241 0.00008
O32 -0.00101 0.01086 -0.00139
Se1 0.00654 -0.00267 -0.00105
Se2 0.00056 0.00301 0.00120
Se3 0.00030 0.00417 -0.00369
Se4 -0.00752 -0.00401 0.00022
Se5 0.00062 -0.00096 -0.00129
Se6 -0.00795 0.00386 0.00389
Se7 0.00664 0.00142 -0.00291
Se8 0.00084 0.00187 0.00398
Ba1 -0.00112 0.00220 0.00057
Ba2 0.00100 -0.00856 0.01069
Ba3 -0.00074 -0.00091 -0.00267
Ba4 0.00135 0.00519 0.00029
Ba5 -0.00087 0.00028 -0.00052
Ba6 0.00097 -0.00164 0.00110
Ba7 0.00141 0.00668 0.00041
Ba8 -0.00051 0.00034 0.00197
Ba9 -0.00047 -0.00680 -0.01112
Ba10 -0.00072 0.00131 0.00007
Eu1 0.00381 -0.01084 -0.00197
Eu2 0.00917 0.02016 0.00141
Eu3 -0.00293 -0.01084 0.00065
Eu4 -0.01098 0.02029 -0.00011

O29 moved by 0.00000 -0.01500 0.00000
O1 0.00716 -0.01313 -0.00113
O2 0.00968 0.00006 0.00101
O3 -0.01022 -0.01507 -0.00058
O4 -0.01156 0.00204 0.00102
O5 0.00093 0.00129 0.00342
O6 0.00318 -0.00283 0.00006
O7 -0.00144 -0.00194 0.00244
O8 0.00126 0.00255 -0.00369
O9 -0.00302 0.00308 0.00017
O10 -0.00162 -0.00332 0.00219
O11 -0.00152 -0.00232 -0.00122
O12 0.00211 0.00297 -0.00382
O13 -0.00222 0.00097 0.00058
O14 0.00300 -0.00521 -0.00130
O15 -0.00056 -0.00020 -0.00058
O16 0.00167 0.00425 0.00122
O17 -0.00723 -0.00139 -0.00248
O18 0.00748 -0.00297 0.00176
O19 -0.00918 -0.00426 -0.00079
O20 0.00795 -0.00167 0.00264
O21 -0.00026 0.00112 -0.00029
O22 0.00279 -0.00424 0.00082
O23 -0.00069 -0.00230 0.00184
O24 -0.00123 0.00544 0.00226
O25 0.00000 0.00494 -0.00094
O26 0.00047 -0.00327 -0.00119
O27 0.00023 -0.00460 -0.00042
O28 -0.00068 -0.00019 -0.00158
O29 0.00087 0.05597 0.00006
O30 0.00302 -0.00198 0.00035
O31 0.00015 -0.00239 0.00008
O32 -0.00096 -0.01032 -0.00089
Se1 0.00911 0.00270 -0.00212
Se2 0.00001 0.00044 0.00044
Se3 0.00091 0.00293 -0.00295
Se4 -0.00655 0.00030 0.00182
Se5 -0.00124 0.00440 -0.00040
Se6 -0.00768 -0.00389 -0.00077
Se7 0.00748 -0.00518 0.00094
Se8 -0.00208 0.00520 0.00271
Ba1 -0.00090 -0.00046 -0.00025
Ba2 0.00102 0.01042 -0.01096
Ba3 -0.00137 0.00148 0.00220
Ba4 0.00070 -0.00515 -0.00028
Ba5 -0.00097 -0.00178 -0.00239
Ba6 0.00086 0.00019 0.00178
Ba7 -0.00066 -0.00480 0.00114
Ba8 -0.00025 0.00217 -0.00300
Ba9 0.00146 0.00833 0.01023
Ba10 -0.00028 0.00005 0.00081
Eu1 -0.00138 0.01110 -0.00131
Eu2 -0.01175 -0.02007 0.00190
Eu3 0.00314 0.01094 -0.00006
Eu4 0.01086 -0.02039 -0.00046

O29 moved by -0.00470 0.00000 0.01425
O1 -0.00105 0.00750 -0.00517
O2 -0.00352 0.00679 -0.00553
O3 0.00002 -0.00928 -0.00615
O4 -0.00365 -0.00886 -0.00575
O5 0.00445 -0.00186 -0.00315
O6 0.00603 0.00020 0.00019
O7 -0.00309 -0.00037 -0.00038
O8 -0.00731 0.00272 0.01220
O9 -0.00811 0.00045 0.00064
O10 -0.00183 -0.00221 0.00223
O11 0.00202 0.00199 -0.00186
O12 0.01000 0.00176 0.00479
O13 -0.00009 0.00026 0.00161
O14 -0.00161 0.00298 0.00204
O15 -0.00057 0.00058 0.00000
O16 -0.00378 -0.00191 0.01065
O17 -0.00523 -0.00183 0.00116
O18 0.00806 -0.00261 0.00290
O19 -0.00791 -0.00329 0.00047
O20 0.00878 -0.00276 0.00411
O21 0.00041 0.00255 -0.00014
O22 0.00223 -0.00356 0.00120
O23 -0.00269 -0.00583 0.00216
O24 -0.00024 0.00132 0.00322
O25 0.00366 0.00085 0.00235
O26 0.00105 -0.00228 0.00085
O27 -0.00320 -0.00333 0.00217
O28 -0.00184 0.00211 0.00077
O29 0.05668 0.00059 -0.04655
O30 -0.01911 -0.00009 0.00180
O31 -0.00342 0.00002 -0.00184
O32 0.00233 0.00065 -0.00925
Se1 0.00848 0.00062 -0.00370
Se2 0.00815 0.00512 -0.00402
Se3 -0.00064 0.00196 -0.00779
Se4 -0.00878 -0.00229 -0.00083
Se5 -0.00181 0.00267 -0.00245
Se6 -0.00988 0.00128 -0.00149
Se7 0.00546 -0.00059 -0.00862
Se8 0.00280 0.00346 0.00275
Ba1 0.00170 0.00179 0.00204
Ba2 -0.00255 0.01011 -0.00012
Ba3 0.00062 -0.00099 0.00148
Ba4 -0.00250 -0.00413 0.00933
Ba5 -0.00111 -0.00083 -0.00671
Ba6 0.00118 -0.00078 -0.00294
Ba7 -0.00426 0.00250 0.01168
Ba8 0.00191 0.00204 0.00169
Ba9 -0.00367 -0.00836 -0.00014
Ba10 0.00252 -0.00011 0.00239
Eu1 0.00083 0.00034 0.00295
Eu2 -0.00966 -0.00069 0.01530
Eu3 -0.00001 0.00063 0.00524
Eu4 -0.01626 0.00299 0.01222

O29 moved by 0.00470 0.00000 -0.01425
O1 -0.00102 -0.00741 0.00409
O2 0.00263 -0.00841 0.00696
O3 0.00078 0.00748 0.00475
O4 0.00582 0.00934 0.00678
O5 -0.00485 0.00024 -0.00029
O6 -0.00024 0.00227 0.00154
O7 -0.00112 -0.00054 0.00202
O8 0.00740 -0.00214 -0.00994
O9 0.00244 0.00207 -0.00235
O10 0.00218 0.00056 0.00123
O11 -0.00230 -0.00149 -0.00026
O12 -0.00568 -0.00264 -0.00634
O13 -0.00336 0.00027 -0.00008
O14 0.00510 -0.00248 -0.00360
O15 -0.00188 0.00075 -0.00015
O16 0.00631 0.00328 -0.01068
O17 -0.00943 -0.00309 -0.00478
O18 0.00661 -0.00232 0.00073
O19 -0.00794 -0.00147 -0.00467
O20 0.00707 -0.00198 0.00011
O21 -0.00108 0.00273 -0.00179
O22 -0.00104 -0.00176 -0.00308
O23 0.00154 0.00055 -0.00027
O24 0.00090 0.00395 -0.00128
O25 -0.00076 0.00291 -0.00154
O26 0.00085 -0.00514 -0.00183
O27 0.00131 -0.00411 -0.00120
O28 -0.00108 0.00164 -0.00159
O29 -0.05667 0.00029 0.04644
O30 0.02098 0.00069 0.00045
O31 0.00391 -0.00002 0.00193
O32 -0.00433 -0.00001 0.00704
Se1 0.00718 -0.00060 0.00056
Se2 -0.00767 -0.00173 0.00568
Se3 0.00184 0.00511 0.00113
Se4 -0.00532 -0.00142 0.00285
Se5 0.00120 0.00077 0.00079
Se6 -0.00574 -0.00129 0.00462
Se7 0.00862 -0.00312 0.00657
Se8 -0.00403 0.00362 0.00391
Ba1 -0.00373 0.00000 -0.00169
Ba2 0.00461 -0.00833 -0.00030
Ba3 -0.00274 0.00148 -0.00194
Ba4 0.00457 0.00419 -0.00938
Ba5 -0.00073 -0.00063 0.00381
Ba6 0.00064 -0.00070 0.00582
Ba7 0.00503 -0.00058 -0.01010
Ba8 -0.00268 0.00040 -0.00275
Ba9 0.00463 0.00978 -0.00060
Ba10 -0.00353 0.00150 -0.00156
Eu1 0.00165 -0.00007 -0.00623
Eu2 0.00722 0.00094 -0.01182
Eu3 0.00015 -0.00051 -0.00464
Eu4 0.01578 -0.00280 -0.01310

O30 moved by 0.01500 0.00000 0.00002
O1 0.01132 0.02538 -0.00063
O2 -0.00141 0.02228 -0.00052
O3 0.01502 -0.02618 0.00228
O4 0.00033 -0.02483 0.00007
O5 0.00220 0.00054 -0.01785
O6 0.00322 0.00115 -0.00153
O7 -0.00282 -0.00063 0.00309
O8 0.00486 0.00088 0.01895
O9 -0.00160 0.00145 0.01676
O10 0.00009 -0.00063 0.00387
O11 -0.00036 0.00015 -0.00334
O12 0.00715 0.00044 -0.01276
O13 -0.00482 0.00037 -0.00109
O14 0.00261 0.00017 -0.00095
O15 -0.00277 0.00138 0.00067
O16 0.00512 0.00070 -0.00026
O17 -0.00354 -0.00196 -0.00005
O18 0.00662 -0.00251 0.00175
O19 -0.00707 -0.00244 -0.00187
O20 0.00450 -0.00203 0.00102
O21 -0.00075 0.00258 -0.00096
O22 0.00039 -0.00224 -0.00150
O23 -0.00085 -0.00498 0.00178
O24 0.00082 0.00016 0.00184
O25 0.00095 -0.00030 -0.00020
O26 0.00117 -0.00591 -0.00148
O27 -0.00094 -0.00353 0.00090
O28 -0.00148 0.00199 -0.00024
O29 0.06169 -0.00201 -0.00079
O30 -0.19346 -0.00112 -0.00385
O31 -0.01114 -0.00004 -0.00018
O32 0.01016 -0.00008 -0.00117
Se1 0.00738 0.00038 -0.00280
Se2 -0.00406 0.00486 -0.00509
Se3 0.00275 0.00564 0.00403
Se4 -0.00668 -0.00126 0.00219
Se5 0.00153 0.00203 0.00026
Se6 -0.00571 0.00220 0.00885
Se7 0.00565 0.00051 -0.01005
Se8 -0.00168 0.00408 0.00240
Ba1 0.00971 0.00061 -0.00010
Ba2 -0.00699 0.00049 0.00032
Ba3 0.01014 -0.00043 -0.00032
Ba4 -0.00392 0.00064 0.00124
Ba5 -0.00098 -0.00053 -0.00160
Ba6 0.00094 -0.00105 0.00125
Ba7 -0.00608 0.00094 0.00072
Ba8 0.01313 0.00143 -0.00196
Ba9 -0.00977 0.00064 0.00000
Ba10 0.00932 0.00007 0.00013
Eu1 0.00130 0.00230 -0.00187
Eu2 0.03148 0.00618 0.00581
Eu3 0.00028 -0.00117 0.00077
Eu4 0.04704 -0.00673 -0.00592

O30 moved by -0.01500 0.00000 -0.00002
O1 -0.01340 -0.02459 -0.00046
O2 0.00087 -0.02434 0.00193
O3 -0.01427 0.02498 -0.00369
O4 0.00148 0.02469 0.00106
O5 -0.00268 -0.00213 0.01406
O6 0.00256 0.00134 0.00335
O7 -0.00131 -0.00031 -0.00150
O8 -0.00470 -0.00032 -0.01648
O9 -0.00395 0.00105 -0.01866
O10 0.00023 -0.00102 -0.00034
O11 0.00008 0.00035 0.00115
O12 -0.00290 -0.00134 0.01152
O13 0.00151 0.00020 0.00245
O14 0.00088 0.00037 -0.00061
O15 0.00043 -0.00010 -0.00088
O16 -0.00261 0.00063 0.00038
O17 -0.01110 -0.00297 -0.00355
O18 0.00805 -0.00243 0.00189
O19 -0.00878 -0.00231 -0.00234
O20 0.01129 -0.00269 0.00318
O21 0.00003 0.00268 -0.00096
O22 0.00082 -0.00311 -0.00036
O23 -0.00026 -0.00026 0.00012
O24 -0.00016 0.00507 0.00009
O25 0.00195 0.00402 0.00100
O26 0.00079 -0.00147 0.00051
O27 -0.00094 -0.00391 0.00007
O28 -0.00151 0.00175 -0.00060
O29 -0.06209 0.00198 0.00065
O30 0.19486 0.00427 0.00754
O31 0.01154 -0.00010 0.00031
O32 -0.01209 0.00073 -0.00106
Se1 0.00828 -0.00032 -0.00036
Se2 0.00463 -0.00149 0.00677
Se3 -0.00181 0.00138 -0.01081
Se4 -0.00739 -0.00242 -0.00016
Se5 -0.00225 0.00141 -0.00196
Se6 -0.00987 -0.00216 -0.00561
Se7 0.00845 -0.00419 0.00800
Se8 0.00045 0.00301 0.00427
Ba1 -0.01172 0.00096 0.00048
Ba2 0.00902 0.00121 -0.00051
Ba3 -0.01222 0.00118 0.00005
Ba4 0.00604 -0.00003 -0.00066
Ba5 -0.00087 -0.00092 -0.00129
Ba6 0.00089 -0.00045 0.00162
Ba7 0.00685 0.00161 0.00021
Ba8 -0.01394 0.00119 0.00074
Ba9 0.01079 0.00067 -0.00102
Ba10 -0.01034 0.00120 0.00067
Eu1 0.00107 -0.00203 -0.00142
Eu2 -0.04019 -0.00735 -0.00321
Eu3 -0.00001 0.00129 -0.00019
Eu4 -0.04045 0.00555 0.00460

O30 moved by 0.00000 0.01500 0.00000
O1 0.01034 -0.00034 -0.00160
O2 0.00838 0.01332 0.00102
O3 -0.01037 -0.00312 -0.00161
O4 -0.00877 0.01334 0.00172
O5 0.00019 -0.00383 0.00067
O6 0.00232 0.00252 0.00019
O7 -0.00376 0.00304 0.00061
O8 0.00002 -0.00318 -0.00142
O9 -0.00189 -0.00231 0.00477
O10 0.00036 0.00173 0.00023
O11 0.00015 0.00234 0.00033
O12 0.00275 -0.00260 -0.00393
O13 -0.00177 -0.00393 -0.00024
O14 0.00155 0.00097 -0.00066
O15 -0.00315 0.00715 0.00061
O16 0.00146 -0.00031 0.00061
O17 -0.00792 -0.00311 -0.00214
O18 0.00682 -0.00103 0.00191
O19 -0.00729 -0.00146 -0.00221
O20 0.00888 -0.00361 0.00188
O21 0.00172 0.00428 -0.00257
O22 0.00037 -0.00096 -0.00192
O23 -0.00252 -0.00577 -0.00045
O24 -0.00013 0.00197 0.00016
O25 0.00119 0.00119 0.00122
O26 -0.00009 -0.00595 0.00047
O27 -0.00064 -0.00240 0.00108
O28 0.00103 0.00397 0.00138
O29 0.00095 0.00234 -0.00013
O30 -0.00168 -0.05754 -0.00588
O31 0.00000 0.01065 -0.00034
O32 -0.00060 0.00262 -0.00086
Se1 0.00711 -0.00365 -0.00100
Se2 0.00023 0.00538 -0.00106
Se3 0.00097 0.00690 -0.00175
Se4 -0.00713 -0.00453 0.00050
Se5 0.00169 0.00001 -0.00094
Se6 -0.00877 0.00134 0.00079
Se7 0.00735 -0.00038 -0.00026
Se8 -0.00009 0.00190 0.00433
Ba1 -0.00088 -0.00768 0.01131
Ba2 0.00070 0.00173 0.00020
Ba3 -0.00031 0.00831 0.00221
Ba4 0.00130 -0.00061 -0.00237
Ba5 -0.00084 -0.00111 -0.00153
Ba6 0.00100 -0.00038 0.00254
Ba7 0.00014 0.00010 0.00312
Ba8 0.00060 0.00891 -0.00144
Ba9 0.00009 0.00209 -0.00071
Ba10 -0.00084 -0.00817 -0.00931
Eu1 0.00416 -0.01037 -0.00223
Eu2 0.00892 0.02106 0.00289
Eu3 -0.00301 -0.01100 0.00058
Eu4 -0.01025 0.02017 0.00125

O30 moved by 0.00000 -0.01500 0.00000
O1 -0.01232 0.00057 0.00048
O2 -0.00938 -0.01512 0.00032
O3 0.01108 0.00138 0.00025
O4 0.01108 -0.01311 -0.00063
O5 -0.00057 0.00218 -0.00406
O6 0.00340 -0.00003 0.00155
O7 -0.00046 -0.00393 0.00097
O8 0.00019 0.00369 0.00344
O9 -0.00382 0.00479 -0.00637
O10 0.00003 -0.00336 0.00329
O11 -0.00037 -0.00182 -0.00250
O12 0.00148 0.00172 0.00225
O13 -0.00170 0.00446 0.00175
O14 0.00191 -0.00043 -0.00088
O15 0.00064 -0.00581 -0.00073
O16 0.00101 0.00163 -0.00046
O17 -0.00676 -0.00182 -0.00150
O18 0.00785 -0.00389 0.00170
O19 -0.00854 -0.00327 -0.00200
O20 0.00698 -0.00114 0.00234
O21 -0.00236 0.00099 0.00062
O22 0.00078 -0.00433 0.00005
O23 0.00133 0.00041 0.00232
O24 0.00080 0.00334 0.00178
O25 0.00174 0.00259 -0.00041
O26 0.00198 -0.00152 -0.00143
O27 -0.00127 -0.00501 -0.00011
O28 -0.00390 -0.00022 -0.00217
O29 -0.00138 -0.00211 0.00000
O30 0.00367 0.05684 0.00789
O31 0.00045 -0.01055 0.00045
O32 -0.00136 -0.00195 -0.00139
Se1 0.00849 0.00364 -0.00218
Se2 0.00035 -0.00189 0.00269
Se3 0.00024 0.00021 -0.00490
Se4 -0.00698 0.00079 0.00152
Se5 -0.00223 0.00340 -0.00075
Se6 -0.00688 -0.00135 0.00232
Se7 0.00674 -0.00337 -0.00170
Se8 -0.00110 0.00516 0.00238
Ba1 -0.00114 0.00931 -0.01100
Ba2 0.00132 0.00010 -0.00050
Ba3 -0.00175 -0.00719 -0.00208
Ba4 0.00082 0.00104 0.00285
Ba5 -0.00099 -0.00039 -0.00136
Ba6 0.00084 -0.00107 0.00037
Ba7 0.00063 0.00227 -0.00209
Ba8 -0.00138 -0.00595 -0.00006
Ba9 0.00092 -0.00064 -0.00017
Ba10 -0.00018 0.00952 0.01026
Eu1 -0.00158 0.01064 -0.00104
Eu2 -0.01147 -0.02062 0.00040
Eu3 0.00307 0.01110 0.00003
Eu4 0.01006 -0.01987 -0.00182

O30 moved by -0.00470 0.00000 0.01425
O1 -0.00553 -0.00979 -0.00649
O2 -0.00086 -0.00672 -0.00413
O3 -0.00260 0.00529 -0.00748
O4 0.00118 0.01050 -0.00450
O5 -0.00699 -0.00028 0.00957
O6 0.00171 0.00150 -0.00060
O7 0.00116 -0.00258 0.00066
O8 0.00621 -0.00125 0.00115
O9 0.00437 0.00237 0.00442
O10 0.00166 -0.00055 -0.00007
O11 -0.00107 -0.00010 -0.00083
O12 -0.00504 -0.00201 0.00101
O13 -0.00589 -0.00123 0.01087
O14 0.00211 0.00029 -0.00034
O15 -0.00546 0.00286 0.00297
O16 0.00303 0.00061 0.00050
O17 -0.00658 -0.00222 0.00033
O18 0.00801 -0.00295 0.00370
O19 -0.00690 -0.00188 -0.00104
O20 0.00977 -0.00213 0.00543
O21 -0.00185 0.00140 0.00139
O22 -0.00118 -0.00216 -0.00003
O23 0.00065 -0.00287 0.00303
O24 0.00133 0.00205 0.00193
O25 0.00169 0.00417 0.00164
O26 -0.00195 -0.00131 0.00167
O27 -0.00091 -0.00375 0.00166
O28 0.00125 0.00353 0.00178
O29 -0.02053 0.00138 0.00048
O30 0.05591 -0.00588 -0.05039
O31 0.00354 0.00026 -0.00809
O32 -0.00453 0.00017 -0.00291
Se1 0.00596 -0.00231 -0.00269
Se2 -0.00145 0.00269 -0.00264
Se3 0.00803 0.00167 -0.00927
Se4 -0.00687 -0.00071 -0.00079
Se5 0.00385 0.00091 -0.00146
Se6 -0.00928 -0.00274 -0.00618
Se7 0.00502 -0.00103 -0.00490
Se8 -0.00159 0.00408 0.00110
Ba1 -0.00496 0.01081 0.00165
Ba2 0.00361 0.00196 0.00116
Ba3 -0.00393 -0.00157 0.01086
Ba4 0.00264 -0.00095 0.00136
Ba5 -0.00094 -0.00084 -0.00578
Ba6 0.00113 -0.00054 -0.00404
Ba7 0.00267 0.00211 0.00312
Ba8 -0.00579 0.00321 0.01046
Ba9 0.00382 -0.00027 0.00255
Ba10 -0.00356 -0.00644 -0.00045
Eu1 0.00110 -0.00004 0.00321
Eu2 -0.00453 -0.00048 0.01523
Eu3 -0.00034 0.00033 0.00493
Eu4 -0.02027 0.00344 0.01526

O30 moved by 0.00470 0.00000 -0.01425
O1 0.00338 0.00993 0.00543
O2 0.00004 0.00517 0.00555
O3 0.00352 -0.00712 0.00604
O4 0.00089 -0.01007 0.00559
O5 0.00677 -0.00137 -0.01318
O6 0.00403 0.00100 0.00231
O7 -0.00542 0.00172 0.00096
O8 -0.00591 0.00175 0.00096
O9 -0.01021 0.00010 -0.00618
O10 -0.00127 -0.00108 0.00353
O11 0.00083 0.00063 -0.00128
O12 0.00915 0.00107 -0.00263
O13 0.00238 0.00174 -0.00917
O14 0.00135 0.00025 -0.00119
O15 0.00296 -0.00150 -0.00309
O16 -0.00057 0.00072 -0.00035
O17 -0.00810 -0.00271 -0.00396
O18 0.00667 -0.00197 -0.00008
O19 -0.00894 -0.00286 -0.00318
O20 0.00606 -0.00262 -0.00123
O21 0.00120 0.00390 -0.00333
O22 0.00234 -0.00315 -0.00186
O23 -0.00183 -0.00245 -0.00115
O24 -0.00066 0.00322 0.00000
O25 0.00123 -0.00045 -0.00083
O26 0.00383 -0.00610 -0.00264
O27 -0.00100 -0.00367 -0.00068
O28 -0.00415 0.00023 -0.00258
O29 0.02021 -0.00133 -0.00060
O30 -0.05494 0.00558 0.05242
O31 -0.00308 -0.00023 0.00818
O32 0.00256 0.00049 0.00071
Se1 0.00966 0.00230 -0.00046
Se2 0.00204 0.00074 0.00426
Se3 -0.00672 0.00538 0.00257
Se4 -0.00725 -0.00303 0.00279
Se5 -0.00441 0.00252 -0.00017
Se6 -0.00634 0.00278 0.00937
Se7 0.00907 -0.00268 0.00290
Se8 0.00041 0.00298 0.00559
Ba1 0.00290 -0.00905 -0.00119
Ba2 -0.00159 -0.00019 -0.00152
Ba3 0.00190 0.00260 -0.01082
Ba4 -0.00053 0.00146 -0.00090
Ba5 -0.00088 -0.00062 0.00289
Ba6 0.00072 -0.00095 0.00695
Ba7 -0.00190 0.00034 -0.00207
Ba8 0.00506 -0.00026 -0.01214
Ba9 -0.00282 0.00165 -0.00338
Ba10 0.00259 0.00783 0.00124
Eu1 0.00143 0.00028 -0.00649
Eu2 0.00211 0.00077 -0.01199
Eu3 0.00043 -0.00023 -0.00433
Eu4 0.02082 -0.00345 -0.01555

Se1 moved by 0.01500 0.00000 0.00002
O1 0.00020 -0.00152 -0.00193
O2 -0.00170 -0.00058 -0.00048
O3 0.00013 -0.00117 -0.00142
O4 0.00139 0.00161 -0.00169
O5 -0.00050 -0.00106 -0.00423
O6 -0.00912 0.00085 -0.00033
O7 -0.00186 -0.00056 -0.00207
O8 0.00077 -0.00099 0.00202
O9 -0.00294 0.00133 -0.00224
O10 0.05971 -0.00184 -0.02782
O11 -0.00120 0.00020 -0.00543
O12 0.00144 -0.00045 -0.00049
O13 -0.00400 0.00041 0.00200
O14 0.00534 0.00007 -0.00049
O15 -0.01843 0.00225 0.00598
O16 0.00193 0.00073 -0.00033
O17 -0.00326 -0.00377 0.00139
O18 0.00050 -0.00158 -0.00273
O19 0.37799 0.04047 0.03921
O20 0.00433 -0.00245 -0.00093
O21 -0.00235 0.00296 -0.00161
O22 -0.00896 0.00254 0.00116
O23 0.00102 -0.00181 -0.00028
O24 0.00631 0.00402 0.00249
O25 -0.00045 0.00221 -0.00072
O26 -0.00182 -0.00305 0.00119
O27 0.00127 -0.00287 -0.00139
O28 0.07130 -0.03692 -0.01023
O29 0.00022 -0.00131 0.00080
O30 0.00053 -0.00034 -0.00099
O31 -0.00151 0.00012 -0.00270
O32 0.00116 0.00130 -0.00196
Se1 -0.54430 -0.00431 -0.02249
Se2 -0.00073 0.00108 0.00173
Se3 0.00305 0.00276 -0.00434
Se4 0.00014 -0.00267 0.00256
Se5 0.03511 -0.00379 -0.00347
Se6 -0.00423 0.00006 0.00351
Se7 0.00824 -0.00051 -0.00392
Se8 -0.00722 0.00284 0.00527
Ba1 0.00448 -0.00834 0.00817
Ba2 0.00092 0.00135 0.00072
Ba3 0.00524 0.01285 0.00968
Ba4 0.00098 -0.00034 0.00115
Ba5 0.00658 0.01681 0.00787
Ba6 0.01083 -0.02215 0.01201
Ba7 0.00255 0.00921 -0.01296
Ba8 -0.00016 0.00148 0.00218
Ba9 0.00025 -0.00678 -0.00662
Ba10 -0.00022 0.00069 0.00336
Eu1 0.00261 0.00015 -0.00077
Eu2 0.00008 0.00028 0.00252
Eu3 -0.00006 0.00040 0.00882
Eu4 -0.00157 0.00016 0.00128

Se1 moved by -0.01500 0.00000 -0.00002
O1 -0.00228 0.00174 0.00078
O2 0.00088 -0.00114 0.00188
O3 0.00070 -0.00052 0.00006
O4 0.00068 -0.00126 0.00274
O5 0.00013 -0.00058 0.00067
O6 0.01485 0.00168 0.00230
O7 -0.00234 -0.00032 0.00376
O8 -0.00052 0.00145 0.00006
O9 -0.00279 0.00116 0.00051
O10 -0.05917 0.00004 0.03232
O11 0.00096 0.00032 0.00314
O12 0.00279 -0.00046 -0.00106
O13 0.00048 0.00012 -0.00044
O14 -0.00190 0.00048 -0.00107
O15 0.01603 -0.00096 -0.00630
O16 0.00053 0.00060 0.00047
O17 -0.01127 -0.00119 -0.00497
O18 0.01413 -0.00334 0.00629
O19 -0.35988 -0.03810 -0.03552
O20 0.01148 -0.00228 0.00511
O21 0.00168 0.00232 -0.00035
O22 0.01017 -0.00801 -0.00303
O23 -0.00216 -0.00351 0.00215
O24 -0.00559 0.00118 -0.00053
O25 0.00335 0.00153 0.00150
O26 0.00371 -0.00429 -0.00214
O27 -0.00315 -0.00453 0.00238
O28 -0.07417 0.04208 0.00953
O29 -0.00063 0.00127 -0.00087
O30 0.00141 0.00102 0.00321
O31 0.00185 -0.00013 0.00280
O32 -0.00302 -0.00061 -0.00024
Se1 0.52589 -0.00397 0.01028
Se2 0.00130 0.00234 -0.00008
Se3 -0.00183 0.00429 -0.00240
Se4 -0.01418 -0.00105 -0.00046
Se5 -0.03612 0.00730 0.00191
Se6 -0.01136 -0.00003 -0.00031
Se7 0.00579 -0.00301 0.00191
Se8 0.00604 0.00419 0.00126
Ba1 -0.00635 0.01025 -0.00802
Ba2 0.00111 0.00043 -0.00100
Ba3 -0.00716 -0.01247 -0.01027
Ba4 0.00114 0.00084 -0.00063
Ba5 -0.00845 -0.01807 -0.01060
Ba6 -0.00900 0.02031 -0.00887
Ba7 -0.00192 -0.00661 0.01374
Ba8 -0.00061 0.00098 -0.00316
Ba9 0.00057 0.00803 0.00564
Ba10 -0.00079 0.00070 -0.00244
Eu1 -0.00008 0.00010 -0.00268
Eu2 -0.00259 -0.00001 0.00073
Eu3 0.00020 -0.00027 -0.00790
Eu4 0.00145 -0.00005 -0.00183

Se1 moved by 0.00000 0.01500 0.00000
O1 -0.00184 0.00248 -0.00394
O2 -0.00023 -0.00190 0.00229
O3 0.00189 0.00063 -0.00333
O4 0.00122 -0.00206 0.00214
O5 -0.00018 -0.00132 -0.00178
O6 0.00260 0.00414 0.00369
O7 -0.00240 0.00035 -0.00008
O8 0.00033 -0.00866 0.00470
O9 -0.00247 0.00002 0.00013
O10 0.00152 0.05662 -0.03324
O11 -0.00016 0.00090 0.00137
O12 0.00171 -0.00317 -0.00162
O13 -0.00200 -0.00350 0.00058
O14 0.00250 0.00155 -0.00104
O15 -0.00071 0.00482 0.00189
O16 0.00054 -0.00045 0.00066
O17 -0.01139 -0.01243 -0.00231
O18 0.00609 -0.00057 0.00079
O19 0.03634 0.06148 0.00735
O20 0.00832 -0.00403 0.00229
O21 0.00105 0.00533 0.00029
O22 -0.00082 -0.00228 -0.00067
O23 -0.00022 -0.00533 0.00376
O24 0.00574 -0.01743 -0.00288
O25 0.00102 0.00043 0.00020
O26 0.00103 -0.00580 -0.00030
O27 -0.00104 -0.00207 -0.00119
O28 -0.04566 0.35760 0.04119
O29 -0.00043 -0.00268 0.00053
O30 0.00134 -0.00330 -0.00117
O31 0.00246 0.00385 -0.00055
O32 -0.00313 0.00168 0.00105
Se1 0.00633 -0.50969 -0.01855
Se2 0.00045 0.00650 -0.00046
Se3 0.00145 0.00764 -0.00292
Se4 -0.00624 -0.00553 0.00095
Se5 0.00477 0.00061 -0.00395
Se6 -0.00785 0.00188 0.00112
Se7 0.00805 0.03337 -0.00244
Se8 -0.00136 -0.00059 0.00539
Ba1 -0.00926 0.00838 -0.00640
Ba2 0.00148 -0.00009 -0.00082
Ba3 0.01432 0.00614 0.01831
Ba4 0.00105 0.00144 -0.00025
Ba5 0.00709 0.00876 0.00568
Ba6 -0.01947 0.00030 -0.01157
Ba7 0.00953 0.00990 -0.00912
Ba8 -0.00080 0.00023 -0.00061
Ba9 -0.01179 0.00461 0.01214
Ba10 -0.00059 0.00148 0.00036
Eu1 0.00235 -0.00306 -0.00217
Eu2 -0.00044 0.00335 0.00195
Eu3 -0.00114 -0.00435 -0.00804
Eu4 -0.00097 0.00383 0.00061

Se1 moved by 0.00000 -0.01500 0.00000
O1 -0.00024 -0.00231 0.00291
O2 -0.00059 0.00024 -0.00091
O3 -0.00108 -0.00238 0.00199
O4 0.00087 0.00245 -0.00109
O5 -0.00019 -0.00031 -0.00174
O6 0.00317 -0.00169 -0.00202
O7 -0.00181 -0.00124 0.00172
O8 -0.00009 0.00919 -0.00234
O9 -0.00328 0.00248 -0.00191
O10 -0.00121 -0.05928 0.03670
O11 -0.00008 -0.00039 -0.00359
O12 0.00250 0.00230 0.00007
O13 -0.00140 0.00406 0.00097
O14 0.00095 -0.00100 -0.00049
O15 -0.00173 -0.00345 -0.00204
O16 0.00194 0.00178 -0.00054
O17 -0.00341 0.00751 -0.00136
O18 0.00860 -0.00436 0.00286
O19 -0.05259 -0.06744 -0.01155
O20 0.00751 -0.00071 0.00191
O21 -0.00174 -0.00010 -0.00224
O22 0.00201 -0.00293 -0.00121
O23 -0.00095 0.00002 -0.00192
O24 -0.00497 0.02258 0.00477
O25 0.00190 0.00334 0.00060
O26 0.00087 -0.00166 -0.00068
O27 -0.00087 -0.00530 0.00214
O28 0.04598 -0.39238 -0.04551
O29 -0.00003 0.00270 -0.00063
O30 0.00064 0.00399 0.00346
O31 -0.00209 -0.00390 0.00066
O32 0.00123 -0.00101 -0.00333
Se1 0.00623 0.55009 0.01907
Se2 0.00013 -0.00311 0.00217
Se3 -0.00027 -0.00058 -0.00378
Se4 -0.00787 0.00187 0.00106
Se5 -0.00548 0.00279 0.00236
Se6 -0.00777 -0.00188 0.00206
Se7 0.00604 -0.03656 0.00035
Se8 0.00019 0.00758 0.00123
Ba1 0.00716 -0.00672 0.00659
Ba2 0.00054 0.00191 0.00052
Ba3 -0.01665 -0.00555 -0.01904
Ba4 0.00106 -0.00098 0.00077
Ba5 -0.00880 -0.01043 -0.00853
Ba6 0.02156 -0.00160 0.01465
Ba7 -0.00872 -0.00764 0.01005
Ba8 0.00004 0.00225 -0.00039
Ba9 0.01300 -0.00314 -0.01325
Ba10 -0.00041 -0.00012 0.00054
Eu1 0.00014 0.00334 -0.00109
Eu2 -0.00207 -0.00311 0.00133
Eu3 0.00129 0.00454 0.00895
Eu4 0.00084 -0.00376 -0.00131

Se1 moved by -0.00470 0.00000 0.01425
O1 0.00007 -0.00585 -0.00460
O2 -0.00036 -0.00043 -0.00158
O3 0.00010 -0.00148 -0.00153
O4 -0.00040 0.00646 -0.00664
O5 -0.00011 -0.00085 -0.00499
O6 0.00783 0.00195 0.00831
O7 -0.00336 -0.00088 -0.00808
O8 0.00076 0.00159 0.00690
O9 -0.00353 0.00157 -0.00387
O10 -0.04911 -0.02959 0.28813
O11 0.00030 0.00021 -0.00756
O12 0.00354 0.00072 0.00220
O13 -0.00218 0.00086 0.00329
O14 0.00329 -0.00030 -0.00571
O15 0.00504 -0.00024 0.00675
O16 0.00205 0.00074 -0.00127
O17 -0.00779 -0.00147 -0.00142
O18 0.00582 -0.00254 0.00070
O19 -0.08843 -0.00559 0.04254
O20 0.00679 -0.00184 0.00115
O21 -0.00020 0.00269 -0.00263
O22 0.00008 -0.00558 0.00206
O23 -0.00059 -0.00021 -0.00104
O24 -0.00010 -0.00188 0.00648
O25 0.00132 0.00131 -0.00080
O26 0.00040 -0.00179 0.00149
O27 -0.00157 -0.00613 -0.00366
O28 -0.03418 0.05642 0.06737
O29 0.00079 0.00089 -0.00204
O30 -0.00004 0.00111 0.00024
O31 -0.00742 -0.00225 -0.00486
O32 0.00519 0.00077 -0.00629
Se1 0.16119 -0.02126 -0.44125
Se2 0.00019 0.00031 0.00305
Se3 0.00117 0.00215 -0.00652
Se4 -0.00789 -0.00166 0.00546
Se5 -0.00508 0.00217 -0.00506
Se6 -0.00714 0.00044 0.00386
Se7 0.00385 -0.00186 -0.00127
Se8 0.00052 0.00507 0.01726
Ba1 0.00930 -0.00623 -0.00527
Ba2 -0.00056 0.00018 0.00454
Ba3 0.00531 0.00881 -0.00517
Ba4 -0.00053 0.00063 0.00559
Ba5 0.00408 0.00500 0.00000
Ba6 0.00937 -0.00750 0.00356
Ba7 -0.01409 -0.01129 0.00342
Ba8 0.00100 0.00134 0.00333
Ba9 -0.00608 0.01139 -0.00152
Ba10 0.00173 0.00113 0.00496
Eu1 0.00105 0.00137 0.00033
Eu2 -0.00154 -0.00108 0.00339
Eu3 0.00013 0.00415 0.03850
Eu4 0.00002 -0.00164 -0.00025

Se1 moved by 0.00470 0.00000 -0.01425
O1 -0.00218 0.00622 0.00353
O2 -0.00048 -0.00130 0.00295
O3 0.00073 -0.00020 0.00015
O4 0.00253 -0.00624 0.00779
O5 -0.00025 -0.00078 0.00153
O6 -0.00216 0.00052 -0.00673
O7 -0.00085 -0.00002 0.00967
O8 -0.00051 -0.00112 -0.00489
O9 -0.00220 0.00090 0.00215
O10 0.04924 0.03378 -0.31276
O11 -0.00053 0.00032 0.00552
O12 0.00064 -0.00164 -0.00387
O13 -0.00129 -0.00033 -0.00177
O14 0.00019 0.00083 0.00415
O15 -0.00738 0.00160 -0.00691
O16 0.00040 0.00059 0.00143
O17 -0.00680 -0.00351 -0.00221
O18 0.00888 -0.00239 0.00298
O19 0.07157 0.00070 -0.04686
O20 0.00909 -0.00292 0.00310
O21 -0.00044 0.00261 0.00072
O22 0.00113 0.00033 -0.00400
O23 -0.00059 -0.00509 0.00295
O24 0.00076 0.00710 -0.00461
O25 0.00161 0.00242 0.00164
O26 0.00151 -0.00566 -0.00249
O27 -0.00035 -0.00136 0.00463
O28 0.03108 -0.05140 -0.06812
O29 -0.00123 -0.00092 0.00196
O30 0.00201 -0.00046 0.00195
O31 0.00794 0.00228 0.00497
O32 -0.00724 -0.00010 0.00416
Se1 -0.14413 0.01414 0.46657
Se2 0.00040 0.00313 -0.00141
Se3 0.00003 0.00494 -0.00013
Se4 -0.00627 -0.00209 -0.00351
Se5 0.00434 0.00126 0.00361
Se6 -0.00852 -0.00042 -0.00075
Se7 0.01023 -0.00167 -0.00066
Se8 -0.00172 0.00205 -0.01048
Ba1 -0.01136 0.00805 0.00572
Ba2 0.00259 0.00157 -0.00487
Ba3 -0.00745 -0.00836 0.00487
Ba4 0.00263 -0.00009 -0.00511
Ba5 -0.00597 -0.00658 -0.00304
Ba6 -0.00768 0.00616 -0.00089
Ba7 0.01510 0.01404 -0.00242
Ba8 -0.00177 0.00108 -0.00436
Ba9 0.00721 -0.01023 0.00070
Ba10 -0.00274 0.00029 -0.00410
Eu1 0.00149 -0.00113 -0.00357
Eu2 -0.00096 0.00136 -0.00010
Eu3 -0.00012 -0.00404 -0.03849
Eu4 -0.00016 0.00177 -0.00031

Se2 moved by 0.01500 0.00000 0.00002
O1 -0.00441 -0.00029 0.00169
O2 0.00110 0.00267 -0.00257
O3 0.00556 -0.00357 -0.00011
O4 -0.00225 0.00024 0.00084
O5 -0.00766 -0.00105 -0.00421
O6 0.00322 0.00131 0.00098
O7 -0.00030 -0.00188 0.00151
O8 0.00030 0.00021 0.00153
O9 0.08905 -0.01529 0.08904
O10 -0.00003 -0.00082 0.00232
O11 -0.00368 -0.00007 -0.00178
O12 0.00243 -0.00045 -0.00368
O13 -0.00311 0.00031 -0.00016
O14 0.00713 0.00008 -0.00352
O15 -0.00132 0.00067 -0.00036
O16 0.36963 0.00384 -0.10512
O17 -0.00482 -0.00197 0.00032
O18 0.00519 -0.00198 0.00154
O19 -0.00703 -0.00259 -0.00132
O20 -0.01218 0.00117 0.00466
O21 -0.00363 0.00294 -0.00131
O22 0.00032 -0.00257 -0.00092
O23 0.05982 0.02599 -0.00183
O24 0.00148 0.00306 0.00089
O25 -0.00611 0.00526 -0.00026
O26 0.00020 -0.00369 -0.00022
O27 0.00531 -0.00351 0.00008
O28 -0.00072 0.00192 -0.00021
O29 0.00149 0.00025 0.00885
O30 -0.00332 0.00030 -0.00218
O31 -0.00077 -0.00095 -0.00190
O32 0.00089 -0.00160 0.00387
Se1 0.00679 0.00015 -0.00201
Se2 -0.55853 -0.01861 0.03022
Se3 0.00351 0.00362 -0.00280
Se4 -0.00449 -0.00269 0.00246
Se5 -0.00005 0.00168 -0.00078
Se6 0.02805 -0.00519 0.00850
Se7 0.00164 -0.00266 -0.00147
Se8 -0.00567 0.00801 0.00349
Ba1 -0.00027 0.00075 0.00149
Ba2 0.00782 -0.02225 -0.01687
Ba3 -0.00062 0.00056 0.00090
Ba4 0.00778 0.02169 -0.01540
Ba5 0.00338 -0.00866 -0.00840
Ba6 0.00589 0.00805 -0.00650
Ba7 -0.00044 0.00121 -0.00087
Ba8 0.01061 0.01473 0.01035
Ba9 -0.00019 0.00085 -0.00189
Ba10 0.00882 -0.01034 0.00447
Eu1 -0.00288 -0.00068 -0.00154
Eu2 -0.01441 0.00231 0.01346
Eu3 0.00447 -0.00015 -0.00110
Eu4 0.00698 -0.00030 -0.00215

Se2 moved by -0.01500 0.00000 -0.00002
O1 0.00232 0.00055 -0.00283
O2 -0.00192 -0.00444 0.00400
O3 -0.00478 0.00193 -0.00124
O4 0.00437 0.00005 0.00026
O5 0.00730 -0.00059 0.00049
O6 0.00252 0.00118 0.00078
O7 -0.00390 0.00105 0.00014
O8 -0.00003 0.00030 0.00057
O9 -0.09437 0.01650 -0.08620
O10 0.00040 -0.00081 0.00118
O11 0.00346 0.00060 -0.00041
O12 0.00178 -0.00045 0.00216
O13 -0.00036 0.00022 0.00173
O14 -0.00376 0.00049 0.00203
O15 -0.00115 0.00066 0.00023
O16 -0.40513 -0.00536 0.11735
O17 -0.00980 -0.00298 -0.00388
O18 0.00952 -0.00293 0.00207
O19 -0.00878 -0.00214 -0.00288
O20 0.02799 -0.00576 -0.00042
O21 0.00298 0.00227 -0.00062
O22 0.00083 -0.00272 -0.00094
O23 -0.06187 -0.03241 0.00377
O24 -0.00079 0.00221 0.00104
O25 0.00902 -0.00138 0.00101
O26 0.00170 -0.00375 -0.00074
O27 -0.00723 -0.00380 0.00090
O28 -0.00219 0.00185 -0.00062
O29 -0.00201 -0.00028 -0.00898
O30 0.00537 0.00041 0.00441
O31 0.00125 0.00092 0.00197
O32 -0.00289 0.00231 -0.00610
Se1 0.00882 -0.00016 -0.00114
Se2 0.59728 0.02705 -0.04559
Se3 -0.00231 0.00346 -0.00394
Se4 -0.00962 -0.00101 -0.00043
Se5 -0.00053 0.00173 -0.00091
Se6 -0.04315 0.00504 -0.00505
Se7 0.01235 -0.00103 -0.00049
Se8 0.00457 -0.00112 0.00313
Ba1 -0.00176 0.00104 -0.00121
Ba2 -0.00573 0.02432 0.01676
Ba3 -0.00150 -0.00006 -0.00142
Ba4 -0.00566 -0.02140 0.01607
Ba5 -0.00525 0.00698 0.00537
Ba6 -0.00423 -0.00938 0.00937
Ba7 0.00121 0.00123 0.00186
Ba8 -0.01151 -0.01215 -0.01124
Ba9 0.00121 0.00054 0.00099
Ba10 -0.00996 0.01172 -0.00349
Eu1 0.00541 0.00094 -0.00177
Eu2 0.01203 -0.00207 -0.01047
Eu3 -0.00437 0.00025 0.00172
Eu4 -0.00714 0.00041 0.00166

Se2 moved by 0.00000 0.01500 0.00000
O1 -0.00049 0.00131 -0.00314
O2 -0.00009 -0.00379 0.00327
O3 -0.00030 0.00147 -0.00482
O4 0.00144 -0.00100 0.00220
O5 -0.00201 0.00134 -0.00138
O6 0.00289 0.00061 0.00168
O7 -0.00092 -0.00798 0.00325
O8 0.00041 0.00105 0.00072
O9 -0.02068 0.06207 -0.03493
O10 0.00018 -0.00213 0.00388
O11 -0.00027 -0.00191 -0.00300
O12 0.00222 0.00050 0.00254
O13 -0.00240 0.00129 0.00090
O14 -0.00176 -0.00714 -0.00062
O15 -0.00129 -0.00005 0.00059
O16 0.01030 0.06335 0.00626
O17 -0.00519 0.00152 -0.00296
O18 0.00746 -0.00638 0.00092
O19 -0.00767 -0.00548 -0.00147
O20 0.00578 0.00512 0.00103
O21 -0.00214 0.00032 -0.00168
O22 0.00099 -0.00439 -0.00089
O23 0.02226 0.38012 0.04283
O24 0.00037 0.00378 -0.00036
O25 0.00042 0.00319 -0.00029
O26 -0.00109 -0.00010 0.00155
O27 -0.00032 -0.02236 -0.00380
O28 -0.00039 -0.00061 0.00285
O29 -0.00276 0.00126 0.00278
O30 0.00419 0.00401 0.00321
O31 0.00058 -0.00270 -0.00086
O32 -0.00128 -0.00135 -0.00036
Se1 0.00717 0.00482 -0.00330
Se2 -0.02639 -0.54675 -0.01057
Se3 0.00053 -0.00021 -0.00407
Se4 -0.00630 0.00240 0.00267
Se5 -0.00026 0.00358 -0.00188
Se6 -0.00216 -0.00105 0.00293
Se7 0.00599 -0.00559 0.00060
Se8 0.00399 0.03646 -0.00063
Ba1 -0.00119 0.00177 -0.00082
Ba2 -0.01718 0.00390 0.01449
Ba3 -0.00128 -0.00103 -0.00120
Ba4 0.01214 0.01143 -0.00736
Ba5 -0.01031 0.00729 0.00837
Ba6 0.01826 0.00528 -0.01539
Ba7 0.00060 0.00251 -0.00075
Ba8 0.01354 0.00154 0.01658
Ba9 0.00058 -0.00062 -0.00165
Ba10 -0.00941 0.01015 -0.00477
Eu1 0.00087 0.00423 -0.00125
Eu2 0.00126 -0.00512 -0.01080
Eu3 0.00069 0.00282 -0.00009
Eu4 0.00039 -0.00279 -0.00103

Se2 moved by 0.00000 -0.01500 0.00000
O1 -0.00159 -0.00099 0.00200
O2 -0.00074 0.00198 -0.00188
O3 0.00112 -0.00307 0.00339
O4 0.00065 0.00123 -0.00110
O5 0.00157 -0.00294 -0.00209
O6 0.00285 0.00187 0.00006
O7 -0.00335 0.00705 -0.00184
O8 -0.00015 -0.00054 0.00142
O9 0.01515 -0.05866 0.03334
O10 0.00018 0.00048 -0.00033
O11 0.00004 0.00242 0.00080
O12 0.00198 -0.00139 -0.00409
O13 -0.00107 -0.00075 0.00064
O14 0.00535 0.00766 -0.00102
O15 -0.00118 0.00138 -0.00072
O16 -0.00595 -0.06121 -0.00659
O17 -0.00945 -0.00647 -0.00074
O18 0.00714 0.00145 0.00269
O19 -0.00816 0.00073 -0.00270
O20 0.00995 -0.00983 0.00316
O21 0.00146 0.00499 -0.00027
O22 0.00016 -0.00092 -0.00097
O23 -0.01810 -0.34851 -0.03956
O24 0.00032 0.00143 0.00233
O25 0.00246 0.00047 0.00111
O26 0.00297 -0.00728 -0.00251
O27 -0.00159 0.01500 0.00480
O28 -0.00252 0.00436 -0.00362
O29 0.00225 -0.00131 -0.00278
O30 -0.00215 -0.00326 -0.00094
O31 -0.00016 0.00266 0.00090
O32 -0.00067 0.00203 -0.00185
Se1 0.00843 -0.00479 0.00008
Se2 0.01935 0.51186 0.01112
Se3 0.00067 0.00724 -0.00262
Se4 -0.00780 -0.00612 -0.00061
Se5 -0.00032 -0.00016 0.00019
Se6 -0.01325 0.00113 0.00023
Se7 0.00808 0.00198 -0.00254
Se8 -0.00530 -0.02984 0.00747
Ba1 -0.00084 0.00005 0.00110
Ba2 0.01890 -0.00228 -0.01454
Ba3 -0.00084 0.00148 0.00068
Ba4 -0.01013 -0.01072 0.00796
Ba5 0.00869 -0.00875 -0.01144
Ba6 -0.01627 -0.00684 0.01810
Ba7 0.00017 -0.00002 0.00172
Ba8 -0.01409 0.00077 -0.01738
Ba9 0.00043 0.00197 0.00074
Ba10 0.00847 -0.00859 0.00578
Eu1 0.00163 -0.00394 -0.00191
Eu2 -0.00370 0.00535 0.01371
Eu3 -0.00058 -0.00270 0.00069
Eu4 -0.00051 0.00289 0.00038

Se2 moved by -0.00470 0.00000 0.01425
O1 -0.00065 -0.00013 -0.00202
O2 -0.00083 0.00284 -0.00441
O3 0.00079 -0.00616 -0.00522
O4 0.00068 0.00067 -0.00196
O5 -0.00134 -0.00075 0.00372
O6 0.00278 0.00112 -0.00153
O7 -0.00007 0.00247 0.00721
O8 0.00048 0.00032 -0.00807
O9 0.05705 -0.02433 0.25667
O10 0.00015 -0.00038 -0.00209
O11 -0.00052 0.00178 0.00248
O12 0.00231 -0.00061 -0.00506
O13 -0.00274 0.00020 -0.00046
O14 -0.00195 0.00100 0.00196
O15 -0.00118 0.00064 -0.00094
O16 -0.23419 0.00405 0.13375
O17 -0.00782 -0.00302 -0.00675
O18 0.00963 -0.00241 0.00413
O19 -0.00846 -0.00251 -0.00346
O20 0.02377 -0.00560 0.00909
O21 0.00106 0.00322 0.00088
O22 0.00156 -0.00360 -0.00266
O23 -0.01993 0.02219 0.06661
O24 0.00036 0.00051 -0.00263
O25 0.00375 -0.00111 0.00325
O26 0.00174 -0.00397 -0.00183
O27 -0.00299 -0.00756 0.00694
O28 -0.00207 0.00385 -0.00248
O29 0.00536 0.00031 -0.00577
O30 -0.00330 -0.00146 -0.00313
O31 -0.00036 0.00074 -0.00122
O32 -0.00052 0.00102 -0.00298
Se1 0.00899 -0.00130 0.00110
Se2 0.21980 0.00132 -0.50841
Se3 0.00039 0.00416 -0.00108
Se4 -0.00856 -0.00234 -0.00290
Se5 -0.00031 0.00270 0.00079
Se6 -0.02139 0.00457 -0.00570
Se7 0.01040 0.00007 0.01260
Se8 0.00158 -0.00123 0.00171
Ba1 0.00039 0.00110 0.00397
Ba2 -0.00857 0.01669 0.00251
Ba3 0.00014 0.00007 0.00326
Ba4 -0.00870 -0.01359 0.00360
Ba5 -0.01288 0.01208 0.00557
Ba6 -0.01069 -0.01332 0.00929
Ba7 -0.00086 0.00110 0.00494
Ba8 0.00354 0.01092 -0.00363
Ba9 -0.00115 0.00007 0.00404
Ba10 0.00577 -0.00816 -0.00120
Eu1 0.00171 -0.00019 -0.00236
Eu2 -0.00162 0.00119 0.03446
Eu3 0.00002 -0.00071 0.00256
Eu4 -0.00054 0.00145 0.00285

Se2 moved by 0.00470 0.00000 -0.01425
O1 -0.00145 0.00037 0.00098
O2 -0.00003 -0.00449 0.00579
O3 0.00005 0.00435 0.00380
O4 0.00144 -0.00035 0.00304
O5 0.00095 -0.00089 -0.00721
O6 0.00296 0.00136 0.00326
O7 -0.00411 -0.00332 -0.00545
O8 -0.00022 0.00021 0.01023
O9 -0.05461 0.02329 -0.24364
O10 0.00023 -0.00125 0.00557
O11 0.00028 -0.00125 -0.00461
O12 0.00190 -0.00029 0.00337
O13 -0.00072 0.00033 0.00200
O14 0.00530 -0.00044 -0.00343
O15 -0.00129 0.00069 0.00079
O16 0.22431 -0.00330 -0.13215
O17 -0.00681 -0.00190 0.00307
O18 0.00507 -0.00251 -0.00051
O19 -0.00738 -0.00223 -0.00077
O20 -0.00814 0.00091 -0.00498
O21 -0.00173 0.00205 -0.00281
O22 -0.00039 -0.00171 0.00077
O23 0.01865 -0.02865 -0.06460
O24 0.00031 0.00480 0.00456
O25 -0.00084 0.00488 -0.00243
O26 0.00017 -0.00348 0.00084
O27 0.00111 0.00015 -0.00592
O28 -0.00085 -0.00012 0.00164
O29 -0.00570 -0.00028 0.00555
O30 0.00523 0.00211 0.00540
O31 0.00081 -0.00072 0.00137
O32 -0.00145 -0.00035 0.00076
Se1 0.00664 0.00130 -0.00421
Se2 -0.21496 0.00752 0.49377
Se3 0.00085 0.00294 -0.00557
Se4 -0.00553 -0.00139 0.00489
Se5 -0.00027 0.00072 -0.00243
Se6 0.00600 -0.00464 0.00891
Se7 0.00364 -0.00382 -0.01466
Se8 -0.00271 0.00806 0.00481
Ba1 -0.00241 0.00067 -0.00366
Ba2 0.01045 -0.01458 -0.00291
Ba3 -0.00226 0.00046 -0.00375
Ba4 0.01074 0.01387 -0.00320
Ba5 0.01111 -0.01374 -0.00844
Ba6 0.01250 0.01198 -0.00628
Ba7 0.00162 0.00131 -0.00392
Ba8 -0.00433 -0.00841 0.00246
Ba9 0.00214 0.00135 -0.00492
Ba10 -0.00679 0.00950 0.00200
Eu1 0.00082 0.00046 -0.00100
Eu2 -0.00074 -0.00099 -0.03073
Eu3 0.00009 0.00081 -0.00198
Eu4 0.00035 -0.00133 -0.00347

Se3 moved by 0.01500 0.00000 0.00002
O1 -0.00436 0.00041 -0.00098
O2 0.00477 -0.00458 0.00035
O3 0.00198 0.00212 -0.00340
O4 -0.00264 -0.00032 0.00367
O5 0.00023 -0.00079 -0.00135
O6 0.00432 0.00302 0.00134
O7 -0.00183 -0.00036 0.00065
O8 -0.00722 0.00014 -0.00096
O9 -0.00246 0.00104 -0.00393
O10 -0.00290 -0.00050 0.00124
O11 -0.00026 0.00039 -0.00042
O12 0.08506 0.00951 0.07521
O13 0.41586 -0.01638 -0.10122
O14 0.00157 0.00027 -0.00108
O15 0.00452 0.00218 -0.00295
O16 -0.00009 0.00060 -0.00083
O17 -0.02731 -0.00670 0.00097
O18 0.00815 -0.00239 0.00254
O19 -0.01022 -0.00270 -0.00267
O20 0.01068 -0.00272 0.00492
O21 0.00047 0.00272 -0.00059
O22 0.00673 -0.00354 -0.00144
O23 -0.00124 -0.00271 0.00111
O24 -0.00704 -0.00055 0.00062
O25 0.00284 0.00136 0.00026
O26 0.06158 -0.02231 -0.00608
O27 -0.00144 -0.00373 0.00051
O28 -0.00501 0.00120 -0.00069
O29 -0.00465 -0.00031 -0.00283
O30 0.00330 0.00071 0.00967
O31 0.00200 -0.00148 0.00425
O32 -0.00207 -0.00017 -0.00253
Se1 0.01025 0.00088 -0.00019
Se2 0.00321 0.00165 0.00159
Se3 -0.60304 0.03750 0.04032
Se4 -0.00809 -0.00210 0.00055
Se5 -0.00546 -0.00302 -0.00022
Se6 -0.01438 0.00079 0.00055
Se7 0.04374 0.00432 0.00470
Se8 -0.00015 0.00345 0.00352
Ba1 0.00388 -0.01960 -0.01833
Ba2 0.00164 0.00077 0.00120
Ba3 0.00625 0.02328 -0.01709
Ba4 0.00155 0.00047 0.00134
Ba5 0.00449 0.00767 -0.00828
Ba6 0.00640 -0.00954 -0.00625
Ba7 0.00840 0.01103 0.00500
Ba8 -0.00108 0.00106 -0.00189
Ba9 0.01421 -0.01228 0.01058
Ba10 -0.00134 0.00089 -0.00079
Eu1 -0.00234 -0.00065 -0.00120
Eu2 -0.01182 0.00004 0.01495
Eu3 0.00403 -0.00085 -0.00117
Eu4 0.00627 0.00079 -0.00227

Se3 moved by -0.01500 0.00000 -0.00002
O1 0.00224 -0.00014 -0.00012
O2 -0.00555 0.00282 0.00100
O3 -0.00117 -0.00377 0.00199
O4 0.00471 0.00061 -0.00252
O5 -0.00064 -0.00085 -0.00209
O6 0.00140 -0.00048 0.00034
O7 -0.00238 -0.00053 0.00093
O8 0.00744 0.00038 0.00333
O9 -0.00327 0.00144 0.00210
O10 0.00325 -0.00114 0.00231
O11 0.00001 0.00014 -0.00172
O12 -0.08078 -0.01125 -0.08045
O13 -0.37995 0.01251 0.09250
O14 0.00190 0.00027 -0.00047
O15 -0.00690 -0.00081 0.00276
O16 0.00257 0.00073 0.00094
O17 0.01266 0.00194 -0.00461
O18 0.00649 -0.00253 0.00108
O19 -0.00567 -0.00203 -0.00154
O20 0.00510 -0.00205 -0.00079
O21 -0.00115 0.00258 -0.00132
O22 -0.00556 -0.00167 -0.00045
O23 0.00007 -0.00261 0.00075
O24 0.00771 0.00596 0.00136
O25 0.00005 0.00237 0.00056
O26 -0.05888 0.01351 0.00502
O27 -0.00046 -0.00367 0.00044
O28 0.00208 0.00248 -0.00012
O29 0.00410 0.00028 0.00272
O30 -0.00126 -0.00001 -0.00739
O31 -0.00153 0.00143 -0.00415
O32 0.00008 0.00086 0.00032
Se1 0.00538 -0.00085 -0.00298
Se2 -0.00262 0.00178 0.00014
Se3 0.56431 -0.02400 -0.03268
Se4 -0.00599 -0.00165 0.00145
Se5 0.00478 0.00625 -0.00136
Se6 -0.00113 -0.00075 0.00253
Se7 -0.03016 -0.00823 -0.00697
Se8 -0.00106 0.00360 0.00319
Ba1 -0.00595 0.02117 0.01846
Ba2 0.00039 0.00101 -0.00149
Ba3 -0.00841 -0.02246 0.01635
Ba4 0.00056 0.00003 -0.00082
Ba5 -0.00630 -0.00936 0.00554
Ba6 -0.00439 0.00821 0.00916
Ba7 -0.00751 -0.00860 -0.00409
Ba8 0.00031 0.00138 0.00089
Ba9 -0.01305 0.01382 -0.01162
Ba10 0.00033 0.00050 0.00169
Eu1 0.00482 0.00090 -0.00203
Eu2 0.00919 0.00022 -0.01138
Eu3 -0.00390 0.00096 0.00176
Eu4 -0.00634 -0.00068 0.00156

Se3 moved by 0.00000 0.01500 0.00000
O1 0.00073 0.00084 0.00257
O2 -0.00057 -0.00386 -0.00242
O3 -0.00054 0.00165 0.00135
O4 0.00171 -0.00099 -0.00127
O5 -0.00039 -0.00001 -0.00138
O6 0.00165 -0.00687 -0.00122
O7 -0.00215 -0.00100 -0.00020
O8 0.00229 0.00244 0.00034
O9 -0.00287 0.00207 -0.00394
O10 0.00040 -0.00280 0.00374
O11 -0.00019 -0.00118 -0.00351
O12 0.01378 0.05951 0.02262
O13 -0.02105 0.06320 -0.00311
O14 0.00164 -0.00055 -0.00147
O15 0.00168 -0.00672 0.00003
O16 0.00185 0.00171 -0.00009
O17 -0.00476 0.00479 -0.00093
O18 0.00753 -0.00558 0.00123
O19 -0.00776 -0.00613 -0.00126
O20 0.00596 0.00175 0.00364
O21 -0.00135 -0.00043 -0.00485
O22 0.00018 -0.02060 0.00329
O23 0.00134 0.00092 -0.00121
O24 0.00146 0.00365 0.00126
O25 0.00145 0.00307 0.00163
O26 -0.00992 0.38869 -0.03405
O27 -0.00129 -0.00544 0.00046
O28 -0.00039 -0.00028 0.00008
O29 -0.00317 0.00061 -0.00272
O30 0.00315 0.00369 -0.00015
O31 0.00067 -0.00167 0.00030
O32 -0.00151 -0.00130 -0.00187
Se1 0.00705 0.00412 -0.00333
Se2 0.00037 -0.00203 0.00151
Se3 0.03427 -0.55240 0.00924
Se4 -0.00662 0.00375 0.00301
Se5 -0.00481 0.03466 0.00249
Se6 -0.00712 -0.00404 0.00017
Se7 -0.00008 -0.00247 -0.00181
Se8 -0.00053 0.00535 0.00446
Ba1 -0.01291 0.01309 0.01032
Ba2 0.00144 0.00011 0.00079
Ba3 0.01642 0.00158 -0.01388
Ba4 0.00116 0.00136 0.00122
Ba5 0.00883 0.00764 -0.01105
Ba6 -0.01661 0.00500 0.01761
Ba7 0.00749 0.00886 0.00564
Ba8 -0.00065 -0.00006 0.00085
Ba9 -0.01465 0.00064 -0.01736
Ba10 -0.00085 0.00176 0.00169
Eu1 0.00113 0.00378 -0.00215
Eu2 -0.00337 -0.00391 0.01247
Eu3 0.00033 0.00290 0.00073
Eu4 0.00013 -0.00285 0.00047

Se3 moved by 0.00000 -0.01500 0.00000
O1 -0.00282 -0.00052 -0.00362
O2 -0.00025 0.00205 0.00380
O3 0.00135 -0.00325 -0.00270
O4 0.00038 0.00122 0.00234
O5 0.00001 -0.00163 -0.00211
O6 0.00416 0.00932 0.00314
O7 -0.00207 0.00011 0.00178
O8 -0.00197 -0.00189 0.00177
O9 -0.00286 0.00042 0.00213
O10 -0.00004 0.00115 -0.00018
O11 -0.00005 0.00169 0.00130
O12 -0.00949 -0.05944 -0.02380
O13 0.01600 -0.06168 0.00500
O14 0.00182 0.00109 -0.00009
O15 -0.00427 0.00803 -0.00008
O16 0.00062 -0.00038 0.00023
O17 -0.00979 -0.00970 -0.00267
O18 0.00713 0.00064 0.00236
O19 -0.00801 0.00138 -0.00294
O20 0.00984 -0.00652 0.00064
O21 0.00068 0.00570 0.00286
O22 0.00098 0.01534 -0.00522
O23 -0.00249 -0.00618 0.00307
O24 -0.00075 0.00154 0.00067
O25 0.00145 0.00062 -0.00084
O26 0.00768 -0.35827 0.03248
O27 -0.00060 -0.00199 0.00049
O28 -0.00252 0.00406 -0.00088
O29 0.00263 -0.00064 0.00252
O30 -0.00110 -0.00298 0.00234
O31 -0.00024 0.00166 -0.00017
O32 -0.00045 0.00196 -0.00036
Se1 0.00857 -0.00410 0.00012
Se2 0.00021 0.00541 0.00017
Se3 -0.02718 0.52011 -0.01601
Se4 -0.00747 -0.00744 -0.00093
Se5 0.00433 -0.03164 -0.00427
Se6 -0.00847 0.00414 0.00291
Se7 0.01392 -0.00117 -0.00021
Se8 -0.00067 0.00172 0.00225
Ba1 0.01101 -0.01111 -0.01011
Ba2 0.00060 0.00164 -0.00108
Ba3 -0.01825 -0.00127 0.01314
Ba4 0.00096 -0.00081 -0.00070
Ba5 -0.01090 -0.00911 0.00834
Ba6 0.01828 -0.00656 -0.01454
Ba7 -0.00680 -0.00624 -0.00475
Ba8 -0.00012 0.00246 -0.00184
Ba9 0.01543 0.00059 0.01627
Ba10 -0.00016 -0.00033 -0.00078
Eu1 0.00139 -0.00349 -0.00124
Eu2 0.00080 0.00416 -0.00886
Eu3 -0.00020 -0.00277 -0.00013
Eu4 -0.00025 0.00295 -0.00103

Se3 moved by -0.00470 0.00000 0.01425
O1 -0.00079 0.00056 -0.00182
O2 0.00029 -0.00609 -0.00476
O3 -0.00061 0.00311 -0.00453
O4 0.00148 -0.00062 -0.00218
O5 0.00023 -0.00102 -0.01156
O6 0.00524 -0.00095 0.00694
O7 -0.00218 -0.00030 -0.00173
O8 -0.00105 0.00011 0.00688
O9 -0.00267 0.00158 -0.00485
O10 -0.00017 -0.00220 0.00526
O11 -0.00024 -0.00021 -0.00508
O12 0.04614 0.01284 0.25031
O13 -0.21586 0.00286 0.11760
O14 0.00172 0.00030 -0.00166
O15 -0.00473 -0.00092 0.00270
O16 0.00038 0.00067 -0.00130
O17 0.00778 0.00080 0.00511
O18 0.00699 -0.00237 0.00041
O19 -0.00537 -0.00225 0.00009
O20 0.00684 -0.00150 -0.00278
O21 -0.00092 0.00018 -0.00307
O22 -0.00129 0.00069 0.00560
O23 0.00022 -0.00247 -0.00052
O24 0.00263 0.00530 0.00356
O25 0.00135 0.00458 -0.00345
O26 -0.02020 -0.02619 0.06453
O27 0.00004 -0.00274 -0.00108
O28 -0.00028 0.00165 0.00174
O29 -0.00524 -0.00027 -0.00576
O30 0.00727 0.00172 -0.00511
O31 0.00076 -0.00016 -0.00151
O32 -0.00154 -0.00042 -0.00321
Se1 0.00613 0.00014 -0.00550
Se2 -0.00010 0.00106 0.00302
Se3 0.21730 0.00848 -0.48818
Se4 -0.00591 -0.00020 0.00376
Se5 0.00146 0.00689 -0.00242
Se6 -0.00381 -0.00224 0.01642
Se7 -0.00619 -0.00670 -0.00710
Se8 -0.00059 0.00251 0.00505
Ba1 -0.01255 0.01547 0.00496
Ba2 0.00241 0.00123 0.00346
Ba3 -0.01079 -0.01528 0.00166
Ba4 0.00235 0.00009 0.00436
Ba5 -0.01349 -0.01399 0.00520
Ba6 -0.01075 0.01178 0.00857
Ba7 0.00654 0.01087 -0.00044
Ba8 -0.00168 0.00148 0.00405
Ba9 0.00626 -0.00920 -0.00363
Ba10 -0.00199 0.00055 0.00505
Eu1 0.00142 0.00146 -0.00218
Eu2 -0.00208 -0.00031 0.03361
Eu3 0.00033 0.00071 0.00254
Eu4 -0.00046 -0.00105 0.00297

Se3 moved by 0.00470 0.00000 -0.01425
O1 -0.00133 -0.00030 0.00068
O2 -0.00112 0.00448 0.00617
O3 0.00147 -0.00489 0.00317
O4 0.00062 0.00093 0.00327
O5 -0.00061 -0.00061 0.00803
O6 0.00046 0.00347 -0.00537
O7 -0.00202 -0.00060 0.00334
O8 0.00132 0.00041 -0.00475
O9 -0.00307 0.00090 0.00319
O10 0.00054 0.00058 -0.00178
O11 -0.00001 0.00073 0.00294
O12 -0.05010 -0.01673 -0.26872
O13 0.22276 -0.00315 -0.11655
O14 0.00175 0.00024 0.00012
O15 0.00237 0.00229 -0.00291
O16 0.00208 0.00066 0.00144
O17 -0.02223 -0.00568 -0.00866
O18 0.00768 -0.00256 0.00324
O19 -0.01049 -0.00249 -0.00429
O20 0.00894 -0.00322 0.00706
O21 0.00025 0.00507 0.00116
O22 0.00243 -0.00599 -0.00754
O23 -0.00139 -0.00287 0.00242
O24 -0.00196 -0.00001 -0.00163
O25 0.00156 -0.00079 0.00426
O26 0.02217 0.01755 -0.06573
O27 -0.00194 -0.00468 0.00207
O28 -0.00263 0.00209 -0.00256
O29 0.00481 0.00026 0.00564
O30 -0.00541 -0.00106 0.00744
O31 -0.00032 0.00015 0.00157
O32 -0.00042 0.00110 0.00097
Se1 0.00949 -0.00014 0.00237
Se2 0.00065 0.00240 -0.00138
Se3 -0.21834 0.00381 0.49891
Se4 -0.00819 -0.00352 -0.00178
Se5 -0.00210 -0.00371 0.00092
Se6 -0.01174 0.00221 -0.01319
Se7 0.02001 0.00290 0.00507
Se8 -0.00061 0.00456 0.00162
Ba1 0.01064 -0.01395 -0.00457
Ba2 -0.00039 0.00058 -0.00377
Ba3 0.00883 0.01611 -0.00207
Ba4 -0.00023 0.00039 -0.00386
Ba5 0.01157 0.01233 -0.00812
Ba6 0.01260 -0.01312 -0.00579
Ba7 -0.00576 -0.00848 0.00153
Ba8 0.00092 0.00100 -0.00507
Ba9 -0.00522 0.01067 0.00291
Ba10 0.00099 0.00082 -0.00417
Eu1 0.00108 -0.00121 -0.00102
Eu2 -0.00055 0.00052 -0.03074
Eu3 -0.00021 -0.00061 -0.00192
Eu4 0.00040 0.00115 -0.00355

Se4 moved by 0.01500 0.00000 0.00002
O1 -0.00045 0.00178 -0.00289
O2 -0.00210 -0.00148 0.00121
O3 -0.00064 -0.00041 -0.00211
O4 0.00298 -0.00176 -0.00037
O5 0.00036 0.00021 -0.00088
O6 0.00301 0.00111 -0.00154
O7 -0.01381 -0.00055 -0.00184
O8 -0.00023 0.00056 -0.00135
O9 -0.00376 0.00147 -0.00086
O10 -0.00088 -0.00074 -0.00230
O11 0.05747 0.00169 -0.02567
O12 0.00206 -0.00041 -0.00204
O13 -0.00108 0.00020 0.00043
O14 -0.01572 -0.00223 0.00547
O15 0.00196 0.00086 -0.00019
O16 -0.00109 0.00069 0.00137
O17 -0.01062 -0.00234 -0.00480
O18 0.34476 -0.04355 0.02303
O19 -0.01499 -0.00328 -0.00650
O20 0.01187 -0.00041 0.00540
O21 0.07405 0.04992 -0.01018
O22 0.00253 -0.00370 -0.00276
O23 -0.00331 -0.00330 0.00250
O24 -0.00180 0.00251 -0.00018
O25 0.00723 0.00009 0.00185
O26 0.00252 -0.00430 -0.00152
O27 -0.01056 -0.00975 0.00236
O28 -0.00331 0.00132 -0.00092
O29 -0.00069 -0.00049 -0.00205
O30 0.00133 0.00026 0.00143
O31 0.00235 0.00043 -0.00090
O32 -0.00233 0.00003 -0.00373
Se1 0.01495 0.00082 -0.00011
Se2 0.00285 0.00246 0.00010
Se3 -0.00045 0.00396 -0.00248
Se4 -0.51433 -0.01071 -0.00429
Se5 -0.00566 0.00273 0.00105
Se6 -0.00656 -0.00089 -0.00138
Se7 0.01054 -0.00209 0.00075
Se8 0.03664 0.01061 0.00169
Ba1 -0.00120 0.00128 0.00075
Ba2 0.00721 -0.00995 0.00920
Ba3 -0.00107 -0.00033 0.00061
Ba4 0.00652 0.01170 0.00961
Ba5 0.00635 -0.01748 0.00816
Ba6 0.01129 0.02122 0.01248
Ba7 0.00067 0.00139 0.00317
Ba8 -0.00001 0.00805 -0.00763
Ba9 0.00075 0.00053 0.00216
Ba10 0.00324 -0.00823 -0.01521
Eu1 0.00239 0.00102 -0.00051
Eu2 0.00010 -0.00072 0.00239
Eu3 0.00017 0.00060 0.00885
Eu4 -0.00148 -0.00039 0.00116

Se4 moved by -0.01500 0.00000 -0.00002
O1 -0.00163 -0.00156 0.00182
O2 0.00127 -0.00023 0.00013
O3 0.00147 -0.00128 0.00072
O4 -0.00090 0.00211 0.00152
O5 -0.00072 -0.00190 -0.00254
O6 0.00272 0.00138 0.00318
O7 0.00960 -0.00032 0.00320
O8 0.00047 -0.00004 0.00356
O9 -0.00200 0.00100 -0.00093
O10 0.00125 -0.00090 0.00595
O11 -0.05795 -0.00128 0.02248
O12 0.00215 -0.00049 0.00042
O13 -0.00238 0.00034 0.00111
O14 0.01910 0.00269 -0.00684
O15 -0.00439 0.00048 0.00005
O16 0.00361 0.00064 -0.00125
O17 -0.00403 -0.00258 0.00121
O18 -0.36296 0.04671 -0.02553
O19 -0.00081 -0.00146 0.00237
O20 0.00384 -0.00438 -0.00124
O21 -0.07464 -0.04320 0.00823
O22 -0.00138 -0.00157 0.00086
O23 0.00215 -0.00193 -0.00065
O24 0.00248 0.00275 0.00214
O25 -0.00437 0.00360 -0.00105
O26 -0.00065 -0.00314 0.00055
O27 0.00859 0.00215 -0.00140
O28 0.00040 0.00244 0.00013
O29 0.00027 0.00046 0.00195
O30 0.00061 0.00043 0.00078
O31 -0.00202 -0.00044 0.00098
O32 0.00048 0.00066 0.00148
Se1 0.00062 -0.00081 -0.00313
Se2 -0.00229 0.00095 0.00160
Se3 0.00166 0.00311 -0.00419
Se4 0.53300 -0.00236 0.01348
Se5 0.00505 0.00064 -0.00257
Se6 -0.00900 0.00112 0.00452
Se7 0.00352 -0.00161 -0.00280
Se8 -0.03729 -0.00339 0.00492
Ba1 -0.00083 0.00050 -0.00046
Ba2 -0.00537 0.01161 -0.00939
Ba3 -0.00105 0.00084 -0.00113
Ba4 -0.00457 -0.01107 -0.00894
Ba5 -0.00812 0.01618 -0.01120
Ba6 -0.00942 -0.02307 -0.00987
Ba7 0.00010 0.00105 -0.00219
Ba8 -0.00059 -0.00574 0.00673
Ba9 0.00026 0.00088 -0.00307
Ba10 -0.00408 0.00979 0.01635
Eu1 0.00011 -0.00077 -0.00260
Eu2 -0.00260 0.00098 0.00091
Eu3 -0.00007 -0.00049 -0.00856
Eu4 0.00135 0.00050 -0.00181

Se4 moved by 0.00000 0.01500 0.00000
O1 -0.00204 0.00232 0.00183
O2 0.00060 -0.00196 -0.00102
O3 0.00169 0.00031 0.00250
O4 0.00051 -0.00183 -0.00124
O5 -0.00025 -0.00993 -0.00432
O6 0.00309 0.00209 0.00158
O7 -0.00131 0.00209 -0.00214
O8 0.00021 -0.00026 0.00094
O9 -0.00210 -0.00145 0.00027
O10 0.00038 -0.00023 -0.00057
O11 -0.00013 0.05517 0.02489
O12 0.00155 -0.00184 -0.00234
O13 -0.00091 -0.00098 0.00016
O14 0.00147 0.00416 -0.00282
O15 -0.00195 0.00170 0.00023
O16 0.00171 -0.00272 0.00040
O17 -0.00800 -0.00457 -0.00209
O18 -0.04371 0.06367 -0.00614
O19 -0.00663 -0.00019 -0.00096
O20 0.01131 -0.01144 0.00314
O21 0.04978 0.38089 -0.03489
O22 0.00055 -0.00112 0.00051
O23 -0.00137 -0.00482 0.00117
O24 0.00097 0.00105 0.00133
O25 -0.00353 -0.01822 0.00448
O26 0.00065 -0.00702 -0.00400
O27 0.00057 -0.00355 0.00016
O28 -0.00272 0.00461 -0.00159
O29 -0.00054 -0.00216 -0.00061
O30 0.00156 -0.00231 0.00250
O31 0.00228 0.00327 -0.00059
O32 -0.00329 0.00184 -0.00272
Se1 0.00700 -0.00367 -0.00162
Se2 -0.00055 0.00596 0.00006
Se3 0.00038 0.00911 -0.00170
Se4 -0.00905 -0.53423 0.01414
Se5 0.00051 -0.00211 -0.00259
Se6 -0.00906 0.03518 0.00128
Se7 0.00728 0.00023 -0.00050
Se8 -0.00681 0.00288 0.00629
Ba1 -0.00111 0.00197 0.00057
Ba2 -0.01322 0.00333 -0.01573
Ba3 -0.00165 -0.00086 0.00062
Ba4 0.00939 0.00881 0.00770
Ba5 -0.00852 0.00963 -0.00897
Ba6 0.02370 0.00051 0.01526
Ba7 0.00047 0.00226 0.00087
Ba8 0.01046 0.00405 -0.01333
Ba9 0.00118 0.00007 0.00012
Ba10 -0.01097 0.00962 0.01180
Eu1 0.00130 -0.00311 -0.00078
Eu2 -0.00069 0.00341 0.00167
Eu3 0.00025 -0.00311 0.00793
Eu4 -0.00071 0.00352 -0.00115

Se4 moved by 0.00000 -0.01500 0.00000
O1 -0.00005 -0.00215 -0.00297
O2 -0.00143 0.00030 0.00239
O3 -0.00088 -0.00206 -0.00391
O4 0.00159 0.00222 0.00238
O5 -0.00012 0.00833 0.00063
O6 0.00264 0.00040 0.00013
O7 -0.00292 -0.00302 0.00381
O8 0.00003 0.00078 0.00123
O9 -0.00364 0.00396 -0.00205
O10 -0.00001 -0.00140 0.00414
O11 -0.00011 -0.05566 -0.02750
O12 0.00267 0.00096 0.00078
O13 -0.00257 0.00152 0.00141
O14 0.00194 -0.00358 0.00128
O15 -0.00051 -0.00035 -0.00038
O16 0.00070 0.00407 -0.00028
O17 -0.00665 -0.00035 -0.00152
O18 0.05814 -0.06972 0.00957
O19 -0.00923 -0.00457 -0.00327
O20 0.00464 0.00674 0.00111
O21 -0.05473 -0.41623 0.03502
O22 0.00063 -0.00414 -0.00237
O23 0.00022 -0.00051 0.00071
O24 -0.00031 0.00425 0.00062
O25 0.00637 0.02189 -0.00362
O26 0.00125 -0.00039 0.00308
O27 -0.00250 -0.00377 0.00081
O28 -0.00018 -0.00090 0.00079
O29 0.00010 0.00216 0.00051
O30 0.00041 0.00301 -0.00031
O31 -0.00191 -0.00333 0.00070
O32 0.00141 -0.00115 0.00055
Se1 0.00863 0.00373 -0.00153
Se2 0.00114 -0.00256 0.00162
Se3 0.00083 -0.00208 -0.00504
Se4 -0.00020 0.57286 -0.01366
Se5 -0.00112 0.00546 0.00097
Se6 -0.00657 -0.03474 0.00190
Se7 0.00680 -0.00397 -0.00154
Se8 0.00575 0.00418 0.00032
Ba1 -0.00091 -0.00022 -0.00029
Ba2 0.01544 -0.00144 0.01562
Ba3 -0.00046 0.00141 -0.00114
Ba4 -0.00719 -0.00845 -0.00707
Ba5 0.00656 -0.01129 0.00606
Ba6 -0.02215 -0.00181 -0.01258
Ba7 0.00029 0.00015 0.00012
Ba8 -0.01141 -0.00151 0.01255
Ba9 -0.00018 0.00136 -0.00102
Ba10 0.00990 -0.00840 -0.01083
Eu1 0.00121 0.00340 -0.00253
Eu2 -0.00183 -0.00318 0.00161
Eu3 -0.00014 0.00327 -0.00764
Eu4 0.00060 -0.00345 0.00066

Se4 moved by -0.00470 0.00000 0.01425
O1 -0.00246 0.00585 -0.00446
O2 0.00028 -0.00156 -0.00206
O3 0.00042 -0.00022 -0.00144
O4 0.00199 -0.00638 -0.00667
O5 0.00041 -0.00229 0.00452
O6 0.00145 0.00127 -0.00768
O7 0.00265 -0.00071 0.00876
O8 0.00015 0.00027 -0.00205
O9 -0.00120 -0.00022 0.00218
O10 0.00071 -0.00080 -0.00473
O11 -0.04329 0.02338 0.31648
O12 0.00147 -0.00082 -0.00403
O13 -0.00091 0.00012 -0.00059
O14 0.00920 0.00088 0.00530
O15 0.00039 0.00147 -0.00487
O16 0.00078 0.00009 0.00262
O17 -0.00834 -0.00314 -0.00273
O18 -0.08007 0.00437 0.04847
O19 -0.00933 -0.00221 -0.00307
O20 0.00753 -0.00425 0.00222
O21 -0.03317 -0.04162 0.06285
O22 -0.00009 -0.00009 -0.00489
O23 -0.00115 -0.00455 0.00318
O24 0.00025 0.00325 -0.00016
O25 0.00074 0.00518 0.00597
O26 0.00089 -0.00646 -0.00251
O27 -0.00118 -0.00049 0.00324
O28 -0.00135 0.00176 -0.00216
O29 -0.00117 -0.00061 -0.00163
O30 0.00200 -0.00013 -0.00040
O31 0.00658 0.00172 -0.00498
O32 -0.00914 -0.00026 -0.00705
Se1 0.00703 -0.00031 0.00294
Se2 0.00086 0.00304 -0.00240
Se3 0.00050 0.00529 -0.00096
Se4 0.14832 0.00941 -0.46528
Se5 0.00090 -0.00008 0.01204
Se6 -0.01096 0.00174 0.00124
Se7 0.00765 -0.00228 0.00119
Se8 -0.00653 0.00211 -0.00052
Ba1 -0.00271 0.00027 0.00527
Ba2 0.00819 -0.00649 -0.00513
Ba3 -0.00230 0.00071 0.00447
Ba4 0.01073 0.00946 -0.00612
Ba5 0.00384 -0.00576 -0.00017
Ba6 0.01059 0.00588 0.00381
Ba7 0.00203 0.00122 0.00500
Ba8 -0.00743 -0.01070 -0.00020
Ba9 0.00223 0.00097 0.00326
Ba10 -0.01766 0.01430 0.00371
Eu1 0.00132 -0.00092 0.00038
Eu2 -0.00133 0.00095 0.00334
Eu3 -0.00011 -0.00333 0.03689
Eu4 -0.00016 0.00173 -0.00036

Se4 moved by 0.00470 0.00000 -0.01425
O1 0.00033 -0.00549 0.00333
O2 -0.00109 -0.00017 0.00342
O3 0.00043 -0.00146 0.00010
O4 0.00010 0.00658 0.00771
O5 -0.00078 0.00062 -0.00786
O6 0.00429 0.00121 0.00944
O7 -0.00681 -0.00019 -0.00702
O8 0.00009 0.00025 0.00416
O9 -0.00451 0.00268 -0.00385
O10 -0.00035 -0.00083 0.00813
O11 0.04381 -0.01829 -0.29017
O12 0.00274 -0.00008 0.00240
O13 -0.00254 0.00041 0.00211
O14 -0.00591 -0.00032 -0.00682
O15 -0.00287 -0.00015 0.00474
O16 0.00170 0.00123 -0.00245
O17 -0.00637 -0.00181 -0.00093
O18 0.09540 -0.00942 -0.04494
O19 -0.00654 -0.00253 -0.00119
O20 0.00824 -0.00056 0.00198
O21 0.03275 0.04857 -0.06471
O22 0.00128 -0.00528 0.00301
O23 -0.00002 -0.00078 -0.00127
O24 0.00040 0.00202 0.00207
O25 0.00219 -0.00145 -0.00510
O26 0.00103 -0.00096 0.00151
O27 -0.00077 -0.00688 -0.00222
O28 -0.00160 0.00200 0.00133
O29 0.00073 0.00060 0.00154
O30 -0.00002 0.00080 0.00264
O31 -0.00605 -0.00168 0.00498
O32 0.00710 0.00091 0.00479
Se1 0.00866 0.00030 -0.00603
Se2 -0.00028 0.00040 0.00401
Se3 0.00070 0.00180 -0.00568
Se4 -0.16400 -0.01948 0.43858
Se5 -0.00148 0.00355 -0.01378
Se6 -0.00466 -0.00154 0.00183
Se7 0.00648 -0.00143 -0.00316
Se8 0.00553 0.00497 0.00698
Ba1 0.00069 0.00154 -0.00494
Ba2 -0.00614 0.00822 0.00464
Ba3 0.00019 -0.00025 -0.00494
Ba4 -0.00860 -0.00892 0.00644
Ba5 -0.00563 0.00418 -0.00257
Ba6 -0.00860 -0.00721 -0.00069
Ba7 -0.00127 0.00125 -0.00397
Ba8 0.00652 0.01288 -0.00084
Ba9 -0.00122 0.00041 -0.00412
Ba10 0.01637 -0.01258 -0.00282
Eu1 0.00116 0.00117 -0.00370
Eu2 -0.00118 -0.00068 -0.00008
Eu3 0.00035 0.00345 -0.03574
Eu4 0.00005 -0.00160 -0.00028

Ba1 moved by 0.01500 0.00000 0.00002
O1 -0.00146 0.00019 0.00014
O2 0.00533 -0.00094 -0.00208
O3 -0.00044 -0.00076 -0.00147
O4 0.00790 -0.00088 0.00256
O5 -0.00022 -0.00131 0.00069
O6 -0.00168 -0.00327 -0.00040
O7 -0.00206 -0.00080 -0.00169
O8 -0.00188 -0.00651 -0.00009
O9 -0.00280 0.00167 -0.00357
O10 0.00234 0.00184 -0.00370
O11 -0.00007 0.00057 0.00157
O12 -0.00406 0.00591 0.00240
O13 0.00298 -0.00178 -0.00182
O14 0.00157 0.00031 -0.00093
O15 0.00398 0.00327 -0.00340
O16 0.00097 0.00054 -0.00008
O17 -0.01442 -0.00499 -0.00317
O18 0.00720 -0.00257 0.00212
O19 -0.01442 -0.00261 -0.00397
O20 0.00778 -0.00229 0.00238
O21 -0.00045 0.00288 -0.00053
O22 -0.00135 -0.00888 0.00302
O23 -0.00074 -0.00245 0.00046
O24 -0.00147 -0.00283 -0.00358
O25 0.00154 0.00233 0.00088
O26 0.00008 -0.00168 0.00013
O27 -0.00114 -0.00341 -0.00004
O28 -0.00238 0.00495 -0.00133
O29 -0.00865 -0.00012 0.00005
O30 0.01168 0.00052 0.00046
O31 0.01005 -0.00003 -0.00051
O32 -0.00897 0.00065 -0.00100
Se1 0.01322 -0.00826 0.01112
Se2 0.00104 0.00154 0.00256
Se3 0.00563 -0.00837 -0.01386
Se4 -0.00722 -0.00196 -0.00083
Se5 0.00656 0.01962 -0.00854
Se6 -0.00790 -0.00047 -0.00010
Se7 0.01333 0.01255 0.00865
Se8 0.00002 0.00311 0.00503
Ba1 -0.07242 0.00040 0.01436
Ba2 0.00188 0.00093 -0.00012
Ba3 -0.00663 0.00073 0.00073
Ba4 0.00376 0.00019 -0.00036
Ba5 0.00453 -0.00155 -0.00161
Ba6 0.00382 -0.00031 0.00160
Ba7 0.02318 0.00141 0.00011
Ba8 -0.00117 0.00126 -0.00036
Ba9 0.00677 0.00114 -0.00087
Ba10 -0.00745 0.00070 0.00150
Eu1 0.00694 0.01410 0.00837
Eu2 0.00623 -0.01543 0.01319
Eu3 0.00560 -0.01563 -0.01173
Eu4 0.00554 0.01679 -0.01234

Ba1 moved by -0.01500 0.00000 -0.00002
O1 -0.00062 0.00009 -0.00126
O2 -0.00684 -0.00080 0.00284
O3 0.00124 -0.00094 0.00009
O4 -0.00532 0.00112 -0.00197
O5 -0.00014 -0.00033 -0.00419
O6 0.00738 0.00583 0.00206
O7 -0.00215 -0.00009 0.00328
O8 0.00224 0.00704 0.00226
O9 -0.00294 0.00081 0.00182
O10 -0.00156 -0.00376 0.00721
O11 -0.00017 -0.00006 -0.00371
O12 0.00821 -0.00690 -0.00411
O13 -0.00654 0.00240 0.00343
O14 0.00190 0.00023 -0.00062
O15 -0.00649 -0.00200 0.00334
O16 0.00149 0.00079 0.00022
O17 -0.00027 0.00005 -0.00047
O18 0.00747 -0.00235 0.00150
O19 -0.00142 -0.00212 -0.00025
O20 0.00806 -0.00245 0.00182
O21 -0.00022 0.00240 -0.00141
O22 0.00211 0.00357 -0.00469
O23 -0.00043 -0.00286 0.00142
O24 0.00239 0.00811 0.00563
O25 0.00137 0.00142 -0.00007
O26 0.00176 -0.00571 -0.00111
O27 -0.00076 -0.00402 0.00101
O28 -0.00053 -0.00119 0.00052
O29 0.00824 0.00008 -0.00008
O30 -0.00973 0.00024 0.00163
O31 -0.00963 -0.00004 0.00050
O32 0.00703 0.00005 -0.00117
Se1 0.00240 0.00818 -0.01419
Se2 -0.00046 0.00189 -0.00089
Se3 -0.00417 0.01552 0.00732
Se4 -0.00687 -0.00176 0.00285
Se5 -0.00696 -0.01642 0.00702
Se6 -0.00772 0.00048 0.00325
Se7 0.00075 -0.01615 -0.01058
Se8 -0.00123 0.00396 0.00167
Ba1 0.07011 0.00173 -0.01324
Ba2 0.00015 0.00086 -0.00019
Ba3 0.00448 -0.00024 -0.00122
Ba4 -0.00164 0.00031 0.00085
Ba5 -0.00636 0.00007 -0.00126
Ba6 -0.00197 -0.00117 0.00129
Ba7 -0.02236 0.00102 0.00087
Ba8 0.00040 0.00118 -0.00062
Ba9 -0.00575 0.00026 -0.00003
Ba10 0.00645 0.00070 -0.00052
Eu1 -0.00437 -0.01396 -0.01172
Eu2 -0.00867 0.01583 -0.00999
Eu3 -0.00556 0.01559 0.01222
Eu4 -0.00577 -0.01653 0.01164

Ba1 moved by 0.00000 0.01500 0.00000
O1 -0.00087 -0.00614 -0.00024
O2 -0.00038 0.01137 0.00055
O3 0.00060 -0.00647 -0.00046
O4 0.00119 0.01279 0.00004
O5 -0.00030 -0.00088 -0.00056
O6 -0.00333 -0.00154 -0.00209
O7 -0.00211 -0.00055 -0.00043
O8 -0.00561 -0.00371 -0.00276
O9 -0.00287 0.00142 0.00054
O10 0.00242 0.00074 0.00608
O11 0.00005 0.00038 -0.00213
O12 0.01036 -0.00210 0.00127
O13 0.00158 0.01826 0.00984
O14 0.00157 0.00030 -0.00040
O15 -0.00596 0.01791 -0.00571
O16 0.00138 0.00058 -0.00026
O17 -0.00917 -0.00296 -0.00360
O18 0.00712 -0.00246 0.00233
O19 -0.00520 -0.00204 -0.00003
O20 0.00829 -0.00244 0.00154
O21 -0.00067 0.00140 -0.00074
O22 -0.00213 0.00580 -0.00029
O23 -0.00068 -0.00360 0.00089
O24 -0.00209 0.00818 0.00035
O25 0.00173 0.00313 0.00006
O26 0.00380 -0.01337 -0.00099
O27 -0.00091 -0.00270 0.00050
O28 0.00000 -0.00469 -0.00064
O29 -0.00042 0.00134 0.00085
O30 0.00079 -0.00803 0.01151
O31 0.00003 -0.00956 -0.00969
O32 -0.00062 0.00113 -0.00211
Se1 -0.00141 0.00756 -0.01215
Se2 0.00015 0.00257 0.00103
Se3 -0.01991 0.01569 0.00548
Se4 -0.00666 -0.00076 0.00048
Se5 0.02286 0.00483 -0.00954
Se6 -0.00827 -0.00100 0.00217
Se7 0.01786 0.00048 0.01033
Se8 -0.00048 0.00278 0.00305
Ba1 -0.00153 -0.08800 -0.00253
Ba2 0.00098 0.00233 -0.00021
Ba3 -0.00077 0.02231 -0.00007
Ba4 0.00113 -0.00152 0.00038
Ba5 -0.00013 -0.00508 -0.00143
Ba6 0.00010 0.00345 0.00144
Ba7 0.00030 -0.00639 0.00107
Ba8 -0.00043 0.00573 -0.00074
Ba9 0.00003 0.00689 -0.00124
Ba10 -0.00059 -0.00357 0.00161
Eu1 0.01253 0.00531 0.00833
Eu2 -0.01457 0.00292 -0.01029
Eu3 -0.01370 0.00678 0.01286
Eu4 0.01487 0.00523 -0.01324

Ba1 moved by 0.00000 -0.01500 0.00000
O1 -0.00125 0.00642 -0.00083
O2 -0.00058 -0.01309 0.00070
O3 0.00023 0.00477 -0.00090
O4 0.00108 -0.01250 0.00089
O5 -0.00007 -0.00074 -0.00296
O6 0.00914 0.00401 0.00386
O7 -0.00210 -0.00036 0.00202
O8 0.00586 0.00437 0.00493
O9 -0.00288 0.00109 -0.00230
O10 -0.00177 -0.00273 -0.00249
O11 -0.00029 0.00012 -0.00006
O12 -0.00607 0.00127 -0.00280
O13 -0.00533 -0.01653 -0.00743
O14 0.00190 0.00023 -0.00115
O15 0.00323 -0.01792 0.00636
O16 0.00109 0.00076 0.00039
O17 -0.00548 -0.00195 -0.00002
O18 0.00755 -0.00247 0.00127
O19 -0.01066 -0.00270 -0.00418
O20 0.00754 -0.00230 0.00266
O21 0.00000 0.00387 -0.00121
O22 0.00333 -0.01116 -0.00155
O23 -0.00048 -0.00169 0.00098
O24 0.00277 -0.00284 0.00161
O25 0.00118 0.00063 0.00073
O26 -0.00190 0.00594 0.00001
O27 -0.00099 -0.00473 0.00046
O28 -0.00294 0.00842 -0.00016
O29 -0.00002 -0.00131 -0.00092
O30 0.00116 0.00894 -0.00925
O31 0.00042 0.00943 0.00988
O32 -0.00135 -0.00049 -0.00010
Se1 0.01715 -0.00755 0.00901
Se2 0.00044 0.00084 0.00066
Se3 0.02088 -0.00852 -0.01205
Se4 -0.00744 -0.00295 0.00157
Se5 -0.02373 -0.00135 0.00801
Se6 -0.00735 0.00099 0.00101
Se7 -0.00366 -0.00429 -0.01226
Se8 -0.00072 0.00430 0.00365
Ba1 -0.00020 0.08994 0.00107
Ba2 0.00105 -0.00055 -0.00010
Ba3 -0.00132 -0.02178 -0.00047
Ba4 0.00098 0.00202 0.00017
Ba5 -0.00172 0.00360 -0.00144
Ba6 0.00172 -0.00492 0.00148
Ba7 0.00045 0.00884 -0.00012
Ba8 -0.00034 -0.00329 -0.00028
Ba9 0.00096 -0.00549 0.00032
Ba10 -0.00041 0.00499 -0.00056
Eu1 -0.01012 -0.00491 -0.01170
Eu2 0.01196 -0.00283 0.01347
Eu3 0.01397 -0.00654 -0.01239
Eu4 -0.01486 -0.00529 0.01252

Ba1 moved by -0.00470 0.00000 0.01425
O1 0.00110 -0.00008 0.00171
O2 -0.00413 -0.00114 0.00997
O3 -0.00148 -0.00045 0.00120
O4 -0.00040 0.00055 0.00800
O5 0.00050 -0.00029 -0.00771
O6 0.00770 0.00383 0.01277
O7 -0.00342 -0.00110 -0.00271
O8 -0.00013 0.00128 0.01260
O9 -0.00436 0.00252 -0.00475
O10 -0.00174 -0.00101 0.01413
O11 0.00080 -0.00101 -0.00756
O12 0.00721 -0.00224 0.00904
O13 -0.00035 0.00835 0.01130
O14 0.00134 0.00016 -0.00231
O15 -0.00177 -0.00630 0.00851
O16 0.00095 0.00075 -0.00152
O17 -0.00771 -0.00403 -0.00141
O18 0.00662 -0.00238 -0.00131
O19 -0.00628 -0.00133 -0.00107
O20 0.00684 -0.00243 -0.00055
O21 -0.00038 0.00211 -0.00312
O22 0.00683 0.00401 -0.00090
O23 -0.00036 -0.00199 -0.00096
O24 -0.00373 -0.00128 0.00280
O25 0.00175 0.00162 -0.00302
O26 0.00394 -0.00731 0.00011
O27 -0.00102 -0.00313 -0.00248
O28 -0.00251 0.00214 0.00177
O29 0.00295 0.00041 0.00200
O30 -0.00260 0.01092 0.00253
O31 -0.00304 -0.01029 0.00015
O32 0.00188 -0.00008 0.00034
Se1 0.01381 -0.00356 -0.00859
Se2 0.00134 0.00086 0.00453
Se3 -0.01845 0.01706 -0.00104
Se4 -0.00643 -0.00142 0.00688
Se5 -0.01843 -0.01787 -0.00097
Se6 -0.00698 0.00080 0.00708
Se7 0.01391 0.00852 -0.00606
Se8 0.00048 0.00277 0.00685
Ba1 0.03440 -0.00067 -0.08243
Ba2 0.00078 0.00093 0.00195
Ba3 0.00168 -0.00026 -0.01136
Ba4 -0.00033 0.00025 0.00521
Ba5 -0.00329 -0.00054 0.00494
Ba6 -0.00057 -0.00080 0.00585
Ba7 -0.00741 0.00163 -0.01037
Ba8 -0.00013 0.00119 0.00329
Ba9 -0.00234 0.00062 -0.00628
Ba10 0.00262 0.00236 0.02121
Eu1 0.00955 0.00804 -0.00590
Eu2 0.00897 -0.00837 -0.00163
Eu3 -0.01343 0.01944 0.00441
Eu4 -0.01469 -0.02176 0.00489

Ba1 moved by 0.00470 0.00000 -0.01425
O1 -0.00320 0.00036 -0.00281
O2 0.00298 -0.00059 -0.00894
O3 0.00231 -0.00126 -0.00260
O4 0.00349 -0.00029 -0.00813
O5 -0.00087 -0.00136 0.00421
O6 -0.00196 -0.00134 -0.01098
O7 -0.00079 0.00022 0.00431
O8 0.00045 -0.00069 -0.01045
O9 -0.00137 -0.00004 0.00300
O10 0.00221 -0.00072 -0.01059
O11 -0.00105 0.00154 0.00541
O12 -0.00302 0.00137 -0.01059
O13 -0.00329 -0.00715 -0.00939
O14 0.00212 0.00038 0.00076
O15 -0.00086 0.00711 -0.00841
O16 0.00151 0.00058 0.00165
O17 -0.00692 -0.00089 -0.00219
O18 0.00806 -0.00254 0.00495
O19 -0.00953 -0.00341 -0.00310
O20 0.00902 -0.00232 0.00476
O21 -0.00028 0.00318 0.00118
O22 -0.00594 -0.00930 -0.00074
O23 -0.00081 -0.00332 0.00284
O24 0.00445 0.00660 -0.00076
O25 0.00117 0.00211 0.00383
O26 -0.00207 -0.00009 -0.00107
O27 -0.00087 -0.00428 0.00347
O28 -0.00041 0.00159 -0.00256
O29 -0.00346 -0.00041 -0.00211
O30 0.00465 -0.01022 -0.00047
O31 0.00356 0.01031 -0.00017
O32 -0.00391 0.00075 -0.00258
Se1 0.00180 0.00363 0.00526
Se2 -0.00075 0.00257 -0.00287
Se3 0.01957 -0.00983 -0.00567
Se4 -0.00767 -0.00231 -0.00487
Se5 0.01774 0.02100 -0.00072
Se6 -0.00866 -0.00077 -0.00393
Se7 0.00018 -0.01228 0.00392
Se8 -0.00168 0.00428 -0.00017
Ba1 -0.03673 0.00233 0.08381
Ba2 0.00126 0.00085 -0.00224
Ba3 -0.00379 0.00076 0.01087
Ba4 0.00247 0.00025 -0.00471
Ba5 0.00141 -0.00093 -0.00785
Ba6 0.00239 -0.00068 -0.00298
Ba7 0.00818 0.00082 0.01141
Ba8 -0.00063 0.00125 -0.00429
Ba9 0.00333 0.00078 0.00540
Ba10 -0.00372 -0.00100 -0.02064
Eu1 -0.00702 -0.00771 0.00272
Eu2 -0.01147 0.00857 0.00503
Eu3 0.01370 -0.01962 -0.00376
Eu4 0.01474 0.02220 -0.00546

Ba3 moved by 0.01500 0.00000 0.00002
O1 -0.00520 -0.00058 0.00859
O2 -0.00024 -0.00077 -0.00022
O3 -0.00758 -0.00110 -0.00838
O4 0.00223 0.00017 0.00130
O5 -0.00006 -0.00062 0.00049
O6 -0.00307 0.00589 0.00223
O7 -0.00218 -0.00018 -0.00127
O8 0.00576 -0.00034 -0.00304
O9 -0.00289 0.00101 -0.00275
O10 -0.00104 -0.00705 0.00247
O11 0.00005 0.00002 0.00078
O12 -0.00283 -0.00461 -0.00223
O13 0.00336 0.00330 -0.00225
O14 0.00165 0.00013 -0.00095
O15 0.00292 -0.00328 -0.00253
O16 0.00117 0.00069 -0.00008
O17 -0.01353 -0.00276 -0.00340
O18 0.00699 -0.00233 0.00194
O19 -0.01481 -0.00457 -0.00377
O20 0.00765 -0.00249 0.00247
O21 -0.00045 0.00311 -0.00053
O22 -0.00069 -0.00079 -0.00065
O23 -0.00093 -0.00249 0.00043
O24 -0.00088 0.00529 -0.00004
O25 0.00137 0.00200 0.00079
O26 -0.00145 -0.01004 0.00302
O27 -0.00108 -0.00359 0.00004
O28 0.00497 -0.00271 0.00051
O29 -0.00514 0.00031 0.00012
O30 0.01218 0.00102 0.00170
O31 0.01067 -0.00029 -0.00026
O32 -0.00595 0.00010 -0.00107
Se1 0.01402 0.01560 0.00722
Se2 0.00073 0.00149 0.00226
Se3 0.00797 0.02075 -0.01118
Se4 -0.00705 -0.00245 -0.00029
Se5 0.00649 -0.00936 -0.00879
Se6 -0.00788 0.00001 -0.00009
Se7 0.01259 -0.01021 0.01103
Se8 -0.00011 0.00344 0.00489
Ba1 -0.00657 0.00117 0.00117
Ba2 0.00371 0.00082 -0.00074
Ba3 -0.06427 0.00477 0.00428
Ba4 0.00137 0.00030 0.00012
Ba5 0.00212 -0.00025 -0.00118
Ba6 0.00622 -0.00151 0.00151
Ba7 0.00534 0.00160 0.00031
Ba8 -0.00397 0.00125 0.00148
Ba9 0.02400 0.00048 -0.00077
Ba10 -0.00117 0.00071 0.00077
Eu1 0.00729 -0.00996 0.00824
Eu2 0.00356 0.00920 0.01049
Eu3 0.00216 0.01344 -0.01140
Eu4 0.00247 -0.01369 -0.01276

Ba3 moved by -0.01500 0.00000 -0.00002
O1 0.00339 0.00084 -0.00979
O2 -0.00062 -0.00094 0.00161
O3 0.00837 -0.00060 0.00709
O4 -0.00010 0.00011 -0.00018
O5 -0.00030 -0.00102 -0.00401
O6 0.00879 -0.00350 -0.00054
O7 -0.00204 -0.00072 0.00285
O8 -0.00505 0.00047 0.00524
O9 -0.00287 0.00148 0.00098
O10 0.00150 0.00541 0.00109
O11 -0.00028 0.00050 -0.00295
O12 0.00702 0.00379 0.00059
O13 -0.00679 -0.00278 0.00387
O14 0.00181 0.00041 -0.00060
O15 -0.00538 0.00470 0.00249
O16 0.00129 0.00064 0.00022
O17 -0.00114 -0.00215 -0.00024
O18 0.00767 -0.00260 0.00167
O19 -0.00105 -0.00018 -0.00046
O20 0.00818 -0.00225 0.00172
O21 -0.00022 0.00217 -0.00142
O22 0.00182 -0.00451 -0.00123
O23 -0.00023 -0.00282 0.00144
O24 0.00154 0.00000 0.00198
O25 0.00155 0.00175 0.00001
O26 0.00298 0.00262 -0.00379
O27 -0.00081 -0.00383 0.00092
O28 -0.00737 0.00655 -0.00090
O29 0.00470 -0.00032 -0.00016
O30 -0.01017 -0.00042 0.00043
O31 -0.01018 0.00035 0.00026
O32 0.00400 0.00058 -0.00112
Se1 0.00162 -0.01543 -0.01029
Se2 -0.00015 0.00193 -0.00057
Se3 -0.00667 -0.01389 0.00464
Se4 -0.00704 -0.00126 0.00232
Se5 -0.00692 0.01289 0.00725
Se6 -0.00774 0.00001 0.00327
Se7 0.00151 0.00638 -0.01297
Se8 -0.00109 0.00363 0.00182
Ba1 0.00453 0.00061 -0.00089
Ba2 -0.00168 0.00097 0.00041
Ba3 0.06083 -0.00395 -0.00556
Ba4 0.00074 0.00021 0.00038
Ba5 -0.00395 -0.00123 -0.00169
Ba6 -0.00438 0.00004 0.00142
Ba7 -0.00458 0.00085 0.00067
Ba8 0.00322 0.00119 -0.00235
Ba9 -0.02285 0.00089 -0.00018
Ba10 0.00017 0.00069 0.00015
Eu1 -0.00468 0.01031 -0.01160
Eu2 -0.00596 -0.00903 -0.00728
Eu3 -0.00220 -0.01324 0.01192
Eu4 -0.00274 0.01369 0.01205

Ba3 moved by 0.00000 0.01500 0.00000
O1 -0.00132 0.01312 -0.00073
O2 -0.00039 -0.00961 0.00097
O3 0.00003 0.00861 -0.00090
O4 0.00106 -0.00897 0.00068
O5 0.00009 -0.00055 -0.00377
O6 0.01085 0.00060 0.00350
O7 -0.00197 -0.00036 0.00286
O8 0.00202 0.00288 0.00713
O9 -0.00302 0.00119 -0.00299
O10 -0.00620 -0.00641 -0.00238
O11 -0.00048 0.00002 0.00078
O12 -0.00457 -0.00275 -0.00275
O13 -0.00721 0.01353 -0.00290
O14 0.00200 0.00015 -0.00117
O15 0.00177 0.01508 0.00533
O16 0.00091 0.00078 0.00045
O17 -0.00371 -0.00161 0.00048
O18 0.00771 -0.00256 0.00135
O19 -0.01056 -0.00313 -0.00416
O20 0.00751 -0.00224 0.00258
O21 0.00005 0.00408 -0.00130
O22 0.00394 -0.01250 -0.00126
O23 -0.00045 -0.00133 0.00096
O24 0.00243 -0.00488 0.00118
O25 0.00116 0.00040 0.00068
O26 -0.00171 0.00549 -0.00002
O27 -0.00102 -0.00508 0.00046
O28 -0.00410 0.00779 -0.00093
O29 0.00042 -0.00121 -0.00111
O30 0.00014 0.00771 -0.00170
O31 0.00011 0.00545 0.00410
O32 -0.00131 -0.00045 0.00008
Se1 0.02052 0.00574 0.01171
Se2 0.00060 0.00046 0.00073
Se3 0.02336 0.00503 -0.01226
Se4 -0.00763 -0.00300 0.00133
Se5 -0.02197 0.01282 0.00656
Se6 -0.00722 0.00122 0.00140
Se7 -0.00425 0.00677 -0.01440
Se8 -0.00082 0.00461 0.00343
Ba1 -0.00053 0.02292 -0.00023
Ba2 0.00107 -0.00088 -0.00012
Ba3 0.00345 -0.10814 -0.00462
Ba4 0.00101 0.00259 0.00025
Ba5 -0.00185 0.00394 -0.00140
Ba6 0.00185 -0.00551 0.00180
Ba7 0.00007 0.00850 -0.00029
Ba8 -0.00030 -0.00713 0.00008
Ba9 0.00021 -0.00742 0.00008
Ba10 -0.00048 0.00486 0.00030
Eu1 -0.01330 0.00496 -0.01238
Eu2 0.01250 0.00614 0.01130
Eu3 0.01759 0.00878 -0.01401
Eu4 -0.01804 0.00948 0.01525

Ba3 moved by 0.00000 -0.01500 0.00000
O1 -0.00065 -0.01284 -0.00055
O2 -0.00041 0.00791 0.00046
O3 0.00075 -0.01031 -0.00055
O4 0.00102 0.00926 0.00048
O5 -0.00046 -0.00110 0.00026
O6 -0.00503 0.00194 -0.00171
O7 -0.00224 -0.00053 -0.00126
O8 -0.00142 -0.00282 -0.00495
O9 -0.00271 0.00129 0.00125
O10 0.00654 0.00490 0.00581
O11 0.00023 0.00050 -0.00293
O12 0.00885 0.00181 0.00114
O13 0.00351 -0.01413 0.00510
O14 0.00147 0.00040 -0.00038
O15 -0.00460 -0.01258 -0.00480
O16 0.00155 0.00054 -0.00031
O17 -0.01099 -0.00333 -0.00410
O18 0.00696 -0.00236 0.00227
O19 -0.00523 -0.00156 -0.00005
O20 0.00833 -0.00251 0.00162
O21 -0.00071 0.00121 -0.00063
O22 -0.00277 0.00718 -0.00063
O23 -0.00071 -0.00399 0.00092
O24 -0.00178 0.01014 0.00076
O25 0.00176 0.00334 0.00012
O26 0.00356 -0.01301 -0.00089
O27 -0.00088 -0.00233 0.00051
O28 0.00129 -0.00388 0.00021
O29 -0.00085 0.00116 0.00107
O30 0.00174 -0.00777 0.00321
O31 0.00026 -0.00487 -0.00460
O32 -0.00063 0.00118 -0.00225
Se1 -0.00477 -0.00594 -0.01471
Se2 -0.00002 0.00297 0.00094
Se3 -0.02241 0.00218 0.00571
Se4 -0.00646 -0.00073 0.00070
Se5 0.02115 -0.00933 -0.00813
Se6 -0.00840 -0.00120 0.00177
Se7 0.01847 -0.01049 0.01245
Se8 -0.00039 0.00245 0.00327
Ba1 -0.00150 -0.02117 0.00051
Ba2 0.00095 0.00266 -0.00016
Ba3 -0.00529 0.10902 0.00393
Ba4 0.00111 -0.00209 0.00025
Ba5 0.00000 -0.00542 -0.00147
Ba6 -0.00003 0.00404 0.00108
Ba7 0.00068 -0.00605 0.00128
Ba8 -0.00045 0.00959 -0.00098
Ba9 0.00075 0.00882 -0.00098
Ba10 -0.00053 -0.00347 0.00058
Eu1 0.01572 -0.00478 0.00901
Eu2 -0.01513 -0.00583 -0.00811
Eu3 -0.01733 -0.00878 0.01450
Eu4 0.01811 -0.00930 -0.01601

Ba3 moved by -0.00470 0.00000 0.01425
O1 0.01142 0.00064 -0.00419
O2 -0.00102 -0.00056 0.00370
O3 -0.00601 -0.00093 0.00019
O4 0.00099 -0.00046 0.00231
O5 0.00084 -0.00193 -0.00861
O6 0.00737 0.00031 0.00982
O7 -0.00352 0.00052 -0.00345
O8 -0.00230 0.00092 0.01360
O9 -0.00424 0.00090 -0.00466
O10 -0.00017 -0.00056 0.01367
O11 0.00053 0.00076 -0.00710
O12 0.00633 0.00180 0.01132
O13 -0.00131 -0.00453 0.00848
O14 0.00145 0.00052 -0.00261
O15 0.00030 0.00626 0.00746
O16 0.00092 0.00036 -0.00151
O17 -0.00618 -0.00155 -0.00048
O18 0.00636 -0.00246 -0.00072
O19 -0.00914 -0.00417 -0.00212
O20 0.00691 -0.00216 -0.00095
O21 -0.00016 0.00203 -0.00429
O22 0.00351 -0.00578 -0.00006
O23 -0.00059 -0.00213 -0.00212
O24 -0.00103 0.00292 0.00321
O25 0.00134 0.00150 -0.00167
O26 0.00719 0.00282 -0.00016
O27 -0.00058 -0.00300 -0.00136
O28 -0.00407 -0.00229 0.00339
O29 0.00227 -0.00242 0.00195
O30 -0.00276 0.00183 0.01136
O31 -0.00362 0.00012 0.00895
O32 0.00147 0.00289 0.00032
Se1 0.01534 0.01285 -0.00629
Se2 0.00125 0.00088 0.00426
Se3 -0.01765 -0.01487 -0.00425
Se4 -0.00624 -0.00082 0.00639
Se5 -0.01737 0.01253 0.00013
Se6 -0.00696 0.00048 0.00773
Se7 0.01412 -0.00625 -0.00825
Se8 0.00027 0.00266 0.00731
Ba1 0.00168 0.00100 -0.01097
Ba2 -0.00040 0.00082 0.00480
Ba3 0.02347 -0.00511 -0.08024
Ba4 0.00084 0.00024 0.00256
Ba5 -0.00220 -0.00074 0.00282
Ba6 -0.00095 -0.00061 0.00772
Ba7 -0.00157 0.00130 -0.00560
Ba8 0.00233 0.00173 0.02008
Ba9 -0.00834 0.00119 -0.01133
Ba10 -0.00016 0.00053 0.00413
Eu1 0.01236 -0.00598 -0.00517
Eu2 0.00960 0.00645 -0.00206
Eu3 -0.01532 -0.01973 0.00607
Eu4 -0.01656 0.01929 0.00648

Ba3 moved by 0.00470 0.00000 -0.01425
O1 -0.01341 -0.00036 0.00275
O2 0.00019 -0.00115 -0.00236
O3 0.00684 -0.00078 -0.00162
O4 0.00114 0.00074 -0.00120
O5 -0.00122 0.00031 0.00512
O6 -0.00165 0.00219 -0.00807
O7 -0.00067 -0.00142 0.00506
O8 0.00266 -0.00052 -0.01141
O9 -0.00148 0.00160 0.00294
O10 0.00061 -0.00099 -0.01017
O11 -0.00077 -0.00025 0.00494
O12 -0.00213 -0.00270 -0.01288
O13 -0.00230 0.00463 -0.00671
O14 0.00201 0.00002 0.00106
O15 -0.00292 -0.00448 -0.00740
O16 0.00154 0.00097 0.00165
O17 -0.00845 -0.00337 -0.00311
O18 0.00833 -0.00248 0.00435
O19 -0.00665 -0.00055 -0.00206
O20 0.00893 -0.00257 0.00517
O21 -0.00050 0.00323 0.00236
O22 -0.00236 0.00049 -0.00180
O23 -0.00056 -0.00318 0.00400
O24 0.00170 0.00234 -0.00125
O25 0.00158 0.00226 0.00248
O26 -0.00555 -0.01022 -0.00057
O27 -0.00132 -0.00444 0.00234
O28 0.00127 0.00612 -0.00406
O29 -0.00273 0.00245 -0.00207
O30 0.00464 -0.00184 -0.00976
O31 0.00402 0.00050 -0.00951
O32 -0.00346 -0.00226 -0.00256
Se1 0.00026 -0.01292 0.00299
Se2 -0.00068 0.00253 -0.00259
Se3 0.01871 0.02167 -0.00246
Se4 -0.00786 -0.00287 -0.00438
Se5 0.01674 -0.00899 -0.00184
Se6 -0.00867 -0.00049 -0.00458
Se7 -0.00005 0.00258 0.00602
Se8 -0.00147 0.00442 -0.00063
Ba1 -0.00368 0.00079 0.01129
Ba2 0.00245 0.00096 -0.00510
Ba3 -0.02531 0.00574 0.08091
Ba4 0.00128 0.00026 -0.00205
Ba5 0.00034 -0.00074 -0.00573
Ba6 0.00275 -0.00086 -0.00486
Ba7 0.00232 0.00114 0.00663
Ba8 -0.00318 0.00071 -0.02139
Ba9 0.00933 0.00020 0.01048
Ba10 -0.00086 0.00086 -0.00322
Eu1 -0.00984 0.00623 0.00198
Eu2 -0.01212 -0.00616 0.00541
Eu3 0.01560 0.02011 -0.00545
Eu4 0.01662 -0.01947 -0.00706

Ba5 moved by 0.01500 0.00000 0.00002
O1 -0.00142 0.00017 -0.00168
O2 -0.00002 -0.00092 0.00163
O3 0.00073 -0.00086 0.00016
O4 0.00072 0.00019 -0.00040
O5 -0.00066 -0.00383 -0.01031
O6 0.00545 0.00399 0.00786
O7 0.00025 -0.00289 0.00789
O8 -0.00045 0.00348 -0.00796
O9 -0.00148 0.00222 0.00417
O10 -0.00049 -0.00136 -0.00327
O11 -0.00077 0.00078 -0.00587
O12 0.00329 -0.00168 0.00441
O13 -0.00706 -0.00068 0.00355
O14 -0.00469 -0.00164 0.00179
O15 -0.00747 0.00238 0.00265
O16 -0.00358 0.00167 0.00287
O17 -0.00014 -0.00025 -0.00098
O18 0.01133 -0.00426 0.00383
O19 -0.00375 -0.00059 -0.00006
O20 0.01419 -0.00350 0.00333
O21 -0.00018 0.00368 -0.00209
O22 0.01074 0.00150 -0.00755
O23 0.00018 -0.00006 0.00316
O24 0.00399 0.00996 0.00119
O25 0.00111 -0.00481 -0.00264
O26 0.00135 -0.00640 0.00171
O27 0.00852 -0.00827 -0.00441
O28 -0.00156 0.00063 -0.00182
O29 -0.00012 0.00005 -0.00022
O30 0.00093 0.00041 0.00106
O31 0.00025 -0.00006 0.00033
O32 -0.00096 0.00026 -0.00090
Se1 0.01539 0.00793 0.00618
Se2 0.00460 -0.00772 -0.01031
Se3 0.00602 0.01345 -0.01480
Se4 0.00012 -0.00943 0.00839
Se5 0.00477 -0.01556 -0.01141
Se6 0.00210 0.02067 0.01391
Se7 0.01739 -0.02466 0.01242
Se8 0.00481 0.02091 -0.00711
Ba1 0.00443 0.00168 -0.00053
Ba2 0.00390 0.00170 -0.00075
Ba3 0.00198 -0.00067 -0.00059
Ba4 0.00636 -0.00069 0.00008
Ba5 -0.07368 -0.00059 -0.00354
Ba6 -0.00685 -0.00060 -0.00068
Ba7 -0.00658 0.00199 0.00231
Ba8 -0.00352 0.00220 0.00056
Ba9 -0.00316 -0.00043 0.00083
Ba10 -0.00813 0.00011 0.00250
Eu1 0.00165 0.00000 -0.00626
Eu2 -0.00111 0.00028 -0.00165
Eu3 0.00065 -0.00002 0.00358
Eu4 0.00068 0.00012 0.00545

Ba5 moved by -0.01500 0.00000 -0.00002
O1 -0.00068 0.00011 0.00058
O2 -0.00082 -0.00078 -0.00026
O3 0.00010 -0.00084 -0.00154
O4 0.00139 0.00010 0.00151
O5 0.00031 0.00218 0.00680
O6 0.00030 -0.00151 -0.00610
O7 -0.00447 0.00199 -0.00632
O8 0.00069 -0.00297 0.01013
O9 -0.00427 0.00027 -0.00591
O10 0.00083 -0.00027 0.00676
O11 0.00056 -0.00025 0.00373
O12 0.00093 0.00079 -0.00600
O13 0.00364 0.00121 -0.00201
O14 0.00815 0.00217 -0.00336
O15 0.00502 -0.00105 -0.00278
O16 0.00601 -0.00034 -0.00272
O17 -0.01461 -0.00467 -0.00266
O18 0.00338 -0.00076 -0.00012
O19 -0.01213 -0.00425 -0.00424
O20 0.00173 -0.00122 0.00089
O21 -0.00045 0.00157 0.00015
O22 -0.00909 -0.00698 0.00505
O23 -0.00135 -0.00524 -0.00128
O24 -0.00395 -0.00466 0.00024
O25 0.00224 0.00856 0.00376
O26 0.00056 -0.00101 -0.00269
O27 -0.01096 0.00067 0.00599
O28 -0.00139 0.00310 0.00101
O29 -0.00032 -0.00006 0.00013
O30 0.00104 0.00026 0.00117
O31 0.00019 0.00005 -0.00024
O32 -0.00101 0.00042 -0.00133
Se1 0.00035 -0.00798 -0.00937
Se2 -0.00405 0.01125 0.01208
Se3 -0.00479 -0.00625 0.00800
Se4 -0.01435 0.00567 -0.00635
Se5 -0.00537 0.01891 0.00965
Se6 -0.01772 -0.02040 -0.01059
Se7 -0.00331 0.02123 -0.01463
Se8 -0.00600 -0.01393 0.01390
Ba1 -0.00646 0.00010 0.00081
Ba2 -0.00188 0.00008 0.00045
Ba3 -0.00409 0.00118 0.00007
Ba4 -0.00424 0.00119 0.00046
Ba5 0.07214 -0.00099 0.00091
Ba6 0.00869 -0.00087 0.00357
Ba7 0.00736 0.00046 -0.00122
Ba8 0.00276 0.00025 -0.00157
Ba9 0.00417 0.00182 -0.00172
Ba10 0.00711 0.00130 -0.00172
Eu1 0.00086 0.00026 0.00298
Eu2 -0.00140 -0.00002 0.00492
Eu3 -0.00053 0.00013 -0.00298
Eu4 -0.00080 -0.00001 -0.00605

Ba5 moved by 0.00000 0.01500 0.00000
O1 -0.00087 -0.00242 -0.00047
O2 -0.00052 0.00136 0.00078
O3 0.00036 -0.00306 -0.00063
O4 0.00133 0.00274 0.00067
O5 -0.00183 -0.00158 -0.00924
O6 0.00300 0.00024 -0.00372
O7 -0.00235 -0.00110 0.00525
O8 0.00184 -0.00015 0.00827
O9 -0.00260 0.00134 -0.00597
O10 -0.00157 -0.00010 -0.00606
O11 0.00175 0.00052 0.00645
O12 0.00174 -0.00075 0.00438
O13 -0.00432 -0.00062 0.00441
O14 0.00038 0.00044 0.00192
O15 0.00019 0.00099 -0.00293
O16 0.00366 -0.00044 -0.00368
O17 -0.00042 0.00397 -0.00270
O18 0.01202 0.01017 -0.00503
O19 -0.01269 0.00985 0.00418
O20 0.00150 0.00603 0.00411
O21 -0.00013 -0.00667 0.00066
O22 -0.00237 0.00338 0.00238
O23 -0.00056 -0.00869 -0.00052
O24 0.00184 0.01230 0.00366
O25 -0.00045 0.01155 -0.00274
O26 0.00073 -0.00994 0.00099
O27 0.00171 0.00224 -0.00187
O28 -0.00212 -0.00759 -0.00255
O29 -0.00037 0.00103 -0.00020
O30 0.00118 -0.00002 0.00106
O31 -0.00002 -0.00093 0.00001
O32 -0.00069 0.00067 -0.00123
Se1 0.02517 0.00957 0.01019
Se2 -0.00761 0.00974 0.01191
Se3 0.00921 0.01193 -0.01445
Se4 -0.02381 0.00856 -0.00970
Se5 -0.00899 0.00790 0.00957
Se6 0.01353 0.00087 0.01584
Se7 -0.01522 -0.00081 -0.01527
Se8 0.00825 0.00944 -0.00679
Ba1 -0.00183 -0.00345 0.00009
Ba2 0.00059 0.00508 -0.00022
Ba3 -0.00057 0.00494 -0.00009
Ba4 0.00185 -0.00452 0.00037
Ba5 -0.00071 -0.10718 -0.00162
Ba6 0.00078 0.02254 0.00135
Ba7 0.00087 -0.00598 0.00282
Ba8 -0.00030 0.00657 0.00039
Ba9 0.00041 0.00592 -0.00164
Ba10 -0.00098 -0.00628 -0.00263
Eu1 0.00124 0.00065 -0.00156
Eu2 -0.00129 -0.00038 0.00167
Eu3 0.00007 0.00097 0.00040
Eu4 -0.00002 -0.00083 -0.00023

Ba5 moved by 0.00000 -0.01500 0.00000
O1 -0.00124 0.00271 -0.00062
O2 -0.00032 -0.00306 0.00058
O3 0.00047 0.00135 -0.00074
O4 0.00078 -0.00246 0.00042
O5 0.00144 -0.00004 0.00571
O6 0.00272 0.00219 0.00545
O7 -0.00184 0.00015 -0.00364
O8 -0.00157 0.00070 -0.00610
O9 -0.00314 0.00116 0.00420
O10 0.00194 -0.00154 0.00964
O11 -0.00199 0.00000 -0.00866
O12 0.00247 -0.00013 -0.00595
O13 0.00084 0.00117 -0.00285
O14 0.00304 0.00004 -0.00348
O15 -0.00262 0.00028 0.00280
O16 -0.00119 0.00178 0.00381
O17 -0.01435 -0.00808 -0.00133
O18 0.00303 -0.01620 0.00945
O19 -0.00355 -0.01571 -0.00915
O20 0.01449 -0.00988 0.00056
O21 -0.00052 0.01191 -0.00262
O22 0.00371 -0.00878 -0.00447
O23 -0.00058 0.00343 0.00239
O24 -0.00126 -0.00686 -0.00176
O25 0.00343 -0.00766 0.00359
O26 0.00116 0.00257 -0.00195
O27 -0.00379 -0.00975 0.00304
O28 -0.00082 0.01131 0.00176
O29 -0.00008 -0.00103 0.00010
O30 0.00079 0.00070 0.00116
O31 0.00048 0.00091 0.00009
O32 -0.00129 -0.00002 -0.00100
Se1 -0.00967 -0.00963 -0.01349
Se2 0.00805 -0.00629 -0.01011
Se3 -0.00786 -0.00482 0.00764
Se4 0.00982 -0.01236 0.01186
Se5 0.00847 -0.00422 -0.01132
Se6 -0.02889 -0.00103 -0.01253
Se7 0.02903 -0.00313 0.01311
Se8 -0.00952 -0.00212 0.01356
Ba1 -0.00021 0.00523 0.00023
Ba2 0.00144 -0.00329 -0.00007
Ba3 -0.00155 -0.00443 -0.00042
Ba4 0.00029 0.00503 0.00012
Ba5 -0.00111 0.10606 -0.00133
Ba6 0.00106 -0.02400 0.00154
Ba7 -0.00008 0.00844 -0.00170
Ba8 -0.00048 -0.00412 -0.00136
Ba9 0.00060 -0.00452 0.00072
Ba10 -0.00005 0.00770 0.00341
Eu1 0.00126 -0.00037 -0.00172
Eu2 -0.00122 0.00062 0.00161
Eu3 0.00006 -0.00085 0.00020
Eu4 -0.00010 0.00092 -0.00037

Ba5 moved by -0.00470 0.00000 0.01425
O1 -0.00135 0.00025 -0.00444
O2 0.00140 -0.00095 -0.00611
O3 0.00088 -0.00077 -0.00511
O4 -0.00068 -0.00016 -0.00561
O5 -0.00069 -0.00196 -0.00725
O6 0.00192 -0.00245 -0.00761
O7 -0.00275 0.00312 -0.00759
O8 -0.00050 0.00132 -0.00446
O9 -0.00134 -0.00144 -0.00665
O10 -0.00078 -0.00155 -0.00242
O11 -0.00127 0.00109 -0.00528
O12 0.00340 0.00188 -0.00649
O13 0.00141 0.00170 -0.00193
O14 0.00714 0.00314 -0.00340
O15 0.00425 -0.00199 -0.00297
O16 0.00445 -0.00095 -0.00297
O17 -0.00865 -0.00397 0.00447
O18 0.00467 -0.00670 0.01014
O19 -0.01050 0.00116 0.00599
O20 0.00706 0.00036 0.00875
O21 -0.00074 0.00523 -0.00068
O22 -0.00897 -0.00626 0.01217
O23 -0.00115 -0.00660 0.00002
O24 -0.00042 0.00486 0.00611
O25 -0.00107 -0.00049 0.00395
O26 0.00065 0.00007 -0.00116
O27 -0.01026 0.00029 0.01215
O28 -0.00207 -0.00043 -0.00042
O29 -0.00045 0.00087 -0.00533
O30 0.00085 0.00022 -0.00324
O31 0.00009 0.00036 -0.00445
O32 -0.00115 -0.00067 -0.00674
Se1 0.01426 0.00428 0.00043
Se2 -0.00770 0.01420 0.00920
Se3 -0.00757 -0.00866 0.00472
Se4 -0.00016 -0.00662 0.00291
Se5 -0.00935 0.02292 0.00772
Se6 -0.00106 0.00598 0.00317
Se7 0.01447 -0.00796 0.00058
Se8 -0.00969 -0.01730 0.01144
Ba1 -0.00287 0.00065 0.00671
Ba2 0.00024 0.00065 0.00450
Ba3 -0.00176 0.00057 0.00422
Ba4 -0.00059 0.00021 0.00660
Ba5 0.01991 -0.00046 -0.09698
Ba6 0.00135 -0.00071 -0.00951
Ba7 0.00386 0.00250 0.02062
Ba8 0.00054 0.00134 0.00401
Ba9 0.00152 0.00047 0.00390
Ba10 0.00354 -0.00115 0.02128
Eu1 -0.00107 0.00020 0.00826
Eu2 -0.00315 0.00012 0.01073
Eu3 0.00113 -0.00016 0.00713
Eu4 0.00078 0.00033 0.00695

Ba5 moved by 0.00470 0.00000 -0.01425
O1 -0.00075 0.00004 0.00336
O2 -0.00223 -0.00076 0.00747
O3 -0.00004 -0.00093 0.00374
O4 0.00277 0.00043 0.00667
O5 0.00033 0.00034 0.00382
O6 0.00383 0.00497 0.00938
O7 -0.00146 -0.00399 0.00917
O8 0.00074 -0.00079 0.00654
O9 -0.00436 0.00387 0.00494
O10 0.00115 -0.00008 0.00587
O11 0.00103 -0.00056 0.00317
O12 0.00078 -0.00282 0.00486
O13 -0.00488 -0.00116 0.00346
O14 -0.00364 -0.00261 0.00184
O15 -0.00674 0.00331 0.00285
O16 -0.00197 0.00229 0.00313
O17 -0.00610 -0.00077 -0.00817
O18 0.01012 0.00156 -0.00642
O19 -0.00544 -0.00609 -0.01028
O20 0.00889 -0.00492 -0.00448
O21 0.00009 0.00003 -0.00124
O22 0.01115 0.00053 -0.01508
O23 -0.00003 0.00130 0.00187
O24 0.00092 0.00046 -0.00430
O25 0.00411 0.00426 -0.00301
O26 0.00125 -0.00748 0.00017
O27 0.00743 -0.00807 -0.01031
O28 -0.00087 0.00417 -0.00040
O29 0.00002 -0.00089 0.00524
O30 0.00110 0.00043 0.00547
O31 0.00034 -0.00034 0.00455
O32 -0.00080 0.00136 0.00452
Se1 0.00143 -0.00424 -0.00352
Se2 0.00811 -0.01056 -0.00750
Se3 0.00895 0.01594 -0.01143
Se4 -0.01401 0.00293 -0.00095
Se5 0.00893 -0.01970 -0.00948
Se6 -0.01467 -0.00607 -0.00015
Se7 -0.00027 0.00412 -0.00245
Se8 0.00834 0.02417 -0.00467
Ba1 0.00089 0.00114 -0.00639
Ba2 0.00176 0.00112 -0.00481
Ba3 -0.00033 -0.00008 -0.00471
Ba4 0.00267 0.00030 -0.00612
Ba5 -0.02184 -0.00006 0.09423
Ba6 0.00049 -0.00080 0.01239
Ba7 -0.00319 -0.00007 -0.01982
Ba8 -0.00128 0.00109 -0.00504
Ba9 -0.00055 0.00091 -0.00476
Ba10 -0.00443 0.00252 -0.02016
Eu1 0.00358 0.00004 -0.01154
Eu2 0.00064 0.00017 -0.00745
Eu3 -0.00101 0.00025 -0.00653
Eu4 -0.00091 -0.00020 -0.00754

Ba7 moved by 0.01500 0.00000 0.00002
O1 -0.00038 -0.00044 -0.00130
O2 -0.00811 -0.00068 0.01058
O3 0.00153 -0.00080 0.00062
O4 -0.00798 0.00120 -0.00916
O5 -0.00016 -0.00048 -0.00391
O6 0.00766 0.00203 0.00015
O7 -0.00200 -0.00017 0.00336
O8 -0.00173 0.00606 0.00282
O9 -0.00287 0.00089 0.00176
O10 0.00388 -0.00031 0.00680
O11 -0.00018 0.00003 -0.00367
O12 0.00847 0.00307 -0.00407
O13 -0.00763 -0.00002 0.00138
O14 0.00192 0.00025 -0.00074
O15 -0.00937 0.00210 0.00176
O16 0.00155 0.00080 0.00009
O17 -0.00131 -0.00048 -0.00077
O18 0.00751 -0.00229 0.00143
O19 -0.00164 -0.00310 0.00074
O20 0.00807 -0.00251 0.00178
O21 -0.00025 0.00243 -0.00139
O22 0.00800 0.00190 -0.00056
O23 -0.00040 -0.00286 0.00139
O24 0.00324 0.00775 0.00229
O25 0.00130 0.00146 -0.00007
O26 0.00089 -0.00601 -0.00185
O27 -0.00070 -0.00389 0.00093
O28 -0.00073 -0.00153 0.00072
O29 0.01296 0.00109 -0.00062
O30 -0.00549 0.00009 0.00139
O31 -0.00683 0.00013 0.00014
O32 0.01254 -0.00073 -0.00239
Se1 0.01007 0.00907 -0.01614
Se2 -0.00055 0.00192 -0.00073
Se3 0.00855 0.01073 0.00575
Se4 -0.00676 -0.00177 0.00286
Se5 0.01078 -0.01222 0.00699
Se6 -0.00758 0.00043 0.00313
Se7 0.00736 -0.01273 -0.00823
Se8 -0.00130 0.00379 0.00176
Ba1 0.02174 0.00083 -0.00056
Ba2 0.00023 0.00094 -0.00013
Ba3 0.00390 -0.00005 -0.00068
Ba4 -0.00253 0.00017 0.00206
Ba5 -0.00790 -0.00026 -0.00002
Ba6 -0.00222 -0.00083 0.00138
Ba7 -0.08032 -0.00979 -0.00282
Ba8 0.00041 0.00124 -0.00061
Ba9 -0.00686 0.00039 -0.00042
Ba10 0.00398 0.00068 -0.00008
Eu1 0.00734 -0.01716 -0.01581
Eu2 0.00479 0.01724 -0.01189
Eu3 0.00894 0.01668 0.01450
Eu4 0.00620 -0.01426 0.01005

Ba7 moved by -0.01500 0.00000 -0.00002
O1 -0.00176 0.00073 0.00021
O2 0.00765 -0.00101 -0.00925
O3 -0.00067 -0.00090 -0.00200
O4 0.00989 -0.00094 0.01028
O5 -0.00022 -0.00116 0.00040
O6 -0.00170 0.00020 0.00170
O7 -0.00219 -0.00072 -0.00176
O8 0.00189 -0.00554 -0.00068
O9 -0.00286 0.00159 -0.00349
O10 -0.00402 -0.00174 -0.00320
O11 -0.00008 0.00049 0.00151
O12 -0.00390 -0.00352 0.00262
O13 0.00421 0.00052 0.00016
O14 0.00155 0.00029 -0.00082
O15 0.00693 -0.00075 -0.00192
O16 0.00094 0.00053 0.00002
O17 -0.01340 -0.00445 -0.00283
O18 0.00716 -0.00264 0.00219
O19 -0.01425 -0.00166 -0.00494
O20 0.00776 -0.00223 0.00242
O21 -0.00042 0.00285 -0.00055
O22 -0.00632 -0.00727 -0.00086
O23 -0.00075 -0.00244 0.00049
O24 -0.00283 -0.00244 -0.00009
O25 0.00161 0.00229 0.00087
O26 0.00101 -0.00141 0.00090
O27 -0.00119 -0.00353 0.00004
O28 -0.00220 0.00529 -0.00154
O29 -0.01342 -0.00097 0.00043
O30 0.00743 0.00057 0.00083
O31 0.00726 -0.00013 -0.00005
O32 -0.01451 0.00125 0.00006
Se1 0.00559 -0.00915 0.01312
Se2 0.00110 0.00150 0.00241
Se3 -0.00735 -0.00357 -0.01244
Se4 -0.00733 -0.00195 -0.00083
Se5 -0.01135 0.01547 -0.00858
Se6 -0.00804 -0.00042 0.00005
Se7 0.00678 0.00910 0.00627
Se8 0.00008 0.00328 0.00494
Ba1 -0.02380 0.00097 0.00087
Ba2 0.00180 0.00085 -0.00015
Ba3 -0.00602 0.00055 0.00016
Ba4 0.00467 0.00033 -0.00143
Ba5 0.00604 -0.00122 -0.00291
Ba6 0.00405 -0.00065 0.00152
Ba7 0.08076 0.01264 0.00324
Ba8 -0.00118 0.00120 -0.00040
Ba9 0.00788 0.00098 -0.00051
Ba10 -0.00498 0.00071 0.00093
Eu1 -0.00499 0.01724 0.01240
Eu2 -0.00743 -0.01679 0.01502
Eu3 -0.00870 -0.01675 -0.01408
Eu4 -0.00617 0.01450 -0.01075

Ba7 moved by 0.00000 0.01500 0.00000
O1 -0.00085 -0.00892 -0.00052
O2 -0.00099 0.01235 0.00109
O3 0.00022 -0.01023 -0.00064
O4 0.00194 0.01197 0.00072
O5 0.00036 -0.00116 0.00038
O6 0.00542 0.00375 0.00752
O7 -0.00141 -0.00047 -0.00039
O8 0.00585 -0.00457 -0.00404
O9 -0.00348 0.00118 0.00069
O10 0.00020 0.00395 0.00577
O11 -0.00067 0.00055 -0.00298
O12 0.00503 0.00763 -0.00719
O13 -0.00614 0.00015 0.00054
O14 0.00150 0.00056 -0.00087
O15 0.00258 0.00100 -0.00020
O16 0.00130 0.00044 0.00047
O17 -0.00517 -0.00627 -0.00689
O18 0.00722 -0.00228 0.00219
O19 -0.01060 -0.00327 0.00413
O20 0.00822 -0.00255 0.00184
O21 -0.00056 0.00139 -0.00081
O22 0.00079 0.00572 -0.00005
O23 -0.00074 -0.00404 0.00094
O24 0.00032 0.00829 0.00052
O25 0.00157 0.00308 0.00027
O26 0.00106 -0.01162 -0.00177
O27 -0.00080 -0.00223 0.00058
O28 -0.00115 -0.00618 -0.00065
O29 0.00135 0.00605 0.00181
O30 0.00064 -0.00073 0.00192
O31 0.00003 -0.00092 -0.00089
O32 -0.00108 0.00745 -0.00326
Se1 0.01569 0.00879 -0.01228
Se2 0.00028 0.00297 0.00072
Se3 0.01046 0.01111 0.01012
Se4 -0.00688 -0.00080 0.00105
Se5 -0.01365 0.00218 -0.01536
Se6 -0.00806 -0.00101 0.00137
Se7 0.00009 0.00084 0.00918
Se8 -0.00044 0.00228 0.00314
Ba1 -0.00080 -0.00673 0.00064
Ba2 0.00097 0.00540 -0.00015
Ba3 -0.00068 0.00753 -0.00004
Ba4 0.00103 -0.00812 -0.00026
Ba5 -0.00016 -0.00797 0.00009
Ba6 -0.00006 0.00461 0.00100
Ba7 -0.01119 -0.09216 -0.00041
Ba8 -0.00040 0.00361 -0.00052
Ba9 0.00040 0.02097 -0.00056
Ba10 -0.00058 -0.00113 0.00021
Eu1 -0.01824 0.01001 0.01185
Eu2 0.01864 0.01000 -0.01251
Eu3 0.01954 0.00880 0.01354
Eu4 -0.01793 0.00872 -0.01103

Ba7 moved by 0.00000 -0.01500 0.00000
O1 -0.00122 0.00920 -0.00059
O2 0.00028 -0.01405 0.00018
O3 0.00059 0.00851 -0.00070
O4 0.00006 -0.01167 0.00031
O5 -0.00073 -0.00047 -0.00388
O6 0.00066 -0.00196 -0.00575
O7 -0.00280 -0.00044 0.00200
O8 -0.00559 0.00520 0.00611
O9 -0.00226 0.00132 -0.00242
O10 -0.00024 -0.00599 -0.00216
O11 0.00043 -0.00004 0.00083
O12 -0.00024 -0.00779 0.00568
O13 0.00263 0.00039 0.00102
O14 0.00196 -0.00003 -0.00068
O15 -0.00504 0.00030 0.00005
O16 0.00117 0.00090 -0.00034
O17 -0.00941 0.00137 0.00321
O18 0.00746 -0.00266 0.00143
O19 -0.00524 -0.00160 -0.00829
O20 0.00762 -0.00218 0.00237
O21 -0.00011 0.00388 -0.00113
O22 0.00044 -0.01116 -0.00177
O23 -0.00043 -0.00126 0.00094
O24 0.00025 -0.00290 0.00149
O25 0.00136 0.00069 0.00054
O26 0.00083 0.00419 0.00081
O27 -0.00110 -0.00521 0.00039
O28 -0.00175 0.00990 -0.00016
O29 -0.00176 -0.00542 -0.00244
O30 0.00130 0.00144 0.00027
O31 0.00040 0.00087 0.00093
O32 -0.00085 -0.00738 0.00049
Se1 -0.00015 -0.00875 0.00917
Se2 0.00030 0.00044 0.00095
Se3 -0.00914 -0.00399 -0.01672
Se4 -0.00722 -0.00291 0.00097
Se5 0.01319 0.00141 0.01385
Se6 -0.00757 0.00101 0.00180
Se7 0.01390 -0.00471 -0.01109
Se8 -0.00076 0.00480 0.00355
Ba1 -0.00120 0.00849 -0.00035
Ba2 0.00105 -0.00361 -0.00018
Ba3 -0.00143 -0.00702 -0.00046
Ba4 0.00109 0.00861 0.00085
Ba5 -0.00169 0.00645 -0.00312
Ba6 0.00189 -0.00608 0.00191
Ba7 0.01124 0.09482 0.00265
Ba8 -0.00037 -0.00116 -0.00049
Ba9 0.00061 -0.01953 -0.00032
Ba10 -0.00044 0.00253 0.00071
Eu1 0.02095 -0.00969 -0.01527
Eu2 -0.02092 -0.00979 0.01561
Eu3 -0.01963 -0.00860 -0.01306
Eu4 0.01762 -0.00867 0.01034

Ba7 moved by -0.00470 0.00000 0.01425
O1 -0.00183 -0.00027 0.00223
O2 0.01214 -0.00090 0.00041
O3 0.00052 -0.00063 0.00067
O4 -0.00633 -0.00022 0.00433
O5 -0.00095 -0.00063 -0.00600
O6 0.00042 0.00471 0.01185
O7 -0.00187 -0.00093 -0.00387
O8 0.00144 -0.00355 0.01140
O9 -0.00273 0.00214 -0.00546
O10 -0.00004 -0.00028 0.01161
O11 -0.00113 -0.00071 -0.00587
O12 -0.00029 -0.00229 0.00876
O13 -0.00059 -0.00006 0.00223
O14 0.00313 -0.00035 -0.00350
O15 -0.00258 0.00190 0.00213
O16 0.00271 0.00132 -0.00274
O17 -0.00812 -0.00828 -0.00424
O18 0.00490 -0.00161 -0.00139
O19 -0.00311 0.00393 -0.00672
O20 0.00538 -0.00262 -0.00065
O21 -0.00123 0.00243 -0.00269
O22 -0.00064 0.00136 0.00296
O23 0.00033 -0.00157 -0.00128
O24 0.00049 -0.00456 0.00336
O25 -0.00019 0.00212 -0.00256
O26 0.00069 -0.00330 0.00084
O27 0.00064 -0.00239 -0.00312
O28 -0.00092 0.00602 0.00100
O29 -0.00511 -0.00034 0.01045
O30 0.00322 0.00290 0.00366
O31 0.00260 -0.00241 0.00225
O32 -0.00650 0.00096 0.00978
Se1 -0.00567 -0.01204 0.00172
Se2 -0.00075 0.00048 0.00533
Se3 0.00239 0.00620 -0.00585
Se4 -0.00459 -0.00154 0.00576
Se5 0.00647 -0.01008 -0.00301
Se6 -0.00535 -0.00001 0.00578
Se7 0.00008 0.01397 -0.00068
Se8 -0.00171 0.00216 0.00797
Ba1 -0.00851 0.00148 -0.01064
Ba2 0.00138 0.00109 0.00369
Ba3 -0.00279 -0.00040 -0.00628
Ba4 0.00393 -0.00022 0.02089
Ba5 0.00297 0.00128 0.01900
Ba6 0.00292 -0.00154 0.00632
Ba7 0.02292 0.00335 -0.08321
Ba8 -0.00073 0.00123 0.00175
Ba9 0.00256 0.00053 -0.00959
Ba10 -0.00184 0.00108 0.00543
Eu1 -0.01541 0.01999 0.00150
Eu2 -0.01773 -0.01886 0.00533
Eu3 0.01343 0.00762 -0.00609
Eu4 0.01159 -0.00765 -0.00491

Ba7 moved by 0.00470 0.00000 -0.01425
O1 -0.00028 0.00055 -0.00333
O2 -0.01277 -0.00080 0.00065
O3 0.00032 -0.00107 -0.00208
O4 0.00839 0.00050 -0.00337
O5 0.00058 -0.00102 0.00247
O6 0.00538 -0.00231 -0.01003
O7 -0.00235 0.00004 0.00546
O8 -0.00124 0.00408 -0.00914
O9 -0.00302 0.00034 0.00372
O10 0.00029 -0.00146 -0.00799
O11 0.00089 0.00124 0.00370
O12 0.00457 0.00146 -0.01028
O13 -0.00280 0.00059 -0.00066
O14 0.00034 0.00091 0.00196
O15 0.00018 -0.00057 -0.00226
O16 -0.00025 -0.00001 0.00288
O17 -0.00654 0.00329 0.00065
O18 0.00975 -0.00330 0.00501
O19 -0.01272 -0.00868 0.00264
O20 0.01044 -0.00214 0.00485
O21 0.00056 0.00285 0.00075
O22 0.00195 -0.00674 -0.00466
O23 -0.00150 -0.00375 0.00316
O24 -0.00024 0.00988 -0.00096
O25 0.00311 0.00161 0.00337
O26 0.00120 -0.00409 -0.00177
O27 -0.00254 -0.00501 0.00407
O28 -0.00198 -0.00226 -0.00177
O29 0.00465 0.00104 -0.01124
O30 -0.00128 -0.00223 -0.00146
O31 -0.00218 0.00242 -0.00218
O32 0.00454 -0.00101 -0.01281
Se1 0.02109 0.01187 -0.00492
Se2 0.00133 0.00296 -0.00366
Se3 -0.00126 0.00082 -0.00103
Se4 -0.00949 -0.00219 -0.00374
Se5 -0.00710 0.01351 0.00121
Se6 -0.01026 0.00004 -0.00261
Se7 0.01390 -0.01746 -0.00137
Se8 0.00051 0.00488 -0.00127
Ba1 0.00645 0.00030 0.01093
Ba2 0.00064 0.00069 -0.00397
Ba3 0.00064 0.00091 0.00579
Ba4 -0.00190 0.00074 -0.02069
Ba5 -0.00470 -0.00272 -0.02164
Ba6 -0.00105 0.00006 -0.00344
Ba7 -0.02204 -0.00076 0.08509
Ba8 -0.00002 0.00121 -0.00274
Ba9 -0.00151 0.00085 0.00870
Ba10 0.00086 0.00031 -0.00452
Eu1 0.01807 -0.01997 -0.00471
Eu2 0.01537 0.01936 -0.00197
Eu3 -0.01330 -0.00747 0.00681
Eu4 -0.01169 0.00771 0.00441

Ba9 moved by 0.01500 0.00000 0.00002
O1 0.00500 0.00170 -0.00331
O2 -0.00130 -0.00060 0.00197
O3 0.00702 -0.00073 0.00374
O4 0.00023 -0.00034 -0.00023
O5 -0.00018 -0.00115 -0.00523
O6 0.00951 0.00535 -0.00287
O7 -0.00228 -0.00105 0.00377
O8 0.00369 0.00051 0.00718
O9 -0.00313 0.00181 0.00207
O10 -0.00182 0.00556 0.00297
O11 -0.00017 0.00075 -0.00379
O12 0.00807 -0.00128 -0.00235
O13 -0.01146 0.00209 0.00282
O14 0.00201 0.00041 -0.00064
O15 -0.00778 0.00026 0.00088
O16 0.00148 0.00070 0.00025
O17 -0.00007 -0.00346 0.00157
O18 0.00749 -0.00265 0.00150
O19 -0.00117 -0.00030 -0.00067
O20 0.00805 -0.00218 0.00145
O21 -0.00024 0.00207 -0.00153
O22 0.00071 -0.00531 -0.00224
O23 -0.00022 -0.00278 0.00156
O24 0.00139 -0.00095 0.00257
O25 0.00150 0.00163 -0.00013
O26 0.00438 0.00155 -0.00290
O27 -0.00079 -0.00401 0.00099
O28 0.00150 0.00732 0.00012
O29 0.01188 -0.00104 -0.00046
O30 -0.00930 -0.00007 0.00123
O31 -0.00925 0.00020 0.00012
O32 0.00885 0.00072 -0.00113
Se1 0.00769 -0.01233 -0.00859
Se2 -0.00041 0.00178 -0.00112
Se3 0.01424 -0.01163 0.00723
Se4 -0.00680 -0.00118 0.00291
Se5 0.00907 0.01070 0.00886
Se6 -0.00753 0.00009 0.00404
Se7 0.01077 0.00851 -0.01762
Se8 -0.00144 0.00387 0.00151
Ba1 0.00524 0.00042 -0.00077
Ba2 -0.00593 0.00098 0.00097
Ba3 0.02231 -0.00001 -0.00183
Ba4 0.00039 0.00023 0.00041
Ba5 -0.00459 -0.00083 -0.00156
Ba6 -0.00672 -0.00028 0.00309
Ba7 -0.00698 0.00112 0.00019
Ba8 0.00408 0.00129 -0.00046
Ba9 -0.10086 -0.00900 -0.00452
Ba10 0.00079 0.00062 0.00039
Eu1 0.00898 0.01757 -0.01431
Eu2 0.00757 -0.01891 -0.01317
Eu3 0.00659 -0.01693 0.01062
Eu4 0.00995 0.01920 0.01445

Ba9 moved by -0.01500 0.00000 -0.00002
O1 -0.00782 -0.00139 0.00154
O2 0.00049 -0.00111 -0.00059
O3 -0.00563 -0.00094 -0.00567
O4 0.00186 0.00063 0.00137
O5 -0.00019 -0.00049 0.00174
O6 -0.00338 -0.00235 0.00476
O7 -0.00193 0.00016 -0.00217
O8 -0.00400 -0.00042 -0.00501
O9 -0.00260 0.00067 -0.00380
O10 0.00213 -0.00722 0.00049
O11 -0.00008 -0.00023 0.00165
O12 -0.00349 -0.00002 0.00089
O13 0.00803 -0.00152 -0.00129
O14 0.00145 0.00013 -0.00091
O15 0.00537 0.00104 -0.00103
O16 0.00099 0.00063 -0.00012
O17 -0.01474 -0.00156 -0.00511
O18 0.00719 -0.00228 0.00213
O19 -0.01473 -0.00442 -0.00351
O20 0.00780 -0.00256 0.00276
O21 -0.00043 0.00321 -0.00040
O22 0.00046 0.00002 0.00040
O23 -0.00095 -0.00253 0.00032
O24 -0.00075 0.00622 -0.00066
O25 0.00142 0.00212 0.00094
O26 -0.00204 -0.00899 0.00226
O27 -0.00111 -0.00341 -0.00002
O28 -0.00476 -0.00349 -0.00061
O29 -0.01231 0.00091 0.00030
O30 0.01125 0.00078 0.00100
O31 0.00968 -0.00025 -0.00003
O32 -0.01080 0.00004 -0.00112
Se1 0.00800 0.01242 0.00551
Se2 0.00098 0.00164 0.00279
Se3 -0.01302 0.01851 -0.01384
Se4 -0.00730 -0.00254 -0.00090
Se5 -0.00969 -0.00719 -0.01055
Se6 -0.00810 -0.00009 -0.00088
Se7 0.00345 -0.01232 0.01580
Se8 0.00023 0.00320 0.00519
Ba1 -0.00728 0.00135 0.00108
Ba2 0.00798 0.00080 -0.00119
Ba3 -0.02454 0.00053 0.00135
Ba4 0.00173 0.00027 0.00011
Ba5 0.00274 -0.00064 -0.00133
Ba6 0.00852 -0.00122 -0.00034
Ba7 0.00775 0.00133 0.00080
Ba8 -0.00486 0.00115 -0.00059
Ba9 0.10196 0.01091 0.00408
Ba10 -0.00181 0.00078 0.00048
Eu1 -0.00655 -0.01715 0.01092
Eu2 -0.01020 0.01899 0.01632
Eu3 -0.00640 0.01721 -0.01011
Eu4 -0.00999 -0.01932 -0.01522

Ba9 moved by 0.00000 0.01500 0.00000
O1 -0.00024 0.01142 -0.00036
O2 -0.00042 -0.00751 0.00067
O3 -0.00065 0.01148 0.00075
O4 0.00066 -0.00575 0.00048
O5 -0.00048 -0.00037 -0.00277
O6 0.00913 0.01384 -0.00333
O7 -0.00246 -0.00053 0.00201
O8 0.00149 0.00589 0.00369
O9 -0.00248 0.00150 -0.00162
O10 0.00528 -0.00611 -0.00160
O11 0.00015 0.00000 0.00003
O12 0.00078 0.00748 0.00361
O13 0.00161 0.00038 0.00090
O14 0.00189 -0.00006 -0.00078
O15 -0.00584 -0.00003 0.00002
O16 0.00104 0.00100 0.00012
O17 -0.00979 -0.00052 0.00196
O18 0.00755 -0.00269 0.00146
O19 -0.00539 -0.00630 -0.00689
O20 0.00795 -0.00220 0.00267
O21 -0.00016 0.00352 -0.00103
O22 0.00083 -0.01061 -0.00183
O23 -0.00044 -0.00138 0.00117
O24 0.00084 -0.00519 0.00129
O25 0.00137 0.00095 0.00065
O26 0.00124 0.00452 0.00021
O27 -0.00105 -0.00492 0.00050
O28 -0.00298 0.00737 0.00058
O29 -0.00027 -0.00767 -0.00960
O30 0.00096 0.00168 0.00009
O31 -0.00025 0.00064 0.00074
O32 -0.00041 -0.00848 0.00664
Se1 0.00034 0.00382 0.00740
Se2 0.00044 0.00042 0.00022
Se3 -0.01236 0.00359 -0.01805
Se4 -0.00722 -0.00251 0.00126
Se5 0.01080 0.01112 0.01214
Se6 -0.00780 0.00081 0.00115
Se7 0.01602 0.00716 -0.01215
Se8 -0.00080 0.00457 0.00343
Ba1 -0.00057 0.00709 0.00020
Ba2 0.00102 -0.00340 -0.00185
Ba3 -0.00124 -0.00788 0.00018
Ba4 0.00105 0.00442 0.00041
Ba5 -0.00205 0.00449 -0.00203
Ba6 0.00150 -0.00774 0.00354
Ba7 0.00009 0.02145 0.00022
Ba8 -0.00037 -0.00061 -0.00089
Ba9 -0.00995 -0.07598 -0.00011
Ba10 -0.00042 0.00212 0.00049
Eu1 0.01573 0.00836 -0.01496
Eu2 -0.01702 0.00582 0.01549
Eu3 -0.01195 0.00705 -0.00922
Eu4 0.01528 0.00447 0.01267

Ba9 moved by 0.00000 -0.01500 0.00000
O1 -0.00195 -0.01111 -0.00087
O2 -0.00042 0.00580 0.00073
O3 0.00158 -0.01319 -0.00221
O4 0.00146 0.00603 0.00065
O5 0.00011 -0.00128 -0.00076
O6 -0.00264 -0.01038 0.00523
O7 -0.00175 -0.00035 -0.00042
O8 -0.00169 -0.00577 -0.00141
O9 -0.00326 0.00097 -0.00012
O10 -0.00487 0.00454 0.00508
O11 -0.00040 0.00053 -0.00220
O12 0.00399 -0.00917 -0.00507
O13 -0.00509 0.00015 0.00065
O14 0.00158 0.00061 -0.00077
O15 0.00332 0.00136 -0.00014
O16 0.00142 0.00032 0.00002
O17 -0.00490 -0.00458 -0.00542
O18 0.00711 -0.00223 0.00215
O19 -0.01036 0.00157 0.00263
O20 0.00788 -0.00255 0.00153
O21 -0.00051 0.00176 -0.00092
O22 0.00032 0.00529 -0.00004
O23 -0.00073 -0.00395 0.00069
O24 -0.00016 0.01044 0.00064
O25 0.00154 0.00279 0.00015
O26 0.00060 -0.01199 -0.00122
O27 -0.00085 -0.00250 0.00046
O28 -0.00001 -0.00357 -0.00130
O29 -0.00015 0.00745 0.00955
O30 0.00100 -0.00104 0.00212
O31 0.00067 -0.00062 -0.00066
O32 -0.00152 0.00921 -0.00875
Se1 0.01517 -0.00392 -0.01047
Se2 0.00013 0.00302 0.00146
Se3 0.01369 0.00354 0.01147
Se4 -0.00687 -0.00122 0.00078
Se5 -0.01123 -0.00761 -0.01372
Se6 -0.00782 -0.00078 0.00203
Se7 -0.00203 -0.01087 0.01020
Se8 -0.00041 0.00248 0.00327
Ba1 -0.00145 -0.00529 0.00008
Ba2 0.00101 0.00516 0.00169
Ba3 -0.00082 0.00836 -0.00073
Ba4 0.00107 -0.00391 0.00007
Ba5 0.00020 -0.00595 -0.00083
Ba6 0.00032 0.00624 -0.00072
Ba7 0.00067 -0.01905 0.00074
Ba8 -0.00040 0.00305 -0.00008
Ba9 0.00996 0.07783 -0.00111
Ba10 -0.00058 -0.00073 0.00040
Eu1 -0.01305 -0.00818 0.01150
Eu2 0.01466 -0.00543 -0.01237
Eu3 0.01196 -0.00707 0.00974
Eu4 -0.01553 -0.00420 -0.01337

Ba9 moved by -0.00470 0.00000 0.01425
O1 -0.00144 -0.00028 0.01171
O2 0.00167 -0.00081 0.00311
O3 -0.00038 -0.00070 0.00554
O4 -0.00055 -0.00030 0.00283
O5 -0.00097 -0.00192 -0.00633
O6 0.00154 0.00057 0.01037
O7 -0.00178 0.00067 -0.00428
O8 -0.00022 0.00060 0.01134
O9 -0.00264 0.00064 -0.00563
O10 0.00108 -0.00427 0.01218
O11 -0.00083 0.00048 -0.00502
O12 -0.00025 0.00211 0.01112
O13 -0.00176 0.00162 0.00267
O14 0.00305 0.00101 -0.00341
O15 0.00025 0.00016 0.00134
O16 0.00272 -0.00007 -0.00265
O17 -0.00257 0.00229 -0.00389
O18 0.00506 -0.00275 -0.00082
O19 -0.00897 -0.00795 -0.00441
O20 0.00519 -0.00139 -0.00098
O21 -0.00218 0.00242 -0.00384
O22 0.00039 -0.00205 0.00080
O23 0.00116 -0.00140 -0.00299
O24 0.00073 0.00734 0.00217
O25 0.00047 0.00195 -0.00138
O26 -0.00107 0.00003 0.00269
O27 0.00000 -0.00260 -0.00178
O28 -0.00242 -0.00518 0.00374
O29 -0.00444 -0.00986 0.00005
O30 0.00466 0.00022 0.00420
O31 0.00346 0.00027 0.00210
O32 -0.00430 0.00951 -0.00210
Se1 0.00199 0.01604 -0.00242
Se2 -0.00086 0.00054 0.00548
Se3 0.00685 -0.00772 -0.00651
Se4 -0.00465 -0.00152 0.00492
Se5 0.00050 0.00389 -0.00431
Se6 -0.00515 0.00006 0.00625
Se7 -0.00920 -0.01598 0.00253
Se8 -0.00152 0.00226 0.00814
Ba1 -0.00338 0.00030 -0.00552
Ba2 0.00408 -0.00016 0.02060
Ba3 -0.00867 0.00083 -0.01075
Ba4 0.00155 0.00039 0.00399
Ba5 0.00145 -0.00184 0.00331
Ba6 0.00534 0.00201 0.02241
Ba7 0.00276 0.00115 -0.00853
Ba8 -0.00225 0.00144 0.00430
Ba9 0.02823 0.00446 -0.08234
Ba10 -0.00094 0.00068 0.00269
Eu1 -0.01180 -0.02015 0.00128
Eu2 -0.01720 0.02261 0.00569
Eu3 0.00764 -0.00823 -0.00412
Eu4 0.01059 0.00856 -0.00549

Ba9 moved by 0.00470 0.00000 -0.01425
O1 -0.00106 0.00059 -0.01309
O2 -0.00250 -0.00089 -0.00177
O3 0.00222 -0.00098 -0.00812
O4 0.00266 0.00057 -0.00179
O5 0.00061 0.00029 0.00281
O6 0.00425 0.00194 -0.00857
O7 -0.00244 -0.00158 0.00587
O8 0.00035 -0.00020 -0.00908
O9 -0.00311 0.00186 0.00388
O10 -0.00075 0.00264 -0.00859
O11 0.00059 0.00003 0.00284
O12 0.00452 -0.00308 -0.01262
O13 -0.00163 -0.00108 -0.00112
O14 0.00041 -0.00050 0.00187
O15 -0.00265 0.00117 -0.00147
O16 -0.00025 0.00143 0.00280
O17 -0.01214 -0.00739 0.00060
O18 0.00959 -0.00219 0.00444
O19 -0.00686 0.00315 0.00024
O20 0.01063 -0.00334 0.00518
O21 0.00151 0.00284 0.00190
O22 0.00077 -0.00323 -0.00265
O23 -0.00233 -0.00389 0.00486
O24 -0.00004 -0.00205 -0.00021
O25 0.00245 0.00181 0.00219
O26 0.00307 -0.00750 -0.00352
O27 -0.00190 -0.00483 0.00275
O28 -0.00101 0.00903 -0.00404
O29 0.00407 0.00982 -0.00035
O30 -0.00275 0.00044 -0.00197
O31 -0.00307 -0.00027 -0.00200
O32 0.00239 -0.00888 -0.00025
Se1 0.01353 -0.01584 -0.00078
Se2 0.00145 0.00286 -0.00381
Se3 -0.00570 0.01479 -0.00033
Se4 -0.00945 -0.00218 -0.00290
Se5 -0.00118 -0.00053 0.00248
Se6 -0.01046 -0.00006 -0.00309
Se7 0.02307 0.01205 -0.00458
Se8 0.00032 0.00482 -0.00145
Ba1 0.00132 0.00149 0.00585
Ba2 -0.00214 0.00196 -0.02122
Ba3 0.00654 -0.00033 0.01025
Ba4 0.00056 0.00011 -0.00348
Ba5 -0.00326 0.00035 -0.00622
Ba6 -0.00339 -0.00344 -0.01928
Ba7 -0.00197 0.00131 0.00955
Ba8 0.00152 0.00101 -0.00530
Ba9 -0.02740 -0.00273 0.08203
Ba10 -0.00004 0.00072 -0.00178
Eu1 0.01441 0.02069 -0.00449
Eu2 0.01485 -0.02267 -0.00234
Eu3 -0.00749 0.00827 0.00482
Eu4 -0.01069 -0.00838 0.00503

Eu1 moved by 0.01500 0.00000 0.00002
O1 -0.01291 -0.00053 -0.00042
O2 0.01961 0.00051 0.00091
O3 0.01994 -0.00147 -0.00045
O4 -0.00944 -0.00089 0.00029
O5 -0.00286 -0.00037 -0.00179
O6 0.01499 0.00215 -0.00261
O7 0.00874 -0.00159 -0.00043
O8 -0.00251 0.00072 0.00071
O9 0.00017 0.00038 0.00053
O10 -0.00599 -0.00142 0.00190
O11 -0.00698 -0.00032 -0.00109
O12 0.00505 -0.00037 0.00037
O13 0.00126 0.00090 -0.00123
O14 0.00901 0.00030 -0.00613
O15 0.00730 0.00014 -0.00751
O16 0.00459 0.00092 -0.00208
O17 -0.00784 -0.00259 -0.00087
O18 0.00622 -0.00233 0.00301
O19 -0.00926 -0.00278 -0.00091
O20 0.00725 -0.00170 0.00307
O21 -0.00166 0.00259 -0.00063
O22 0.00295 -0.00075 0.00046
O23 0.00170 -0.00144 0.00171
O24 -0.00125 0.00307 0.00163
O25 -0.00062 0.00218 0.00043
O26 0.00273 -0.00454 -0.00007
O27 0.00102 -0.00603 0.00158
O28 -0.00316 0.00109 -0.00066
O29 -0.00035 0.00255 -0.00050
O30 0.00122 0.00324 0.00101
O31 0.04226 -0.01102 0.00410
O32 0.03169 -0.00923 0.00686
Se1 0.00916 0.00110 -0.00132
Se2 -0.00383 0.00132 -0.00005
Se3 -0.00300 0.00340 -0.00436
Se4 -0.00592 -0.00182 0.00142
Se5 -0.01360 -0.00078 -0.00568
Se6 -0.00648 -0.00080 0.00171
Se7 0.00840 -0.00243 -0.00063
Se8 -0.01098 0.00558 -0.00078
Ba1 0.00456 0.01231 0.01076
Ba2 0.00854 0.01408 0.01303
Ba3 0.00489 -0.01439 0.01350
Ba4 0.00584 -0.01345 0.01316
Ba5 -0.00053 -0.00075 -0.00374
Ba6 0.00106 -0.00070 -0.00049
Ba7 0.00663 -0.01822 -0.01499
Ba8 0.00565 -0.01868 -0.01600
Ba9 0.00836 0.01500 -0.01166
Ba10 0.00828 0.01661 -0.01354
Eu1 -0.22531 0.01207 0.01979
Eu2 -0.00923 0.00799 0.00215
Eu3 0.07834 0.01164 -0.00333
Eu4 0.00629 -0.00046 -0.00014

Eu1 moved by -0.01500 0.00000 -0.00002
O1 0.01077 0.00097 -0.00068
O2 -0.02034 -0.00196 0.00047
O3 -0.01922 -0.00059 -0.00098
O4 0.01158 0.00102 0.00080
O5 0.00248 -0.00126 -0.00172
O6 -0.00911 0.00038 0.00447
O7 -0.01301 0.00067 0.00205
O8 0.00275 -0.00019 0.00145
O9 -0.00588 0.00210 -0.00237
O10 0.00637 -0.00022 0.00149
O11 0.00674 0.00083 -0.00095
O12 -0.00087 -0.00053 -0.00187
O13 -0.00468 -0.00034 0.00275
O14 -0.00566 0.00025 0.00469
O15 -0.00965 0.00116 0.00723
O16 -0.00218 0.00040 0.00224
O17 -0.00685 -0.00234 -0.00276
O18 0.00850 -0.00261 0.00063
O19 -0.00662 -0.00197 -0.00331
O20 0.00860 -0.00304 0.00115
O21 0.00100 0.00270 -0.00129
O22 -0.00178 -0.00449 -0.00231
O23 -0.00286 -0.00387 0.00016
O24 0.00193 0.00220 0.00029
O25 0.00355 0.00156 0.00040
O26 -0.00082 -0.00289 -0.00089
O27 -0.00293 -0.00133 -0.00063
O28 0.00022 0.00267 -0.00017
O29 -0.00033 -0.00265 0.00040
O30 0.00098 -0.00248 0.00123
O31 -0.03521 0.00992 -0.00371
O32 -0.03998 0.01123 -0.00975
Se1 0.00648 -0.00110 -0.00175
Se2 0.00446 0.00209 0.00175
Se3 0.00415 0.00366 -0.00236
Se4 -0.00820 -0.00191 0.00049
Se5 0.01280 0.00415 0.00386
Se6 -0.00915 0.00083 0.00143
Se7 0.00570 -0.00129 -0.00137
Se8 0.00998 0.00144 0.00764
Ba1 -0.00674 -0.01037 -0.01040
Ba2 -0.00636 -0.01249 -0.01341
Ba3 -0.00707 0.01466 -0.01382
Ba4 -0.00367 0.01420 -0.01283
Ba5 -0.00131 -0.00073 0.00085
Ba6 0.00078 -0.00077 0.00337
Ba7 -0.00571 0.02093 0.01619
Ba8 -0.00657 0.02084 0.01481
Ba9 -0.00716 -0.01375 0.01081
Ba10 -0.00948 -0.01503 0.01435
Eu1 0.22750 -0.01204 -0.02273
Eu2 0.00671 -0.00770 0.00112
Eu3 -0.07820 -0.01151 0.00393
Eu4 -0.00641 0.00056 -0.00045

Eu1 moved by 0.00000 0.01500 0.00000
O1 -0.00322 0.00106 -0.00035
O2 0.00310 0.02905 0.00403
O3 0.00280 0.01880 0.00168
O4 -0.00121 -0.00068 0.00076
O5 -0.00014 -0.00367 -0.00303
O6 0.00474 0.01088 -0.00024
O7 -0.00287 0.00904 0.00153
O8 -0.00049 -0.00268 0.00197
O9 -0.00152 -0.00562 0.00107
O10 0.00087 0.00202 0.00018
O11 -0.00008 0.00313 0.00004
O12 0.00251 -0.00726 -0.00225
O13 -0.00076 -0.00240 0.00006
O14 0.00230 0.00322 -0.00096
O15 -0.00074 0.00405 -0.00032
O16 0.00119 -0.00199 -0.00018
O17 -0.00828 -0.00402 -0.00129
O18 0.00650 -0.00090 0.00254
O19 -0.00762 -0.00125 -0.00226
O20 0.00851 -0.00349 0.00184
O21 -0.00043 0.00489 -0.00260
O22 0.00115 0.00104 -0.00336
O23 -0.00038 -0.00529 -0.00168
O24 0.00034 0.00032 -0.00085
O25 0.00068 -0.00070 0.00216
O26 0.00133 -0.00634 0.00144
O27 -0.00084 -0.00062 0.00226
O28 -0.00219 0.00435 0.00123
O29 0.00079 -0.01097 0.00050
O30 0.00305 -0.01016 0.00164
O31 -0.00422 0.02013 -0.00061
O32 -0.00789 0.02118 -0.00268
Se1 0.00783 -0.00317 -0.00027
Se2 -0.00053 0.00580 0.00018
Se3 -0.00016 0.00717 -0.00215
Se4 -0.00614 -0.00509 0.00022
Se5 -0.00250 -0.00359 -0.00279
Se6 -0.00796 0.00323 0.00281
Se7 0.00790 0.00143 -0.00158
Se8 -0.00048 -0.00056 0.00392
Ba1 0.01310 0.00595 0.01315
Ba2 0.01652 0.00385 0.01384
Ba3 -0.01113 0.00522 -0.01000
Ba4 -0.00810 0.00615 -0.00941
Ba5 -0.00105 -0.00025 -0.00141
Ba6 0.00077 -0.00121 0.00143
Ba7 -0.01696 0.01099 0.01593
Ba8 -0.01729 0.01119 0.01393
Ba9 0.01774 0.00901 -0.01611
Ba10 0.01860 0.00624 -0.01724
Eu1 0.01326 -0.19262 -0.00508
Eu2 -0.00909 0.06754 -0.00180
Eu3 -0.01118 -0.00936 0.00079
Eu4 -0.00011 0.00696 -0.00061

Eu1 moved by 0.00000 -0.01500 0.00000
O1 0.00119 -0.00104 -0.00074
O2 -0.00301 -0.02516 -0.00231
O3 -0.00279 -0.02574 -0.00346
O4 0.00325 0.00120 0.00033
O5 -0.00023 0.00204 -0.00047
O6 0.00114 -0.00836 0.00176
O7 -0.00143 -0.00993 0.00026
O8 0.00074 0.00320 0.00018
O9 -0.00422 0.00810 -0.00271
O10 -0.00050 -0.00363 0.00345
O11 -0.00017 -0.00260 -0.00232
O12 0.00170 0.00637 0.00054
O13 -0.00272 0.00292 0.00147
O14 0.00110 -0.00270 -0.00062
O15 -0.00167 -0.00270 0.00023
O16 0.00130 0.00334 0.00033
O17 -0.00638 -0.00090 -0.00235
O18 0.00816 -0.00402 0.00108
O19 -0.00822 -0.00349 -0.00194
O20 0.00733 -0.00126 0.00237
O21 -0.00024 0.00033 0.00068
O22 0.00002 -0.00622 0.00145
O23 -0.00079 -0.00006 0.00360
O24 0.00032 0.00497 0.00277
O25 0.00222 0.00445 -0.00133
O26 0.00056 -0.00113 -0.00244
O27 -0.00105 -0.00669 -0.00128
O28 -0.00070 -0.00065 -0.00206
O29 -0.00107 0.01098 -0.00059
O30 -0.00126 0.01084 0.00058
O31 0.00488 -0.02009 0.00072
O32 0.00560 -0.02050 0.00041
Se1 0.00778 0.00323 -0.00293
Se2 0.00108 -0.00237 0.00140
Se3 0.00140 -0.00009 -0.00445
Se4 -0.00793 0.00142 0.00184
Se5 0.00187 0.00689 0.00094
Se6 -0.00767 -0.00323 0.00034
Se7 0.00620 -0.00515 -0.00043
Se8 -0.00066 0.00751 0.00298
Ba1 -0.01492 -0.00427 -0.01268
Ba2 -0.01470 -0.00190 -0.01430
Ba3 0.00912 -0.00452 0.00953
Ba4 0.01010 -0.00582 0.00987
Ba5 -0.00079 -0.00127 -0.00149
Ba6 0.00107 -0.00021 0.00147
Ba7 0.01747 -0.00871 -0.01479
Ba8 0.01678 -0.00860 -0.01507
Ba9 -0.01702 -0.00754 0.01542
Ba10 -0.01934 -0.00501 0.01793
Eu1 -0.01075 0.19250 0.00193
Eu2 0.00659 -0.06731 0.00507
Eu3 0.01129 0.00946 -0.00019
Eu4 -0.00001 -0.00685 0.00000

Eu1 moved by -0.00470 0.00000 0.01425
O1 0.00237 -0.00020 0.00444
O2 -0.00633 -0.00276 0.01718
O3 -0.00511 0.00183 0.01492
O4 0.00441 0.00087 0.00590
O5 0.00078 -0.00186 -0.00179
O6 -0.01461 -0.00223 0.03702
O7 -0.01404 0.00090 0.02899
O8 0.00113 0.00089 0.00116
O9 -0.00393 0.00193 0.00119
O10 0.00229 -0.00044 0.00278
O11 0.00199 0.00028 -0.00059
O12 0.00104 -0.00095 0.00111
O13 -0.00356 -0.00006 0.00123
O14 -0.01120 0.00025 -0.00289
O15 -0.01402 0.00026 -0.00278
O16 -0.00045 0.00044 0.00059
O17 -0.00717 -0.00233 -0.00377
O18 0.01086 -0.00227 -0.00308
O19 -0.00431 -0.00256 -0.00709
O20 0.00788 -0.00257 0.00014
O21 -0.00032 0.00177 -0.00257
O22 0.00132 -0.01547 -0.00720
O23 -0.00079 -0.00697 -0.00163
O24 0.00071 0.00217 -0.00087
O25 0.00188 0.00238 -0.00137
O26 0.00084 0.00064 -0.00311
O27 -0.00051 0.00885 -0.00605
O28 -0.00136 0.00281 -0.00168
O29 0.00025 -0.00113 0.00485
O30 0.00076 -0.00112 0.00593
O31 -0.01314 0.00353 0.01211
O32 -0.00779 0.00228 0.01128
Se1 0.00828 -0.00086 0.00057
Se2 0.00169 0.00213 0.00051
Se3 0.00213 0.00313 -0.00352
Se4 -0.00640 -0.00105 0.00326
Se5 0.01523 0.01417 0.03750
Se6 -0.00737 -0.00003 0.00357
Se7 0.00732 -0.00171 0.00080
Se8 0.01509 -0.00723 0.04047
Ba1 0.00675 0.00684 -0.00442
Ba2 0.00969 0.00803 -0.00389
Ba3 0.00648 -0.00534 -0.00509
Ba4 0.00802 -0.00465 -0.00469
Ba5 -0.00545 -0.00064 0.00773
Ba6 -0.00226 -0.00079 0.01011
Ba7 -0.01501 0.02035 0.00401
Ba8 -0.01501 0.02066 0.00382
Ba9 -0.01398 -0.01648 0.00195
Ba10 -0.01723 -0.01739 0.00428
Eu1 0.09268 -0.00672 -0.18559
Eu2 0.00174 0.00092 -0.00525
Eu3 -0.01997 -0.00273 -0.00560
Eu4 -0.00230 0.00022 -0.00490

Eu1 moved by 0.00470 0.00000 -0.01425
O1 -0.00446 0.00043 -0.00553
O2 0.00546 0.00064 -0.01579
O3 0.00597 -0.00301 -0.01622
O4 -0.00232 -0.00055 -0.00481
O5 -0.00117 0.00022 -0.00176
O6 0.01911 0.00440 -0.03049
O7 0.01072 -0.00194 -0.03206
O8 -0.00088 -0.00037 0.00104
O9 -0.00179 0.00055 -0.00301
O10 -0.00189 -0.00120 0.00084
O11 -0.00225 0.00024 -0.00168
O12 0.00316 0.00006 -0.00262
O13 0.00007 0.00059 0.00035
O14 0.01480 0.00028 0.00144
O15 0.01141 0.00105 0.00256
O16 0.00293 0.00089 -0.00048
O17 -0.00749 -0.00259 0.00015
O18 0.00374 -0.00266 0.00671
O19 -0.01146 -0.00218 0.00288
O20 0.00794 -0.00218 0.00405
O21 -0.00036 0.00351 0.00062
O22 -0.00019 0.01006 0.00524
O23 -0.00036 0.00173 0.00350
O24 -0.00003 0.00309 0.00282
O25 0.00102 0.00136 0.00217
O26 0.00104 -0.00798 0.00213
O27 -0.00136 -0.01635 0.00711
O28 -0.00154 0.00095 0.00089
O29 -0.00074 0.00110 -0.00490
O30 0.00126 0.00182 -0.00374
O31 0.01352 -0.00350 -0.01181
O32 0.00610 -0.00174 -0.01353
Se1 0.00731 0.00086 -0.00379
Se2 -0.00113 0.00127 0.00122
Se3 -0.00091 0.00391 -0.00324
Se4 -0.00766 -0.00268 -0.00118
Se5 -0.01567 -0.01066 -0.03818
Se6 -0.00824 0.00005 -0.00039
Se7 0.00676 -0.00201 -0.00285
Se8 -0.01639 0.01434 -0.03478
Ba1 -0.00880 -0.00508 0.00454
Ba2 -0.00765 -0.00622 0.00379
Ba3 -0.00861 0.00588 0.00440
Ba4 -0.00589 0.00513 0.00536
Ba5 0.00361 -0.00080 -0.01062
Ba6 0.00410 -0.00071 -0.00722
Ba7 0.01566 -0.01769 -0.00314
Ba8 0.01439 -0.01844 -0.00470
Ba9 0.01485 0.01766 -0.00295
Ba10 0.01636 0.01899 -0.00325
Eu1 -0.09005 0.00744 0.18187
Eu2 -0.00425 -0.00069 0.00852
Eu3 0.02009 0.00282 0.00620
Eu4 0.00218 -0.00011 0.00430

Eu3 moved by 0.01500 0.00000 0.00002
O1 0.01852 -0.00342 -0.00080
O2 -0.01238 0.00065 0.00041
O3 -0.01016 0.00075 -0.00116
O4 0.01939 -0.00122 -0.00004
O5 0.00246 -0.00086 -0.00145
O6 -0.00377 0.00132 -0.00503
O7 -0.00931 0.00037 -0.00465
O8 0.00265 0.00006 0.00138
O9 -0.00611 0.00156 -0.00275
O10 0.00969 0.00005 0.00328
O11 0.00907 0.00115 0.00082
O12 -0.00114 -0.00115 -0.00273
O13 -0.00481 -0.00024 0.00297
O14 -0.00295 0.00029 0.00365
O15 -0.00658 0.00137 0.00477
O16 -0.00232 0.00050 0.00241
O17 -0.00699 -0.00242 -0.00259
O18 0.00764 -0.00251 0.00164
O19 -0.00744 -0.00202 -0.00218
O20 0.00855 -0.00308 0.00128
O21 0.00088 0.00229 -0.00124
O22 -0.00180 -0.00180 -0.00175
O23 -0.00299 -0.00343 0.00020
O24 0.00197 0.00206 0.00038
O25 0.00353 0.00167 0.00065
O26 -0.00088 -0.00364 -0.00067
O27 -0.00300 -0.00382 0.00017
O28 0.00013 0.00314 -0.00009
O29 0.00004 -0.00308 -0.00007
O30 0.00101 -0.00267 0.00076
O31 0.03947 0.01025 -0.00263
O32 0.04619 0.01109 -0.00868
Se1 0.00766 -0.00119 -0.00158
Se2 0.00471 0.00235 0.00224
Se3 0.00456 0.00381 -0.00174
Se4 -0.00688 -0.00163 0.00098
Se5 0.00676 0.00128 0.00108
Se6 -0.00931 0.00092 0.00120
Se7 0.00563 -0.00120 -0.00160
Se8 0.00570 0.00336 0.00492
Ba1 0.00467 -0.01285 -0.01225
Ba2 0.00657 -0.01404 -0.01381
Ba3 0.00122 0.01758 -0.01572
Ba4 0.00359 0.01843 -0.01644
Ba5 -0.00033 -0.00074 -0.00012
Ba6 0.00167 -0.00076 0.00259
Ba7 0.00914 0.02096 0.01760
Ba8 0.00585 0.01888 0.01368
Ba9 0.00690 -0.01134 0.00969
Ba10 0.00955 -0.01463 0.01488
Eu1 0.07951 -0.01111 0.00308
Eu2 0.00510 0.00019 0.00138
Eu3 -0.23322 -0.01593 0.00395
Eu4 -0.00759 -0.00556 -0.00024

Eu3 moved by -0.01500 0.00000 -0.00002
O1 -0.02058 0.00357 -0.00035
O2 0.01154 -0.00254 0.00096
O3 0.01102 -0.00228 -0.00022
O4 -0.01734 0.00176 0.00114
O5 -0.00283 -0.00077 -0.00216
O6 0.00947 0.00117 0.00661
O7 0.00513 -0.00128 0.00640
O8 -0.00241 0.00046 0.00086
O9 0.00039 0.00093 0.00103
O10 -0.00937 -0.00170 0.00023
O11 -0.00925 -0.00064 -0.00289
O12 0.00533 0.00023 0.00112
O13 0.00136 0.00079 -0.00145
O14 0.00644 0.00026 -0.00512
O15 0.00410 -0.00005 -0.00499
O16 0.00477 0.00083 -0.00225
O17 -0.00765 -0.00251 -0.00103
O18 0.00694 -0.00241 0.00195
O19 -0.00828 -0.00271 -0.00197
O20 0.00726 -0.00166 0.00293
O21 -0.00158 0.00289 -0.00073
O22 0.00297 -0.00353 -0.00015
O23 0.00183 -0.00189 0.00170
O24 -0.00129 0.00323 0.00156
O25 -0.00061 0.00208 0.00016
O26 0.00280 -0.00379 -0.00031
O27 0.00108 -0.00363 0.00083
O28 -0.00304 0.00050 -0.00068
O29 -0.00024 0.00298 0.00000
O30 0.00072 0.00343 0.00145
O31 -0.04578 -0.01166 0.00300
O32 -0.04132 -0.00923 0.00574
Se1 0.00790 0.00127 -0.00188
Se2 -0.00413 0.00108 -0.00060
Se3 -0.00336 0.00328 -0.00493
Se4 -0.00715 -0.00204 0.00127
Se5 -0.00735 0.00218 -0.00264
Se6 -0.00630 -0.00089 0.00200
Se7 0.00845 -0.00251 -0.00046
Se8 -0.00691 0.00374 0.00165
Ba1 -0.00650 0.01478 0.01261
Ba2 -0.00475 0.01565 0.01344
Ba3 -0.00315 -0.01730 0.01537
Ba4 -0.00164 -0.01768 0.01677
Ba5 -0.00151 -0.00076 -0.00277
Ba6 0.00017 -0.00069 0.00029
Ba7 -0.00850 -0.01824 -0.01636
Ba8 -0.00651 -0.01670 -0.01488
Ba9 -0.00609 0.01260 -0.01052
Ba10 -0.01038 0.01621 -0.01409
Eu1 -0.07700 0.01135 -0.00634
Eu2 -0.00761 0.00008 0.00190
Eu3 0.23326 0.01608 -0.00283
Eu4 0.00746 0.00565 -0.00036

Eu3 moved by 0.00000 0.01500 0.00000
O1 -0.00412 0.03828 -0.00153
O2 0.00178 -0.00006 0.00090
O3 0.00282 -0.00132 -0.00050
O4 -0.00185 0.02631 -0.00048
O5 -0.00038 -0.00712 -0.00508
O6 0.00301 0.00441 0.00170
O7 -0.00256 0.00267 -0.00092
O8 -0.00034 -0.00614 0.00393
O9 -0.00213 -0.00195 -0.00005
O10 0.00085 0.00845 0.00580
O11 -0.00082 0.00897 -0.00350
O12 0.00224 -0.00371 -0.00123
O13 -0.00095 -0.00337 0.00033
O14 0.00212 0.00364 -0.00117
O15 -0.00144 0.00402 0.00064
O16 0.00112 -0.00287 -0.00003
O17 -0.00810 -0.00382 -0.00108
O18 0.00714 -0.00126 0.00286
O19 -0.00841 -0.00142 -0.00290
O20 0.00839 -0.00345 0.00173
O21 -0.00027 0.00675 -0.00182
O22 0.00040 -0.00067 -0.00250
O23 -0.00056 -0.00457 -0.00093
O24 0.00044 -0.00050 -0.00040
O25 0.00123 -0.00152 0.00226
O26 0.00154 -0.00565 0.00150
O27 -0.00025 -0.00175 0.00212
O28 -0.00163 0.00706 0.00131
O29 -0.00247 -0.01090 -0.00015
O30 -0.00017 -0.01071 0.00099
O31 0.00726 0.02032 -0.00064
O32 0.00525 0.02033 -0.00273
Se1 0.00812 -0.00439 0.00274
Se2 0.00010 0.00447 -0.00004
Se3 -0.00031 0.00637 -0.00294
Se4 -0.00648 -0.00501 -0.00227
Se5 0.00006 -0.00116 -0.00219
Se6 -0.00793 0.00379 0.00329
Se7 0.00751 0.00161 -0.00257
Se8 -0.00133 0.00061 0.00428
Ba1 -0.01676 0.00749 0.01566
Ba2 -0.01556 0.00623 0.01739
Ba3 0.01221 0.00912 -0.01676
Ba4 0.01487 0.00955 -0.01570
Ba5 -0.00099 0.00014 -0.00169
Ba6 0.00086 -0.00158 0.00115
Ba7 0.01718 0.00982 0.01400
Ba8 0.01388 0.00999 0.01228
Ba9 -0.01641 0.00779 -0.01467
Ba10 -0.01987 0.00493 -0.01490
Eu1 0.01282 -0.00927 -0.00075
Eu2 -0.00074 0.00702 0.00163
Eu3 -0.01596 -0.21365 0.00266
Eu4 0.00555 0.06767 0.00097

Eu3 moved by 0.00000 -0.01500 0.00000
O1 0.00289 -0.04453 0.00054
O2 -0.00253 -0.00138 0.00049
O3 -0.00207 -0.00065 -0.00089
O4 0.00325 -0.02079 0.00143
O5 0.00002 0.00549 0.00170
O6 0.00272 -0.00193 0.00014
O7 -0.00164 -0.00356 0.00241
O8 0.00059 0.00667 -0.00190
O9 -0.00360 0.00443 -0.00170
O10 -0.00053 -0.01015 -0.00239
O11 0.00059 -0.00847 0.00145
O12 0.00196 0.00283 -0.00037
O13 -0.00250 0.00389 0.00120
O14 0.00134 -0.00311 -0.00039
O15 -0.00103 -0.00267 -0.00076
O16 0.00134 0.00422 0.00018
O17 -0.00659 -0.00111 -0.00256
O18 0.00746 -0.00365 0.00073
O19 -0.00736 -0.00331 -0.00125
O20 0.00748 -0.00130 0.00249
O21 -0.00041 -0.00159 -0.00011
O22 0.00076 -0.00457 0.00060
O23 -0.00062 -0.00075 0.00283
O24 0.00021 0.00582 0.00231
O25 0.00169 0.00531 -0.00142
O26 0.00036 -0.00180 -0.00250
O27 -0.00164 -0.00561 -0.00113
O28 -0.00128 -0.00343 -0.00214
O29 0.00185 0.01089 0.00007
O30 0.00230 0.01139 0.00122
O31 -0.00711 -0.02036 0.00072
O32 -0.00698 -0.01971 0.00049
Se1 0.00747 0.00450 -0.00611
Se2 0.00050 -0.00105 0.00169
Se3 0.00150 0.00070 -0.00373
Se4 -0.00757 0.00137 0.00450
Se5 -0.00066 0.00452 0.00050
Se6 -0.00772 -0.00379 -0.00023
Se7 0.00661 -0.00535 0.00064
Se8 0.00015 0.00641 0.00245
Ba1 0.01450 -0.00583 -0.01516
Ba2 0.01781 -0.00430 -0.01788
Ba3 -0.01452 -0.00844 0.01639
Ba4 -0.01255 -0.00923 0.01606
Ba5 -0.00085 -0.00167 -0.00121
Ba6 0.00098 0.00017 0.00175
Ba7 -0.01621 -0.00758 -0.01290
Ba8 -0.01485 -0.00739 -0.01337
Ba9 0.01769 -0.00632 0.01395
Ba10 0.01861 -0.00373 0.01563
Eu1 -0.01032 0.00955 -0.00254
Eu2 -0.00176 -0.00678 0.00164
Eu3 0.01593 0.21521 -0.00199
Eu4 -0.00566 -0.06751 -0.00157

Eu3 moved by -0.00470 0.00000 0.01425
O1 -0.00751 0.00261 0.01409
O2 0.00334 -0.00092 0.00613
O3 0.00396 -0.00193 0.00431
O4 -0.00496 -0.00150 0.01335
O5 -0.00119 -0.00148 0.00055
O6 0.00343 0.00139 0.00424
O7 -0.00092 -0.00106 0.00366
O8 -0.00090 0.00101 0.00320
O9 -0.00294 0.00183 0.00005
O10 0.00166 0.00300 0.03487
O11 0.00029 -0.00082 0.02144
O12 0.00213 -0.00049 0.00021
O13 0.00088 0.00043 -0.00160
O14 0.00861 0.00043 -0.00465
O15 0.00593 0.00030 -0.00391
O16 0.00394 0.00060 -0.00230
O17 -0.00996 -0.00254 -0.00345
O18 -0.00542 -0.00056 -0.00715
O19 -0.02103 -0.00386 -0.01157
O20 0.00517 -0.00213 0.00043
O21 -0.00394 -0.00831 -0.00701
O22 0.00164 -0.00424 -0.00237
O23 0.00060 -0.00215 -0.00052
O24 -0.00084 -0.00159 -0.00125
O25 0.00031 0.00635 -0.00195
O26 0.00222 -0.00398 -0.00214
O27 0.00020 -0.00250 -0.00132
O28 -0.00453 0.01269 -0.00647
O29 -0.00038 0.00126 0.00486
O30 0.00136 0.00157 0.00601
O31 -0.01242 -0.00359 0.01375
O32 -0.01943 -0.00424 0.01507
Se1 0.01575 -0.00766 0.03989
Se2 -0.00242 0.00114 0.00223
Se3 -0.00205 0.00386 -0.00209
Se4 0.00111 0.00550 0.03972
Se5 -0.00433 0.00252 0.00112
Se6 -0.00586 -0.00118 0.00226
Se7 0.00890 -0.00119 -0.00043
Se8 -0.00438 0.00288 0.00552
Ba1 -0.01420 0.01731 0.00434
Ba2 -0.01212 0.01769 0.00559
Ba3 -0.01286 -0.01886 0.00668
Ba4 -0.01148 -0.02012 0.00835
Ba5 0.00200 -0.00064 0.00600
Ba6 0.00614 -0.00080 0.01013
Ba7 0.01119 0.00770 -0.00689
Ba8 0.00759 0.00583 -0.00628
Ba9 0.00829 -0.00454 -0.00493
Ba10 0.01048 -0.00686 -0.00460
Eu1 -0.02666 0.00410 -0.01015
Eu2 -0.00309 0.00040 -0.00283
Eu3 0.07632 0.00666 -0.17510
Eu4 0.00237 0.00065 -0.00705

Eu3 moved by 0.00470 0.00000 -0.01425
O1 0.00540 -0.00189 -0.01515
O2 -0.00416 -0.00074 -0.00474
O3 -0.00314 0.00018 -0.00570
O4 0.00711 0.00115 -0.01220
O5 0.00084 -0.00016 -0.00416
O6 0.00231 0.00111 -0.00242
O7 -0.00330 0.00016 -0.00215
O8 0.00114 -0.00050 -0.00094
O9 -0.00281 0.00066 -0.00183
O10 -0.00096 -0.00404 -0.02687
O11 -0.00084 0.00172 -0.02772
O12 0.00209 -0.00041 -0.00177
O13 -0.00432 0.00010 0.00314
O14 -0.00523 0.00011 0.00312
O15 -0.00831 0.00102 0.00375
O16 -0.00150 0.00073 0.00245
O17 -0.00470 -0.00238 -0.00016
O18 0.02009 -0.00438 0.01079
O19 0.00520 -0.00088 0.00735
O20 0.01066 -0.00261 0.00377
O21 0.00329 0.01363 0.00516
O22 -0.00047 -0.00108 0.00051
O23 -0.00178 -0.00316 0.00238
O24 0.00150 0.00681 0.00319
O25 0.00261 -0.00266 0.00276
O26 -0.00031 -0.00344 0.00119
O27 -0.00211 -0.00493 0.00228
O28 0.00160 -0.00889 0.00557
O29 -0.00001 -0.00131 -0.00496
O30 0.00055 -0.00088 -0.00377
O31 0.01256 0.00361 -0.01390
O32 0.01798 0.00502 -0.01697
Se1 -0.00009 0.00772 -0.04226
Se2 0.00303 0.00228 -0.00054
Se3 0.00322 0.00321 -0.00463
Se4 -0.01524 -0.00917 -0.03847
Se5 0.00370 0.00090 -0.00283
Se6 -0.00976 0.00121 0.00096
Se7 0.00520 -0.00250 -0.00164
Se8 0.00322 0.00419 0.00122
Ba1 0.01205 -0.01534 -0.00411
Ba2 0.01422 -0.01608 -0.00579
Ba3 0.01067 0.01915 -0.00726
Ba4 0.01374 0.02089 -0.00782
Ba5 -0.00384 -0.00082 -0.00889
Ba6 -0.00430 -0.00070 -0.00724
Ba7 -0.01045 -0.00530 0.00769
Ba8 -0.00830 -0.00333 0.00547
Ba9 -0.00734 0.00597 0.00386
Ba10 -0.01146 0.00822 0.00569
Eu1 0.02923 -0.00386 0.00687
Eu2 0.00058 -0.00014 0.00611
Eu3 -0.07660 -0.00774 0.17516
Eu4 -0.00247 -0.00045 0.00645
```

### The stretched cell

Its vectors, as rows in Å, are:

```
 8.8903   0.0000   0.0009
 0.0000   9.1753   0.0000
-3.8441   0.0000  11.7305
```

It returned this stress in GPa, positive in tension:

```
0.5253  0.0000  0.0022
0.0000  0.5323  0.0000
0.0022  0.0000  0.5228
```

So its pressure is -0.5269 GPa from the relaxed cell's 0.0001, at a volume +1.20% from it. The largest force left on an atom is 8.3 meV/Å. Its displaced cells returned these forces in eV/Å, with the shifts in Å:

```
at rest
O1 -0.00107 0.00013 -0.00023
O2 0.00031 -0.00096 0.00014
O3 -0.00031 -0.00096 -0.00014
O4 0.00107 0.00013 0.00023
O5 0.00005 -0.00050 -0.00187
O6 0.00223 0.00072 0.00043
O7 -0.00148 -0.00050 0.00121
O8 -0.00009 0.00046 0.00119
O9 -0.00223 0.00072 -0.00043
O10 -0.00005 -0.00050 0.00187
O11 0.00009 0.00046 -0.00119
O12 0.00148 -0.00050 -0.00121
O13 -0.00178 0.00028 0.00095
O14 0.00178 0.00028 -0.00095
O15 -0.00122 0.00068 0.00002
O16 0.00122 0.00068 -0.00002
O17 -0.00729 -0.00249 -0.00199
O18 0.00729 -0.00249 0.00199
O19 -0.00771 -0.00216 -0.00233
O20 0.00771 -0.00216 0.00233
O21 -0.00026 0.00257 -0.00098
O22 0.00063 -0.00265 -0.00087
O23 -0.00063 -0.00265 0.00087
O24 0.00026 0.00257 0.00098
O25 0.00145 0.00183 0.00034
O26 0.00105 -0.00368 -0.00044
O27 -0.00105 -0.00368 0.00044
O28 -0.00145 0.00183 -0.00034
O29 -0.00002 0.00027 0.00085
O30 0.00087 0.00005 0.00019
O31 0.00002 0.00027 -0.00085
O32 -0.00087 0.00005 -0.00019
Se1 0.00774 -0.00025 -0.00092
Se2 -0.00005 0.00195 0.00080
Se3 0.00092 0.00376 -0.00327
Se4 -0.00711 -0.00184 0.00036
Se5 0.00005 0.00195 -0.00080
Se6 -0.00774 -0.00025 0.00092
Se7 0.00711 -0.00184 -0.00036
Se8 -0.00092 0.00376 0.00327
Ba1 -0.00100 0.00078 0.00005
Ba2 0.00100 0.00078 -0.00005
Ba3 -0.00104 0.00021 -0.00012
Ba4 0.00104 0.00021 0.00012
Ba5 -0.00085 -0.00069 -0.00143
Ba6 0.00085 -0.00069 0.00143
Ba7 0.00049 0.00114 0.00055
Ba8 -0.00049 0.00114 -0.00055
Ba9 0.00082 0.00065 -0.00086
Ba10 -0.00082 0.00065 0.00086
Eu1 0.00143 0.00041 -0.00148
Eu2 -0.00143 0.00041 0.00148
Eu3 0.00004 -0.00012 0.00024
Eu4 -0.00004 -0.00012 -0.00024

O1 moved by 0.01500 0.00000 0.00000
O1 -0.06024 0.00188 -0.00049
O2 0.00286 -0.00127 0.00009
O3 0.01054 -0.00110 -0.00062
O4 0.00259 0.00005 0.00038
O5 -0.00272 0.00009 0.00210
O6 0.00530 0.00334 0.00188
O7 0.00093 -0.00106 0.00313
O8 -0.00349 0.00029 -0.00175
O9 -0.00017 0.00096 0.00145
O10 -0.00205 -0.00071 -0.00106
O11 -0.00174 -0.00037 0.00192
O12 0.00413 -0.00268 -0.00041
O13 0.00065 0.00109 -0.00073
O14 0.00430 0.00327 -0.00284
O15 0.00114 -0.00047 -0.00150
O16 0.00351 -0.00203 -0.00172
O17 -0.00884 -0.00378 -0.00108
O18 0.00766 -0.00245 0.00252
O19 -0.00836 -0.00196 -0.00228
O20 0.00813 -0.00202 0.00302
O21 -0.00186 0.00311 -0.00059
O22 0.00133 -0.00265 -0.00063
O23 0.00315 -0.00260 0.00127
O24 -0.00012 0.00246 0.00062
O25 0.00115 0.00232 0.00073
O26 0.00563 -0.00522 0.00147
O27 -0.00015 -0.00321 0.00072
O28 -0.00413 0.00263 -0.00005
O29 -0.00085 -0.00800 0.00059
O30 0.01307 0.01119 -0.00050
O31 0.01482 -0.01203 -0.00103
O32 -0.00144 0.00989 -0.00024
Se1 0.00888 -0.00101 0.00059
Se2 -0.00355 0.00239 0.00012
Se3 -0.00241 0.00558 -0.00399
Se4 -0.00658 -0.00279 -0.00093
Se5 -0.00327 0.00154 -0.00225
Se6 -0.00741 -0.00043 -0.00060
Se7 0.00881 -0.00133 0.00115
Se8 -0.00468 0.00311 0.00248
Ba1 -0.00139 0.00096 0.00215
Ba2 0.00750 0.00081 0.00012
Ba3 -0.00550 -0.00020 0.01163
Ba4 0.00218 0.00019 0.00043
Ba5 -0.00120 -0.00052 -0.00183
Ba6 0.00055 -0.00093 -0.00033
Ba7 0.00115 0.00131 -0.00003
Ba8 -0.00944 0.00024 -0.01116
Ba9 0.00649 0.00152 0.00018
Ba10 -0.00158 0.00102 -0.00104
Eu1 -0.01021 -0.00176 -0.00181
Eu2 -0.01181 0.00261 0.00150
Eu3 0.02004 -0.00285 -0.00019
Eu4 0.01872 0.00172 -0.00059

O1 moved by -0.01500 0.00000 0.00000
O1 0.05754 -0.00159 0.00004
O2 -0.00227 -0.00065 0.00022
O3 -0.01103 -0.00083 0.00029
O4 -0.00043 0.00020 -0.00007
O5 0.00283 -0.00107 -0.00573
O6 -0.00081 -0.00185 -0.00100
O7 -0.00390 0.00007 -0.00071
O8 0.00330 0.00064 0.00402
O9 -0.00429 0.00048 -0.00232
O10 0.00195 -0.00031 0.00470
O11 0.00193 0.00127 -0.00422
O12 -0.00115 0.00165 -0.00201
O13 -0.00419 -0.00055 0.00261
O14 -0.00074 -0.00267 0.00094
O15 -0.00358 0.00184 0.00153
O16 -0.00106 0.00335 0.00169
O17 -0.00578 -0.00123 -0.00288
O18 0.00694 -0.00253 0.00146
O19 -0.00706 -0.00235 -0.00238
O20 0.00731 -0.00230 0.00164
O21 0.00135 0.00205 -0.00137
O22 -0.00007 -0.00263 -0.00112
O23 -0.00441 -0.00272 0.00046
O24 0.00063 0.00269 0.00132
O25 0.00174 0.00135 -0.00004
O26 -0.00351 -0.00216 -0.00231
O27 -0.00194 -0.00413 0.00016
O28 0.00122 0.00105 -0.00063
O29 0.00063 0.00846 0.00107
O30 -0.01126 -0.01132 0.00092
O31 -0.01471 0.01285 -0.00063
O32 -0.00049 -0.00969 -0.00018
Se1 0.00661 0.00049 -0.00237
Se2 0.00344 0.00153 0.00147
Se3 0.00422 0.00197 -0.00254
Se4 -0.00766 -0.00091 0.00161
Se5 0.00336 0.00233 0.00065
Se6 -0.00807 -0.00005 0.00238
Se7 0.00545 -0.00233 -0.00182
Se8 0.00284 0.00438 0.00405
Ba1 -0.00065 0.00060 -0.00201
Ba2 -0.00509 0.00075 -0.00070
Ba3 0.00324 0.00062 -0.01177
Ba4 -0.00009 0.00024 -0.00023
Ba5 -0.00051 -0.00086 -0.00102
Ba6 0.00116 -0.00046 0.00317
Ba7 -0.00016 0.00098 0.00115
Ba8 0.00832 0.00205 0.01003
Ba9 -0.00436 -0.00025 -0.00135
Ba10 -0.00006 0.00028 0.00272
Eu1 0.01306 0.00251 -0.00115
Eu2 0.00896 -0.00173 0.00146
Eu3 -0.01991 0.00245 0.00066
Eu4 -0.01877 -0.00184 0.00014

O1 moved by 0.00000 0.01500 0.00000
O1 0.00152 -0.16579 0.00054
O2 0.00046 0.00999 0.00031
O3 -0.00078 -0.01208 0.00015
O4 0.00108 0.05359 -0.00014
O5 0.00076 0.00199 0.01407
O6 0.00184 -0.00001 0.00295
O7 -0.00122 -0.00091 -0.00128
O8 0.00009 0.00356 -0.01499
O9 -0.00241 0.00076 0.00148
O10 -0.00034 0.00361 0.01527
O11 -0.00049 0.00405 -0.01399
O12 0.00182 -0.00042 -0.00324
O13 -0.00178 0.00007 0.00074
O14 0.00175 -0.00023 -0.00128
O15 -0.00142 0.00068 0.00050
O16 0.00111 -0.00001 0.00022
O17 -0.00933 -0.00297 -0.00324
O18 0.00547 -0.00205 0.00069
O19 -0.00575 -0.00179 -0.00109
O20 0.00977 -0.00258 0.00366
O21 -0.00100 -0.00072 -0.00140
O22 0.00049 -0.00130 -0.00081
O23 -0.00054 -0.00382 0.00079
O24 -0.00056 0.00686 0.00019
O25 0.00179 0.00598 0.00082
O26 0.00078 -0.00462 -0.00079
O27 -0.00100 -0.00230 0.00023
O28 -0.00084 -0.00172 -0.00005
O29 -0.02173 0.01326 0.00160
O30 0.02507 -0.00006 -0.00202
O31 -0.02734 -0.00152 -0.00014
O32 0.02344 0.01304 -0.00296
Se1 0.00625 0.00225 -0.00777
Se2 -0.00044 0.00302 0.00035
Se3 0.00119 0.00440 -0.00267
Se4 -0.00553 0.00047 0.00687
Se5 -0.00003 0.00086 -0.00141
Se6 -0.00895 -0.00253 -0.00620
Se7 0.00891 -0.00390 0.00693
Se8 -0.00045 0.00271 0.00424
Ba1 -0.00093 -0.00541 -0.00020
Ba2 0.00198 0.01353 -0.00024
Ba3 -0.00177 0.01311 0.00025
Ba4 0.00102 -0.00878 0.00079
Ba5 -0.00081 -0.00322 -0.00130
Ba6 0.00082 0.00187 0.00171
Ba7 -0.00008 -0.00772 -0.00010
Ba8 -0.00161 0.01289 -0.00059
Ba9 0.00241 0.01192 -0.00060
Ba10 -0.00034 -0.00514 0.00146
Eu1 0.00071 0.00141 -0.00202
Eu2 -0.00048 -0.00049 0.00108
Eu3 -0.00300 0.03924 0.00144
Eu4 0.00041 0.01709 0.00117

O1 moved by 0.00000 -0.01500 0.00000
O1 -0.00195 0.16498 -0.00069
O2 0.00016 -0.01189 0.00004
O3 0.00001 0.01015 -0.00051
O4 0.00093 -0.05335 0.00044
O5 -0.00066 -0.00287 -0.01801
O6 0.00260 0.00140 -0.00206
O7 -0.00175 -0.00014 0.00366
O8 -0.00025 -0.00253 0.01761
O9 -0.00208 0.00075 -0.00242
O10 0.00024 -0.00467 -0.01127
O11 0.00067 -0.00321 0.01137
O12 0.00114 -0.00051 0.00087
O13 -0.00180 0.00054 0.00116
O14 0.00178 0.00071 -0.00059
O15 -0.00104 0.00063 -0.00047
O16 0.00133 0.00145 -0.00025
O17 -0.00520 -0.00198 -0.00073
O18 0.00909 -0.00295 0.00326
O19 -0.00965 -0.00255 -0.00354
O20 0.00561 -0.00172 0.00097
O21 0.00049 0.00578 -0.00052
O22 0.00077 -0.00402 -0.00093
O23 -0.00074 -0.00141 0.00102
O24 0.00108 -0.00171 0.00179
O25 0.00110 -0.00231 -0.00016
O26 0.00127 -0.00266 -0.00016
O27 -0.00110 -0.00507 0.00064
O28 -0.00203 0.00528 -0.00069
O29 0.02211 -0.01284 0.00011
O30 -0.02371 0.00049 0.00246
O31 0.02696 0.00171 -0.00156
O32 -0.02468 -0.01284 0.00251
Se1 0.00922 -0.00262 0.00587
Se2 0.00036 0.00078 0.00126
Se3 0.00066 0.00301 -0.00386
Se4 -0.00870 -0.00403 -0.00608
Se5 0.00013 0.00307 -0.00016
Se6 -0.00652 0.00201 0.00807
Se7 0.00528 0.00020 -0.00769
Se8 -0.00134 0.00484 0.00228
Ba1 -0.00100 0.00696 0.00021
Ba2 0.00020 -0.01198 -0.00004
Ba3 -0.00049 -0.01269 -0.00038
Ba4 0.00100 0.00920 -0.00042
Ba5 -0.00089 0.00183 -0.00155
Ba6 0.00089 -0.00324 0.00116
Ba7 0.00097 0.01000 0.00107
Ba8 0.00045 -0.01063 -0.00059
Ba9 -0.00061 -0.01069 -0.00095
Ba10 -0.00117 0.00644 0.00034
Eu1 0.00214 -0.00045 -0.00094
Eu2 -0.00238 0.00115 0.00187
Eu3 0.00223 -0.03343 -0.00099
Eu4 -0.00114 -0.02226 -0.00179

O1 moved by -0.00467 0.00000 0.01425
O1 0.01651 0.00031 -0.04705
O2 -0.00058 -0.00098 -0.00195
O3 -0.00389 -0.00060 -0.00948
O4 0.00084 0.00044 0.00060
O5 0.00222 0.00653 0.00619
O6 0.00325 0.00271 -0.00013
O7 -0.00224 -0.00154 -0.00027
O8 -0.00020 -0.00707 0.01108
O9 -0.00296 0.00179 -0.00277
O10 0.00009 0.00525 0.00416
O11 0.00154 -0.00454 0.00023
O12 0.00226 -0.00253 -0.00257
O13 -0.00266 -0.00166 0.00200
O14 -0.00153 -0.00401 0.00191
O15 -0.00278 0.00245 0.00132
O16 -0.00133 0.00485 0.00227
O17 -0.00535 -0.00270 0.00074
O18 0.00956 -0.00333 0.00365
O19 -0.00518 -0.00126 -0.00026
O20 0.00991 -0.00226 0.00468
O21 0.00174 0.00098 0.00231
O22 -0.00002 -0.00169 -0.00020
O23 -0.00375 -0.00118 0.00419
O24 0.00122 0.00001 0.00300
O25 0.00213 0.00406 0.00197
O26 0.00102 -0.00520 0.00321
O27 -0.00220 -0.00493 0.00116
O28 -0.00076 0.00390 0.00389
O29 -0.00073 0.00345 -0.00400
O30 -0.00314 -0.00451 -0.00558
O31 -0.00487 0.00471 -0.00711
O32 -0.00124 -0.00413 -0.00537
Se1 0.00604 -0.00323 -0.00588
Se2 0.00320 -0.00044 0.00031
Se3 0.00158 0.00603 -0.00423
Se4 -0.00949 0.00078 -0.00388
Se5 0.00135 0.00053 -0.00261
Se6 -0.00978 -0.00171 -0.00630
Se7 0.00564 -0.00029 -0.00814
Se8 0.00317 0.00563 0.00187
Ba1 -0.00024 0.00099 0.00193
Ba2 0.00178 0.00105 0.00805
Ba3 0.00920 0.00035 -0.00444
Ba4 0.00135 0.00014 0.00204
Ba5 -0.00181 -0.00068 -0.00566
Ba6 0.00003 -0.00072 -0.00443
Ba7 -0.00046 0.00111 0.00338
Ba8 -0.00693 0.00123 0.00369
Ba9 -0.00410 0.00072 0.00956
Ba10 -0.00133 0.00059 0.00355
Eu1 0.00524 0.00135 0.00367
Eu2 0.00166 -0.00054 0.00679
Eu3 -0.00648 -0.00032 0.01571
Eu4 -0.00652 0.00024 0.01318

O1 moved by 0.00467 0.00000 -0.01425
O1 -0.01969 0.00019 0.04734
O2 0.00117 -0.00095 0.00227
O3 0.00334 -0.00132 0.00924
O4 0.00135 -0.00018 -0.00018
O5 -0.00217 -0.00763 -0.00996
O6 0.00121 -0.00125 0.00096
O7 -0.00070 0.00055 0.00275
O8 0.00002 0.00786 -0.00863
O9 -0.00148 -0.00036 0.00197
O10 -0.00018 -0.00615 -0.00048
O11 -0.00139 0.00553 -0.00256
O12 0.00069 0.00151 0.00010
O13 -0.00091 0.00219 -0.00011
O14 0.00513 0.00466 -0.00383
O15 0.00031 -0.00106 -0.00129
O16 0.00381 -0.00358 -0.00232
O17 -0.00922 -0.00228 -0.00472
O18 0.00501 -0.00164 0.00032
O19 -0.01022 -0.00304 -0.00440
O20 0.00549 -0.00205 -0.00003
O21 -0.00229 0.00419 -0.00429
O22 0.00128 -0.00360 -0.00157
O23 0.00256 -0.00414 -0.00247
O24 -0.00070 0.00510 -0.00103
O25 0.00076 -0.00044 -0.00129
O26 0.00104 -0.00217 -0.00408
O27 0.00012 -0.00240 -0.00027
O28 -0.00211 -0.00021 -0.00453
O29 0.00046 -0.00288 0.00569
O30 0.00511 0.00461 0.00596
O31 0.00517 -0.00417 0.00540
O32 -0.00072 0.00422 0.00500
Se1 0.00943 0.00268 0.00405
Se2 -0.00336 0.00438 0.00125
Se3 0.00028 0.00151 -0.00227
Se4 -0.00471 -0.00452 0.00459
Se5 -0.00122 0.00335 0.00104
Se6 -0.00568 0.00123 0.00815
Se7 0.00857 -0.00338 0.00741
Se8 -0.00507 0.00184 0.00464
Ba1 -0.00177 0.00057 -0.00176
Ba2 0.00102 0.00052 -0.00918
Ba3 -0.01138 0.00008 0.00441
Ba4 0.00073 0.00030 -0.00189
Ba5 0.00010 -0.00070 0.00282
Ba6 0.00167 -0.00067 0.00729
Ba7 0.00143 0.00117 -0.00221
Ba8 0.00590 0.00105 -0.00494
Ba9 0.00596 0.00056 -0.01101
Ba10 -0.00030 0.00071 -0.00192
Eu1 -0.00240 -0.00059 -0.00665
Eu2 -0.00452 0.00139 -0.00385
Eu3 0.00660 -0.00027 -0.01527
Eu4 0.00646 -0.00022 -0.01366

O2 moved by 0.01500 0.00000 0.00000
O1 0.00148 0.00028 -0.00032
O2 -0.05515 -0.00109 -0.00155
O3 0.00141 -0.00074 0.00060
O4 0.01192 0.00052 -0.00005
O5 0.00124 0.00013 -0.00073
O6 0.00008 0.00260 -0.00503
O7 -0.00442 -0.00116 0.00295
O8 0.00170 0.00102 0.00081
O9 -0.00572 0.00179 0.00076
O10 0.00327 -0.00082 0.00143
O11 0.00285 -0.00086 -0.00080
O12 -0.00131 -0.00269 -0.00704
O13 -0.00545 0.00288 0.00304
O14 0.00077 0.00055 0.00024
O15 -0.00475 -0.00177 0.00224
O16 0.00012 0.00024 0.00111
O17 -0.00676 -0.00217 -0.00238
O18 0.00801 -0.00386 0.00062
O19 -0.00716 -0.00185 -0.00292
O20 0.00738 -0.00185 0.00193
O21 0.00002 0.00209 -0.00092
O22 -0.00189 -0.00277 -0.00188
O23 -0.00117 -0.00277 0.00085
O24 0.00390 0.00299 0.00092
O25 0.00473 0.00352 -0.00115
O26 0.00008 -0.00380 -0.00120
O27 -0.00306 -0.00464 0.00018
O28 -0.00099 0.00178 -0.00043
O29 0.01243 -0.00953 0.00180
O30 -0.00016 0.00896 -0.00066
O31 -0.00039 -0.01027 -0.00142
O32 0.01339 0.01041 0.00140
Se1 0.00655 -0.00006 -0.00117
Se2 0.00154 0.00228 0.00091
Se3 0.00619 0.00361 -0.00086
Se4 -0.00857 -0.00087 0.00054
Se5 0.00534 0.00257 0.00125
Se6 -0.00796 -0.00168 0.00054
Se7 0.00611 -0.00310 -0.00071
Se8 0.00073 0.00469 0.00273
Ba1 0.00509 0.00090 -0.00171
Ba2 0.00020 0.00061 -0.00227
Ba3 -0.00088 0.00022 -0.00067
Ba4 -0.00690 0.00054 -0.00914
Ba5 -0.00052 -0.00076 0.00042
Ba6 0.00113 -0.00065 0.00196
Ba7 -0.00767 0.00056 0.01104
Ba8 0.00056 0.00130 -0.00007
Ba9 -0.00007 0.00065 0.00098
Ba10 0.00475 0.00162 0.00253
Eu1 0.02170 0.00257 -0.00117
Eu2 0.01847 -0.00150 0.00200
Eu3 -0.01167 0.00203 0.00036
Eu4 -0.01056 -0.00252 0.00009

O2 moved by -0.01500 0.00000 0.00000
O1 -0.00364 -0.00002 -0.00003
O2 0.05513 -0.00080 0.00161
O3 -0.00201 -0.00119 -0.00086
O4 -0.00967 -0.00026 0.00037
O5 -0.00114 -0.00111 -0.00299
O6 0.00440 -0.00115 0.00580
O7 0.00145 0.00017 -0.00043
O8 -0.00189 -0.00007 0.00156
O9 0.00125 -0.00036 -0.00153
O10 -0.00337 -0.00021 0.00230
O11 -0.00266 0.00176 -0.00158
O12 0.00429 0.00167 0.00451
O13 0.00185 -0.00228 -0.00113
O14 0.00279 0.00000 -0.00213
O15 0.00226 0.00309 -0.00220
O16 0.00234 0.00111 -0.00115
O17 -0.00780 -0.00281 -0.00158
O18 0.00658 -0.00115 0.00333
O19 -0.00824 -0.00247 -0.00172
O20 0.00802 -0.00245 0.00271
O21 -0.00053 0.00304 -0.00104
O22 0.00315 -0.00254 0.00012
O23 -0.00009 -0.00253 0.00092
O24 -0.00338 0.00219 0.00108
O25 -0.00182 0.00016 0.00181
O26 0.00200 -0.00355 0.00032
O27 0.00095 -0.00273 0.00070
O28 -0.00190 0.00186 -0.00025
O29 -0.01243 0.01029 -0.00011
O30 0.00177 -0.00879 0.00102
O31 0.00029 0.01072 -0.00030
O32 -0.01510 -0.01056 -0.00180
Se1 0.00892 -0.00041 -0.00069
Se2 -0.00167 0.00162 0.00067
Se3 -0.00429 0.00391 -0.00565
Se4 -0.00567 -0.00278 0.00019
Se5 -0.00519 0.00134 -0.00281
Se6 -0.00752 0.00116 0.00130
Se7 0.00810 -0.00063 -0.00003
Se8 -0.00258 0.00286 0.00378
Ba1 -0.00655 0.00069 0.00232
Ba2 0.00178 0.00095 0.00214
Ba3 -0.00118 0.00021 0.00047
Ba4 0.00895 -0.00010 0.00941
Ba5 -0.00119 -0.00062 -0.00327
Ba6 0.00058 -0.00074 0.00088
Ba7 0.00839 0.00174 -0.00986
Ba8 -0.00151 0.00099 -0.00104
Ba9 0.00166 0.00064 -0.00267
Ba10 -0.00597 -0.00032 -0.00122
Eu1 -0.01882 -0.00173 -0.00181
Eu2 -0.02133 0.00231 0.00097
Eu3 0.01175 -0.00219 0.00012
Eu4 0.01048 0.00221 -0.00055

O2 moved by 0.00000 0.01500 0.00000
O1 -0.00137 0.01116 -0.00036
O2 0.00105 -0.14914 -0.00078
O3 -0.00061 0.05064 0.00025
O4 0.00113 -0.01108 -0.00008
O5 -0.00004 -0.00017 -0.00463
O6 0.00447 0.00489 -0.01152
O7 -0.00209 0.00240 0.01315
O8 0.00011 0.00070 0.00377
O9 -0.00155 0.00348 -0.01360
O10 -0.00007 -0.00136 -0.00078
O11 0.00033 -0.00009 0.00165
O12 -0.00101 0.00401 0.01333
O13 0.00021 0.00056 0.00156
O14 0.00352 0.00030 -0.00063
O15 -0.00314 0.00058 -0.00090
O16 -0.00058 0.00088 -0.00033
O17 -0.00745 -0.00241 -0.00148
O18 0.00738 -0.00271 0.00223
O19 -0.00757 -0.00225 -0.00269
O20 0.00788 -0.00214 0.00206
O21 0.00010 0.00395 -0.00099
O22 0.00096 -0.00629 -0.00169
O23 -0.00047 0.00110 0.00037
O24 0.00068 0.00120 0.00082
O25 0.00077 0.00018 0.00093
O26 0.00103 0.00045 0.00041
O27 -0.00121 -0.00702 0.00104
O28 -0.00159 0.00320 -0.00016
O29 -0.02460 -0.00066 0.00035
O30 0.02396 0.01408 0.00173
O31 -0.02443 0.01423 -0.00077
O32 0.02385 -0.00183 0.00180
Se1 0.00797 -0.00136 -0.00028
Se2 0.00344 -0.00088 0.00577
Se3 -0.00271 0.00086 -0.00991
Se4 -0.00766 -0.00299 -0.00062
Se5 0.00262 0.00410 0.00549
Se6 -0.00747 0.00128 0.00178
Se7 0.00673 -0.00059 -0.00122
Se8 -0.00383 0.00610 -0.00177
Ba1 -0.00092 0.01324 -0.00021
Ba2 0.00098 -0.00482 -0.00043
Ba3 -0.00102 -0.00849 0.00012
Ba4 0.00117 0.00963 0.00024
Ba5 -0.00092 0.00147 -0.00154
Ba6 0.00086 -0.00285 0.00135
Ba7 0.00052 0.01422 0.00059
Ba8 -0.00060 -0.00805 -0.00073
Ba9 0.00111 -0.00588 -0.00076
Ba10 -0.00079 0.01299 0.00058
Eu1 0.00124 0.02035 -0.00295
Eu2 -0.00049 0.02081 -0.00056
Eu3 0.00164 0.00045 0.00062
Eu4 -0.00154 -0.00035 0.00035

O2 moved by 0.00000 -0.01500 0.00000
O1 -0.00075 -0.01087 -0.00011
O2 0.00134 0.14754 0.00178
O3 -0.00015 -0.05262 -0.00059
O4 0.00086 0.01129 0.00057
O5 0.00014 -0.00086 0.00083
O6 -0.00003 -0.00338 0.01263
O7 -0.00082 -0.00329 -0.01094
O8 -0.00031 0.00017 -0.00134
O9 -0.00286 -0.00215 0.01254
O10 -0.00004 0.00044 0.00452
O11 -0.00017 0.00107 -0.00404
O12 0.00394 -0.00508 -0.01552
O13 -0.00370 -0.00006 0.00030
O14 0.00003 0.00029 -0.00127
O15 0.00073 0.00084 0.00092
O16 0.00301 0.00045 0.00029
O17 -0.00715 -0.00260 -0.00249
O18 0.00718 -0.00223 0.00176
O19 -0.00784 -0.00205 -0.00197
O20 0.00755 -0.00220 0.00259
O21 -0.00061 0.00122 -0.00098
O22 0.00032 0.00108 -0.00014
O23 -0.00078 -0.00639 0.00136
O24 -0.00019 0.00387 0.00107
O25 0.00207 0.00339 -0.00019
O26 0.00107 -0.00781 -0.00126
O27 -0.00086 -0.00026 -0.00011
O28 -0.00130 0.00049 -0.00051
O29 0.02409 0.00094 0.00138
O30 -0.02170 -0.01389 -0.00131
O31 0.02493 -0.01373 -0.00097
O32 -0.02593 0.00220 -0.00218
Se1 0.00751 0.00082 -0.00152
Se2 -0.00352 0.00479 -0.00416
Se3 0.00446 0.00666 0.00335
Se4 -0.00653 -0.00073 0.00132
Se5 -0.00259 -0.00035 -0.00715
Se6 -0.00800 -0.00169 0.00008
Se7 0.00750 -0.00299 0.00050
Se8 0.00202 0.00130 0.00835
Ba1 -0.00090 -0.01165 0.00047
Ba2 0.00109 0.00637 0.00042
Ba3 -0.00110 0.00891 -0.00047
Ba4 0.00079 -0.00918 -0.00007
Ba5 -0.00079 -0.00284 -0.00132
Ba6 0.00085 0.00146 0.00151
Ba7 0.00025 -0.01194 0.00058
Ba8 -0.00046 0.01033 -0.00026
Ba9 0.00060 0.00718 -0.00105
Ba10 -0.00068 -0.01172 0.00095
Eu1 0.00074 -0.02473 -0.00028
Eu2 -0.00314 -0.01510 0.00312
Eu3 -0.00158 -0.00083 -0.00015
Eu4 0.00146 0.00026 -0.00083

O2 moved by -0.00467 0.00000 0.01425
O1 -0.00194 0.00021 -0.00236
O2 0.01555 -0.00217 -0.04445
O3 -0.00013 -0.00143 -0.00003
O4 -0.00269 -0.00030 -0.00913
O5 -0.00070 -0.00144 -0.00316
O6 0.00070 -0.00620 0.00270
O7 -0.00016 0.00594 0.00400
O8 -0.00012 0.00159 -0.00003
O9 -0.00010 -0.00677 0.00537
O10 -0.00037 -0.00312 0.00191
O11 -0.00248 0.00330 -0.00088
O12 0.00040 0.00764 0.00516
O13 -0.00115 0.00229 0.00206
O14 0.00387 0.00109 -0.00104
O15 0.00009 -0.00165 0.00095
O16 0.00296 0.00005 0.00014
O17 -0.00670 -0.00178 -0.00039
O18 0.00649 -0.00100 0.00512
O19 -0.00780 -0.00257 -0.00038
O20 0.00847 -0.00289 0.00428
O21 -0.00007 0.00349 -0.00029
O22 -0.00042 -0.00427 0.00518
O23 -0.00063 -0.00465 0.00253
O24 0.00069 0.00465 0.00437
O25 -0.00147 -0.00133 0.00445
O26 0.00079 -0.00141 0.00122
O27 0.00004 -0.00249 0.00477
O28 -0.00126 0.00113 0.00021
O29 -0.00099 0.00293 -0.00477
O30 -0.00009 -0.00236 -0.00483
O31 -0.00062 0.00356 -0.00629
O32 -0.00224 -0.00228 -0.00643
Se1 0.00699 0.00117 -0.00329
Se2 -0.00360 0.00429 -0.00517
Se3 -0.00094 0.00084 -0.00942
Se4 -0.00633 -0.00366 -0.00214
Se5 -0.00097 0.00559 -0.00561
Se6 -0.00841 0.00268 -0.00001
Se7 0.00612 -0.00450 -0.00137
Se8 -0.00397 0.00162 -0.00109
Ba1 -0.00529 0.00061 0.00949
Ba2 0.00050 0.00064 0.00231
Ba3 -0.00194 0.00044 0.00285
Ba4 -0.00389 0.00027 0.00148
Ba5 -0.00008 -0.00060 -0.00840
Ba6 0.00154 -0.00074 -0.00295
Ba7 0.01237 0.00174 0.00047
Ba8 0.00044 0.00107 0.00112
Ba9 0.00233 0.00064 0.00146
Ba10 0.00345 -0.00094 0.00680
Eu1 -0.00479 0.00230 0.01571
Eu2 -0.00751 -0.00094 0.01775
Eu3 0.00335 -0.00047 0.00552
Eu4 0.00273 0.00033 0.00455

O2 moved by 0.00467 0.00000 -0.01425
O1 -0.00023 0.00005 0.00188
O2 -0.01582 0.00016 0.04520
O3 -0.00045 -0.00051 -0.00021
O4 0.00490 0.00057 0.00967
O5 0.00082 0.00047 -0.00051
O6 0.00372 0.00752 -0.00187
O7 -0.00282 -0.00706 -0.00156
O8 -0.00008 -0.00066 0.00235
O9 -0.00440 0.00835 -0.00627
O10 0.00025 0.00209 0.00179
O11 0.00273 -0.00245 -0.00145
O12 0.00252 -0.00850 -0.00755
O13 -0.00239 -0.00172 -0.00018
O14 -0.00034 -0.00053 -0.00083
O15 -0.00251 0.00299 -0.00093
O16 -0.00053 0.00131 -0.00015
O17 -0.00789 -0.00320 -0.00359
O18 0.00812 -0.00403 -0.00117
O19 -0.00763 -0.00176 -0.00428
O20 0.00694 -0.00141 0.00037
O21 -0.00045 0.00164 -0.00166
O22 0.00168 -0.00107 -0.00686
O23 -0.00063 -0.00062 -0.00078
O24 -0.00019 0.00052 -0.00239
O25 0.00444 0.00506 -0.00382
O26 0.00131 -0.00593 -0.00209
O27 -0.00216 -0.00490 -0.00395
O28 -0.00163 0.00252 -0.00090
O29 0.00118 -0.00236 0.00646
O30 0.00163 0.00235 0.00523
O31 0.00046 -0.00293 0.00462
O32 0.00073 0.00234 0.00603
Se1 0.00849 -0.00165 0.00148
Se2 0.00353 -0.00040 0.00681
Se3 0.00275 0.00666 0.00285
Se4 -0.00792 0.00002 0.00284
Se5 0.00105 -0.00161 0.00398
Se6 -0.00706 -0.00323 0.00181
Se7 0.00811 0.00079 0.00069
Se8 0.00217 0.00596 0.00766
Ba1 0.00351 0.00096 -0.00915
Ba2 0.00149 0.00092 -0.00247
Ba3 -0.00013 0.00000 -0.00300
Ba4 0.00593 0.00016 -0.00137
Ba5 -0.00161 -0.00079 0.00558
Ba6 0.00018 -0.00064 0.00581
Ba7 -0.01151 0.00055 0.00086
Ba8 -0.00142 0.00122 -0.00231
Ba9 -0.00068 0.00066 -0.00311
Ba10 -0.00441 0.00224 -0.00602
Eu1 0.00769 -0.00120 -0.01866
Eu2 0.00467 0.00154 -0.01477
Eu3 -0.00328 0.00029 -0.00507
Eu4 -0.00282 -0.00061 -0.00504

O5 moved by 0.01500 0.00000 0.00000
O1 -0.00385 0.00082 0.00119
O2 0.00151 -0.00105 -0.00026
O3 0.00301 -0.00096 0.00064
O4 -0.00092 0.00043 -0.00030
O5 -0.06262 0.00532 -0.01044
O6 0.00246 0.00073 0.00056
O7 0.00138 -0.00171 0.00330
O8 -0.00017 0.00049 0.00167
O9 0.00316 0.00090 0.00289
O10 -0.00027 -0.00052 0.00192
O11 -0.00114 0.00022 -0.00125
O12 0.00186 -0.00042 -0.00107
O13 -0.00174 0.00029 0.00027
O14 0.00383 0.00111 -0.00254
O15 -0.00099 0.00064 -0.00023
O16 0.01202 0.00054 -0.00366
O17 -0.00626 -0.00233 -0.00130
O18 0.00676 -0.00249 0.00201
O19 -0.00739 -0.00221 -0.00198
O20 0.00061 0.00065 0.03933
O21 -0.00233 0.00239 -0.00046
O22 0.00065 -0.00276 -0.00079
O23 0.00187 -0.00077 0.00164
O24 0.00039 0.00263 0.00098
O25 -0.01049 0.00091 0.00804
O26 0.00086 -0.00344 -0.00049
O27 0.00005 -0.00380 0.00068
O28 -0.00137 0.00189 -0.00034
O29 0.00348 -0.00083 0.00678
O30 0.00309 0.00040 -0.00615
O31 -0.00044 -0.00150 -0.00305
O32 -0.00089 -0.00017 0.00124
Se1 0.00746 -0.00024 -0.00096
Se2 -0.00757 0.00035 -0.00296
Se3 0.00128 0.00363 -0.00279
Se4 -0.00669 -0.00189 0.00102
Se5 -0.00017 0.00198 -0.00088
Se6 0.05335 -0.00240 -0.03659
Se7 0.00614 -0.00202 -0.00025
Se8 -0.00396 0.00357 0.00181
Ba1 -0.00102 0.00066 0.00074
Ba2 0.00155 -0.00236 -0.00163
Ba3 -0.00089 0.00049 0.00098
Ba4 -0.00051 0.00664 -0.00070
Ba5 -0.00115 -0.00215 -0.00198
Ba6 0.00032 0.00087 0.00033
Ba7 0.00050 0.00170 -0.00023
Ba8 0.00332 0.00111 0.00045
Ba9 0.00078 0.00036 -0.00163
Ba10 -0.00266 -0.00465 0.00116
Eu1 -0.00116 0.00050 -0.00125
Eu2 -0.00756 -0.00028 0.00180
Eu3 0.00261 -0.00029 0.00006
Eu4 0.00991 -0.00087 0.00468

O5 moved by -0.01500 0.00000 0.00000
O1 0.00170 -0.00060 -0.00153
O2 -0.00089 -0.00087 0.00058
O3 -0.00362 -0.00098 -0.00091
O4 0.00307 -0.00015 0.00064
O5 0.06314 -0.00755 0.00525
O6 0.00200 0.00073 0.00033
O7 -0.00437 0.00074 -0.00091
O8 -0.00002 0.00042 0.00074
O9 -0.00767 0.00053 -0.00377
O10 0.00017 -0.00048 0.00183
O11 0.00133 0.00072 -0.00119
O12 0.00110 -0.00058 -0.00133
O13 -0.00182 0.00027 0.00163
O14 -0.00029 -0.00053 0.00062
O15 -0.00146 0.00072 0.00027
O16 -0.00935 0.00079 0.00350
O17 -0.00830 -0.00266 -0.00266
O18 0.00784 -0.00248 0.00195
O19 -0.00801 -0.00210 -0.00266
O20 0.01469 -0.00499 -0.03530
O21 0.00183 0.00270 -0.00150
O22 0.00061 -0.00252 -0.00095
O23 -0.00311 -0.00450 0.00008
O24 0.00013 0.00250 0.00099
O25 0.01346 0.00306 -0.00725
O26 0.00123 -0.00392 -0.00037
O27 -0.00213 -0.00353 0.00018
O28 -0.00152 0.00177 -0.00034
O29 -0.00356 0.00133 -0.00504
O30 -0.00129 -0.00030 0.00661
O31 0.00053 0.00204 0.00141
O32 -0.00089 0.00031 -0.00163
Se1 0.00801 -0.00025 -0.00088
Se2 0.00747 0.00351 0.00458
Se3 0.00054 0.00388 -0.00377
Se4 -0.00754 -0.00182 -0.00024
Se5 0.00027 0.00190 -0.00074
Se6 -0.06916 0.00228 0.04051
Se7 0.00808 -0.00164 -0.00047
Se8 0.00212 0.00391 0.00475
Ba1 -0.00099 0.00090 -0.00065
Ba2 0.00071 0.00410 0.00154
Ba3 -0.00119 -0.00006 -0.00123
Ba4 0.00269 -0.00621 0.00097
Ba5 -0.00062 0.00075 -0.00091
Ba6 0.00135 -0.00223 0.00251
Ba7 0.00047 0.00059 0.00130
Ba8 -0.00469 0.00156 -0.00145
Ba9 0.00083 0.00095 -0.00010
Ba10 0.00098 0.00598 0.00057
Eu1 0.00402 0.00029 -0.00174
Eu2 0.00471 0.00112 0.00110
Eu3 -0.00253 0.00003 0.00041
Eu4 -0.01007 0.00067 -0.00535

O5 moved by 0.00000 0.01500 0.00000
O1 -0.00050 0.00255 0.00747
O2 0.00092 -0.00061 -0.00066
O3 0.00000 -0.00188 0.00273
O4 0.00127 0.00425 -0.00569
O5 0.00664 -0.08497 -0.06724
O6 0.00232 0.00122 0.00104
O7 -0.00209 0.00250 0.00005
O8 -0.00014 0.00012 0.00089
O9 -0.00135 -0.00110 -0.00059
O10 -0.00003 0.00011 0.00201
O11 -0.00019 0.00310 0.00003
O12 0.00147 -0.00094 -0.00100
O13 -0.00180 -0.00013 0.00108
O14 0.00220 0.00283 -0.00163
O15 -0.00138 0.00106 0.00022
O16 0.00064 -0.00172 0.00001
O17 -0.00723 -0.00289 -0.00176
O18 0.00538 0.00086 0.00152
O19 -0.00739 -0.00180 -0.00213
O20 0.01139 -0.01001 0.00170
O21 0.00033 0.01474 -0.00804
O22 0.00061 -0.00183 -0.00036
O23 -0.00096 -0.00447 -0.00052
O24 0.00053 0.00226 0.00121
O25 -0.00150 0.02099 0.04319
O26 0.00108 -0.00416 -0.00021
O27 -0.00074 -0.00205 0.00055
O28 -0.00147 0.00218 -0.00016
O29 -0.00191 -0.00187 -0.00085
O30 0.00203 -0.00295 0.00129
O31 0.00026 0.00281 0.00074
O32 -0.00104 0.00251 -0.00058
Se1 0.00749 -0.00073 -0.00108
Se2 -0.00032 0.00403 0.00076
Se3 0.00094 0.00451 -0.00354
Se4 -0.00613 -0.01091 -0.00072
Se5 0.00006 0.00074 -0.00128
Se6 -0.00773 0.05789 0.03363
Se7 0.00700 -0.00127 -0.00045
Se8 -0.00116 0.00189 0.00460
Ba1 -0.00149 0.00071 0.00044
Ba2 -0.00293 0.00146 -0.00092
Ba3 -0.00083 0.00047 -0.00128
Ba4 0.00738 -0.00536 0.00200
Ba5 -0.00373 -0.00152 -0.00365
Ba6 0.00134 0.00010 0.00233
Ba7 0.00082 0.00083 0.00085
Ba8 -0.00133 0.00622 -0.00123
Ba9 0.00046 0.00107 -0.00211
Ba10 -0.00728 -0.00471 0.00247
Eu1 0.00194 -0.00239 -0.00235
Eu2 -0.00080 0.00319 0.00129
Eu3 -0.00008 -0.00634 -0.00044
Eu4 -0.00099 0.00948 -0.00365

O5 moved by 0.00000 -0.01500 0.00000
O1 -0.00165 -0.00231 -0.00775
O2 -0.00032 -0.00130 0.00098
O3 -0.00060 -0.00008 -0.00299
O4 0.00086 -0.00403 0.00611
O5 -0.00625 0.08337 0.06432
O6 0.00214 0.00023 -0.00015
O7 -0.00089 -0.00348 0.00234
O8 -0.00004 0.00080 0.00150
O9 -0.00309 0.00255 -0.00033
O10 -0.00007 -0.00111 0.00175
O11 0.00036 -0.00217 -0.00242
O12 0.00150 -0.00007 -0.00139
O13 -0.00177 0.00069 0.00083
O14 0.00137 -0.00226 -0.00028
O15 -0.00107 0.00030 -0.00018
O16 0.00177 0.00306 -0.00006
O17 -0.00733 -0.00209 -0.00219
O18 0.00915 -0.00581 0.00244
O19 -0.00801 -0.00251 -0.00251
O20 0.00431 0.00567 0.00307
O21 -0.00086 -0.00937 0.00588
O22 0.00064 -0.00346 -0.00138
O23 -0.00028 -0.00087 0.00224
O24 -0.00002 0.00289 0.00075
O25 0.00439 -0.01807 -0.04375
O26 0.00101 -0.00320 -0.00065
O27 -0.00134 -0.00527 0.00031
O28 -0.00142 0.00147 -0.00052
O29 0.00181 0.00238 0.00252
O30 -0.00024 0.00305 -0.00088
O31 -0.00018 -0.00230 -0.00240
O32 -0.00072 -0.00236 0.00019
Se1 0.00798 0.00024 -0.00076
Se2 0.00018 -0.00011 0.00086
Se3 0.00089 0.00300 -0.00304
Se4 -0.00807 0.00721 0.00141
Se5 0.00004 0.00315 -0.00031
Se6 -0.00801 -0.05771 -0.03114
Se7 0.00722 -0.00242 -0.00029
Se8 -0.00068 0.00561 0.00196
Ba1 -0.00051 0.00084 -0.00036
Ba2 0.00507 0.00029 0.00083
Ba3 -0.00125 -0.00003 0.00102
Ba4 -0.00529 0.00572 -0.00175
Ba5 0.00201 0.00005 0.00077
Ba6 0.00036 -0.00139 0.00051
Ba7 0.00014 0.00144 0.00022
Ba8 0.00003 -0.00363 0.00024
Ba9 0.00115 0.00025 0.00038
Ba10 0.00569 0.00596 -0.00074
Eu1 0.00092 0.00318 -0.00064
Eu2 -0.00206 -0.00236 0.00166
Eu3 0.00016 0.00611 0.00088
Eu4 0.00087 -0.00963 0.00290

O5 moved by -0.00467 0.00000 0.01425
O1 0.00355 0.01530 0.00871
O2 0.00100 -0.00353 -0.00070
O3 -0.00176 0.00156 -0.00052
O4 -0.00106 -0.01269 0.00168
O5 0.01266 -0.06159 -0.35704
O6 0.00302 0.00131 0.00382
O7 -0.00361 0.00157 -0.00374
O8 0.00053 0.00059 0.02060
O9 -0.00397 0.00072 -0.00981
O10 0.00006 -0.00062 0.00647
O11 0.00040 0.00175 -0.01052
O12 0.00240 -0.00089 0.00631
O13 -0.00355 -0.00008 0.00530
O14 0.00108 0.00099 -0.00289
O15 -0.00261 0.00088 0.00208
O16 -0.00526 -0.00068 -0.00375
O17 -0.00170 -0.00202 0.00272
O18 0.00907 -0.00065 0.00107
O19 -0.00476 -0.00155 0.00044
O20 0.05156 -0.00655 0.00790
O21 0.00035 -0.00425 -0.00374
O22 0.00002 -0.00065 0.00224
O23 0.00000 -0.00512 -0.00232
O24 0.00167 0.00096 0.00349
O25 0.01234 0.04418 -0.00777
O26 0.00077 -0.00390 0.00334
O27 -0.00034 -0.00145 -0.00156
O28 -0.00058 0.00214 0.00194
O29 0.01439 -0.00417 0.00221
O30 -0.01502 0.00220 0.00894
O31 -0.00194 0.00126 -0.00034
O32 0.00105 0.00160 -0.00196
Se1 0.00548 -0.00030 -0.00508
Se2 0.00016 0.00267 0.00696
Se3 0.00115 0.00382 -0.01230
Se4 -0.00654 -0.00403 0.00661
Se5 0.00068 -0.00004 -0.00435
Se6 -0.06270 0.02946 0.28467
Se7 0.00347 0.00041 -0.00827
Se8 -0.00036 0.00193 0.00720
Ba1 0.00121 0.00208 -0.00522
Ba2 -0.00427 -0.00218 0.01101
Ba3 0.00088 -0.00188 -0.00649
Ba4 0.00235 0.00193 0.01271
Ba5 -0.00871 -0.00738 -0.00978
Ba6 -0.00374 0.00635 -0.00426
Ba7 -0.00148 0.00302 -0.00393
Ba8 0.00286 -0.00273 0.01050
Ba9 -0.00231 -0.00026 -0.00603
Ba10 0.00090 0.00564 0.01180
Eu1 0.00230 -0.00081 -0.00143
Eu2 0.00092 0.00211 0.00263
Eu3 -0.00053 -0.00315 0.00287
Eu4 -0.00151 -0.00316 0.02757

O5 moved by 0.00467 0.00000 -0.01425
O1 -0.00560 -0.01476 -0.00902
O2 -0.00040 0.00157 0.00100
O3 0.00113 -0.00345 0.00009
O4 0.00317 0.01272 -0.00146
O5 -0.01157 0.06766 0.37558
O6 0.00145 0.00015 -0.00295
O7 0.00064 -0.00258 0.00614
O8 -0.00071 0.00036 -0.01798
O9 -0.00049 0.00075 0.00890
O10 -0.00016 -0.00038 -0.00271
O11 -0.00020 -0.00085 0.00807
O12 0.00056 -0.00012 -0.00877
O13 -0.00002 0.00065 -0.00342
O14 0.00244 -0.00045 0.00104
O15 0.00015 0.00048 -0.00204
O16 0.00758 0.00206 0.00378
O17 -0.01283 -0.00295 -0.00665
O18 0.00554 -0.00439 0.00291
O19 -0.01065 -0.00276 -0.00507
O20 -0.03679 0.00232 -0.00312
O21 -0.00086 0.00925 0.00187
O22 0.00124 -0.00466 -0.00399
O23 -0.00129 -0.00018 0.00411
O24 -0.00114 0.00415 -0.00152
O25 -0.00959 -0.04107 0.00883
O26 0.00131 -0.00342 -0.00422
O27 -0.00177 -0.00592 0.00245
O28 -0.00230 0.00153 -0.00261
O29 -0.01432 0.00462 -0.00069
O30 0.01648 -0.00197 -0.00845
O31 0.00200 -0.00081 -0.00140
O32 -0.00280 -0.00143 0.00149
Se1 0.00999 -0.00020 0.00322
Se2 -0.00016 0.00122 -0.00544
Se3 0.00072 0.00366 0.00585
Se4 -0.00773 0.00050 -0.00587
Se5 -0.00057 0.00393 0.00276
Se6 0.04679 -0.03616 -0.30981
Se7 0.01072 -0.00405 0.00751
Se8 -0.00143 0.00560 -0.00069
Ba1 -0.00319 -0.00048 0.00533
Ba2 0.00643 0.00389 -0.01099
Ba3 -0.00294 0.00226 0.00624
Ba4 -0.00019 -0.00167 -0.01240
Ba5 0.00702 0.00603 0.00689
Ba6 0.00544 -0.00776 0.00705
Ba7 0.00242 -0.00070 0.00503
Ba8 -0.00401 0.00513 -0.01141
Ba9 0.00387 0.00152 0.00434
Ba10 -0.00255 -0.00442 -0.00999
Eu1 0.00056 0.00165 -0.00148
Eu2 -0.00370 -0.00131 0.00041
Eu3 0.00059 0.00292 -0.00234
Eu4 0.00171 0.00242 -0.02440

O6 moved by 0.01500 0.00000 0.00000
O1 0.00197 -0.00025 0.00183
O2 -0.00185 0.00127 -0.00215
O3 -0.00378 -0.00161 0.00099
O4 0.00313 0.00030 0.00012
O5 0.00028 -0.00040 -0.00097
O6 -0.13675 -0.03934 -0.11021
O7 -0.00130 -0.00068 -0.00075
O8 0.00317 0.00149 -0.00023
O9 -0.00250 0.00085 -0.00050
O10 0.00532 -0.00135 0.00180
O11 0.00051 0.00046 0.00003
O12 -0.00136 0.00047 -0.00387
O13 -0.00250 0.00082 0.00100
O14 0.00152 0.00024 -0.00028
O15 0.03500 0.00618 0.03223
O16 0.00092 0.00064 0.00040
O17 -0.00753 -0.00184 -0.00317
O18 0.00710 -0.00265 0.00241
O19 0.00156 -0.00476 -0.01225
O20 0.00763 -0.00204 0.00239
O21 -0.00041 0.00234 -0.00062
O22 -0.00928 0.00896 0.00150
O23 -0.00080 -0.00274 0.00094
O24 0.00116 0.00290 0.00018
O25 0.00161 0.00222 0.00077
O26 -0.00120 -0.00523 -0.00066
O27 -0.00126 -0.00367 0.00055
O28 0.00139 0.00226 -0.00149
O29 -0.00079 -0.00011 0.00378
O30 0.00122 -0.00045 -0.00090
O31 0.00396 0.00010 -0.00508
O32 0.00022 -0.00088 0.00783
Se1 -0.00372 -0.00035 0.00090
Se2 0.00032 0.00197 0.00081
Se3 0.00249 0.00254 -0.00030
Se4 -0.00702 -0.00163 -0.00101
Se5 0.09339 0.01946 0.09039
Se6 -0.00781 -0.00062 0.00022
Se7 0.00639 -0.00261 0.00118
Se8 -0.00040 0.00377 0.00363
Ba1 -0.00554 -0.00547 0.00374
Ba2 0.00111 0.00076 -0.00156
Ba3 -0.00680 0.00791 0.00260
Ba4 0.00104 0.00038 -0.00130
Ba5 0.00163 -0.00058 -0.00168
Ba6 0.00224 -0.00085 0.00315
Ba7 0.00527 0.00343 -0.00044
Ba8 -0.00053 0.00175 -0.00040
Ba9 0.00713 0.00608 -0.00015
Ba10 -0.00111 0.00026 0.00103
Eu1 0.01381 0.00213 -0.01498
Eu2 0.00151 -0.00091 0.00132
Eu3 -0.00653 0.00001 -0.00144
Eu4 -0.00321 -0.00083 -0.00137

O6 moved by -0.01500 0.00000 0.00000
O1 -0.00414 0.00051 -0.00232
O2 0.00246 -0.00322 0.00246
O3 0.00319 -0.00030 -0.00126
O4 -0.00099 -0.00004 0.00033
O5 -0.00018 -0.00059 -0.00277
O6 0.14013 0.03970 0.10561
O7 -0.00166 -0.00033 0.00325
O8 -0.00340 -0.00060 0.00261
O9 -0.00196 0.00058 -0.00037
O10 -0.00550 0.00038 0.00192
O11 -0.00032 0.00045 -0.00243
O12 0.00435 -0.00148 0.00149
O13 -0.00108 -0.00027 0.00091
O14 0.00204 0.00033 -0.00162
O15 -0.03611 -0.00460 -0.03100
O16 0.00153 0.00071 -0.00044
O17 -0.00703 -0.00315 -0.00078
O18 0.00748 -0.00234 0.00154
O19 -0.01704 0.00051 0.00779
O20 0.00778 -0.00228 0.00226
O21 -0.00010 0.00280 -0.00135
O22 0.01043 -0.01444 -0.00331
O23 -0.00045 -0.00255 0.00080
O24 -0.00065 0.00225 0.00179
O25 0.00128 0.00143 -0.00010
O26 0.00328 -0.00207 -0.00021
O27 -0.00083 -0.00368 0.00032
O28 -0.00429 0.00138 0.00082
O29 0.00077 0.00064 -0.00212
O30 0.00050 0.00054 0.00128
O31 -0.00389 0.00043 0.00334
O32 -0.00193 0.00100 -0.00832
Se1 0.01918 -0.00014 -0.00276
Se2 -0.00043 0.00192 0.00079
Se3 -0.00065 0.00499 -0.00629
Se4 -0.00718 -0.00206 0.00175
Se5 -0.09257 -0.01443 -0.08773
Se6 -0.00766 0.00014 0.00162
Se7 0.00784 -0.00106 -0.00191
Se8 -0.00146 0.00375 0.00290
Ba1 0.00357 0.00700 -0.00366
Ba2 0.00090 0.00079 0.00149
Ba3 0.00474 -0.00743 -0.00284
Ba4 0.00103 0.00006 0.00155
Ba5 -0.00340 -0.00079 -0.00116
Ba6 -0.00058 -0.00054 -0.00031
Ba7 -0.00446 -0.00095 0.00150
Ba8 -0.00046 0.00054 -0.00068
Ba9 -0.00570 -0.00518 -0.00166
Ba10 -0.00052 0.00104 0.00069
Eu1 -0.01130 -0.00136 0.01205
Eu2 -0.00439 0.00175 0.00164
Eu3 0.00662 -0.00026 0.00197
Eu4 0.00316 0.00061 0.00092

O6 moved by 0.00000 0.01500 0.00000
O1 0.00149 -0.00056 0.00267
O2 0.00221 0.00319 -0.00650
O3 -0.00137 0.00185 0.00741
O4 0.00082 0.00013 -0.00098
O5 0.00005 0.00000 -0.00127
O6 -0.03665 -0.09804 -0.06644
O7 -0.00160 -0.00082 0.00132
O8 0.00187 0.00383 -0.00056
O9 -0.00236 0.00145 -0.00041
O10 -0.00025 -0.00232 0.00185
O11 0.00014 0.00002 -0.00115
O12 0.00151 0.00302 -0.00026
O13 -0.00343 0.00213 0.00128
O14 0.00154 -0.00007 -0.00075
O15 0.00426 -0.00948 0.00278
O16 0.00123 0.00101 0.00008
O17 -0.00672 -0.00092 -0.00290
O18 0.00768 -0.00325 0.00187
O19 -0.00915 -0.00512 -0.00156
O20 0.00770 -0.00153 0.00238
O21 -0.00030 0.00213 -0.00094
O22 0.01184 0.01622 0.04109
O23 -0.00059 -0.00221 0.00107
O24 -0.00075 0.00461 0.00164
O25 0.00171 0.00254 0.00077
O26 -0.00118 0.00770 -0.00626
O27 -0.00142 -0.00431 0.00071
O28 -0.00011 -0.00034 -0.00176
O29 0.00005 0.00429 -0.00031
O30 0.00078 0.00131 0.00040
O31 -0.00046 -0.00155 -0.00018
O32 -0.00104 -0.00353 -0.00141
Se1 0.00742 0.00264 -0.00043
Se2 0.00001 0.00131 0.00071
Se3 0.00263 -0.00403 -0.00484
Se4 -0.00725 -0.00103 0.00037
Se5 0.01451 0.06177 0.02540
Se6 -0.00781 -0.00138 0.00052
Se7 0.00692 -0.00456 0.00105
Se8 -0.00072 0.00460 0.00300
Ba1 -0.00538 -0.00177 0.00116
Ba2 0.00057 0.00091 -0.00152
Ba3 0.00337 -0.00050 0.00042
Ba4 0.00128 0.00019 0.00062
Ba5 0.00178 -0.00151 -0.00440
Ba6 -0.00004 -0.00067 0.00366
Ba7 0.00095 0.00472 0.00434
Ba8 -0.00014 0.00106 -0.00135
Ba9 0.00435 0.01243 -0.00029
Ba10 -0.00138 0.00091 0.00134
Eu1 0.00219 0.01030 -0.00401
Eu2 -0.00064 -0.00638 0.00106
Eu3 0.00014 0.00302 0.00038
Eu4 -0.00027 -0.00329 -0.00090

O6 moved by 0.00000 -0.01500 0.00000
O1 -0.00370 0.00085 -0.00319
O2 -0.00155 -0.00509 0.00672
O3 0.00078 -0.00378 -0.00780
O4 0.00130 0.00011 0.00144
O5 0.00005 -0.00100 -0.00248
O6 0.04236 0.10002 0.06673
O7 -0.00135 -0.00018 0.00115
O8 -0.00212 -0.00295 0.00298
O9 -0.00209 -0.00001 -0.00047
O10 0.00012 0.00132 0.00194
O11 0.00005 0.00089 -0.00127
O12 0.00147 -0.00404 -0.00215
O13 -0.00007 -0.00158 0.00060
O14 0.00202 0.00064 -0.00116
O15 -0.00708 0.01073 -0.00269
O16 0.00122 0.00034 -0.00012
O17 -0.00787 -0.00408 -0.00104
O18 0.00690 -0.00174 0.00206
O19 -0.00621 0.00081 -0.00312
O20 0.00771 -0.00279 0.00227
O21 -0.00021 0.00303 -0.00104
O22 -0.01020 -0.02084 -0.04169
O23 -0.00067 -0.00307 0.00066
O24 0.00126 0.00050 0.00034
O25 0.00118 0.00111 -0.00010
O26 0.00334 -0.01525 0.00556
O27 -0.00067 -0.00306 0.00016
O28 -0.00281 0.00406 0.00111
O29 -0.00009 -0.00377 0.00197
O30 0.00095 -0.00120 -0.00002
O31 0.00048 0.00209 -0.00151
O32 -0.00066 0.00366 0.00102
Se1 0.00809 -0.00319 -0.00147
Se2 -0.00012 0.00257 0.00090
Se3 -0.00084 0.01156 -0.00167
Se4 -0.00696 -0.00266 0.00040
Se5 -0.01455 -0.05842 -0.02772
Se6 -0.00766 0.00089 0.00132
Se7 0.00731 0.00091 -0.00181
Se8 -0.00113 0.00293 0.00355
Ba1 0.00337 0.00342 -0.00113
Ba2 0.00145 0.00063 0.00146
Ba3 -0.00547 0.00083 -0.00070
Ba4 0.00080 0.00026 -0.00036
Ba5 -0.00351 0.00018 0.00156
Ba6 0.00173 -0.00078 -0.00082
Ba7 -0.00036 -0.00183 -0.00334
Ba8 -0.00085 0.00121 0.00028
Ba9 -0.00334 -0.01196 -0.00160
Ba10 -0.00026 0.00041 0.00039
Eu1 0.00050 -0.00957 0.00140
Eu2 -0.00227 0.00722 0.00193
Eu3 -0.00002 -0.00328 0.00009
Eu4 0.00025 0.00308 0.00046

O6 moved by -0.00467 0.00000 0.01425
O1 -0.00063 0.00260 -0.00085
O2 -0.00415 -0.01298 0.00149
O3 0.00184 0.01148 0.00568
O4 0.00222 -0.00176 -0.00159
O5 0.00009 0.00004 0.00126
O6 -0.06164 -0.05242 -0.29201
O7 -0.00260 -0.00096 0.01839
O8 0.00116 0.00138 -0.00244
O9 -0.00222 0.00066 0.00208
O10 0.00146 -0.00011 -0.00641
O11 0.00019 0.00066 0.00572
O12 0.00000 0.00053 -0.00810
O13 -0.00029 0.00114 -0.00101
O14 0.00328 0.00024 0.00058
O15 0.01714 -0.00018 -0.03679
O16 0.00100 0.00071 0.00123
O17 -0.00850 -0.00232 -0.00310
O18 0.00731 -0.00271 0.00743
O19 -0.01998 -0.00141 0.00332
O20 0.00852 -0.00214 0.00415
O21 -0.00008 0.00185 0.00172
O22 0.00177 0.03271 -0.00587
O23 -0.00146 -0.00307 0.00302
O24 0.00004 0.00392 -0.00020
O25 0.00202 0.00259 0.00255
O26 0.00141 -0.00859 -0.00342
O27 -0.00210 -0.00608 0.00268
O28 -0.00114 -0.00124 -0.00242
O29 0.00214 0.00107 -0.00011
O30 -0.00144 -0.00038 -0.00173
O31 -0.01138 0.00115 -0.00210
O32 0.01514 -0.00467 0.00822
Se1 0.01054 0.00242 0.00593
Se2 -0.00001 0.00269 -0.00151
Se3 0.00097 0.00206 0.00217
Se4 -0.00946 -0.00131 -0.00788
Se5 0.05821 0.02796 0.25295
Se6 -0.00901 -0.00101 -0.00225
Se7 0.00747 -0.00271 0.00228
Se8 -0.00376 0.00660 -0.00170
Ba1 -0.00083 -0.00024 0.01031
Ba2 -0.00145 -0.00060 -0.00411
Ba3 0.00184 0.00043 0.00814
Ba4 -0.00065 0.00223 -0.00363
Ba5 0.00485 -0.00497 -0.00793
Ba6 0.00492 0.00400 -0.00344
Ba7 -0.00171 0.00675 0.01146
Ba8 0.00193 -0.00048 -0.00409
Ba9 -0.00473 -0.00526 0.00715
Ba10 0.00192 0.00150 -0.00274
Eu1 -0.00474 -0.00058 0.03042
Eu2 -0.00102 -0.00092 0.00409
Eu3 -0.00354 0.00050 0.00245
Eu4 -0.00083 -0.00065 0.00056

O6 moved by 0.00467 0.00000 -0.01425
O1 -0.00148 -0.00240 0.00056
O2 0.00481 0.01135 -0.00114
O3 -0.00252 -0.01374 -0.00598
O4 -0.00007 0.00206 0.00200
O5 0.00001 -0.00104 -0.00501
O6 0.05731 0.04963 0.28535
O7 -0.00031 -0.00005 -0.01626
O8 -0.00130 -0.00044 0.00483
O9 -0.00225 0.00079 -0.00297
O10 -0.00149 -0.00089 0.01019
O11 -0.00001 0.00025 -0.00812
O12 0.00294 -0.00153 0.00573
O13 -0.00330 -0.00057 0.00291
O14 0.00026 0.00032 -0.00248
O15 -0.01981 0.00143 0.03617
O16 0.00145 0.00064 -0.00127
O17 -0.00608 -0.00267 -0.00089
O18 0.00724 -0.00226 -0.00346
O19 0.00439 -0.00285 -0.00788
O20 0.00688 -0.00217 0.00048
O21 -0.00045 0.00327 -0.00368
O22 -0.00040 -0.03779 0.00385
O23 0.00021 -0.00223 -0.00129
O24 0.00048 0.00122 0.00215
O25 0.00087 0.00108 -0.00189
O26 0.00068 0.00135 0.00248
O27 0.00002 -0.00122 -0.00184
O28 -0.00174 0.00490 0.00173
O29 -0.00227 -0.00060 0.00189
O30 0.00326 0.00054 0.00217
O31 0.01171 -0.00068 0.00043
O32 -0.01731 0.00493 -0.00870
Se1 0.00493 -0.00290 -0.00772
Se2 -0.00009 0.00119 0.00313
Se3 0.00090 0.00539 -0.00871
Se4 -0.00474 -0.00235 0.00857
Se5 -0.05004 -0.02043 -0.24151
Se6 -0.00645 0.00051 0.00412
Se7 0.00675 -0.00096 -0.00298
Se8 0.00198 0.00088 0.00829
Ba1 -0.00117 0.00185 -0.01032
Ba2 0.00349 0.00220 0.00401
Ba3 -0.00387 -0.00005 -0.00851
Ba4 0.00274 -0.00184 0.00389
Ba5 -0.00657 0.00358 0.00517
Ba6 -0.00320 -0.00538 0.00639
Ba7 0.00267 -0.00439 -0.01060
Ba8 -0.00294 0.00281 0.00302
Ba9 0.00639 0.00657 -0.00904
Ba10 -0.00358 -0.00024 0.00448
Eu1 0.00854 0.00163 -0.03733
Eu2 -0.00180 0.00174 -0.00120
Eu3 0.00363 -0.00073 -0.00207
Eu4 0.00071 0.00040 -0.00109

O7 moved by 0.01500 0.00000 0.00000
O1 0.00135 0.00039 -0.00022
O2 -0.00264 -0.00161 0.00059
O3 -0.00310 0.00153 -0.00221
O4 0.00372 -0.00021 0.00191
O5 0.00294 -0.00111 -0.00317
O6 0.00242 0.00060 -0.00075
O7 -0.12858 0.02349 -0.10144
O8 0.00018 0.00037 0.00202
O9 -0.00511 0.00070 -0.00295
O10 0.00033 -0.00049 0.00297
O11 0.00487 0.00089 -0.00105
O12 0.00118 -0.00049 -0.00122
O13 -0.00204 0.00018 0.00136
O14 0.03413 -0.00181 0.03198
O15 -0.00150 0.00078 0.00066
O16 0.00020 0.00038 0.00014
O17 -0.00742 -0.00265 -0.00196
O18 0.01727 -0.00053 -0.00815
O19 -0.00792 -0.00196 -0.00198
O20 0.00731 -0.00252 0.00145
O21 0.00214 0.00206 -0.00219
O22 0.00036 -0.00255 -0.00074
O23 -0.00302 -0.00165 0.00030
O24 0.00033 0.00211 0.00137
O25 0.00291 0.00164 -0.00058
O26 0.00093 -0.00360 -0.00040
O27 -0.01063 -0.01461 0.00476
O28 -0.00150 0.00210 0.00007
O29 0.00032 -0.00040 -0.00008
O30 0.00010 -0.00155 0.00335
O31 0.00192 0.00023 0.00807
O32 0.00411 -0.00050 -0.00570
Se1 0.00789 -0.00054 -0.00217
Se2 0.00183 0.00312 0.00357
Se3 0.00123 0.00371 -0.00326
Se4 -0.01833 -0.00119 0.00192
Se5 0.00050 0.00186 -0.00044
Se6 -0.00829 0.00015 0.00237
Se7 0.00706 -0.00130 -0.00102
Se8 0.08360 -0.00650 0.08037
Ba1 -0.00093 0.00077 -0.00132
Ba2 -0.00503 -0.00721 0.00332
Ba3 -0.00109 0.00035 -0.00162
Ba4 -0.00396 0.00686 0.00304
Ba5 0.00152 -0.00091 -0.00144
Ba6 0.00210 -0.00043 0.00298
Ba7 0.00054 0.00183 0.00081
Ba8 0.00567 -0.00145 -0.00099
Ba9 0.00060 0.00029 -0.00059
Ba10 0.00544 0.00262 0.00049
Eu1 0.01290 -0.00032 -0.01123
Eu2 0.00149 -0.00002 0.00132
Eu3 -0.00707 -0.00057 -0.00106
Eu4 -0.00325 -0.00025 -0.00132

O7 moved by -0.01500 0.00000 0.00000
O1 -0.00348 -0.00014 -0.00021
O2 0.00324 -0.00034 -0.00031
O3 0.00249 -0.00342 0.00188
O4 -0.00156 0.00047 -0.00145
O5 -0.00281 0.00010 -0.00058
O6 0.00205 0.00085 0.00154
O7 0.12612 -0.02522 0.10857
O8 -0.00037 0.00054 0.00037
O9 0.00061 0.00074 0.00204
O10 -0.00044 -0.00051 0.00079
O11 -0.00462 0.00004 -0.00131
O12 0.00177 -0.00051 -0.00120
O13 -0.00152 0.00038 0.00053
O14 -0.03180 0.00248 -0.03509
O15 -0.00096 0.00057 -0.00062
O16 0.00227 0.00096 -0.00019
O17 -0.00716 -0.00234 -0.00201
O18 -0.00259 -0.00439 0.01191
O19 -0.00749 -0.00236 -0.00265
O20 0.00808 -0.00180 0.00318
O21 -0.00266 0.00306 0.00021
O22 0.00090 -0.00275 -0.00100
O23 0.00176 -0.00358 0.00144
O24 0.00019 0.00302 0.00060
O25 -0.00001 0.00203 0.00125
O26 0.00116 -0.00375 -0.00047
O27 0.00864 0.00707 -0.00384
O28 -0.00139 0.00157 -0.00074
O29 -0.00035 0.00092 0.00181
O30 0.00161 0.00165 -0.00293
O31 -0.00188 0.00029 -0.00968
O32 -0.00589 0.00064 0.00537
Se1 0.00756 0.00003 0.00029
Se2 -0.00193 0.00079 -0.00191
Se3 0.00061 0.00380 -0.00328
Se4 0.00411 -0.00247 -0.00120
Se5 -0.00038 0.00204 -0.00115
Se6 -0.00718 -0.00064 -0.00051
Se7 0.00716 -0.00237 0.00029
Se8 -0.08571 0.01475 -0.07721
Ba1 -0.00108 0.00079 0.00140
Ba2 0.00701 0.00880 -0.00342
Ba3 -0.00099 0.00007 0.00137
Ba4 0.00600 -0.00647 -0.00278
Ba5 -0.00316 -0.00046 -0.00143
Ba6 -0.00035 -0.00096 -0.00011
Ba7 0.00043 0.00046 0.00027
Ba8 -0.00642 0.00337 -0.00003
Ba9 0.00103 0.00101 -0.00113
Ba10 -0.00682 -0.00099 0.00128
Eu1 -0.00978 0.00109 0.00810
Eu2 -0.00433 0.00084 0.00164
Eu3 0.00716 0.00034 0.00147
Eu4 0.00314 0.00002 0.00082

O7 moved by 0.00000 0.01500 0.00000
O1 -0.00162 -0.00024 -0.00151
O2 -0.00036 0.00188 0.00680
O3 0.00185 0.00358 -0.00788
O4 0.00325 0.00016 0.00309
O5 -0.00115 0.00248 -0.00011
O6 0.00205 0.00040 -0.00012
O7 0.02206 -0.09539 0.06078
O8 -0.00009 0.00099 0.00065
O9 -0.00321 0.00425 -0.00184
O10 -0.00013 -0.00094 0.00226
O11 0.00048 -0.00147 -0.00137
O12 0.00147 0.00024 -0.00140
O13 -0.00186 0.00064 0.00080
O14 0.00032 -0.01033 -0.00293
O15 -0.00104 0.00032 -0.00013
O16 0.00256 0.00238 -0.00033
O17 -0.00716 -0.00182 -0.00208
O18 0.00880 -0.00546 0.00104
O19 -0.00803 -0.00290 -0.00192
O20 0.00726 -0.00080 0.00271
O21 -0.00131 0.00083 0.00009
O22 0.00090 -0.00337 -0.00105
O23 0.00124 0.00900 0.00600
O24 0.00010 0.00331 0.00046
O25 0.00255 0.00381 -0.00080
O26 0.00090 -0.00326 -0.00055
O27 -0.01157 0.01192 -0.04422
O28 -0.00131 0.00143 -0.00034
O29 0.00029 0.00171 0.00104
O30 0.00070 0.00355 -0.00204
O31 -0.00086 -0.00312 -0.00341
O32 -0.00169 -0.00207 0.00099
Se1 0.00761 0.00052 -0.00140
Se2 -0.00143 -0.00532 0.00327
Se3 0.00100 0.00319 -0.00311
Se4 -0.00731 0.00075 0.00012
Se5 0.00007 0.00290 -0.00064
Se6 -0.00776 -0.00296 -0.00022
Se7 0.00706 -0.00313 0.00003
Se8 -0.00980 0.06292 -0.01095
Ba1 -0.00137 0.00070 -0.00082
Ba2 -0.00512 -0.00099 -0.00024
Ba3 -0.00076 0.00028 0.00097
Ba4 0.00500 -0.00179 -0.00074
Ba5 -0.00314 -0.00116 0.00148
Ba6 0.00206 -0.00108 -0.00050
Ba7 0.00078 0.00115 0.00012
Ba8 -0.00338 0.00854 0.00031
Ba9 0.00022 0.00057 0.00010
Ba10 0.00050 0.00986 -0.00140
Eu1 0.00048 0.01021 -0.00082
Eu2 -0.00147 -0.00635 0.00192
Eu3 0.00080 0.00298 -0.00011
Eu4 0.00059 -0.00337 -0.00006

O7 moved by 0.00000 -0.01500 0.00000
O1 -0.00049 0.00052 0.00116
O2 0.00096 -0.00380 -0.00642
O3 -0.00250 -0.00551 0.00766
O4 -0.00107 0.00007 -0.00268
O5 0.00130 -0.00350 -0.00367
O6 0.00241 0.00104 0.00096
O7 -0.02663 0.09468 -0.05847
O8 -0.00010 -0.00007 0.00176
O9 -0.00127 -0.00281 0.00096
O10 0.00003 -0.00006 0.00151
O11 -0.00026 0.00238 -0.00108
O12 0.00150 -0.00124 -0.00101
O13 -0.00170 -0.00007 0.00110
O14 0.00361 0.01087 0.00102
O15 -0.00142 0.00103 0.00018
O16 -0.00015 -0.00103 0.00031
O17 -0.00742 -0.00316 -0.00189
O18 0.00573 0.00046 0.00295
O19 -0.00738 -0.00142 -0.00270
O20 0.00816 -0.00351 0.00192
O21 0.00082 0.00436 -0.00209
O22 0.00036 -0.00194 -0.00069
O23 -0.00255 -0.01453 -0.00441
O24 0.00042 0.00182 0.00150
O25 0.00036 -0.00017 0.00146
O26 0.00118 -0.00408 -0.00031
O27 0.00913 -0.01867 0.04398
O28 -0.00159 0.00224 -0.00032
O29 -0.00038 -0.00122 0.00065
O30 0.00106 -0.00344 0.00250
O31 0.00092 0.00366 0.00177
O32 -0.00005 0.00220 -0.00143
Se1 0.00786 -0.00102 -0.00049
Se2 0.00137 0.00921 -0.00172
Se3 0.00084 0.00431 -0.00343
Se4 -0.00696 -0.00447 0.00067
Se5 0.00005 0.00100 -0.00096
Se6 -0.00772 0.00247 0.00210
Se7 0.00716 -0.00054 -0.00076
Se8 0.00836 -0.05599 0.01871
Ba1 -0.00064 0.00087 0.00090
Ba2 0.00716 0.00245 0.00017
Ba3 -0.00131 0.00013 -0.00124
Ba4 -0.00292 0.00231 0.00103
Ba5 0.00145 -0.00017 -0.00433
Ba6 -0.00033 -0.00036 0.00337
Ba7 0.00020 0.00116 0.00096
Ba8 0.00293 -0.00687 -0.00126
Ba9 0.00139 0.00072 -0.00182
Ba10 -0.00157 -0.00787 0.00321
Eu1 0.00253 -0.00943 -0.00244
Eu2 -0.00135 0.00717 0.00101
Eu3 -0.00078 -0.00323 0.00059
Eu4 -0.00072 0.00314 -0.00045

O7 moved by -0.00467 0.00000 0.01425
O1 0.00000 -0.00233 -0.00114
O2 0.00287 0.01082 0.00330
O3 -0.00495 -0.01559 0.00502
O4 0.00099 0.00222 -0.00144
O5 0.00114 -0.00139 -0.00575
O6 0.00024 0.00083 0.01763
O7 -0.05729 0.04682 -0.29586
O8 -0.00004 -0.00015 0.00456
O9 -0.00386 -0.00017 -0.00743
O10 -0.00004 -0.00069 0.00911
O11 0.00156 0.00018 -0.00976
O12 0.00156 -0.00032 0.00171
O13 -0.00186 0.00020 0.00222
O14 0.02380 0.00188 -0.03441
O15 0.00020 0.00077 0.00170
O16 0.00279 -0.00034 -0.00225
O17 -0.00669 -0.00255 -0.00007
O18 -0.00426 -0.00290 0.00674
O19 -0.00745 -0.00185 0.00376
O20 0.00627 -0.00220 0.00136
O21 0.00025 0.00547 -0.00288
O22 -0.00052 -0.00030 0.00151
O23 -0.00053 0.00227 -0.00233
O24 0.00081 0.00140 0.00332
O25 0.00153 0.00061 -0.00103
O26 0.00028 -0.00320 0.00167
O27 0.00146 -0.03991 -0.00253
O28 -0.00124 0.00291 0.00262
O29 -0.00254 -0.00106 -0.00101
O30 0.00325 0.00040 -0.00034
O31 0.01778 -0.00260 0.00815
O32 -0.01352 0.00297 -0.00108
Se1 0.00480 -0.00090 -0.00969
Se2 0.00003 0.00382 0.00653
Se3 0.00075 0.00284 -0.00579
Se4 -0.00538 -0.00483 0.00719
Se5 -0.00270 -0.00118 -0.00597
Se6 -0.00724 0.00046 0.00370
Se7 0.00593 -0.00063 -0.00370
Se8 0.04294 -0.00990 0.25112
Ba1 -0.00331 -0.00049 -0.00367
Ba2 0.00566 0.00112 0.00962
Ba3 -0.00289 0.00222 -0.00436
Ba4 0.00105 0.00032 0.01078
Ba5 0.00496 0.00347 -0.00798
Ba6 0.00518 -0.00554 -0.00334
Ba7 0.00285 -0.00027 -0.00310
Ba8 -0.00545 0.00793 0.00819
Ba9 0.00359 0.00193 -0.00484
Ba10 -0.00408 -0.00405 0.01258
Eu1 -0.00332 0.00109 0.03104
Eu2 -0.00130 0.00175 0.00388
Eu3 -0.00320 -0.00155 0.00208
Eu4 -0.00084 0.00032 0.00064

O7 moved by 0.00467 0.00000 -0.01425
O1 -0.00215 0.00253 0.00069
O2 -0.00217 -0.01247 -0.00304
O3 0.00428 0.01335 -0.00534
O4 0.00111 -0.00190 0.00176
O5 -0.00107 0.00041 0.00202
O6 0.00416 0.00059 -0.01649
O7 0.06308 -0.05142 0.30776
O8 -0.00015 0.00106 -0.00218
O9 -0.00056 0.00161 0.00652
O10 -0.00005 -0.00030 -0.00538
O11 -0.00144 0.00074 0.00734
O12 0.00140 -0.00068 -0.00411
O13 -0.00169 0.00036 -0.00032
O14 -0.02010 -0.00139 0.03322
O15 -0.00262 0.00059 -0.00166
O16 -0.00032 0.00170 0.00220
O17 -0.00788 -0.00244 -0.00388
O18 0.01899 -0.00205 -0.00284
O19 -0.00792 -0.00245 -0.00841
O20 0.00914 -0.00211 0.00331
O21 -0.00078 -0.00033 0.00093
O22 0.00177 -0.00496 -0.00324
O23 -0.00072 -0.00745 0.00415
O24 -0.00029 0.00375 -0.00134
O25 0.00135 0.00303 0.00173
O26 0.00181 -0.00415 -0.00253
O27 -0.00370 0.03288 0.00363
O28 -0.00164 0.00073 -0.00330
O29 0.00244 0.00158 0.00267
O30 -0.00146 -0.00026 0.00067
O31 -0.01727 0.00305 -0.00974
O32 0.01150 -0.00281 0.00064
Se1 0.01064 0.00042 0.00790
Se2 -0.00017 0.00001 -0.00493
Se3 0.00108 0.00466 -0.00076
Se4 -0.00882 0.00116 -0.00651
Se5 0.00276 0.00503 0.00432
Se6 -0.00822 -0.00094 -0.00190
Se7 0.00828 -0.00304 0.00296
Se8 -0.05291 0.02056 -0.25949
Ba1 0.00127 0.00201 0.00375
Ba2 -0.00371 0.00038 -0.00956
Ba3 0.00080 -0.00174 0.00410
Ba4 0.00100 0.00014 -0.01042
Ba5 -0.00666 -0.00486 0.00504
Ba6 -0.00348 0.00417 0.00610
Ba7 -0.00184 0.00251 0.00416
Ba8 0.00446 -0.00565 -0.00907
Ba9 -0.00194 -0.00059 0.00309
Ba10 0.00246 0.00541 -0.01065
Eu1 0.00547 -0.00014 -0.03015
Eu2 -0.00160 -0.00093 -0.00086
Eu3 0.00327 0.00130 -0.00152
Eu4 0.00080 -0.00055 -0.00106

O8 moved by 0.01500 0.00000 0.00000
O1 -0.00448 0.00028 -0.00146
O2 0.00211 -0.00075 0.00071
O3 0.00245 -0.00122 -0.00201
O4 -0.00076 0.00072 0.00117
O5 -0.00002 -0.00055 -0.00124
O6 0.00553 0.00273 0.00282
O7 -0.00120 -0.00049 0.00134
O8 -0.06747 -0.00288 -0.01483
O9 -0.00182 0.00067 -0.00020
O10 -0.00129 -0.00021 0.00180
O11 -0.00012 0.00049 -0.00099
O12 0.00624 -0.00088 0.00192
O13 0.00895 -0.00008 -0.00269
O14 0.00196 0.00021 -0.00113
O15 0.00122 -0.00013 -0.00174
O16 0.00136 0.00073 -0.00065
O17 -0.01156 -0.00382 0.03750
O18 0.00764 -0.00244 0.00236
O19 -0.00832 -0.00215 -0.00240
O20 0.00881 -0.00230 0.00308
O21 -0.00013 0.00250 -0.00088
O22 0.00190 -0.00251 -0.00051
O23 -0.00075 -0.00291 0.00087
O24 -0.01149 0.00253 0.01025
O25 0.00155 0.00180 0.00029
O26 0.00342 -0.00550 0.00013
O27 -0.00107 -0.00360 0.00053
O28 -0.00375 0.00165 -0.00006
O29 0.00289 -0.00083 -0.00565
O30 0.00578 -0.00008 0.00784
O31 -0.00004 -0.00107 0.00121
O32 -0.00113 -0.00018 -0.00127
Se1 0.00829 -0.00004 -0.00022
Se2 0.00009 0.00218 0.00117
Se3 -0.00641 0.00570 -0.00695
Se4 -0.00743 -0.00176 0.00026
Se5 -0.00347 0.00205 -0.00248
Se6 -0.00873 -0.00022 0.00090
Se7 0.06636 -0.00083 -0.03368
Se8 -0.00106 0.00378 0.00315
Ba1 -0.00345 -0.00500 -0.00094
Ba2 0.00108 0.00061 0.00093
Ba3 0.00283 0.00317 -0.00108
Ba4 0.00122 0.00056 0.00085
Ba5 -0.00121 0.00081 -0.00211
Ba6 0.00031 -0.00238 0.00012
Ba7 -0.00110 0.00694 0.00140
Ba8 -0.00056 0.00170 -0.00156
Ba9 0.00501 0.00251 -0.00021
Ba10 -0.00089 0.00038 0.00013
Eu1 -0.00111 -0.00022 -0.00118
Eu2 -0.00817 0.00038 0.00162
Eu3 0.00248 -0.00062 0.00002
Eu4 0.00950 0.00066 0.00373

O8 moved by -0.01500 0.00000 0.00000
O1 0.00232 -0.00005 0.00102
O2 -0.00149 -0.00117 -0.00042
O3 -0.00305 -0.00071 0.00166
O4 0.00291 -0.00044 -0.00073
O5 0.00012 -0.00045 -0.00251
O6 -0.00104 -0.00125 -0.00192
O7 -0.00176 -0.00051 0.00106
O8 0.06708 0.00248 0.01862
O9 -0.00264 0.00077 -0.00069
O10 0.00118 -0.00077 0.00198
O11 0.00031 0.00043 -0.00139
O12 -0.00325 -0.00014 -0.00434
O13 -0.01274 0.00063 0.00471
O14 0.00160 0.00035 -0.00077
O15 -0.00366 0.00150 0.00181
O16 0.00109 0.00062 0.00060
O17 -0.00288 -0.00114 -0.04077
O18 0.00693 -0.00254 0.00160
O19 -0.00712 -0.00214 -0.00225
O20 0.00659 -0.00201 0.00156
O21 -0.00039 0.00265 -0.00109
O22 -0.00065 -0.00277 -0.00122
O23 -0.00051 -0.00239 0.00087
O24 0.01187 0.00291 -0.00841
O25 0.00133 0.00186 0.00038
O26 -0.00134 -0.00183 -0.00097
O27 -0.00102 -0.00374 0.00033
O28 0.00085 0.00196 -0.00061
O29 -0.00297 0.00132 0.00735
O30 -0.00404 0.00020 -0.00755
O31 0.00010 0.00159 -0.00298
O32 -0.00062 0.00032 0.00088
Se1 0.00718 -0.00050 -0.00166
Se2 -0.00018 0.00171 0.00046
Se3 0.00824 0.00178 0.00040
Se4 -0.00679 -0.00192 0.00047
Se5 0.00358 0.00182 0.00085
Se6 -0.00673 -0.00027 0.00094
Se7 -0.05191 -0.00254 0.03086
Se8 -0.00078 0.00371 0.00341
Ba1 0.00135 0.00655 0.00103
Ba2 0.00094 0.00095 -0.00102
Ba3 -0.00524 -0.00247 0.00083
Ba4 0.00086 -0.00014 -0.00060
Ba5 -0.00043 -0.00221 -0.00070
Ba6 0.00144 0.00102 0.00274
Ba7 0.00216 -0.00465 -0.00033
Ba8 -0.00042 0.00059 0.00049
Ba9 -0.00296 -0.00078 -0.00160
Ba10 -0.00074 0.00092 0.00159
Eu1 0.00397 0.00102 -0.00175
Eu2 0.00531 0.00046 0.00138
Eu3 -0.00241 0.00036 0.00045
Eu4 -0.00952 -0.00087 -0.00406

O8 moved by 0.00000 0.01500 0.00000
O1 -0.00125 0.00317 -0.00808
O2 0.00084 -0.00069 0.00153
O3 0.00102 -0.00155 -0.00279
O4 0.00188 0.00375 0.00567
O5 0.00009 -0.00083 -0.00175
O6 0.00329 0.00413 0.00175
O7 -0.00157 0.00003 0.00054
O8 -0.00286 -0.08140 0.06209
O9 -0.00225 0.00029 -0.00067
O10 0.00021 0.00215 0.00058
O11 0.00006 0.00109 -0.00139
O12 0.00105 -0.00243 -0.00103
O13 -0.00076 -0.00218 0.00073
O14 0.00199 0.00073 -0.00112
O15 -0.00167 0.00358 0.00068
O16 0.00122 0.00025 -0.00006
O17 -0.00974 -0.01104 0.00122
O18 0.00692 -0.00205 0.00181
O19 -0.00591 0.00083 -0.00162
O20 0.00766 -0.00258 0.00219
O21 -0.00029 0.00291 -0.00109
O22 0.00010 -0.00083 -0.00106
O23 -0.00058 -0.00310 0.00066
O24 0.00101 0.01983 -0.04358
O25 0.00116 0.00145 0.00015
O26 0.00118 -0.00549 0.00097
O27 -0.00093 -0.00277 -0.00014
O28 -0.00208 0.01337 0.00558
O29 -0.00174 -0.00211 0.00267
O30 0.00137 -0.00325 -0.00115
O31 0.00006 0.00274 -0.00256
O32 -0.00079 0.00218 0.00020
Se1 0.00642 -0.00906 0.00004
Se2 -0.00009 0.00269 0.00095
Se3 0.00089 0.00587 -0.00343
Se4 -0.00679 -0.00233 0.00053
Se5 0.00032 -0.00016 -0.00234
Se6 -0.00764 0.00038 0.00107
Se7 0.00642 0.05400 -0.02477
Se8 -0.00104 0.00243 0.00374
Ba1 -0.00782 -0.00330 -0.00117
Ba2 0.00067 0.00092 0.00123
Ba3 -0.00024 0.00204 0.00061
Ba4 0.00127 -0.00002 -0.00031
Ba5 0.00232 -0.00123 0.00084
Ba6 0.00043 -0.00032 0.00046
Ba7 0.00627 -0.00375 -0.00170
Ba8 -0.00023 0.00142 0.00057
Ba9 0.00146 0.00671 -0.00053
Ba10 -0.00127 0.00041 0.00049
Eu1 0.00182 -0.00246 -0.00068
Eu2 -0.00089 0.00321 0.00166
Eu3 -0.00012 -0.00641 0.00097
Eu4 -0.00084 0.00890 0.00081

O8 moved by 0.00000 -0.01500 0.00000
O1 -0.00090 -0.00293 0.00767
O2 -0.00024 -0.00122 -0.00122
O3 -0.00161 -0.00039 0.00242
O4 0.00025 -0.00351 -0.00539
O5 0.00001 -0.00016 -0.00200
O6 0.00119 -0.00266 -0.00085
O7 -0.00140 -0.00103 0.00186
O8 0.00251 0.08174 -0.06004
O9 -0.00223 0.00116 -0.00024
O10 -0.00030 -0.00313 0.00315
O11 0.00012 -0.00018 -0.00102
O12 0.00190 0.00142 -0.00135
O13 -0.00274 0.00273 0.00119
O14 0.00156 -0.00017 -0.00078
O15 -0.00080 -0.00221 -0.00062
O16 0.00123 0.00110 0.00001
O17 -0.00512 0.00597 -0.00532
O18 0.00765 -0.00294 0.00214
O19 -0.00945 -0.00511 -0.00301
O20 0.00772 -0.00174 0.00243
O21 -0.00023 0.00222 -0.00087
O22 0.00115 -0.00444 -0.00067
O23 -0.00068 -0.00221 0.00108
O24 -0.00043 -0.01534 0.04674
O25 0.00173 0.00222 0.00052
O26 0.00089 -0.00190 -0.00181
O27 -0.00115 -0.00456 0.00101
O28 -0.00081 -0.00949 -0.00610
O29 0.00164 0.00259 -0.00093
O30 0.00042 0.00338 0.00153
O31 0.00003 -0.00224 0.00082
O32 -0.00097 -0.00202 -0.00060
Se1 0.00902 0.00853 -0.00184
Se2 -0.00001 0.00120 0.00069
Se3 0.00098 0.00168 -0.00313
Se4 -0.00742 -0.00133 0.00021
Se5 -0.00021 0.00403 0.00071
Se6 -0.00782 -0.00088 0.00079
Se7 0.00798 -0.05704 0.02298
Se8 -0.00079 0.00507 0.00280
Ba1 0.00579 0.00479 0.00127
Ba2 0.00134 0.00065 -0.00132
Ba3 -0.00209 -0.00135 -0.00087
Ba4 0.00080 0.00043 0.00056
Ba5 -0.00400 -0.00023 -0.00367
Ba6 0.00130 -0.00097 0.00241
Ba7 -0.00529 0.00596 0.00278
Ba8 -0.00074 0.00088 -0.00164
Ba9 0.00051 -0.00509 -0.00126
Ba10 -0.00033 0.00088 0.00123
Eu1 0.00104 0.00326 -0.00225
Eu2 -0.00196 -0.00239 0.00130
Eu3 0.00018 0.00618 -0.00047
Eu4 0.00076 -0.00910 -0.00102

O8 moved by -0.00467 0.00000 0.01425
O1 -0.00275 -0.01527 0.00917
O2 -0.00059 0.00137 -0.00129
O3 -0.00080 -0.00356 0.00084
O4 0.00453 0.01190 0.00226
O5 0.00052 -0.00075 0.01725
O6 -0.00014 -0.00158 -0.00438
O7 -0.00079 -0.00103 0.00479
O8 0.00407 0.06240 -0.37642
O9 -0.00119 0.00069 0.00682
O10 0.00029 -0.00175 -0.00738
O11 0.00035 0.00062 0.00332
O12 0.00013 -0.00024 -0.01067
O13 -0.00871 0.00151 -0.00272
O14 0.00043 0.00008 0.00110
O15 -0.00174 0.00021 -0.00197
O16 -0.00066 0.00113 0.00417
O17 0.03631 0.00446 0.00069
O18 0.01002 -0.00319 0.00468
O19 -0.00633 -0.00447 -0.00313
O20 0.01342 -0.00245 0.00694
O21 0.00065 0.00252 0.00120
O22 0.00151 -0.00495 -0.00326
O23 -0.00099 -0.00236 0.00452
O24 0.01430 -0.03940 -0.00423
O25 0.00272 0.00305 0.00279
O26 0.00181 -0.00128 -0.00338
O27 -0.00165 -0.00583 0.00362
O28 -0.00120 0.00729 -0.00385
O29 -0.01603 0.00500 0.00901
O30 0.01568 -0.00209 0.00297
O31 0.00208 0.00051 -0.00170
O32 -0.00285 -0.00115 -0.00035
Se1 0.00839 0.00295 0.00510
Se2 0.00032 0.00186 -0.00762
Se3 0.00102 0.00265 0.00321
Se4 -0.00938 -0.00198 -0.00358
Se5 0.00053 0.00379 0.00320
Se6 -0.01142 -0.00251 -0.00710
Se7 -0.03977 -0.03074 0.31385
Se8 -0.00025 0.00595 -0.00041
Ba1 -0.00143 -0.00111 0.01136
Ba2 0.00335 0.00187 -0.00587
Ba3 -0.00630 0.00510 0.01129
Ba4 0.00260 -0.00174 -0.00537
Ba5 -0.00922 0.00571 -0.00984
Ba6 -0.00353 -0.00744 -0.00426
Ba7 0.00265 -0.00569 0.01114
Ba8 -0.00277 0.00278 -0.00562
Ba9 0.00534 0.00280 0.01090
Ba10 -0.00319 -0.00035 -0.00353
Eu1 0.00192 0.00146 -0.00152
Eu2 0.00074 -0.00064 0.00215
Eu3 -0.00048 0.00272 0.00256
Eu4 -0.00150 0.00128 0.01858

O8 moved by 0.00467 0.00000 -0.01425
O1 0.00062 0.01582 -0.00952
O2 0.00122 -0.00333 0.00165
O3 0.00018 0.00168 -0.00108
O4 -0.00245 -0.01185 -0.00185
O5 -0.00042 -0.00021 -0.02122
O6 0.00460 0.00302 0.00527
O7 -0.00218 0.00002 -0.00236
O8 -0.00600 -0.05552 0.35615
O9 -0.00327 0.00077 -0.00765
O10 -0.00040 0.00074 0.01117
O11 -0.00017 0.00030 -0.00573
O12 0.00283 -0.00076 0.00829
O13 0.00528 -0.00093 0.00455
O14 0.00313 0.00048 -0.00299
O15 -0.00067 0.00112 0.00196
O16 0.00312 0.00023 -0.00419
O17 -0.05028 -0.00935 -0.00485
O18 0.00455 -0.00179 -0.00072
O19 -0.00912 0.00011 -0.00154
O20 0.00196 -0.00186 -0.00233
O21 -0.00117 0.00263 -0.00317
O22 -0.00023 -0.00037 0.00149
O23 -0.00025 -0.00292 -0.00276
O24 -0.01362 0.04397 0.00587
O25 0.00016 0.00058 -0.00212
O26 0.00032 -0.00608 0.00247
O27 -0.00044 -0.00153 -0.00275
O28 -0.00170 -0.00378 0.00308
O29 0.01629 -0.00456 -0.00743
O30 -0.01408 0.00226 -0.00235
O31 -0.00203 -0.00004 0.00011
O32 0.00110 0.00127 -0.00005
Se1 0.00714 -0.00331 -0.00693
Se2 -0.00045 0.00201 0.00915
Se3 0.00070 0.00487 -0.00969
Se4 -0.00484 -0.00169 0.00432
Se5 -0.00047 0.00011 -0.00477
Se6 -0.00402 0.00205 0.00896
Se7 0.05515 0.02183 -0.28747
Se8 -0.00158 0.00156 0.00694
Ba1 -0.00067 0.00252 -0.01134
Ba2 -0.00136 -0.00034 0.00576
Ba3 0.00411 -0.00451 -0.01166
Ba4 -0.00054 0.00223 0.00562
Ba5 0.00749 -0.00706 0.00702
Ba6 0.00523 0.00603 0.00717
Ba7 -0.00162 0.00791 -0.01017
Ba8 0.00183 -0.00053 0.00451
Ba9 -0.00357 -0.00138 -0.01275
Ba10 0.00161 0.00168 0.00523
Eu1 0.00092 -0.00064 -0.00149
Eu2 -0.00367 0.00143 0.00073
Eu3 0.00059 -0.00295 -0.00214
Eu4 0.00115 -0.00184 -0.02241

O13 moved by 0.01500 0.00000 0.00000
O1 0.00133 0.00014 -0.00035
O2 -0.00332 0.00099 -0.00038
O3 -0.00131 -0.00270 0.00173
O4 0.00357 0.00013 -0.00245
O5 0.00009 -0.00051 -0.00371
O6 0.00153 -0.00094 0.00180
O7 -0.00174 -0.00058 0.00104
O8 0.01086 0.00147 -0.00270
O9 -0.00249 0.00096 0.00107
O10 0.00199 -0.00092 0.00181
O11 0.00028 0.00025 -0.00255
O12 0.03392 0.00110 0.03232
O13 -0.43207 0.04411 0.07411
O14 0.00167 0.00027 -0.00082
O15 -0.00654 -0.00056 0.00343
O16 0.00140 0.00087 0.00062
O17 0.01690 -0.00107 -0.00215
O18 0.00707 -0.00276 0.00140
O19 -0.00483 -0.00224 -0.00149
O20 0.00715 -0.00193 -0.00080
O21 -0.00064 0.00193 -0.00180
O22 -0.00159 0.00019 -0.00005
O23 0.00011 -0.00201 0.00063
O24 0.00583 0.00012 0.00017
O25 0.00101 0.00243 -0.00011
O26 0.01176 -0.03872 -0.00046
O27 -0.00058 -0.00380 0.00024
O28 0.00086 0.00368 0.00004
O29 0.00431 0.00074 0.00409
O30 -0.00220 0.00009 -0.00575
O31 -0.00141 0.00156 -0.00494
O32 -0.00002 0.00026 0.00050
Se1 0.00550 -0.00065 -0.00217
Se2 -0.00127 0.00134 -0.00036
Se3 0.37329 -0.01038 -0.10229
Se4 -0.00648 -0.00106 0.00142
Se5 0.00550 0.00528 -0.00293
Se6 -0.00446 -0.00095 0.00353
Se7 -0.00995 -0.00168 0.00112
Se8 -0.00105 0.00384 0.00328
Ba1 0.00367 0.00448 0.00323
Ba2 0.00079 0.00097 -0.00048
Ba3 0.00390 -0.00501 0.00206
Ba4 0.00093 -0.00009 -0.00014
Ba5 -0.00582 -0.00321 0.00017
Ba6 -0.00521 0.00063 0.00512
Ba7 -0.00528 -0.00338 -0.00038
Ba8 -0.00025 0.00132 0.00100
Ba9 -0.00883 0.00430 -0.00431
Ba10 -0.00052 0.00051 0.00235
Eu1 0.00447 0.00140 -0.00236
Eu2 0.00626 -0.00025 -0.00947
Eu3 -0.00312 0.00065 0.00193
Eu4 -0.00496 -0.00051 0.00521

O13 moved by -0.01500 0.00000 0.00000
O1 -0.00351 0.00012 -0.00004
O2 0.00397 -0.00292 0.00071
O3 0.00072 0.00079 -0.00205
O4 -0.00148 0.00011 0.00286
O5 0.00001 -0.00048 -0.00003
O6 0.00296 0.00243 -0.00091
O7 -0.00122 -0.00042 0.00139
O8 -0.01083 -0.00051 0.00493
O9 -0.00197 0.00049 -0.00193
O10 -0.00213 -0.00007 0.00190
O11 -0.00009 0.00067 0.00017
O12 -0.03200 -0.00219 -0.03547
O13 0.46718 -0.04871 -0.08138
O14 0.00188 0.00029 -0.00107
O15 0.00412 0.00193 -0.00341
O16 0.00103 0.00048 -0.00065
O17 -0.03126 -0.00389 -0.00182
O18 0.00753 -0.00223 0.00258
O19 -0.01059 -0.00208 -0.00317
O20 0.00829 -0.00238 0.00550
O21 0.00014 0.00320 -0.00016
O22 0.00292 -0.00536 -0.00171
O23 -0.00137 -0.00329 0.00113
O24 -0.00525 0.00492 0.00178
O25 0.00190 0.00122 0.00079
O26 -0.00975 0.03197 -0.00032
O27 -0.00152 -0.00355 0.00065
O28 -0.00378 0.00000 -0.00072
O29 -0.00441 -0.00024 -0.00245
O30 0.00391 0.00004 0.00624
O31 0.00149 -0.00106 0.00326
O32 -0.00174 -0.00013 -0.00090
Se1 0.01000 0.00017 0.00036
Se2 0.00118 0.00255 0.00193
Se3 -0.40933 0.02244 0.10560
Se4 -0.00776 -0.00261 -0.00070
Se5 -0.00543 -0.00150 0.00132
Se6 -0.01108 0.00046 -0.00170
Se7 0.02402 -0.00197 -0.00174
Se8 -0.00078 0.00367 0.00325
Ba1 -0.00559 -0.00295 -0.00319
Ba2 0.00122 0.00058 0.00038
Ba3 -0.00594 0.00550 -0.00236
Ba4 0.00115 0.00052 0.00039
Ba5 0.00407 0.00189 -0.00306
Ba6 0.00692 -0.00206 -0.00232
Ba7 0.00625 0.00574 0.00150
Ba8 -0.00073 0.00097 -0.00211
Ba9 0.01048 -0.00307 0.00266
Ba10 -0.00111 0.00079 -0.00066
Eu1 -0.00164 -0.00059 -0.00060
Eu2 -0.00928 0.00106 0.01247
Eu3 0.00323 -0.00089 -0.00146
Eu4 0.00495 0.00028 -0.00562

O13 moved by 0.00000 0.01500 0.00000
O1 -0.00023 -0.00012 -0.00200
O2 0.00286 -0.00063 0.00308
O3 -0.00059 -0.00098 -0.00108
O4 -0.00186 -0.00032 0.00378
O5 0.00006 -0.00091 -0.00227
O6 0.00276 0.00256 0.00150
O7 -0.00158 -0.00015 0.00109
O8 -0.00040 -0.00199 0.00236
O9 -0.00218 0.00037 -0.00037
O10 -0.00085 0.00204 0.00085
O11 0.00017 0.00091 -0.00097
O12 0.00380 -0.01107 -0.00199
O13 0.04335 -0.09314 -0.01202
O14 0.00179 0.00066 -0.00091
O15 -0.00163 0.00554 -0.00018
O16 0.00101 0.00023 -0.00002
O17 -0.00676 -0.00410 -0.00188
O18 0.00722 -0.00181 0.00200
O19 -0.00724 -0.00085 -0.00233
O20 0.00801 -0.00292 0.00181
O21 -0.00010 0.00318 -0.00049
O22 0.00367 0.00314 -0.00207
O23 -0.00093 -0.00346 0.00126
O24 -0.00160 0.00033 0.00019
O25 0.00148 0.00132 0.00000
O26 -0.04349 0.00252 0.01521
O27 -0.00098 -0.00311 0.00034
O28 -0.00029 0.00406 0.00052
O29 -0.00017 -0.00043 0.00081
O30 0.00093 -0.00428 -0.00138
O31 -0.00089 0.00579 -0.00401
O32 -0.00074 0.00076 -0.00018
Se1 0.00781 -0.00400 -0.00036
Se2 -0.00002 0.00293 0.00075
Se3 -0.01005 0.06665 -0.00575
Se4 -0.00715 -0.00298 0.00019
Se5 0.00031 -0.00513 -0.00158
Se6 -0.00755 0.00088 0.00154
Se7 0.00917 0.00175 -0.00040
Se8 -0.00092 0.00296 0.00325
Ba1 -0.00300 0.01627 0.00576
Ba2 0.00096 0.00082 0.00009
Ba3 0.00262 0.01456 -0.00402
Ba4 0.00117 0.00009 -0.00012
Ba5 -0.00185 -0.00167 -0.00018
Ba6 0.00263 -0.00041 -0.00099
Ba7 0.00015 0.00097 0.00009
Ba8 -0.00046 0.00142 0.00016
Ba9 0.00252 0.00078 0.00114
Ba10 -0.00095 0.00033 0.00006
Eu1 0.00208 -0.00222 -0.00162
Eu2 -0.00144 0.00342 0.00141
Eu3 -0.00051 -0.00372 0.00031
Eu4 -0.00010 0.00323 -0.00040

O13 moved by 0.00000 -0.01500 0.00000
O1 -0.00187 0.00035 0.00152
O2 -0.00230 -0.00125 -0.00282
O3 -0.00004 -0.00099 0.00081
O4 0.00408 0.00062 -0.00340
O5 0.00004 -0.00009 -0.00150
O6 0.00167 -0.00115 -0.00066
O7 -0.00138 -0.00086 0.00132
O8 0.00031 0.00292 0.00004
O9 -0.00228 0.00108 -0.00048
O10 0.00079 -0.00305 0.00291
O11 0.00002 0.00000 -0.00143
O12 -0.00050 0.01013 0.00003
O13 -0.04928 0.09387 0.01560
O14 0.00177 -0.00009 -0.00099
O15 -0.00088 -0.00422 0.00025
O16 0.00143 0.00112 -0.00002
O17 -0.00765 -0.00088 -0.00208
O18 0.00736 -0.00317 0.00197
O19 -0.00815 -0.00345 -0.00230
O20 0.00740 -0.00140 0.00280
O21 -0.00041 0.00195 -0.00148
O22 -0.00252 -0.00851 0.00035
O23 -0.00033 -0.00184 0.00048
O24 0.00216 0.00485 0.00179
O25 0.00141 0.00235 0.00067
O26 0.04465 -0.00956 -0.01583
O27 -0.00111 -0.00423 0.00052
O28 -0.00257 -0.00041 -0.00118
O29 0.00019 0.00096 0.00096
O30 0.00074 0.00438 0.00176
O31 0.00090 -0.00525 0.00220
O32 -0.00098 -0.00064 -0.00019
Se1 0.00763 0.00350 -0.00152
Se2 -0.00009 0.00097 0.00087
Se3 0.01431 -0.05960 -0.00169
Se4 -0.00706 -0.00069 0.00053
Se5 -0.00016 0.00908 -0.00003
Se6 -0.00789 -0.00139 0.00034
Se7 0.00483 -0.00550 -0.00043
Se8 -0.00091 0.00454 0.00330
Ba1 0.00130 -0.01567 -0.00635
Ba2 0.00105 0.00075 -0.00018
Ba3 -0.00430 -0.01318 0.00313
Ba4 0.00091 0.00032 0.00037
Ba5 0.00010 0.00021 -0.00264
Ba6 -0.00097 -0.00092 0.00387
Ba7 0.00078 0.00123 0.00098
Ba8 -0.00052 0.00089 -0.00123
Ba9 -0.00097 0.00060 -0.00289
Ba10 -0.00069 0.00096 0.00169
Eu1 0.00083 0.00306 -0.00131
Eu2 -0.00136 -0.00261 0.00139
Eu3 0.00052 0.00349 0.00021
Eu4 -0.00002 -0.00348 -0.00004

O13 moved by -0.00467 0.00000 0.01425
O1 -0.00341 -0.00007 0.00034
O2 0.00342 -0.00098 0.00208
O3 0.00112 -0.00073 -0.00046
O4 -0.00150 0.00045 0.00334
O5 -0.00061 -0.00038 0.00285
O6 0.00249 0.00157 -0.00192
O7 -0.00100 -0.00062 0.00266
O8 -0.00692 -0.00006 -0.00243
O9 -0.00151 0.00045 0.00084
O10 -0.00218 0.00027 -0.00057
O11 -0.00013 0.00068 0.00122
O12 0.02328 0.00086 -0.03524
O13 0.21621 -0.02782 -0.09757
O14 0.00192 0.00025 -0.00055
O15 0.00368 0.00168 -0.00408
O16 0.00173 0.00066 0.00070
O17 -0.02121 -0.00361 -0.00415
O18 0.00761 -0.00253 0.00285
O19 -0.00991 -0.00242 -0.00348
O20 0.00773 -0.00218 0.00562
O21 -0.00015 0.00351 0.00021
O22 0.00206 -0.00641 -0.00316
O23 -0.00089 -0.00280 0.00178
O24 -0.00180 0.00207 -0.00080
O25 0.00133 0.00105 0.00194
O26 -0.00409 0.02195 -0.01113
O27 -0.00145 -0.00423 0.00137
O28 -0.00309 0.00173 -0.00183
O29 -0.00166 0.00028 0.00048
O30 -0.00024 -0.00101 0.01206
O31 0.00117 -0.00064 0.00330
O32 -0.00129 -0.00011 -0.00009
Se1 0.00955 -0.00028 0.00232
Se2 -0.00044 0.00232 -0.00033
Se3 -0.22102 0.00508 0.11874
Se4 -0.00765 -0.00265 -0.00146
Se5 -0.00427 0.00069 0.00182
Se6 -0.00875 0.00018 -0.00442
Se7 0.01746 0.00004 0.00712
Se8 -0.00115 0.00435 0.00225
Ba1 -0.00486 0.00628 0.00752
Ba2 0.00096 0.00042 -0.00141
Ba3 -0.00539 -0.00139 0.00559
Ba4 0.00093 0.00062 -0.00158
Ba5 0.00323 0.00347 -0.00390
Ba6 0.00515 -0.00358 -0.00178
Ba7 0.00288 0.00238 0.00254
Ba8 -0.00056 0.00130 -0.00368
Ba9 0.00588 -0.00042 0.00288
Ba10 -0.00080 0.00065 -0.00212
Eu1 -0.00138 -0.00055 -0.00130
Eu2 -0.00940 0.00076 0.00101
Eu3 0.00307 -0.00076 -0.00185
Eu4 0.00585 0.00031 -0.00419

O13 moved by 0.00467 0.00000 -0.01425
O1 0.00128 0.00034 -0.00080
O2 -0.00282 -0.00095 -0.00179
O3 -0.00176 -0.00120 0.00018
O4 0.00366 -0.00020 -0.00290
O5 0.00071 -0.00062 -0.00660
O6 0.00196 -0.00013 0.00280
O7 -0.00196 -0.00038 -0.00024
O8 0.00687 0.00100 0.00478
O9 -0.00295 0.00099 -0.00172
O10 0.00210 -0.00127 0.00432
O11 0.00032 0.00023 -0.00361
O12 -0.01993 -0.00188 0.03262
O13 -0.21104 0.02730 0.10058
O14 0.00162 0.00032 -0.00135
O15 -0.00616 -0.00033 0.00415
O16 0.00071 0.00069 -0.00074
O17 0.00664 -0.00135 0.00018
O18 0.00698 -0.00246 0.00112
O19 -0.00549 -0.00190 -0.00117
O20 0.00768 -0.00213 -0.00098
O21 -0.00037 0.00162 -0.00218
O22 -0.00079 0.00117 0.00141
O23 -0.00037 -0.00249 -0.00004
O24 0.00232 0.00306 0.00277
O25 0.00157 0.00261 -0.00127
O26 0.00630 -0.02924 0.01009
O27 -0.00064 -0.00312 -0.00050
O28 0.00020 0.00192 0.00116
O29 0.00165 0.00024 0.00128
O30 0.00202 0.00117 -0.01192
O31 -0.00114 0.00115 -0.00505
O32 -0.00044 0.00023 -0.00028
Se1 0.00592 -0.00021 -0.00418
Se2 0.00034 0.00156 0.00194
Se3 0.21333 0.00349 -0.12534
Se4 -0.00657 -0.00102 0.00219
Se5 0.00440 0.00317 -0.00345
Se6 -0.00672 -0.00068 0.00627
Se7 -0.00343 -0.00372 -0.00792
Se8 -0.00068 0.00317 0.00430
Ba1 0.00300 -0.00523 -0.00766
Ba2 0.00105 0.00114 0.00131
Ba3 0.00343 0.00220 -0.00599
Ba4 0.00115 -0.00019 0.00183
Ba5 -0.00494 -0.00483 0.00103
Ba6 -0.00347 0.00219 0.00465
Ba7 -0.00193 -0.00013 -0.00146
Ba8 -0.00042 0.00098 0.00261
Ba9 -0.00429 0.00176 -0.00462
Ba10 -0.00084 0.00066 0.00385
Eu1 0.00427 0.00138 -0.00166
Eu2 0.00666 0.00006 0.00191
Eu3 -0.00303 0.00053 0.00234
Eu4 -0.00600 -0.00054 0.00374

O15 moved by 0.01500 0.00000 0.00000
O1 0.00127 -0.00007 -0.00100
O2 -0.00319 -0.00290 0.00040
O3 -0.00139 0.00082 0.00130
O4 0.00334 0.00024 -0.00180
O5 0.00028 -0.00066 -0.00324
O6 0.03720 0.00630 0.03119
O7 -0.00175 -0.00031 0.00261
O8 0.00233 0.00003 0.00142
O9 -0.00254 0.00073 -0.00077
O10 0.01074 0.00009 -0.00145
O11 0.00023 0.00047 -0.00315
O12 0.00046 -0.00184 0.00010
O13 -0.00710 -0.00010 0.00437
O14 0.00195 0.00049 -0.00034
O15 -0.42590 0.03394 0.08920
O16 0.00112 0.00062 0.00008
O17 -0.00452 -0.00240 -0.00135
O18 0.00677 -0.00220 -0.00071
O19 0.01494 -0.00155 -0.00185
O20 0.00734 -0.00249 0.00165
O21 -0.00056 0.00308 -0.00152
O22 0.01447 -0.03748 -0.00191
O23 -0.00028 -0.00270 0.00059
O24 0.00258 0.00419 0.00152
O25 0.00105 0.00132 -0.00034
O26 -0.00147 -0.00079 0.00024
O27 -0.00025 -0.00305 0.00018
O28 0.00378 -0.00023 -0.00108
O29 0.00088 -0.00045 0.00184
O30 -0.00071 -0.00173 -0.00469
O31 -0.00264 0.00057 -0.00755
O32 0.00289 -0.00011 0.00300
Se1 -0.00918 0.00029 -0.00066
Se2 -0.00011 0.00190 0.00088
Se3 0.00659 0.00659 -0.00521
Se4 -0.00426 -0.00250 0.00290
Se5 0.36241 -0.00219 -0.11140
Se6 -0.00706 0.00041 0.00202
Se7 0.00483 -0.00236 -0.00168
Se8 -0.00210 0.00319 0.00226
Ba1 0.00412 -0.00365 0.00138
Ba2 0.00072 0.00060 -0.00040
Ba3 0.00309 0.00387 0.00306
Ba4 0.00093 0.00056 -0.00018
Ba5 -0.00684 0.00071 0.00246
Ba6 -0.00357 -0.00301 0.00322
Ba7 -0.00755 0.00519 -0.00380
Ba8 -0.00015 0.00112 0.00112
Ba9 -0.00572 -0.00409 -0.00155
Ba10 -0.00052 0.00081 0.00249
Eu1 0.01016 0.00081 -0.01182
Eu2 0.00199 0.00043 0.00083
Eu3 -0.00549 -0.00036 0.00570
Eu4 -0.00361 -0.00005 0.00142

O15 moved by -0.01500 0.00000 0.00000
O1 -0.00344 0.00031 0.00062
O2 0.00384 0.00097 -0.00007
O3 0.00081 -0.00276 -0.00162
O4 -0.00123 0.00003 0.00220
O5 -0.00018 -0.00034 -0.00049
O6 -0.03392 -0.00505 -0.03099
O7 -0.00121 -0.00069 -0.00018
O8 -0.00255 0.00089 0.00094
O9 -0.00192 0.00072 -0.00009
O10 -0.01064 -0.00104 0.00506
O11 -0.00004 0.00045 0.00076
O12 0.00253 0.00087 -0.00249
O13 0.00356 0.00066 -0.00248
O14 0.00159 0.00007 -0.00155
O15 0.46113 -0.03594 -0.10002
O16 0.00132 0.00073 -0.00011
O17 -0.01006 -0.00259 -0.00263
O18 0.00783 -0.00279 0.00472
O19 -0.03016 -0.00276 -0.00278
O20 0.00808 -0.00183 0.00301
O21 0.00006 0.00206 -0.00044
O22 -0.01339 0.03278 0.00029
O23 -0.00099 -0.00260 0.00117
O24 -0.00208 0.00097 0.00043
O25 0.00185 0.00233 0.00102
O26 0.00362 -0.00643 -0.00113
O27 -0.00185 -0.00430 0.00071
O28 -0.00663 0.00379 0.00039
O29 -0.00095 0.00096 -0.00015
O30 0.00248 0.00187 0.00511
O31 0.00266 -0.00007 0.00594
O32 -0.00468 0.00025 -0.00345
Se1 0.02451 -0.00076 -0.00109
Se2 0.00000 0.00199 0.00071
Se3 -0.00479 0.00083 -0.00134
Se4 -0.01002 -0.00116 -0.00219
Se5 -0.39887 0.00903 0.12126
Se6 -0.00843 -0.00090 -0.00019
Se7 0.00942 -0.00132 0.00098
Se8 0.00028 0.00432 0.00426
Ba1 -0.00609 0.00523 -0.00132
Ba2 0.00130 0.00096 0.00030
Ba3 -0.00509 -0.00355 -0.00337
Ba4 0.00115 -0.00013 0.00043
Ba5 0.00514 -0.00214 -0.00536
Ba6 0.00525 0.00168 -0.00041
Ba7 0.00854 -0.00297 0.00494
Ba8 -0.00083 0.00116 -0.00223
Ba9 0.00733 0.00547 -0.00014
Ba10 -0.00110 0.00049 -0.00080
Eu1 -0.00749 -0.00001 0.00886
Eu2 -0.00487 0.00040 0.00212
Eu3 0.00564 0.00013 -0.00517
Eu4 0.00356 -0.00019 -0.00190

O15 moved by 0.00000 0.01500 0.00000
O1 -0.00220 0.00017 0.00123
O2 -0.00214 -0.00112 -0.00311
O3 0.00011 -0.00073 0.00067
O4 0.00380 -0.00062 -0.00336
O5 0.00001 -0.00012 -0.00168
O6 0.00779 -0.00931 0.00157
O7 -0.00138 -0.00086 0.00135
O8 -0.00088 0.00335 0.00045
O9 -0.00219 0.00106 -0.00046
O10 0.00012 -0.00288 0.00336
O11 0.00004 0.00003 -0.00170
O12 0.00175 0.00119 -0.00006
O13 -0.00305 0.00516 0.00162
O14 0.00158 -0.00016 -0.00100
O15 0.03229 -0.09428 -0.00836
O16 0.00128 0.00100 0.00001
O17 -0.00680 -0.00125 -0.00197
O18 0.00761 -0.00325 0.00139
O19 -0.00656 -0.00375 -0.00220
O20 0.00768 -0.00149 0.00231
O21 -0.00024 0.00219 -0.00142
O22 -0.04343 0.00175 0.01643
O23 -0.00053 -0.00213 0.00070
O24 0.00104 0.00442 0.00155
O25 0.00155 0.00235 0.00064
O26 0.00383 0.00289 -0.00170
O27 -0.00134 -0.00450 0.00070
O28 -0.00360 -0.00048 -0.00133
O29 0.00001 0.00111 0.00078
O30 0.00155 0.00641 0.00254
O31 -0.00018 -0.00338 0.00196
O32 -0.00088 -0.00091 -0.00011
Se1 0.00915 0.00369 -0.00155
Se2 -0.00005 0.00125 0.00081
Se3 0.00245 -0.00330 -0.00455
Se4 -0.00695 -0.00094 0.00122
Se5 -0.00085 0.06474 -0.00760
Se6 -0.00777 -0.00126 0.00083
Se7 0.00703 -0.00519 0.00014
Se8 -0.00087 0.00476 0.00330
Ba1 0.00225 0.01923 -0.00618
Ba2 0.00112 0.00069 -0.00011
Ba3 -0.00452 0.01179 0.00265
Ba4 0.00100 0.00035 0.00047
Ba5 0.00073 -0.00024 -0.00363
Ba6 -0.00017 -0.00188 0.00287
Ba7 0.00181 0.00155 0.00223
Ba8 -0.00061 0.00089 -0.00126
Ba9 0.00035 -0.00013 -0.00157
Ba10 -0.00084 0.00099 0.00168
Eu1 0.00096 0.00389 -0.00219
Eu2 -0.00161 -0.00225 0.00162
Eu3 0.00070 0.00322 0.00007
Eu4 0.00003 -0.00364 -0.00007

O15 moved by 0.00000 -0.01500 0.00000
O1 0.00010 0.00011 -0.00165
O2 0.00270 -0.00085 0.00340
O3 -0.00075 -0.00116 -0.00096
O4 -0.00159 0.00084 0.00369
O5 0.00009 -0.00088 -0.00207
O6 -0.00298 0.01090 -0.00026
O7 -0.00159 -0.00015 0.00109
O8 0.00075 -0.00244 0.00196
O9 -0.00227 0.00039 -0.00042
O10 -0.00012 0.00190 0.00040
O11 0.00015 0.00088 -0.00072
O12 0.00119 -0.00222 -0.00238
O13 -0.00056 -0.00460 0.00031
O14 0.00197 0.00072 -0.00090
O15 -0.03747 0.09537 0.01021
O16 0.00117 0.00035 -0.00004
O17 -0.00775 -0.00373 -0.00199
O18 0.00696 -0.00174 0.00254
O19 -0.00868 -0.00055 -0.00243
O20 0.00773 -0.00282 0.00233
O21 -0.00028 0.00296 -0.00056
O22 0.04382 -0.00678 -0.01792
O23 -0.00073 -0.00316 0.00104
O24 -0.00050 0.00071 0.00042
O25 0.00133 0.00130 0.00004
O26 -0.00185 -0.01033 0.00086
O27 -0.00075 -0.00286 0.00017
O28 0.00076 0.00417 0.00068
O29 -0.00006 -0.00060 0.00093
O30 0.00016 -0.00631 -0.00223
O31 0.00019 0.00394 -0.00368
O32 -0.00083 0.00102 -0.00025
Se1 0.00613 -0.00425 -0.00041
Se2 -0.00006 0.00264 0.00079
Se3 -0.00057 0.01086 -0.00198
Se4 -0.00725 -0.00275 -0.00046
Se5 0.00354 -0.06113 0.00495
Se6 -0.00769 0.00077 0.00101
Se7 0.00716 0.00151 -0.00090
Se8 -0.00097 0.00275 0.00324
Ba1 -0.00385 -0.01653 0.00553
Ba2 0.00089 0.00086 0.00002
Ba3 0.00284 -0.01227 -0.00343
Ba4 0.00107 0.00010 -0.00022
Ba5 -0.00248 -0.00109 0.00082
Ba6 0.00184 0.00042 0.00002
Ba7 -0.00091 0.00082 -0.00118
Ba8 -0.00036 0.00138 0.00020
Ba9 0.00121 0.00134 -0.00016
Ba10 -0.00078 0.00032 0.00006
Eu1 0.00198 -0.00306 -0.00093
Eu2 -0.00120 0.00306 0.00136
Eu3 -0.00068 -0.00345 0.00044
Eu4 -0.00018 0.00340 -0.00035

O15 moved by -0.00467 0.00000 0.01425
O1 -0.00324 0.00065 0.00088
O2 0.00350 -0.00122 0.00170
O3 0.00110 -0.00123 -0.00009
O4 -0.00126 -0.00013 0.00259
O5 -0.00026 -0.00026 0.00054
O6 0.02142 0.00155 -0.03602
O7 -0.00079 -0.00071 0.00265
O8 -0.00253 0.00121 -0.00140
O9 -0.00173 0.00062 0.00105
O10 -0.00670 -0.00070 -0.00200
O11 -0.00054 0.00049 0.00339
O12 0.00195 0.00023 -0.00378
O13 0.00312 0.00020 -0.00315
O14 0.00232 0.00022 -0.00022
O15 0.23175 -0.01952 -0.10785
O16 0.00135 0.00067 0.00036
O17 -0.00941 -0.00279 -0.00307
O18 0.00736 -0.00251 0.00523
O19 -0.02144 -0.00309 -0.00477
O20 0.00816 -0.00212 0.00327
O21 -0.00042 0.00192 0.00060
O22 -0.00570 0.02390 -0.01217
O23 -0.00097 -0.00317 0.00193
O24 -0.00136 0.00275 -0.00040
O25 0.00163 0.00264 0.00147
O26 0.00253 -0.00781 -0.00253
O27 -0.00141 -0.00392 0.00134
O28 -0.00355 0.00095 -0.00237
O29 -0.00045 0.00097 0.00050
O30 0.00208 0.00114 0.00477
O31 -0.00177 0.00143 0.01163
O32 -0.00241 -0.00039 -0.00102
Se1 0.01802 0.00143 0.00762
Se2 -0.00030 0.00254 -0.00021
Se3 -0.00354 0.00287 -0.00063
Se4 -0.00827 -0.00137 -0.00491
Se5 -0.23161 -0.00289 0.13624
Se6 -0.00834 -0.00101 -0.00095
Se7 0.00903 -0.00200 0.00293
Se8 -0.00127 0.00415 0.00197
Ba1 -0.00579 -0.00304 0.00672
Ba2 0.00097 0.00109 -0.00148
Ba3 -0.00432 0.00233 0.00491
Ba4 0.00095 -0.00020 -0.00134
Ba5 0.00358 -0.00378 -0.00492
Ba6 0.00476 0.00346 -0.00144
Ba7 0.00478 -0.00029 0.00480
Ba8 -0.00057 0.00068 -0.00377
Ba9 0.00377 0.00226 0.00116
Ba10 -0.00074 0.00062 -0.00224
Eu1 -0.00873 -0.00002 -0.00338
Eu2 -0.00451 0.00069 0.00163
Eu3 0.00657 0.00062 -0.00352
Eu4 0.00322 0.00001 -0.00228

O15 moved by 0.00467 0.00000 -0.01425
O1 0.00110 -0.00040 -0.00132
O2 -0.00290 -0.00069 -0.00142
O3 -0.00173 -0.00070 -0.00018
O4 0.00341 0.00040 -0.00215
O5 0.00037 -0.00074 -0.00428
O6 -0.01653 -0.00012 0.03662
O7 -0.00218 -0.00029 -0.00024
O8 0.00236 -0.00030 0.00379
O9 -0.00273 0.00082 -0.00192
O10 0.00675 -0.00028 0.00573
O11 0.00073 0.00043 -0.00578
O12 0.00100 -0.00122 0.00137
O13 -0.00670 0.00037 0.00508
O14 0.00123 0.00034 -0.00168
O15 -0.22374 0.01987 0.10814
O16 0.00110 0.00068 -0.00039
O17 -0.00516 -0.00220 -0.00091
O18 0.00722 -0.00247 -0.00125
O19 0.00599 -0.00120 0.00012
O20 0.00726 -0.00220 0.00137
O21 -0.00009 0.00323 -0.00257
O22 0.00707 -0.02909 0.01024
O23 -0.00029 -0.00213 -0.00019
O24 0.00188 0.00238 0.00237
O25 0.00126 0.00101 -0.00080
O26 -0.00043 0.00052 0.00165
O27 -0.00068 -0.00343 -0.00048
O28 0.00065 0.00270 0.00170
O29 0.00041 -0.00044 0.00121
O30 -0.00035 -0.00102 -0.00440
O31 0.00188 -0.00095 -0.01356
O32 0.00068 0.00049 0.00066
Se1 -0.00270 -0.00192 -0.00958
Se2 0.00021 0.00136 0.00182
Se3 0.00540 0.00462 -0.00594
Se4 -0.00595 -0.00231 0.00563
Se5 0.22040 0.00760 -0.13705
Se6 -0.00714 0.00052 0.00279
Se7 0.00519 -0.00167 -0.00367
Se8 -0.00055 0.00335 0.00458
Ba1 0.00390 0.00501 -0.00679
Ba2 0.00104 0.00047 0.00139
Ba3 0.00237 -0.00227 -0.00529
Ba4 0.00113 0.00064 0.00158
Ba5 -0.00530 0.00239 0.00208
Ba6 -0.00305 -0.00482 0.00428
Ba7 -0.00383 0.00261 -0.00373
Ba8 -0.00041 0.00162 0.00270
Ba9 -0.00216 -0.00098 -0.00289
Ba10 -0.00089 0.00068 0.00397
Eu1 0.01173 0.00086 0.00043
Eu2 0.00167 0.00012 0.00133
Eu3 -0.00655 -0.00086 0.00401
Eu4 -0.00333 -0.00025 0.00182

O17 moved by 0.01500 0.00000 0.00000
O1 -0.00259 -0.00192 0.00131
O2 0.00083 -0.00112 0.00094
O3 0.00039 -0.00106 -0.00077
O4 0.00143 0.00192 0.00271
O5 0.00107 -0.00045 0.00432
O6 0.00197 0.00130 -0.00093
O7 -0.00161 -0.00037 0.00178
O8 -0.00432 -0.00181 0.04499
O9 -0.00243 0.00033 -0.00051
O10 -0.00059 0.00136 0.00356
O11 0.00045 0.00082 0.00180
O12 0.01143 -0.00206 -0.01031
O13 0.02236 0.00074 -0.00590
O14 0.00155 0.00035 -0.00069
O15 0.00155 0.00116 -0.00131
O16 0.00072 0.00035 -0.00013
O17 -0.36819 -0.08828 -0.08146
O18 0.01024 -0.00171 0.00479
O19 -0.01307 -0.00034 -0.00524
O20 0.01433 -0.00346 0.00887
O21 0.00142 0.00304 0.00040
O22 0.00169 -0.00486 -0.00249
O23 -0.00232 -0.00423 0.00191
O24 -0.01118 0.04010 0.00915
O25 0.00253 0.00062 0.00138
O26 0.01170 -0.00145 -0.00418
O27 -0.00238 -0.00349 0.00085
O28 -0.00403 -0.00278 -0.00066
O29 -0.00337 0.00017 0.00213
O30 0.00456 -0.00049 0.00208
O31 0.00085 0.00040 0.00012
O32 -0.00157 0.00058 0.00041
Se1 0.01163 -0.00400 0.00012
Se2 0.00218 0.00390 0.00080
Se3 -0.01828 0.00614 0.00668
Se4 -0.01021 -0.00255 -0.00187
Se5 -0.00198 0.00177 0.00098
Se6 -0.01426 0.00103 -0.00308
Se7 0.34763 0.04923 0.03023
Se8 -0.00012 0.00358 0.00305
Ba1 -0.00788 -0.00094 -0.00262
Ba2 0.00092 0.00095 -0.00100
Ba3 -0.00711 0.00363 -0.00094
Ba4 0.00073 -0.00011 -0.00115
Ba5 0.00608 0.00660 -0.00058
Ba6 0.00473 -0.00523 -0.00033
Ba7 0.00663 0.00292 0.00138
Ba8 -0.00036 0.00124 -0.00299
Ba9 0.00811 -0.00180 0.00660
Ba10 -0.00069 0.00048 -0.00142
Eu1 0.00104 -0.00049 -0.00154
Eu2 -0.00244 0.00122 0.00463
Eu3 0.00024 -0.00083 -0.00244
Eu4 -0.00004 0.00001 -0.01343

O17 moved by -0.01500 0.00000 0.00000
O1 0.00046 0.00221 -0.00176
O2 -0.00021 -0.00082 -0.00067
O3 -0.00104 -0.00086 0.00048
O4 0.00072 -0.00169 -0.00230
O5 -0.00096 -0.00054 -0.00807
O6 0.00247 0.00014 0.00178
O7 -0.00135 -0.00063 0.00062
O8 0.00436 0.00281 -0.04329
O9 -0.00204 0.00111 -0.00046
O10 0.00049 -0.00241 0.00021
O11 -0.00026 0.00009 -0.00420
O12 -0.00843 0.00102 0.00765
O13 -0.02580 -0.00015 0.00764
O14 0.00201 0.00021 -0.00121
O15 -0.00400 0.00020 0.00135
O16 0.00178 0.00099 0.00006
O17 0.38305 0.09256 0.08624
O18 0.00431 -0.00327 -0.00085
O19 -0.00233 -0.00401 0.00061
O20 0.00105 -0.00084 -0.00416
O21 -0.00196 0.00211 -0.00238
O22 -0.00046 -0.00046 0.00076
O23 0.00107 -0.00107 -0.00020
O24 0.01211 -0.03565 -0.00724
O25 0.00035 0.00303 -0.00070
O26 -0.00943 -0.00569 0.00327
O27 0.00029 -0.00385 0.00001
O28 0.00123 0.00631 0.00000
O29 0.00334 0.00036 -0.00043
O30 -0.00284 0.00061 -0.00173
O31 -0.00081 0.00012 -0.00186
O32 -0.00016 -0.00047 -0.00080
Se1 0.00384 0.00366 -0.00199
Se2 -0.00234 0.00000 0.00090
Se3 0.02005 0.00129 -0.01301
Se4 -0.00397 -0.00112 0.00261
Se5 0.00210 0.00211 -0.00258
Se6 -0.00119 -0.00152 0.00490
Se7 -0.36413 -0.06160 -0.03889
Se8 -0.00172 0.00393 0.00350
Ba1 0.00589 0.00258 0.00277
Ba2 0.00108 0.00061 0.00093
Ba3 0.00502 -0.00328 0.00075
Ba4 0.00134 0.00054 0.00141
Ba5 -0.00771 -0.00812 -0.00224
Ba6 -0.00289 0.00395 0.00325
Ba7 -0.00564 -0.00065 -0.00031
Ba8 -0.00061 0.00105 0.00193
Ba9 -0.00638 0.00314 -0.00845
Ba10 -0.00093 0.00083 0.00317
Eu1 0.00183 0.00132 -0.00139
Eu2 -0.00042 -0.00041 -0.00159
Eu3 -0.00017 0.00060 0.00292
Eu4 -0.00005 -0.00025 0.01305

O17 moved by 0.00000 0.01500 0.00000
O1 -0.00236 -0.00039 -0.00085
O2 0.00063 -0.00086 0.00100
O3 0.00105 -0.00121 -0.00129
O4 0.00103 0.00060 0.00111
O5 0.00022 -0.00090 -0.00129
O6 0.00288 0.00230 0.00082
O7 -0.00163 0.00017 0.00111
O8 -0.00140 -0.00805 0.00827
O9 -0.00207 -0.00004 -0.00015
O10 -0.00005 0.00285 -0.00014
O11 0.00005 0.00091 -0.00044
O12 -0.00047 -0.00346 -0.00138
O13 -0.00029 -0.00133 0.00022
O14 0.00204 0.00096 -0.00081
O15 -0.00112 0.00192 -0.00027
O16 0.00093 -0.00008 -0.00009
O17 -0.09729 -0.11700 -0.02935
O18 0.00654 0.00406 0.00183
O19 -0.00660 0.00205 -0.00224
O20 0.00882 -0.00572 0.00326
O21 0.00152 0.00417 0.00063
O22 -0.00070 0.00010 -0.00013
O23 -0.00194 -0.00513 0.00264
O24 0.04558 0.02607 0.00924
O25 0.00078 0.00064 -0.00031
O26 0.00764 -0.00644 -0.00186
O27 0.00003 -0.00154 -0.00089
O28 -0.00860 0.01539 -0.00133
O29 -0.00052 -0.00068 0.00141
O30 0.00142 -0.00059 0.00064
O31 0.00002 0.00076 -0.00068
O32 -0.00082 0.00132 0.00029
Se1 0.00639 -0.01014 -0.00021
Se2 0.00047 0.00580 0.00028
Se3 -0.00356 0.01125 -0.00114
Se4 -0.00701 -0.00396 -0.00034
Se5 -0.00042 -0.00188 -0.00098
Se6 -0.00868 0.00150 0.00060
Se7 0.05594 0.06662 0.00927
Se8 -0.00097 0.00082 0.00315
Ba1 -0.00355 0.00025 -0.00241
Ba2 0.00111 0.00079 -0.00021
Ba3 -0.00141 0.00115 0.00075
Ba4 0.00091 0.00012 -0.00002
Ba5 0.00190 0.00344 -0.00080
Ba6 0.00256 0.01199 0.00602
Ba7 0.00258 -0.00245 -0.00471
Ba8 -0.00066 0.00131 -0.00153
Ba9 -0.00008 0.00184 0.00488
Ba10 -0.00066 0.00045 0.00106
Eu1 0.00132 -0.00102 -0.00145
Eu2 -0.00153 0.00185 0.00120
Eu3 0.00008 -0.00137 0.00012
Eu4 -0.00006 0.00096 -0.00248

O17 moved by 0.00000 -0.01500 0.00000
O1 0.00019 0.00060 0.00043
O2 -0.00001 -0.00105 -0.00070
O3 -0.00165 -0.00074 0.00101
O4 0.00112 -0.00030 -0.00065
O5 -0.00011 -0.00010 -0.00238
O6 0.00157 -0.00086 0.00002
O7 -0.00132 -0.00117 0.00134
O8 0.00128 0.00896 -0.00538
O9 -0.00239 0.00148 -0.00072
O10 -0.00005 -0.00382 0.00379
O11 0.00015 0.00001 -0.00188
O12 0.00340 0.00246 -0.00101
O13 -0.00310 0.00188 0.00167
O14 0.00151 -0.00040 -0.00107
O15 -0.00131 -0.00056 0.00028
O16 0.00152 0.00142 0.00005
O17 0.08321 0.11147 0.02459
O18 0.00810 -0.00903 0.00221
O19 -0.00884 -0.00633 -0.00244
O20 0.00662 0.00138 0.00143
O21 -0.00198 0.00097 -0.00255
O22 0.00198 -0.00539 -0.00165
O23 0.00065 -0.00021 -0.00087
O24 -0.04640 -0.02170 -0.00760
O25 0.00214 0.00303 0.00101
O26 -0.00540 -0.00096 0.00093
O27 -0.00214 -0.00580 0.00178
O28 0.00552 -0.01151 0.00059
O29 0.00045 0.00122 0.00032
O30 0.00035 0.00068 -0.00021
O31 0.00003 -0.00023 -0.00101
O32 -0.00091 -0.00122 -0.00068
Se1 0.00905 0.00965 -0.00158
Se2 -0.00055 -0.00185 0.00133
Se3 0.00521 -0.00358 -0.00531
Se4 -0.00727 0.00027 0.00100
Se5 0.00050 0.00577 -0.00059
Se6 -0.00685 -0.00200 0.00120
Se7 -0.04147 -0.06960 -0.01030
Se8 -0.00084 0.00669 0.00337
Ba1 0.00151 0.00123 0.00249
Ba2 0.00090 0.00079 0.00010
Ba3 -0.00071 -0.00062 -0.00100
Ba4 0.00116 0.00029 0.00024
Ba5 -0.00337 -0.00546 -0.00160
Ba6 -0.00051 -0.01258 -0.00256
Ba7 -0.00158 0.00469 0.00583
Ba8 -0.00032 0.00099 0.00040
Ba9 0.00177 -0.00036 -0.00667
Ba10 -0.00098 0.00084 0.00062
Eu1 0.00153 0.00184 -0.00152
Eu2 -0.00133 -0.00101 0.00173
Eu3 0.00001 0.00113 0.00035
Eu4 -0.00002 -0.00120 0.00183

O17 moved by -0.00467 0.00000 0.01425
O1 0.00024 -0.00042 0.00231
O2 -0.00022 -0.00044 0.00138
O3 -0.00181 -0.00116 0.00276
O4 0.00146 0.00079 0.00129
O5 0.00038 -0.00031 0.00111
O6 0.00118 -0.00033 -0.00061
O7 -0.00141 -0.00063 0.00294
O8 0.03821 0.00428 0.00226
O9 -0.00175 0.00093 0.00519
O10 0.00014 -0.00063 0.00045
O11 0.00034 0.00050 0.00070
O12 -0.01101 0.00087 0.00319
O13 -0.00937 0.00024 0.00084
O14 0.00129 0.00025 -0.00034
O15 -0.00147 0.00054 -0.00045
O16 -0.00122 0.00133 0.00242
O17 0.02877 -0.00046 -0.05571
O18 0.00904 -0.00255 0.00376
O19 -0.00890 -0.00251 -0.00387
O20 0.01211 -0.00275 0.00449
O21 0.00056 0.00264 -0.00024
O22 0.00096 -0.00237 -0.00229
O23 -0.00082 -0.00174 0.00276
O24 0.01149 -0.00037 -0.00978
O25 0.00194 0.00125 0.00097
O26 -0.00207 -0.00557 -0.00239
O27 -0.00143 -0.00488 0.00116
O28 -0.00051 0.00111 -0.00269
O29 0.00016 0.00082 0.00307
O30 0.00143 -0.00008 0.00224
O31 -0.00005 0.00018 -0.00003
O32 -0.00073 -0.00014 0.00141
Se1 0.00967 0.00028 0.00020
Se2 0.00133 0.00065 -0.00362
Se3 0.00924 0.00394 0.00140
Se4 -0.00891 -0.00195 -0.00092
Se5 0.00036 0.00276 0.00073
Se6 -0.00994 0.00037 -0.00067
Se7 -0.06963 -0.00904 0.04562
Se8 -0.00049 0.00428 0.00211
Ba1 -0.00031 -0.00037 0.00064
Ba2 0.00133 0.00026 -0.00270
Ba3 -0.00071 0.00133 0.00079
Ba4 0.00124 0.00070 -0.00194
Ba5 -0.00240 -0.00240 0.00438
Ba6 0.00134 0.00683 0.01055
Ba7 -0.00030 -0.00398 -0.00197
Ba8 -0.00090 0.00078 -0.00304
Ba9 0.00179 0.00593 -0.00562
Ba10 -0.00114 0.00102 -0.00112
Eu1 0.00234 0.00106 -0.00310
Eu2 -0.00008 -0.00039 -0.00391
Eu3 -0.00067 0.00068 -0.00089
Eu4 -0.00013 -0.00103 -0.00525

O17 moved by 0.00467 0.00000 -0.01425
O1 -0.00242 0.00067 -0.00276
O2 0.00086 -0.00149 -0.00107
O3 0.00122 -0.00077 -0.00308
O4 0.00068 -0.00053 -0.00082
O5 -0.00028 -0.00069 -0.00483
O6 0.00329 0.00180 0.00150
O7 -0.00155 -0.00037 -0.00052
O8 -0.03886 -0.00337 -0.00016
O9 -0.00269 0.00051 -0.00598
O10 -0.00025 -0.00034 0.00332
O11 -0.00016 0.00041 -0.00307
O12 0.01424 -0.00191 -0.00573
O13 0.00594 0.00032 0.00105
O14 0.00227 0.00032 -0.00155
O15 -0.00095 0.00082 0.00049
O16 0.00361 0.00003 -0.00243
O17 -0.04581 -0.00541 0.05227
O18 0.00553 -0.00243 0.00021
O19 -0.00655 -0.00178 -0.00080
O20 0.00333 -0.00158 0.00018
O21 -0.00107 0.00251 -0.00173
O22 0.00030 -0.00292 0.00055
O23 -0.00044 -0.00353 -0.00099
O24 -0.01087 0.00583 0.01185
O25 0.00095 0.00240 -0.00030
O26 0.00420 -0.00178 0.00152
O27 -0.00066 -0.00247 -0.00030
O28 -0.00238 0.00250 0.00203
O29 -0.00022 -0.00032 -0.00134
O30 0.00033 0.00020 -0.00186
O31 0.00010 0.00034 -0.00169
O32 -0.00101 0.00028 -0.00178
Se1 0.00583 -0.00082 -0.00205
Se2 -0.00140 0.00321 0.00522
Se3 -0.00748 0.00357 -0.00795
Se4 -0.00531 -0.00173 0.00164
Se5 -0.00028 0.00112 -0.00235
Se6 -0.00553 -0.00086 0.00250
Se7 0.08602 0.00580 -0.04653
Se8 -0.00134 0.00321 0.00444
Ba1 -0.00176 0.00192 -0.00059
Ba2 0.00069 0.00129 0.00261
Ba3 -0.00140 -0.00089 -0.00106
Ba4 0.00085 -0.00026 0.00218
Ba5 0.00080 0.00091 -0.00716
Ba6 0.00049 -0.00804 -0.00767
Ba7 0.00133 0.00631 0.00304
Ba8 -0.00010 0.00150 0.00194
Ba9 -0.00012 -0.00450 0.00371
Ba10 -0.00051 0.00029 0.00283
Eu1 0.00051 -0.00026 0.00014
Eu2 -0.00280 0.00123 0.00687
Eu3 0.00076 -0.00093 0.00134
Eu4 0.00007 0.00081 0.00471

O19 moved by 0.01500 0.00000 0.00000
O1 -0.00172 0.00207 0.00229
O2 0.00083 -0.00082 0.00024
O3 -0.00062 -0.00113 0.00052
O4 0.00148 -0.00194 0.00258
O5 0.00036 -0.00019 0.00132
O6 0.01155 -0.00077 -0.00945
O7 -0.00171 -0.00083 0.00133
O8 -0.00069 0.00220 0.00250
O9 -0.00231 0.00073 0.00038
O10 -0.00695 -0.00399 0.04574
O11 0.00120 0.00049 0.00518
O12 0.00110 -0.00005 -0.00285
O13 0.00110 0.00073 -0.00043
O14 0.00124 -0.00003 -0.00112
O15 0.02137 0.00176 -0.00712
O16 0.00086 0.00070 0.00034
O17 -0.01266 -0.00139 -0.00497
O18 0.01392 -0.00359 0.00881
O19 -0.37774 -0.07530 -0.09532
O20 0.01133 -0.00170 0.00544
O21 0.00097 0.00167 0.00018
O22 0.01136 0.00009 -0.00527
O23 -0.00218 -0.00285 0.00175
O24 -0.00287 -0.00205 0.00011
O25 0.00299 0.00193 0.00173
O26 0.00255 -0.00611 -0.00219
O27 -0.00274 -0.00511 0.00142
O28 -0.00924 0.04054 0.01067
O29 -0.00091 0.00126 0.00081
O30 0.00173 0.00072 0.00155
O31 0.00354 0.00022 0.00115
O32 -0.00426 -0.00078 0.00085
Se1 0.36067 0.03921 0.04245
Se2 0.00081 0.00226 0.00039
Se3 -0.00125 0.00394 -0.00121
Se4 -0.01391 -0.00050 -0.00361
Se5 -0.01925 0.00380 0.01014
Se6 -0.01115 -0.00060 -0.00162
Se7 0.01091 -0.00498 0.00082
Se8 0.00158 0.00546 0.00283
Ba1 -0.00729 0.00328 -0.00037
Ba2 0.00091 0.00046 -0.00138
Ba3 -0.00788 -0.00240 -0.00376
Ba4 0.00079 0.00057 -0.00118
Ba5 0.00326 -0.00559 -0.00296
Ba6 0.00674 0.00608 0.00227
Ba7 0.00669 -0.00117 0.00734
Ba8 -0.00036 0.00088 -0.00313
Ba9 0.00772 0.00294 0.00024
Ba10 -0.00070 0.00059 -0.00191
Eu1 0.00024 0.00068 0.00160
Eu2 -0.00198 -0.00014 0.00116
Eu3 0.00008 -0.00060 -0.01334
Eu4 0.00047 -0.00056 -0.00293

O19 moved by -0.01500 0.00000 0.00000
O1 -0.00042 -0.00183 -0.00268
O2 -0.00023 -0.00109 0.00004
O3 0.00001 -0.00081 -0.00086
O4 0.00067 0.00222 -0.00225
O5 -0.00026 -0.00081 -0.00508
O6 -0.00707 0.00217 0.01009
O7 -0.00126 -0.00018 0.00098
O8 0.00051 -0.00134 -0.00007
O9 -0.00215 0.00072 -0.00128
O10 0.00714 0.00310 -0.04262
O11 -0.00101 0.00043 -0.00759
O12 0.00185 -0.00095 0.00042
O13 -0.00466 -0.00017 0.00233
O14 0.00238 0.00058 -0.00080
O15 -0.02372 -0.00036 0.00698
O16 0.00160 0.00065 -0.00038
O17 -0.00192 -0.00363 0.00102
O18 0.00064 -0.00139 -0.00477
O19 0.39289 0.07868 0.10120
O20 0.00405 -0.00261 -0.00082
O21 -0.00149 0.00346 -0.00214
O22 -0.00994 -0.00517 0.00347
O23 0.00093 -0.00242 -0.00001
O24 0.00347 0.00705 0.00188
O25 -0.00012 0.00173 -0.00106
O26 -0.00048 -0.00125 0.00134
O27 0.00065 -0.00226 -0.00059
O28 0.00668 -0.03759 -0.01144
O29 0.00083 -0.00077 0.00088
O30 0.00003 -0.00060 -0.00117
O31 -0.00349 0.00030 -0.00288
O32 0.00252 0.00091 -0.00127
Se1 -0.37696 -0.04684 -0.05403
Se2 -0.00092 0.00162 0.00122
Se3 0.00310 0.00356 -0.00533
Se4 -0.00031 -0.00316 0.00432
Se5 0.01931 0.00002 -0.01153
Se6 -0.00428 0.00011 0.00348
Se7 0.00332 0.00144 -0.00159
Se8 -0.00347 0.00206 0.00382
Ba1 0.00528 -0.00179 0.00053
Ba2 0.00109 0.00109 0.00130
Ba3 0.00583 0.00291 0.00359
Ba4 0.00127 -0.00014 0.00144
Ba5 -0.00483 0.00434 0.00018
Ba6 -0.00495 -0.00761 0.00062
Ba7 -0.00565 0.00350 -0.00636
Ba8 -0.00060 0.00140 0.00207
Ba9 -0.00610 -0.00167 -0.00197
Ba10 -0.00089 0.00071 0.00365
Eu1 0.00261 0.00013 -0.00448
Eu2 -0.00086 0.00096 0.00182
Eu3 -0.00001 0.00037 0.01390
Eu4 -0.00056 0.00033 0.00247

O19 moved by 0.00000 0.01500 0.00000
O1 -0.00088 0.00053 0.00087
O2 0.00061 -0.00107 -0.00015
O3 -0.00060 -0.00092 0.00051
O4 0.00093 -0.00033 0.00022
O5 -0.00001 -0.00014 -0.00123
O6 -0.00041 -0.00223 0.00035
O7 -0.00129 -0.00125 0.00159
O8 -0.00009 0.00345 -0.00125
O9 -0.00236 0.00136 -0.00049
O10 -0.00285 -0.00837 0.00589
O11 0.00024 0.00004 -0.00081
O12 0.00185 0.00085 -0.00105
O13 -0.00185 0.00158 0.00063
O14 0.00155 -0.00049 -0.00100
O15 -0.00054 -0.00092 -0.00079
O16 0.00155 0.00134 0.00006
O17 -0.00546 0.00170 -0.00178
O18 0.00862 -0.00605 0.00305
O19 -0.08480 -0.11090 -0.02852
O20 0.00729 0.00466 0.00238
O21 -0.00137 0.00108 -0.00189
O22 0.00747 -0.00512 -0.00254
O23 0.00062 -0.00050 -0.00049
O24 -0.00660 0.01670 -0.00037
O25 0.00252 0.00314 0.00154
O26 -0.00017 -0.00107 0.00028
O27 -0.00224 -0.00610 0.00232
O28 0.04544 0.02152 0.01066
O29 -0.00013 0.00181 0.00008
O30 0.00082 0.00098 0.00071
O31 0.00033 -0.00046 -0.00035
O32 -0.00124 -0.00100 -0.00044
Se1 0.04542 0.06447 0.01011
Se2 -0.00027 -0.00101 0.00061
Se3 0.00059 0.00006 -0.00324
Se4 -0.00808 0.00032 0.00014
Se5 -0.00334 0.00946 0.00145
Se6 -0.00769 -0.00178 0.00036
Se7 0.00517 -0.01073 0.00085
Se8 -0.00057 0.00770 0.00241
Ba1 -0.00126 0.00105 0.00109
Ba2 0.00093 0.00074 -0.00010
Ba3 -0.00324 -0.00052 -0.00273
Ba4 0.00115 0.00031 -0.00014
Ba5 0.00073 0.01129 0.00231
Ba6 0.00219 0.00585 0.00008
Ba7 -0.00022 -0.00005 0.00721
Ba8 -0.00035 0.00100 -0.00035
Ba9 0.00288 -0.00309 -0.00595
Ba10 -0.00098 0.00078 -0.00022
Eu1 0.00108 0.00143 -0.00179
Eu2 -0.00200 -0.00063 0.00142
Eu3 0.00029 0.00075 -0.00126
Eu4 0.00058 -0.00112 -0.00027

O19 moved by 0.00000 -0.01500 0.00000
O1 -0.00127 -0.00023 -0.00122
O2 0.00000 -0.00087 0.00048
O3 -0.00001 -0.00099 -0.00082
O4 0.00121 0.00054 0.00018
O5 0.00011 -0.00085 -0.00245
O6 0.00484 0.00369 0.00055
O7 -0.00168 0.00023 0.00083
O8 -0.00009 -0.00250 0.00356
O9 -0.00211 0.00009 -0.00036
O10 0.00280 0.00732 -0.00160
O11 -0.00005 0.00088 -0.00151
O12 0.00112 -0.00186 -0.00139
O13 -0.00169 -0.00102 0.00124
O14 0.00201 0.00104 -0.00090
O15 -0.00175 0.00227 0.00080
O16 0.00089 0.00001 -0.00008
O17 -0.00914 -0.00667 -0.00222
O18 0.00600 0.00105 0.00097
O19 0.06891 0.10591 0.02277
O20 0.00819 -0.00897 0.00234
O21 0.00088 0.00408 -0.00005
O22 -0.00607 -0.00022 0.00073
O23 -0.00191 -0.00479 0.00226
O24 0.00692 -0.01130 0.00226
O25 0.00041 0.00051 -0.00082
O26 0.00229 -0.00628 -0.00118
O27 0.00013 -0.00130 -0.00142
O28 -0.04958 -0.01850 -0.01172
O29 0.00005 -0.00131 0.00163
O30 0.00094 -0.00083 -0.00031
O31 -0.00022 0.00097 -0.00133
O32 -0.00055 0.00113 0.00008
Se1 -0.02882 -0.06420 -0.01204
Se2 0.00018 0.00490 0.00096
Se3 0.00121 0.00746 -0.00326
Se4 -0.00621 -0.00400 0.00055
Se5 0.00327 -0.00545 -0.00293
Se6 -0.00786 0.00128 0.00142
Se7 0.00903 0.00706 -0.00154
Se8 -0.00124 -0.00013 0.00413
Ba1 -0.00080 0.00059 -0.00100
Ba2 0.00107 0.00080 -0.00003
Ba3 0.00113 0.00087 0.00247
Ba4 0.00092 0.00014 0.00035
Ba5 -0.00208 -0.01186 -0.00458
Ba6 -0.00018 -0.00793 0.00329
Ba7 0.00124 0.00245 -0.00611
Ba8 -0.00061 0.00127 -0.00078
Ba9 -0.00124 0.00435 0.00428
Ba10 -0.00063 0.00054 0.00188
Eu1 0.00177 -0.00062 -0.00119
Eu2 -0.00086 0.00145 0.00153
Eu3 -0.00022 -0.00100 0.00154
Eu4 -0.00065 0.00089 -0.00021

O19 moved by -0.00467 0.00000 0.01425
O1 -0.00083 0.00069 0.00120
O2 -0.00043 -0.00134 0.00191
O3 -0.00057 -0.00066 0.00145
O4 0.00160 -0.00051 0.00195
O5 0.00027 -0.00042 -0.00001
O6 -0.01004 0.00190 0.00589
O7 -0.00110 -0.00002 0.00739
O8 0.00002 0.00058 0.00001
O9 -0.00215 0.00067 0.00116
O10 0.03735 0.00126 0.00510
O11 0.00046 0.00056 0.00169
O12 0.00079 -0.00101 -0.00194
O13 -0.00187 0.00013 0.00048
O14 -0.00107 0.00085 0.00144
O15 -0.00775 0.00046 -0.00009
O16 0.00070 0.00068 0.00061
O17 -0.00841 -0.00273 -0.00350
O18 0.01143 -0.00302 0.00406
O19 0.01759 -0.00294 -0.05683
O20 0.00955 -0.00232 0.00407
O21 0.00020 0.00210 -0.00041
O22 -0.00302 -0.00494 -0.00253
O23 -0.00101 -0.00389 0.00164
O24 0.00101 0.00191 -0.00114
O25 0.00209 0.00183 0.00093
O26 0.00138 -0.00328 -0.00181
O27 -0.00132 -0.00259 0.00228
O28 0.01123 0.00092 -0.01030
O29 0.00012 -0.00100 0.00312
O30 0.00088 -0.00014 0.00097
O31 0.00067 0.00069 0.00108
O32 -0.00092 0.00044 0.00232
Se1 -0.05957 -0.00283 0.04393
Se2 0.00041 0.00244 -0.00025
Se3 0.00100 0.00444 -0.00201
Se4 -0.00920 -0.00112 -0.00102
Se5 0.00824 0.00237 0.00360
Se6 -0.00949 -0.00031 -0.00037
Se7 0.00920 -0.00197 0.00050
Se8 0.00106 0.00211 -0.00094
Ba1 -0.00083 0.00196 0.00047
Ba2 0.00129 0.00136 -0.00221
Ba3 -0.00067 -0.00095 0.00023
Ba4 0.00145 -0.00031 -0.00235
Ba5 -0.00049 0.00596 0.00729
Ba6 0.00008 -0.00358 0.00784
Ba7 0.00128 0.00796 -0.00591
Ba8 -0.00081 0.00146 -0.00259
Ba9 0.00018 -0.00453 -0.00328
Ba10 -0.00144 0.00014 -0.00153
Eu1 0.00283 0.00026 -0.00694
Eu2 -0.00049 0.00073 -0.00008
Eu3 -0.00004 -0.00064 -0.00518
Eu4 -0.00084 0.00029 -0.00141

O19 moved by 0.00467 0.00000 -0.01425
O1 -0.00132 -0.00043 -0.00154
O2 0.00105 -0.00058 -0.00158
O3 -0.00004 -0.00127 -0.00176
O4 0.00054 0.00076 -0.00157
O5 -0.00017 -0.00058 -0.00373
O6 0.01479 -0.00050 -0.00516
O7 -0.00186 -0.00097 -0.00488
O8 -0.00022 0.00036 0.00242
O9 -0.00231 0.00078 -0.00203
O10 -0.03795 -0.00224 -0.00166
O11 -0.00028 0.00035 -0.00406
O12 0.00218 0.00002 -0.00047
O13 -0.00167 0.00044 0.00141
O14 0.00456 -0.00028 -0.00331
O15 0.00541 0.00089 0.00012
O16 0.00175 0.00067 -0.00065
O17 -0.00620 -0.00223 -0.00048
O18 0.00318 -0.00197 -0.00007
O19 -0.03570 -0.00206 0.05231
O20 0.00586 -0.00200 0.00058
O21 -0.00072 0.00303 -0.00155
O22 0.00432 -0.00035 0.00079
O23 -0.00025 -0.00141 0.00011
O24 -0.00051 0.00319 0.00311
O25 0.00080 0.00184 -0.00025
O26 0.00072 -0.00408 0.00093
O27 -0.00077 -0.00473 -0.00139
O28 -0.01401 0.00304 0.00978
O29 -0.00020 0.00152 -0.00143
O30 0.00089 0.00030 -0.00057
O31 -0.00057 -0.00020 -0.00277
O32 -0.00087 -0.00030 -0.00271
Se1 0.07753 0.00272 -0.04566
Se2 -0.00051 0.00144 0.00185
Se3 0.00082 0.00307 -0.00453
Se4 -0.00503 -0.00254 0.00174
Se5 -0.00818 0.00152 -0.00521
Se6 -0.00599 -0.00019 0.00221
Se7 0.00506 -0.00175 -0.00124
Se8 -0.00284 0.00535 0.00747
Ba1 -0.00121 -0.00039 -0.00038
Ba2 0.00073 0.00021 0.00209
Ba3 -0.00146 0.00137 -0.00052
Ba4 0.00063 0.00073 0.00258
Ba5 -0.00112 -0.00723 -0.01014
Ba6 0.00174 0.00208 -0.00494
Ba7 -0.00028 -0.00568 0.00695
Ba8 -0.00018 0.00083 0.00149
Ba9 0.00148 0.00588 0.00155
Ba10 -0.00019 0.00115 0.00323
Eu1 0.00002 0.00056 0.00398
Eu2 -0.00238 0.00007 0.00302
Eu3 0.00013 0.00041 0.00558
Eu4 0.00078 -0.00054 0.00091

O21 moved by 0.01500 0.00000 0.00000
O1 -0.00269 -0.00060 0.00137
O2 0.00059 -0.00061 0.00043
O3 0.00334 -0.00139 0.00153
O4 0.00070 0.00093 0.00109
O5 -0.00203 0.00006 -0.00190
O6 0.00207 0.00068 0.00058
O7 0.00093 -0.00156 0.00254
O8 0.00004 0.00042 0.00218
O9 -0.00132 0.00172 -0.00036
O10 0.00008 -0.00077 0.00337
O11 -0.01160 -0.00036 0.00946
O12 0.00155 -0.00034 -0.00061
O13 -0.00217 0.00043 0.00093
O14 0.00734 0.00220 -0.00130
O15 -0.00154 0.00069 -0.00026
O16 0.00355 -0.00011 -0.00095
O17 -0.00561 -0.00076 -0.00058
O18 -0.00440 -0.04820 0.00986
O19 -0.00647 -0.00327 -0.00144
O20 0.00454 0.00457 0.00209
O21 -0.06397 -0.01448 -0.00590
O22 0.00020 -0.00246 -0.00078
O23 0.00270 -0.00103 -0.00010
O24 0.00079 0.00309 0.00126
O25 -0.00046 0.00636 -0.00007
O26 -0.00041 -0.00295 0.00054
O27 0.00088 -0.00231 -0.00006
O28 0.00069 0.00087 0.00091
O29 0.00011 0.00018 0.00168
O30 0.00048 0.00208 -0.00150
O31 -0.00053 -0.00131 -0.00159
O32 -0.00036 0.00051 0.00101
Se1 0.00587 0.00100 -0.00155
Se2 -0.00335 0.00001 0.00122
Se3 0.00165 0.00280 -0.00364
Se4 0.06901 0.05471 -0.01024
Se5 0.00105 0.00191 -0.00050
Se6 -0.00187 -0.00563 0.00243
Se7 0.00506 -0.00246 -0.00122
Se8 -0.00790 0.00274 0.00313
Ba1 -0.00111 0.00046 -0.00007
Ba2 -0.00133 0.00318 -0.00524
Ba3 -0.00114 0.00059 0.00000
Ba4 -0.00017 -0.00189 -0.00175
Ba5 -0.00072 -0.00057 -0.00178
Ba6 0.00378 -0.00232 0.00090
Ba7 0.00057 0.00092 -0.00033
Ba8 0.00249 0.00109 0.00095
Ba9 0.00090 0.00083 -0.00264
Ba10 0.00030 0.00006 0.00148
Eu1 0.00013 0.00035 -0.00187
Eu2 -0.00300 0.00038 0.00136
Eu3 0.00118 -0.00007 -0.00317
Eu4 0.00157 -0.00025 -0.00090

O21 moved by -0.01500 0.00000 0.00000
O1 0.00053 0.00089 -0.00182
O2 0.00004 -0.00133 -0.00014
O3 -0.00394 -0.00052 -0.00179
O4 0.00145 -0.00071 -0.00068
O5 0.00214 -0.00113 -0.00181
O6 0.00239 0.00076 0.00029
O7 -0.00387 0.00058 -0.00012
O8 -0.00023 0.00049 0.00018
O9 -0.00313 -0.00030 -0.00049
O10 -0.00018 -0.00022 0.00033
O11 0.01176 0.00107 -0.01225
O12 0.00141 -0.00066 -0.00182
O13 -0.00139 0.00012 0.00096
O14 -0.00374 -0.00156 -0.00060
O15 -0.00091 0.00066 0.00030
O16 -0.00111 0.00143 0.00092
O17 -0.00899 -0.00427 -0.00340
O18 0.01888 0.04378 -0.00604
O19 -0.00893 -0.00102 -0.00321
O20 0.01087 -0.00895 0.00256
O21 0.06478 0.02165 0.00411
O22 0.00106 -0.00284 -0.00096
O23 -0.00397 -0.00429 0.00185
O24 -0.00028 0.00204 0.00070
O25 0.00334 -0.00283 0.00076
O26 0.00252 -0.00441 -0.00142
O27 -0.00294 -0.00503 0.00093
O28 -0.00362 0.00282 -0.00161
O29 -0.00015 0.00032 0.00005
O30 0.00126 -0.00199 0.00189
O31 0.00060 0.00185 -0.00016
O32 -0.00140 -0.00038 -0.00139
Se1 0.00960 -0.00154 -0.00026
Se2 0.00324 0.00394 0.00037
Se3 0.00018 0.00473 -0.00290
Se4 -0.08394 -0.06077 0.01132
Se5 -0.00094 0.00197 -0.00113
Se6 -0.01362 0.00540 -0.00058
Se7 0.00918 -0.00120 0.00053
Se8 0.00600 0.00475 0.00344
Ba1 -0.00090 0.00111 0.00017
Ba2 0.00352 -0.00166 0.00522
Ba3 -0.00094 -0.00017 -0.00024
Ba4 0.00230 0.00238 0.00201
Ba5 -0.00102 -0.00075 -0.00112
Ba6 -0.00253 0.00087 0.00152
Ba7 0.00042 0.00138 0.00143
Ba8 -0.00366 0.00110 -0.00183
Ba9 0.00074 0.00047 0.00094
Ba10 -0.00200 0.00131 0.00027
Eu1 0.00273 0.00045 -0.00109
Eu2 0.00015 0.00047 0.00158
Eu3 -0.00110 -0.00020 0.00379
Eu4 -0.00165 0.00004 0.00042

O21 moved by 0.00000 0.01500 0.00000
O1 -0.00053 -0.00313 -0.00175
O2 -0.00017 0.00040 0.00098
O3 -0.00072 -0.00230 -0.00247
O4 0.00119 0.00442 0.00296
O5 -0.00009 0.01147 -0.00890
O6 0.00200 0.00027 -0.00038
O7 -0.00199 -0.00228 0.00410
O8 -0.00017 0.00081 0.00111
O9 -0.00256 0.00279 -0.00196
O10 -0.00012 -0.00082 0.00354
O11 0.00032 0.01825 0.04321
O12 0.00194 0.00025 0.00018
O13 -0.00242 0.00090 0.00173
O14 0.00412 -0.00201 0.00036
O15 -0.00071 0.00028 -0.00050
O16 -0.00038 0.00255 -0.00074
O17 -0.00682 -0.00087 -0.00176
O18 -0.03101 0.02171 -0.00731
O19 -0.00860 -0.00367 -0.00311
O20 0.01214 0.01173 0.00445
O21 -0.01994 -0.47745 0.00172
O22 0.00073 -0.00256 -0.00172
O23 0.00024 -0.00255 0.00076
O24 -0.00027 0.00384 0.00086
O25 0.00550 0.02152 -0.00336
O26 0.00120 -0.00259 0.00191
O27 -0.00295 -0.00223 0.00088
O28 -0.00047 -0.00020 0.00038
O29 -0.00014 0.00177 0.00073
O30 0.00082 0.00171 -0.00118
O31 -0.00226 -0.00252 -0.00023
O32 0.00160 -0.00062 0.00124
Se1 0.00812 0.00236 -0.00082
Se2 0.00019 -0.00046 0.00155
Se3 0.00100 0.00094 -0.00553
Se4 0.04619 0.41264 -0.03355
Se5 -0.00032 0.00308 0.00101
Se6 -0.00899 -0.02008 0.00491
Se7 0.00714 -0.00343 -0.00093
Se8 0.00235 0.00488 0.00138
Ba1 -0.00076 -0.00037 -0.00042
Ba2 0.00644 0.00614 0.00594
Ba3 -0.00060 0.00159 -0.00050
Ba4 -0.00155 -0.00719 -0.00111
Ba5 0.00032 -0.00995 0.00186
Ba6 -0.00642 0.00861 -0.00366
Ba7 0.00028 -0.00006 0.00025
Ba8 -0.00560 0.00671 0.00548
Ba9 0.00027 0.00150 -0.00121
Ba10 0.00277 -0.00723 -0.00274
Eu1 0.00137 0.00264 -0.00245
Eu2 -0.00189 -0.00186 0.00189
Eu3 -0.00040 0.00403 -0.01146
Eu4 0.00063 -0.00322 0.00435

O21 moved by 0.00000 -0.01500 0.00000
O1 -0.00160 0.00338 0.00128
O2 0.00078 -0.00233 -0.00066
O3 0.00008 0.00037 0.00214
O4 0.00096 -0.00414 -0.00247
O5 0.00021 -0.01265 0.00542
O6 0.00246 0.00116 0.00126
O7 -0.00099 0.00126 -0.00167
O8 -0.00002 0.00011 0.00127
O9 -0.00190 -0.00132 0.00110
O10 0.00001 -0.00018 0.00022
O11 -0.00006 -0.01692 -0.04465
O12 0.00102 -0.00123 -0.00259
O13 -0.00114 -0.00033 0.00016
O14 -0.00067 0.00250 -0.00225
O15 -0.00174 0.00106 0.00054
O16 0.00284 -0.00116 0.00071
O17 -0.00775 -0.00407 -0.00220
O18 0.04474 -0.02605 0.01100
O19 -0.00682 -0.00067 -0.00155
O20 0.00303 -0.01627 0.00012
O21 0.01634 0.44282 -0.00285
O22 0.00054 -0.00277 -0.00003
O23 -0.00149 -0.00269 0.00098
O24 0.00078 0.00131 0.00109
O25 -0.00270 -0.01797 0.00411
O26 0.00089 -0.00471 -0.00276
O27 0.00081 -0.00515 0.00000
O28 -0.00241 0.00383 -0.00104
O29 0.00012 -0.00124 0.00102
O30 0.00089 -0.00154 0.00153
O31 0.00228 0.00300 -0.00151
O32 -0.00330 0.00073 -0.00159
Se1 0.00737 -0.00282 -0.00103
Se2 -0.00030 0.00429 0.00006
Se3 0.00084 0.00651 -0.00101
Se4 -0.05634 -0.37688 0.03265
Se5 0.00042 0.00087 -0.00263
Se6 -0.00634 0.01964 -0.00320
Se7 0.00707 -0.00027 0.00021
Se8 -0.00407 0.00270 0.00512
Ba1 -0.00125 0.00193 0.00051
Ba2 -0.00434 -0.00464 -0.00592
Ba3 -0.00147 -0.00116 0.00024
Ba4 0.00356 0.00760 0.00130
Ba5 -0.00198 0.00852 -0.00463
Ba6 0.00804 -0.01009 0.00648
Ba7 0.00070 0.00234 0.00083
Ba8 0.00457 -0.00450 -0.00648
Ba9 0.00135 -0.00020 -0.00050
Ba10 -0.00433 0.00851 0.00438
Eu1 0.00149 -0.00179 -0.00052
Eu2 -0.00097 0.00265 0.00106
Eu3 0.00047 -0.00419 0.01184
Eu4 -0.00070 0.00294 -0.00488

O21 moved by -0.00467 0.00000 0.01425
O1 -0.00019 -0.00005 0.00272
O2 0.00028 -0.00108 0.00076
O3 -0.00154 -0.00070 0.00270
O4 0.00085 0.00062 0.00183
O5 0.00120 -0.00733 -0.00449
O6 0.00262 0.00079 0.00320
O7 -0.00337 0.00088 -0.00150
O8 -0.00003 0.00036 0.00310
O9 -0.00328 -0.00022 -0.00189
O10 -0.00010 -0.00063 0.00389
O11 0.01269 0.04390 -0.00661
O12 0.00182 -0.00006 0.00105
O13 -0.00243 0.00070 0.00189
O14 -0.00073 0.00046 -0.00288
O15 -0.00164 0.00027 0.00153
O16 0.00102 0.00037 -0.00094
O17 -0.00649 -0.00153 -0.00124
O18 0.01885 0.00373 -0.00873
O19 -0.00698 -0.00268 -0.00166
O20 0.00783 -0.00305 -0.00002
O21 0.01539 0.01151 -0.06113
O22 0.00077 -0.00344 0.00022
O23 -0.00102 -0.00236 -0.00164
O24 0.00036 0.00251 0.00140
O25 0.00174 -0.00244 -0.00144
O26 0.00131 -0.00128 0.00218
O27 -0.00090 -0.00418 -0.00046
O28 -0.00100 0.00151 0.00097
O29 0.00029 -0.00039 0.00149
O30 0.00101 -0.00214 0.00306
O31 -0.00032 0.00201 0.00137
O32 -0.00023 0.00070 0.00059
Se1 0.00761 0.00045 -0.00267
Se2 0.00070 0.00186 0.00245
Se3 0.00104 0.00071 -0.00518
Se4 -0.04047 -0.05498 0.06514
Se5 -0.00031 0.00306 -0.00417
Se6 -0.00818 0.00498 0.00658
Se7 0.00656 -0.00197 -0.00169
Se8 0.00091 0.00370 0.00587
Ba1 -0.00061 0.00108 -0.00188
Ba2 -0.00288 0.00066 0.00172
Ba3 -0.00066 -0.00017 -0.00326
Ba4 0.00050 0.00074 0.00264
Ba5 -0.00194 0.00091 -0.00159
Ba6 -0.00035 -0.00294 0.00632
Ba7 0.00013 0.00135 -0.00099
Ba8 -0.00062 0.00152 0.00198
Ba9 0.00032 0.00056 -0.00327
Ba10 0.00031 0.00059 0.00245
Eu1 0.00219 -0.00114 -0.00275
Eu2 -0.00026 0.00214 -0.00005
Eu3 -0.00063 -0.00103 -0.00462
Eu4 -0.00116 0.00125 -0.00236

O21 moved by 0.00467 0.00000 -0.01425
O1 -0.00194 0.00032 -0.00313
O2 0.00034 -0.00085 -0.00048
O3 0.00088 -0.00121 -0.00296
O4 0.00129 -0.00039 -0.00142
O5 -0.00108 0.00627 0.00076
O6 0.00183 0.00066 -0.00234
O7 0.00041 -0.00186 0.00388
O8 -0.00015 0.00055 -0.00071
O9 -0.00119 0.00164 0.00101
O10 0.00000 -0.00036 -0.00016
O11 -0.01232 -0.04238 0.00444
O12 0.00113 -0.00095 -0.00348
O13 -0.00112 -0.00014 0.00000
O14 0.00425 0.00011 0.00097
O15 -0.00081 0.00109 -0.00149
O16 0.00143 0.00097 0.00091
O17 -0.00809 -0.00346 -0.00272
O18 -0.00397 -0.00891 0.01274
O19 -0.00842 -0.00163 -0.00297
O20 0.00755 -0.00135 0.00464
O21 -0.01522 -0.00403 0.05799
O22 0.00049 -0.00184 -0.00196
O23 -0.00024 -0.00294 0.00337
O24 0.00016 0.00262 0.00057
O25 0.00113 0.00599 0.00212
O26 0.00077 -0.00609 -0.00307
O27 -0.00117 -0.00318 0.00132
O28 -0.00188 0.00216 -0.00165
O29 -0.00034 0.00090 0.00021
O30 0.00074 0.00220 -0.00264
O31 0.00037 -0.00144 -0.00307
O32 -0.00152 -0.00059 -0.00099
Se1 0.00784 -0.00096 0.00083
Se2 -0.00079 0.00205 -0.00083
Se3 0.00080 0.00683 -0.00135
Se4 0.02570 0.04871 -0.06392
Se5 0.00041 0.00080 0.00256
Se6 -0.00730 -0.00523 -0.00476
Se7 0.00765 -0.00169 0.00097
Se8 -0.00276 0.00379 0.00071
Ba1 -0.00141 0.00048 0.00197
Ba2 0.00491 0.00086 -0.00177
Ba3 -0.00142 0.00060 0.00301
Ba4 0.00159 -0.00027 -0.00238
Ba5 0.00021 -0.00222 -0.00131
Ba6 0.00197 0.00149 -0.00352
Ba7 0.00086 0.00094 0.00208
Ba8 -0.00076 0.00062 -0.00265
Ba9 0.00132 0.00074 0.00155
Ba10 -0.00197 0.00077 -0.00069
Eu1 0.00069 0.00193 -0.00020
Eu2 -0.00258 -0.00129 0.00301
Eu3 0.00070 0.00074 0.00515
Eu4 0.00106 -0.00145 0.00188

O22 moved by 0.01500 0.00000 0.00000
O1 -0.00037 0.00000 -0.00068
O2 -0.00222 -0.00066 -0.00177
O3 -0.00085 -0.00110 -0.00031
O4 0.00485 0.00003 -0.00188
O5 0.00007 -0.00051 -0.00250
O6 -0.00753 0.01179 -0.00150
O7 -0.00175 -0.00023 -0.00007
O8 0.00118 -0.00005 0.00251
O9 -0.00240 0.00068 -0.00136
O10 0.00243 -0.00017 0.00335
O11 -0.00003 0.00040 -0.00162
O12 -0.00090 -0.00237 -0.00189
O13 -0.00405 0.00339 0.00170
O14 0.00251 0.00058 -0.00098
O15 0.01286 -0.04346 -0.00221
O16 0.00158 0.00058 -0.00026
O17 -0.00621 -0.00382 -0.00129
O18 0.00561 -0.00121 0.00122
O19 0.00283 0.00452 -0.00268
O20 0.00616 -0.00341 0.00142
O21 -0.00069 0.00267 -0.00098
O22 -0.08646 0.04750 0.00467
O23 -0.00062 -0.00302 0.00054
O24 0.00359 0.00172 0.00166
O25 0.00031 0.00214 0.00019
O26 -0.00037 -0.00449 0.00011
O27 0.00069 -0.00166 -0.00119
O28 0.00059 0.00371 0.00064
O29 -0.00021 -0.00186 0.00247
O30 0.00069 -0.00017 -0.00167
O31 0.00040 0.00015 -0.00303
O32 -0.00118 0.00191 0.00092
Se1 -0.00144 -0.00162 -0.00467
Se2 -0.00028 0.00233 0.00167
Se3 0.00694 0.00336 -0.00321
Se4 -0.00529 -0.00190 0.00038
Se5 0.06120 -0.01957 -0.00122
Se6 -0.00624 -0.00059 0.00148
Se7 0.00455 -0.00094 -0.00179
Se8 -0.00150 0.00195 0.00394
Ba1 -0.00384 -0.00219 0.00687
Ba2 0.00088 0.00087 0.00014
Ba3 -0.00236 0.00357 0.00247
Ba4 0.00073 0.00009 -0.00001
Ba5 0.00758 -0.00290 -0.00659
Ba6 0.00163 -0.00073 0.00113
Ba7 0.00693 0.00133 0.00097
Ba8 -0.00033 0.00129 0.00044
Ba9 0.00098 0.00090 -0.00102
Ba10 -0.00051 0.00053 0.00267
Eu1 0.00375 0.00098 0.00014
Eu2 0.00078 0.00021 0.00200
Eu3 -0.00229 -0.00034 0.00052
Eu4 -0.00236 -0.00009 0.00017

O22 moved by -0.01500 0.00000 0.00000
O1 -0.00177 0.00027 0.00023
O2 0.00282 -0.00130 0.00209
O3 0.00023 -0.00079 0.00005
O4 -0.00270 0.00022 0.00228
O5 0.00003 -0.00048 -0.00123
O6 0.01218 -0.01025 0.00267
O7 -0.00121 -0.00077 0.00253
O8 -0.00137 0.00099 -0.00016
O9 -0.00205 0.00076 0.00051
O10 -0.00255 -0.00085 0.00035
O11 0.00022 0.00051 -0.00077
O12 0.00388 0.00142 -0.00052
O13 0.00047 -0.00280 0.00019
O14 0.00103 -0.00002 -0.00091
O15 -0.01500 0.04378 0.00211
O16 0.00087 0.00078 0.00023
O17 -0.00836 -0.00114 -0.00269
O18 0.00900 -0.00380 0.00274
O19 -0.01847 -0.00901 -0.00193
O20 0.00927 -0.00088 0.00324
O21 0.00017 0.00247 -0.00100
O22 0.08849 -0.05393 -0.00608
O23 -0.00063 -0.00226 0.00121
O24 -0.00309 0.00345 0.00030
O25 0.00259 0.00151 0.00050
O26 0.00245 -0.00267 -0.00100
O27 -0.00280 -0.00572 0.00208
O28 -0.00350 -0.00009 -0.00133
O29 0.00019 0.00242 -0.00076
O30 0.00103 0.00030 0.00204
O31 -0.00039 0.00036 0.00131
O32 -0.00051 -0.00183 -0.00128
Se1 0.01695 0.00114 0.00289
Se2 0.00018 0.00154 -0.00008
Se3 -0.00513 0.00403 -0.00332
Se4 -0.00894 -0.00176 0.00037
Se5 -0.06165 0.02536 -0.00073
Se6 -0.00924 0.00009 0.00034
Se7 0.00968 -0.00278 0.00109
Se8 -0.00034 0.00559 0.00259
Ba1 0.00209 0.00381 -0.00692
Ba2 0.00113 0.00068 -0.00025
Ba3 0.00033 -0.00319 -0.00273
Ba4 0.00135 0.00035 0.00026
Ba5 -0.00959 0.00170 0.00418
Ba6 0.00002 -0.00070 0.00177
Ba7 -0.00636 0.00106 -0.00027
Ba8 -0.00065 0.00098 -0.00154
Ba9 0.00059 0.00034 -0.00070
Ba10 -0.00112 0.00079 -0.00097
Eu1 -0.00085 -0.00014 -0.00324
Eu2 -0.00365 0.00060 0.00096
Eu3 0.00237 0.00014 -0.00004
Eu4 0.00229 -0.00018 -0.00063

O22 moved by 0.00000 0.01500 0.00000
O1 -0.00109 0.00149 0.00076
O2 0.00020 -0.00465 -0.00156
O3 -0.00020 0.00277 0.00200
O4 0.00101 -0.00107 -0.00133
O5 -0.00007 0.00031 0.00020
O6 0.01379 0.01899 0.04094
O7 -0.00138 -0.00121 0.00367
O8 0.00003 0.00225 -0.00118
O9 -0.00213 0.00115 0.00003
O10 -0.00190 -0.00229 0.00386
O11 0.00035 0.00002 -0.00141
O12 0.00048 0.01136 -0.00675
O13 0.00106 0.00613 -0.00215
O14 0.00114 -0.00052 -0.00099
O15 -0.03597 0.00492 0.01627
O16 0.00128 0.00119 0.00055
O17 -0.00951 0.00024 -0.00241
O18 0.00886 -0.00493 0.00155
O19 -0.00500 -0.00456 -0.00388
O20 0.00792 -0.00003 0.00371
O21 -0.00006 0.00269 -0.00175
O22 0.04836 -0.39337 -0.01872
O23 -0.00026 -0.00121 0.00081
O24 -0.00136 0.00262 0.00015
O25 0.00219 0.00246 0.00259
O26 0.00068 0.01903 -0.00404
O27 -0.00315 -0.00707 0.00248
O28 -0.00263 0.00330 -0.00027
O29 -0.00032 0.00182 -0.00019
O30 0.00130 0.00166 0.00083
O31 -0.00208 -0.00006 0.00191
O32 0.00148 -0.00298 0.00091
Se1 0.01247 -0.00008 -0.00228
Se2 0.00003 0.00034 -0.00011
Se3 0.00007 -0.01402 -0.00009
Se4 -0.00808 -0.00053 0.00216
Se5 -0.02813 0.34811 -0.03337
Se6 -0.00859 -0.00261 -0.00180
Se7 0.00793 -0.00399 0.00195
Se8 -0.00091 0.00714 0.00292
Ba1 -0.00723 0.00925 0.00496
Ba2 0.00079 -0.00011 -0.00086
Ba3 0.00077 -0.00947 -0.00268
Ba4 0.00087 0.00147 -0.00049
Ba5 0.00370 0.00526 -0.00461
Ba6 -0.00150 -0.00656 0.00462
Ba7 0.00518 0.00961 0.00664
Ba8 -0.00028 -0.00017 -0.00165
Ba9 -0.00182 -0.00741 -0.00110
Ba10 -0.00068 0.00184 -0.00038
Eu1 0.00341 0.00389 -0.01425
Eu2 -0.00269 -0.00212 0.00554
Eu3 0.00090 0.00176 -0.00123
Eu4 0.00076 -0.00194 -0.00048

O22 moved by 0.00000 -0.01500 0.00000
O1 -0.00107 -0.00123 -0.00124
O2 0.00042 0.00272 0.00189
O3 -0.00043 -0.00472 -0.00232
O4 0.00113 0.00134 0.00182
O5 0.00017 -0.00132 -0.00394
O6 -0.00961 -0.01807 -0.04092
O7 -0.00157 0.00022 -0.00128
O8 -0.00022 -0.00136 0.00356
O9 -0.00232 0.00029 -0.00091
O10 0.00183 0.00132 -0.00011
O11 -0.00016 0.00091 -0.00098
O12 0.00241 -0.01217 0.00411
O13 -0.00449 -0.00551 0.00401
O14 0.00241 0.00109 -0.00090
O15 0.03429 -0.00360 -0.01647
O16 0.00117 0.00015 -0.00058
O17 -0.00510 -0.00525 -0.00155
O18 0.00570 -0.00001 0.00239
O19 -0.01025 0.00035 -0.00077
O20 0.00749 -0.00432 0.00095
O21 -0.00045 0.00248 -0.00020
O22 -0.05331 0.42376 0.01833
O23 -0.00101 -0.00410 0.00094
O24 0.00190 0.00247 0.00182
O25 0.00069 0.00117 -0.00193
O26 0.00141 -0.02626 0.00312
O27 0.00107 -0.00026 -0.00162
O28 -0.00025 0.00041 -0.00039
O29 0.00026 -0.00133 0.00191
O30 0.00044 -0.00159 -0.00046
O31 0.00214 0.00061 -0.00365
O32 -0.00324 0.00312 -0.00131
Se1 0.00288 -0.00047 0.00038
Se2 -0.00013 0.00357 0.00172
Se3 0.00172 0.02141 -0.00636
Se4 -0.00611 -0.00322 -0.00144
Se5 0.03387 -0.37991 0.03160
Se6 -0.00688 0.00216 0.00362
Se7 0.00629 0.00037 -0.00266
Se8 -0.00092 0.00035 0.00364
Ba1 0.00531 -0.00765 -0.00494
Ba2 0.00123 0.00167 0.00078
Ba3 -0.00291 0.00994 0.00250
Ba4 0.00121 -0.00105 0.00074
Ba5 -0.00552 -0.00653 0.00187
Ba6 0.00328 0.00516 -0.00184
Ba7 -0.00422 -0.00724 -0.00564
Ba8 -0.00071 0.00246 0.00057
Ba9 0.00354 0.00875 -0.00059
Ba10 -0.00096 -0.00054 0.00211
Eu1 -0.00059 -0.00315 0.01139
Eu2 -0.00017 0.00300 -0.00253
Eu3 -0.00083 -0.00204 0.00171
Eu4 -0.00085 0.00174 0.00002

O22 moved by -0.00467 0.00000 0.01425
O1 -0.00106 0.00023 0.00069
O2 0.00014 -0.00181 0.00642
O3 -0.00017 -0.00043 0.00157
O4 0.00030 0.00026 0.00432
O5 0.00012 0.00000 0.00149
O6 0.00747 0.03645 -0.00292
O7 -0.00127 -0.00076 0.00405
O8 -0.00015 0.00045 -0.00151
O9 -0.00211 0.00054 0.00204
O10 -0.00009 0.00070 -0.00157
O11 0.00013 0.00067 0.00260
O12 0.00169 -0.00486 -0.00441
O13 -0.00028 -0.00182 -0.00132
O14 0.00130 -0.00019 -0.00010
O15 -0.00661 0.03050 -0.01070
O16 0.00083 0.00087 0.00104
O17 -0.00918 -0.00133 -0.00414
O18 0.00884 -0.00459 0.00444
O19 -0.01518 -0.00584 -0.00525
O20 0.00903 -0.00043 0.00365
O21 -0.00004 0.00173 0.00013
O22 0.03355 -0.03710 -0.06860
O23 -0.00095 -0.00246 0.00188
O24 -0.00172 0.00295 -0.00205
O25 0.00266 0.00336 0.00306
O26 0.00209 -0.00690 -0.00313
O27 -0.00322 -0.00639 0.00326
O28 -0.00255 0.00067 -0.00177
O29 0.00049 -0.00071 0.00260
O30 0.00039 -0.00073 0.00148
O31 -0.00101 0.00111 0.00070
O32 0.00004 0.00073 0.00175
Se1 0.01271 0.00048 0.00415
Se2 0.00007 0.00181 -0.00116
Se3 -0.00145 0.00737 0.00323
Se4 -0.00945 -0.00043 -0.00394
Se5 -0.02217 -0.02545 0.06365
Se6 -0.00933 -0.00260 -0.00174
Se7 0.00937 -0.00237 0.00285
Se8 -0.00053 0.00641 0.00158
Ba1 0.00440 0.00255 -0.00155
Ba2 0.00061 0.00079 -0.00213
Ba3 -0.00034 -0.00124 -0.00001
Ba4 0.00068 0.00023 -0.00300
Ba5 -0.00841 0.00268 0.01083
Ba6 0.00253 0.00063 0.00128
Ba7 -0.00183 0.00208 0.00402
Ba8 -0.00012 0.00109 -0.00287
Ba9 -0.00051 -0.00039 0.00055
Ba10 -0.00035 0.00048 -0.00330
Eu1 0.00210 -0.00190 -0.00780
Eu2 -0.00138 0.00288 -0.00088
Eu3 0.00000 -0.00143 -0.00148
Eu4 -0.00006 0.00156 -0.00197

O22 moved by 0.00467 0.00000 -0.01425
O1 -0.00109 0.00003 -0.00111
O2 0.00047 -0.00013 -0.00619
O3 -0.00045 -0.00146 -0.00183
O4 0.00187 -0.00001 -0.00391
O5 -0.00002 -0.00098 -0.00519
O6 -0.00324 -0.03534 0.00400
O7 -0.00169 -0.00025 -0.00159
O8 -0.00003 0.00049 0.00386
O9 -0.00235 0.00091 -0.00289
O10 -0.00002 -0.00171 0.00531
O11 0.00006 0.00024 -0.00495
O12 0.00128 0.00386 0.00199
O13 -0.00327 0.00240 0.00320
O14 0.00224 0.00074 -0.00179
O15 0.00416 -0.02931 0.01105
O16 0.00161 0.00049 -0.00106
O17 -0.00542 -0.00361 0.00015
O18 0.00578 -0.00045 -0.00044
O19 -0.00024 0.00148 0.00055
O20 0.00640 -0.00384 0.00101
O21 -0.00047 0.00339 -0.00210
O22 -0.03117 0.02966 0.06611
O23 -0.00031 -0.00281 -0.00013
O24 0.00221 0.00220 0.00399
O25 0.00026 0.00032 -0.00236
O26 0.00001 -0.00026 0.00222
O27 0.00110 -0.00101 -0.00235
O28 -0.00035 0.00299 0.00109
O29 -0.00053 0.00122 -0.00085
O30 0.00134 0.00087 -0.00109
O31 0.00103 -0.00061 -0.00240
O32 -0.00175 -0.00062 -0.00209
Se1 0.00281 -0.00097 -0.00598
Se2 -0.00017 0.00205 0.00274
Se3 0.00326 -0.00001 -0.00966
Se4 -0.00482 -0.00321 0.00465
Se5 0.02215 0.03157 -0.06551
Se6 -0.00616 0.00207 0.00354
Se7 0.00488 -0.00134 -0.00354
Se8 -0.00129 0.00116 0.00495
Ba1 -0.00620 -0.00090 0.00149
Ba2 0.00140 0.00076 0.00201
Ba3 -0.00171 0.00158 -0.00027
Ba4 0.00140 0.00021 0.00322
Ba5 0.00590 -0.00368 -0.01286
Ba6 -0.00086 -0.00207 0.00163
Ba7 0.00268 0.00029 -0.00302
Ba8 -0.00086 0.00119 0.00176
Ba9 0.00210 0.00163 -0.00228
Ba10 -0.00129 0.00083 0.00498
Eu1 0.00080 0.00278 0.00472
Eu2 -0.00147 -0.00210 0.00382
Eu3 0.00007 0.00122 0.00193
Eu4 -0.00002 -0.00182 0.00148

O25 moved by 0.01500 0.00000 0.00000
O1 -0.00137 0.00045 0.00039
O2 0.00358 -0.00160 -0.00187
O3 0.00015 -0.00082 0.00019
O4 -0.00160 -0.00045 0.00006
O5 -0.01192 -0.00355 0.00552
O6 0.00239 0.00099 0.00110
O7 -0.00001 0.00058 0.00179
O8 0.00001 0.00018 0.00256
O9 0.00062 -0.00062 0.00081
O10 0.00002 -0.00048 0.00279
O11 -0.00220 0.00104 -0.00167
O12 0.00142 -0.00064 -0.00101
O13 -0.00223 0.00032 0.00068
O14 0.00409 -0.00087 -0.00192
O15 -0.00162 0.00078 0.00008
O16 0.00645 0.00290 -0.00052
O17 -0.00619 -0.00316 -0.00110
O18 0.00466 0.00454 0.00211
O19 -0.00615 -0.00111 -0.00114
O20 -0.00031 -0.04935 0.01289
O21 -0.00217 0.00660 -0.00127
O22 -0.00050 -0.00190 0.00001
O23 0.00143 -0.00145 0.00038
O24 0.00240 0.00161 0.00214
O25 -0.06551 -0.00066 -0.00506
O26 0.00056 -0.00352 -0.00029
O27 0.00238 -0.00270 -0.00041
O28 -0.00096 0.00221 -0.00005
O29 0.00050 0.00178 0.00336
O30 0.00040 -0.00022 0.00026
O31 -0.00021 0.00099 -0.00131
O32 -0.00087 -0.00248 0.00267
Se1 0.00599 -0.00063 -0.00172
Se2 -0.00746 0.00092 0.00064
Se3 0.00215 0.00374 -0.00309
Se4 -0.00139 -0.00658 0.00162
Se5 0.00071 0.00099 -0.00120
Se6 0.06506 0.04477 -0.00878
Se7 0.00542 -0.00074 -0.00088
Se8 -0.00448 0.00271 0.00332
Ba1 -0.00090 0.00102 0.00038
Ba2 0.00022 -0.00057 -0.00144
Ba3 -0.00112 -0.00005 -0.00029
Ba4 0.00738 0.00280 -0.00060
Ba5 -0.00285 -0.00271 -0.00586
Ba6 0.00072 0.00005 0.00072
Ba7 0.00033 0.00123 -0.00111
Ba8 0.00016 0.00087 0.00018
Ba9 0.00085 0.00058 -0.00184
Ba10 0.00212 0.00187 0.00137
Eu1 -0.00064 -0.00033 -0.00171
Eu2 -0.00311 0.00113 0.00103
Eu3 0.00210 -0.00030 -0.00026
Eu4 0.00151 -0.00006 -0.00265

O25 moved by -0.01500 0.00000 0.00000
O1 -0.00078 -0.00024 -0.00078
O2 -0.00299 -0.00030 0.00222
O3 -0.00076 -0.00111 -0.00051
O4 0.00375 0.00075 0.00030
O5 0.01203 0.00234 -0.00971
O6 0.00207 0.00046 -0.00022
O7 -0.00295 -0.00161 0.00064
O8 -0.00020 0.00075 -0.00020
O9 -0.00507 0.00209 -0.00169
O10 -0.00013 -0.00052 0.00094
O11 0.00239 -0.00022 -0.00070
O12 0.00155 -0.00036 -0.00139
O13 -0.00133 0.00025 0.00122
O14 -0.00054 0.00141 0.00003
O15 -0.00083 0.00057 -0.00005
O16 -0.00396 -0.00146 0.00048
O17 -0.00838 -0.00181 -0.00286
O18 0.00992 -0.00958 0.00186
O19 -0.00926 -0.00323 -0.00352
O20 0.01562 0.04568 -0.00845
O21 0.00164 -0.00160 -0.00067
O22 0.00177 -0.00340 -0.00177
O23 -0.00266 -0.00383 0.00136
O24 -0.00191 0.00356 -0.00020
O25 0.06907 0.00650 0.00539
O26 0.00153 -0.00383 -0.00057
O27 -0.00447 -0.00468 0.00128
O28 -0.00193 0.00144 -0.00063
O29 -0.00061 -0.00125 -0.00164
O30 0.00139 0.00037 0.00011
O31 0.00029 -0.00052 -0.00039
O32 -0.00090 0.00258 -0.00303
Se1 0.00950 0.00015 -0.00010
Se2 0.00728 0.00294 0.00098
Se3 -0.00031 0.00376 -0.00347
Se4 -0.01281 0.00316 -0.00087
Se5 -0.00062 0.00291 -0.00039
Se6 -0.08104 -0.04770 0.01106
Se7 0.00881 -0.00297 0.00016
Se8 0.00265 0.00485 0.00321
Ba1 -0.00111 0.00053 -0.00027
Ba2 0.00185 0.00218 0.00135
Ba3 -0.00096 0.00049 0.00005
Ba4 -0.00488 -0.00248 0.00116
Ba5 0.00087 0.00127 0.00279
Ba6 0.00096 -0.00136 0.00210
Ba7 0.00064 0.00104 0.00220
Ba8 -0.00118 0.00148 -0.00124
Ba9 0.00076 0.00073 0.00014
Ba10 -0.00396 -0.00072 0.00061
Eu1 0.00349 0.00117 -0.00127
Eu2 0.00024 -0.00035 0.00192
Eu3 -0.00202 0.00009 0.00071
Eu4 -0.00156 -0.00023 0.00233

O25 moved by 0.00000 0.01500 0.00000
O1 -0.00059 0.00429 0.00233
O2 0.00200 -0.00258 -0.00268
O3 -0.00027 0.00039 0.00061
O4 0.00028 -0.00337 -0.00222
O5 -0.00101 0.01929 0.04311
O6 0.00262 0.00145 0.00135
O7 -0.00167 0.00150 -0.00012
O8 -0.00013 0.00006 0.00249
O9 -0.00267 -0.00150 0.00266
O10 -0.00011 -0.00014 0.00153
O11 0.00025 0.01180 -0.00685
O12 0.00121 -0.00091 -0.00245
O13 -0.00117 -0.00024 0.00033
O14 -0.00005 0.00254 -0.00145
O15 -0.00173 0.00121 0.00071
O16 0.00318 -0.00169 0.00157
O17 -0.00850 -0.00370 -0.00299
O18 0.01172 0.01086 0.00417
O19 -0.00760 -0.00082 -0.00230
O20 -0.03178 0.01811 -0.00953
O21 0.00430 0.02227 -0.00388
O22 0.00094 -0.00198 0.00084
O23 -0.00256 -0.00122 0.00148
O24 0.00124 0.00054 0.00165
O25 -0.00278 -0.45750 0.01698
O26 0.00115 -0.00356 -0.00147
O27 -0.00087 -0.00380 0.00082
O28 -0.00183 0.00303 -0.00037
O29 0.00229 -0.00280 0.00047
O30 -0.00133 -0.00064 0.00195
O31 0.00014 0.00224 -0.00110
O32 -0.00100 0.00218 -0.00204
Se1 0.00804 -0.00164 -0.00132
Se2 0.00330 0.00323 -0.00148
Se3 0.00045 0.00495 -0.00096
Se4 -0.00887 -0.02191 0.00306
Se5 0.00002 -0.00029 -0.00265
Se6 0.03251 0.39467 -0.04397
Se7 0.00777 0.00082 -0.00004
Se8 -0.00029 0.00162 0.00372
Ba1 -0.00057 0.00196 0.00001
Ba2 -0.00198 -0.00561 -0.00142
Ba3 -0.00091 -0.00119 -0.00047
Ba4 0.00572 0.00598 0.00632
Ba5 -0.00757 0.00868 -0.00644
Ba6 0.00214 -0.01014 0.00429
Ba7 0.00009 0.00230 0.00077
Ba8 0.00290 -0.00682 -0.00354
Ba9 0.00057 -0.00025 -0.00085
Ba10 -0.00638 0.00613 0.00663
Eu1 0.00175 -0.00210 -0.00077
Eu2 -0.00062 0.00285 0.00074
Eu3 -0.00013 -0.00347 0.00491
Eu4 -0.00160 0.00502 -0.01213

O25 moved by 0.00000 -0.01500 0.00000
O1 -0.00155 -0.00401 -0.00270
O2 -0.00137 0.00064 0.00296
O3 -0.00035 -0.00231 -0.00089
O4 0.00185 0.00362 0.00260
O5 0.00115 -0.01976 -0.04590
O6 0.00184 0.00001 -0.00048
O7 -0.00129 -0.00247 0.00255
O8 -0.00006 0.00084 -0.00009
O9 -0.00180 0.00291 -0.00352
O10 0.00001 -0.00085 0.00220
O11 -0.00006 -0.01106 0.00470
O12 0.00175 -0.00010 0.00003
O13 -0.00238 0.00079 0.00158
O14 0.00363 -0.00193 -0.00043
O15 -0.00072 0.00016 -0.00067
O16 -0.00083 0.00297 -0.00159
O17 -0.00609 -0.00131 -0.00099
O18 0.00262 -0.01604 -0.00027
O19 -0.00781 -0.00346 -0.00235
O20 0.04635 -0.02191 0.01385
O21 -0.00490 -0.01722 0.00198
O22 0.00031 -0.00327 -0.00257
O23 0.00125 -0.00411 0.00028
O24 -0.00071 0.00457 0.00033
O25 0.00446 0.42293 -0.01406
O26 0.00094 -0.00382 0.00058
O27 -0.00122 -0.00351 0.00006
O28 -0.00106 0.00064 -0.00032
O29 -0.00232 0.00329 0.00123
O30 0.00304 0.00073 -0.00154
O31 -0.00010 -0.00170 -0.00059
O32 -0.00073 -0.00201 0.00162
Se1 0.00742 0.00113 -0.00051
Se2 -0.00329 0.00072 0.00303
Se3 0.00138 0.00262 -0.00559
Se4 -0.00522 0.01830 -0.00245
Se5 0.00009 0.00413 0.00106
Se6 -0.04566 -0.35739 0.04287
Se7 0.00647 -0.00445 -0.00068
Se8 -0.00154 0.00583 0.00282
Ba1 -0.00144 -0.00040 0.00008
Ba2 0.00393 0.00716 0.00128
Ba3 -0.00116 0.00162 0.00022
Ba4 -0.00362 -0.00566 -0.00597
Ba5 0.00575 -0.01013 0.00353
Ba6 -0.00038 0.00872 -0.00136
Ba7 0.00089 -0.00002 0.00032
Ba8 -0.00382 0.00908 0.00239
Ba9 0.00106 0.00155 -0.00086
Ba10 0.00468 -0.00489 -0.00484
Eu1 0.00112 0.00289 -0.00219
Eu2 -0.00223 -0.00200 0.00222
Eu3 0.00020 0.00319 -0.00449
Eu4 0.00150 -0.00517 0.01156

O25 moved by -0.00467 0.00000 0.01425
O1 -0.00061 0.00048 0.00134
O2 -0.00214 -0.00021 0.00449
O3 -0.00054 -0.00117 0.00026
O4 0.00219 0.00001 0.00459
O5 0.01111 0.04201 -0.01007
O6 0.00259 0.00105 0.00258
O7 -0.00282 -0.00193 -0.00065
O8 -0.00017 0.00038 0.00320
O9 -0.00421 0.00252 -0.00328
O10 -0.00007 -0.00068 0.00386
O11 0.00108 -0.00532 -0.00442
O12 0.00188 -0.00045 0.00181
O13 -0.00207 -0.00004 0.00250
O14 0.00141 -0.00017 -0.00202
O15 -0.00175 0.00092 0.00092
O16 -0.00111 0.00096 -0.00213
O17 -0.00663 -0.00291 -0.00129
O18 0.00778 -0.00382 -0.00053
O19 -0.00686 -0.00137 -0.00166
O20 0.02084 0.00191 -0.00755
O21 -0.00007 -0.00231 -0.00280
O22 0.00083 -0.00074 0.00151
O23 -0.00032 -0.00308 -0.00010
O24 0.00079 0.00220 0.00232
O25 0.01774 0.01870 -0.06177
O26 0.00117 -0.00441 0.00072
O27 -0.00130 -0.00327 -0.00206
O28 -0.00132 0.00173 0.00016
O29 0.00059 0.00109 0.00223
O30 0.00050 0.00092 0.00114
O31 -0.00019 -0.00105 0.00032
O32 -0.00071 -0.00086 0.00112
Se1 0.00723 -0.00029 -0.00233
Se2 0.00161 0.00152 0.00355
Se3 0.00040 0.00478 -0.00688
Se4 -0.00745 0.00333 0.00604
Se5 0.00004 -0.00056 -0.00268
Se6 -0.03991 -0.05618 0.06883
Se7 0.00707 -0.00116 -0.00214
Se8 -0.00005 0.00365 0.00533
Ba1 -0.00064 0.00043 -0.00321
Ba2 0.00046 0.00150 0.00227
Ba3 -0.00070 0.00055 -0.00195
Ba4 -0.00018 -0.00009 0.00436
Ba5 -0.00453 -0.00320 0.00110
Ba6 -0.00045 0.00125 0.00100
Ba7 0.00015 0.00100 -0.00194
Ba8 0.00034 0.00149 0.00098
Ba9 0.00035 0.00090 -0.00244
Ba10 -0.00167 -0.00068 0.00508
Eu1 0.00209 0.00229 -0.00312
Eu2 -0.00114 -0.00138 0.00036
Eu3 -0.00038 0.00169 -0.00182
Eu4 -0.00026 -0.00181 -0.00510

O25 moved by 0.00467 0.00000 -0.01425
O1 -0.00153 -0.00024 -0.00179
O2 0.00272 -0.00169 -0.00414
O3 -0.00009 -0.00076 -0.00057
O4 -0.00002 0.00025 -0.00409
O5 -0.01088 -0.04243 0.00651
O6 0.00186 0.00039 -0.00172
O7 -0.00016 0.00090 0.00305
O8 -0.00002 0.00054 -0.00083
O9 -0.00025 -0.00105 0.00236
O10 -0.00003 -0.00032 -0.00012
O11 -0.00088 0.00618 0.00204
O12 0.00107 -0.00055 -0.00423
O13 -0.00149 0.00061 -0.00060
O14 0.00213 0.00073 0.00013
O15 -0.00070 0.00042 -0.00089
O16 0.00353 0.00040 0.00208
O17 -0.00793 -0.00207 -0.00266
O18 0.00677 -0.00125 0.00447
O19 -0.00854 -0.00295 -0.00298
O20 -0.00513 -0.00642 0.01229
O21 -0.00047 0.00734 0.00084
O22 0.00042 -0.00457 -0.00326
O23 -0.00092 -0.00223 0.00184
O24 -0.00027 0.00295 -0.00035
O25 -0.01426 -0.01292 0.06115
O26 0.00092 -0.00293 -0.00158
O27 -0.00080 -0.00408 0.00291
O28 -0.00156 0.00192 -0.00083
O29 -0.00064 -0.00057 -0.00050
O30 0.00124 -0.00077 -0.00078
O31 0.00024 0.00153 -0.00205
O32 -0.00102 0.00099 -0.00149
Se1 0.00823 -0.00019 0.00049
Se2 -0.00173 0.00235 -0.00191
Se3 0.00144 0.00270 0.00033
Se4 -0.00678 -0.00677 -0.00532
Se5 0.00006 0.00448 0.00108
Se6 0.02399 0.05342 -0.06639
Se7 0.00714 -0.00253 0.00141
Se8 -0.00177 0.00387 0.00123
Ba1 -0.00138 0.00113 0.00330
Ba2 0.00157 0.00010 -0.00235
Ba3 -0.00139 -0.00011 0.00171
Ba4 0.00230 0.00046 -0.00408
Ba5 0.00277 0.00175 -0.00402
Ba6 0.00214 -0.00256 0.00182
Ba7 0.00084 0.00128 0.00303
Ba8 -0.00135 0.00085 -0.00203
Ba9 0.00128 0.00041 0.00073
Ba10 -0.00040 0.00178 -0.00297
Eu1 0.00079 -0.00144 0.00015
Eu2 -0.00172 0.00217 0.00261
Eu3 0.00044 -0.00188 0.00228
Eu4 0.00018 0.00151 0.00469

O26 moved by 0.01500 0.00000 0.00000
O1 0.00348 -0.00012 0.00123
O2 -0.00065 -0.00097 -0.00043
O3 -0.00231 -0.00080 0.00036
O4 0.00197 0.00009 -0.00070
O5 -0.00013 -0.00047 -0.00222
O6 0.00000 -0.00151 0.00008
O7 -0.00159 -0.00064 0.00037
O8 0.00228 0.00059 0.00274
O9 -0.00244 0.00109 -0.00160
O10 0.00104 -0.00079 0.00296
O11 0.00007 0.00035 -0.00183
O12 -0.00805 0.00990 -0.00149
O13 0.00911 -0.04427 -0.00106
O14 0.00225 0.00022 -0.00122
O15 -0.00378 0.00352 0.00074
O16 0.00202 0.00097 -0.00014
O17 0.00316 0.00394 -0.00181
O18 0.00596 -0.00356 0.00115
O19 -0.00619 -0.00337 -0.00148
O20 0.00602 -0.00098 0.00148
O21 -0.00171 0.00273 -0.00117
O22 -0.00079 -0.00292 -0.00025
O23 0.00110 -0.00056 -0.00081
O24 0.00216 0.00443 0.00174
O25 0.00096 0.00193 0.00031
O26 -0.07921 0.03525 0.00389
O27 -0.00092 -0.00401 0.00010
O28 0.00197 0.00167 0.00052
O29 -0.00024 0.00071 0.00089
O30 0.00111 -0.00090 -0.00272
O31 -0.00015 0.00135 -0.00319
O32 -0.00089 -0.00026 -0.00012
Se1 0.00510 -0.00019 -0.00232
Se2 -0.00074 0.00006 0.00140
Se3 0.06135 -0.00545 -0.00573
Se4 -0.00566 -0.00205 0.00082
Se5 0.00615 0.00132 -0.00085
Se6 -0.00571 -0.00018 0.00107
Se7 -0.00187 -0.00336 -0.00389
Se8 -0.00136 0.00408 0.00407
Ba1 -0.00191 0.00359 0.00287
Ba2 0.00086 0.00075 -0.00021
Ba3 -0.00427 -0.00258 0.00639
Ba4 0.00092 0.00028 0.00045
Ba5 -0.00042 -0.00094 -0.00157
Ba6 0.00873 -0.00253 -0.00243
Ba7 0.00045 0.00121 0.00025
Ba8 -0.00029 0.00101 0.00105
Ba9 0.00383 0.00094 -0.00222
Ba10 -0.00067 0.00074 0.00186
Eu1 0.00315 0.00079 -0.00101
Eu2 0.00054 0.00032 0.00255
Eu3 -0.00175 0.00052 0.00089
Eu4 -0.00204 -0.00085 0.00023

O26 moved by -0.01500 0.00000 0.00000
O1 -0.00565 0.00037 -0.00165
O2 0.00125 -0.00093 0.00077
O3 0.00172 -0.00115 -0.00066
O4 0.00018 0.00018 0.00106
O5 0.00024 -0.00053 -0.00153
O6 0.00449 0.00301 0.00079
O7 -0.00137 -0.00036 0.00206
O8 -0.00247 0.00031 -0.00037
O9 -0.00202 0.00035 0.00076
O10 -0.00114 -0.00019 0.00076
O11 0.00011 0.00057 -0.00055
O12 0.01122 -0.01081 -0.00060
O13 -0.01241 0.04387 0.00283
O14 0.00130 0.00035 -0.00067
O15 0.00131 -0.00216 -0.00071
O16 0.00042 0.00038 0.00011
O17 -0.01797 -0.00910 -0.00214
O18 0.00863 -0.00140 0.00283
O19 -0.00922 -0.00091 -0.00317
O20 0.00941 -0.00335 0.00316
O21 0.00121 0.00241 -0.00078
O22 0.00203 -0.00219 -0.00152
O23 -0.00238 -0.00478 0.00259
O24 -0.00166 0.00067 0.00021
O25 0.00193 0.00172 0.00036
O26 0.08199 -0.04408 -0.00458
O27 -0.00116 -0.00333 0.00077
O28 -0.00487 0.00201 -0.00120
O29 0.00021 -0.00023 0.00084
O30 0.00061 0.00101 0.00312
O31 0.00020 -0.00083 0.00147
O32 -0.00086 0.00042 -0.00027
Se1 0.01038 -0.00034 0.00050
Se2 0.00064 0.00386 0.00018
Se3 -0.05993 0.01521 -0.00109
Se4 -0.00858 -0.00163 -0.00010
Se5 -0.00608 0.00243 -0.00070
Se6 -0.00977 -0.00031 0.00080
Se7 0.01614 -0.00030 0.00321
Se8 -0.00047 0.00341 0.00244
Ba1 -0.00006 -0.00208 -0.00279
Ba2 0.00115 0.00082 0.00010
Ba3 0.00244 0.00306 -0.00677
Ba4 0.00115 0.00014 -0.00022
Ba5 -0.00135 -0.00049 -0.00124
Ba6 -0.00736 0.00133 0.00570
Ba7 0.00046 0.00101 0.00083
Ba8 -0.00068 0.00129 -0.00215
Ba9 -0.00258 0.00045 0.00020
Ba10 -0.00094 0.00055 -0.00016
Eu1 -0.00028 0.00000 -0.00195
Eu2 -0.00336 0.00051 0.00026
Eu3 0.00182 -0.00080 -0.00040
Eu4 0.00196 0.00064 -0.00069

O26 moved by 0.00000 0.01500 0.00000
O1 -0.00259 -0.00085 -0.00230
O2 0.00019 0.00316 0.00246
O3 0.00064 -0.00434 -0.00108
O4 0.00061 0.00151 0.00140
O5 0.00029 -0.00097 -0.00205
O6 0.00061 0.01229 -0.00542
O7 -0.00140 -0.00009 0.00173
O8 -0.00192 -0.00133 0.00312
O9 -0.00223 0.00010 0.00210
O10 0.00008 0.00110 -0.00044
O11 0.00002 0.00135 0.00105
O12 0.01219 0.01460 0.04021
O13 -0.03673 0.00627 0.01620
O14 0.00190 0.00084 -0.00033
O15 0.00165 0.00733 -0.00346
O16 0.00060 -0.00014 0.00003
O17 -0.00508 -0.00518 -0.00328
O18 0.00711 -0.00038 0.00320
O19 -0.01015 0.00043 -0.00269
O20 0.00912 -0.00453 0.00165
O21 0.00046 0.00360 0.00178
O22 -0.00029 0.02006 -0.00469
O23 -0.00265 -0.00604 0.00304
O24 -0.00110 0.00405 0.00107
O25 0.00160 0.00198 -0.00038
O26 0.03830 -0.40026 -0.02621
O27 -0.00071 -0.00221 0.00034
O28 -0.00243 0.00166 -0.00109
O29 0.00266 -0.00017 0.00333
O30 -0.00135 -0.00207 0.00210
O31 0.00032 0.00110 -0.00116
O32 -0.00104 0.00134 -0.00022
Se1 0.00850 -0.00221 0.00142
Se2 -0.00005 0.00538 0.00041
Se3 -0.01574 0.35758 -0.02832
Se4 -0.00767 -0.00483 -0.00253
Se5 0.00005 -0.01659 0.00311
Se6 -0.00841 0.00114 0.00262
Se7 0.01247 -0.00186 -0.00173
Se8 -0.00087 0.00216 0.00233
Ba1 0.00096 -0.00867 -0.00300
Ba2 0.00071 0.00172 -0.00075
Ba3 -0.00730 0.00943 0.00458
Ba4 0.00091 -0.00108 -0.00072
Ba5 -0.00336 -0.00677 0.00160
Ba6 0.00572 0.00514 -0.00247
Ba7 -0.00176 -0.00677 0.00018
Ba8 -0.00030 0.00254 -0.00183
Ba9 0.00617 0.00902 0.00513
Ba10 -0.00053 -0.00048 -0.00023
Eu1 0.00057 -0.00212 0.00266
Eu2 0.00103 0.00332 -0.01089
Eu3 0.00015 -0.00199 0.00002
Eu4 0.00007 0.00177 -0.00155

O26 moved by 0.00000 -0.01500 0.00000
O1 0.00048 0.00112 0.00190
O2 0.00044 -0.00510 -0.00222
O3 -0.00128 0.00242 0.00083
O4 0.00154 -0.00125 -0.00097
O5 -0.00019 -0.00002 -0.00171
O6 0.00377 -0.01066 0.00607
O7 -0.00155 -0.00092 0.00068
O8 0.00176 0.00227 -0.00073
O9 -0.00222 0.00135 -0.00300
O10 -0.00019 -0.00212 0.00418
O11 0.00016 -0.00045 -0.00343
O12 -0.00949 -0.01599 -0.04349
O13 0.03397 -0.00581 -0.01451
O14 0.00165 -0.00028 -0.00157
O15 -0.00399 -0.00590 0.00345
O16 0.00185 0.00150 -0.00007
O17 -0.00932 0.00030 -0.00068
O18 0.00747 -0.00464 0.00079
O19 -0.00529 -0.00478 -0.00194
O20 0.00627 0.00027 0.00296
O21 -0.00099 0.00149 -0.00376
O22 0.00153 -0.02523 0.00288
O23 0.00140 0.00077 -0.00130
O24 0.00162 0.00114 0.00090
O25 0.00129 0.00172 0.00107
O26 -0.04121 0.42932 0.02761
O27 -0.00139 -0.00516 0.00054
O28 -0.00045 0.00195 0.00041
O29 -0.00274 0.00072 -0.00165
O30 0.00311 0.00221 -0.00172
O31 -0.00026 -0.00060 -0.00056
O32 -0.00071 -0.00125 -0.00018
Se1 0.00697 0.00177 -0.00325
Se2 -0.00005 -0.00151 0.00121
Se3 0.02200 -0.38658 0.02076
Se4 -0.00655 0.00120 0.00324
Se5 0.00004 0.02031 -0.00462
Se6 -0.00703 -0.00171 -0.00077
Se7 0.00162 -0.00187 0.00096
Se8 -0.00096 0.00537 0.00422
Ba1 -0.00303 0.01027 0.00317
Ba2 0.00131 -0.00016 0.00066
Ba3 0.00530 -0.00895 -0.00489
Ba4 0.00117 0.00151 0.00098
Ba5 0.00173 0.00536 -0.00452
Ba6 -0.00413 -0.00640 0.00543
Ba7 0.00282 0.00908 0.00094
Ba8 -0.00069 -0.00025 0.00076
Ba9 -0.00460 -0.00765 -0.00695
Ba10 -0.00111 0.00179 0.00197
Eu1 0.00228 0.00299 -0.00555
Eu2 -0.00393 -0.00257 0.01394
Eu3 -0.00007 0.00180 0.00047
Eu4 -0.00014 -0.00205 0.00109

O26 moved by -0.00467 0.00000 0.01425
O1 -0.00069 -0.00010 0.00354
O2 -0.00012 -0.00015 0.00176
O3 0.00006 -0.00158 0.00397
O4 0.00105 0.00034 0.00133
O5 0.00005 -0.00031 0.00202
O6 0.00271 -0.00419 -0.00247
O7 -0.00141 -0.00057 0.00359
O8 -0.00032 0.00172 -0.00205
O9 -0.00205 0.00034 0.00225
O10 -0.00015 -0.00051 -0.00042
O11 0.00019 0.00104 0.00225
O12 0.00844 0.03796 -0.00274
O13 -0.00522 0.02868 -0.00892
O14 0.00143 0.00039 0.00001
O15 0.00022 -0.00142 -0.00209
O16 0.00072 0.00032 0.00085
O17 -0.01412 -0.00587 -0.00518
O18 0.00811 -0.00087 0.00311
O19 -0.00987 -0.00106 -0.00452
O20 0.00920 -0.00433 0.00475
O21 0.00114 0.00475 0.00203
O22 0.00160 -0.00584 -0.00359
O23 -0.00274 -0.00528 0.00371
O24 -0.00082 0.00157 -0.00030
O25 0.00173 0.00082 0.00154
O26 0.03069 -0.04258 -0.06554
O27 -0.00140 -0.00346 0.00131
O28 -0.00332 0.00152 -0.00336
O29 0.00095 0.00074 0.00249
O30 -0.00018 0.00117 0.00284
O31 -0.00030 -0.00086 0.00132
O32 -0.00047 -0.00038 0.00107
Se1 0.01010 -0.00006 0.00210
Se2 0.00044 0.00453 -0.00071
Se3 -0.02356 -0.01933 0.06084
Se4 -0.00854 -0.00488 -0.00220
Se5 -0.00227 0.00564 0.00566
Se6 -0.01018 0.00131 -0.00366
Se7 0.01181 -0.00102 0.00423
Se8 -0.00072 0.00362 0.00147
Ba1 -0.00014 -0.00068 -0.00013
Ba2 0.00059 0.00077 -0.00308
Ba3 0.00398 0.00174 -0.00138
Ba4 0.00067 0.00020 -0.00195
Ba5 0.00093 0.00071 -0.00135
Ba6 -0.00522 0.00164 0.01108
Ba7 -0.00081 -0.00022 0.00151
Ba8 -0.00015 0.00111 -0.00437
Ba9 -0.00271 0.00137 0.00186
Ba10 -0.00040 0.00061 -0.00151
Eu1 0.00132 0.00205 -0.00399
Eu2 -0.00088 -0.00114 -0.00513
Eu3 0.00037 0.00145 -0.00162
Eu4 0.00023 -0.00133 -0.00222

O26 moved by 0.00467 0.00000 -0.01425
O1 -0.00143 0.00035 -0.00399
O2 0.00074 -0.00175 -0.00142
O3 -0.00069 -0.00037 -0.00429
O4 0.00108 -0.00007 -0.00087
O5 0.00005 -0.00070 -0.00573
O6 0.00175 0.00564 0.00335
O7 -0.00155 -0.00042 -0.00115
O8 0.00012 -0.00082 0.00444
O9 -0.00241 0.00109 -0.00308
O10 0.00005 -0.00046 0.00413
O11 0.00000 -0.00011 -0.00459
O12 -0.00574 -0.03940 0.00047
O13 0.00161 -0.02826 0.01113
O14 0.00211 0.00018 -0.00189
O15 -0.00267 0.00279 0.00211
O16 0.00172 0.00102 -0.00088
O17 -0.00046 0.00085 0.00116
O18 0.00648 -0.00408 0.00087
O19 -0.00557 -0.00322 -0.00016
O20 0.00624 -0.00004 -0.00007
O21 -0.00163 0.00041 -0.00396
O22 -0.00034 0.00074 0.00180
O23 0.00145 -0.00007 -0.00193
O24 0.00132 0.00358 0.00226
O25 0.00116 0.00282 -0.00087
O26 -0.02758 0.03321 0.06389
O27 -0.00069 -0.00386 -0.00043
O28 0.00042 0.00214 0.00267
O29 -0.00097 -0.00024 -0.00072
O30 0.00189 -0.00108 -0.00246
O31 0.00035 0.00139 -0.00305
O32 -0.00126 0.00052 -0.00142
Se1 0.00540 -0.00046 -0.00390
Se2 -0.00053 -0.00059 0.00230
Se3 0.02534 0.02911 -0.06753
Se4 -0.00570 0.00116 0.00289
Se5 0.00236 -0.00190 -0.00714
Se6 -0.00534 -0.00176 0.00548
Se7 0.00246 -0.00266 -0.00496
Se8 -0.00111 0.00387 0.00506
Ba1 -0.00184 0.00216 0.00018
Ba2 0.00142 0.00080 0.00297
Ba3 -0.00585 -0.00122 0.00098
Ba4 0.00141 0.00022 0.00217
Ba5 -0.00267 -0.00215 -0.00144
Ba6 0.00620 -0.00271 -0.00755
Ba7 0.00176 0.00244 -0.00043
Ba8 -0.00083 0.00118 0.00325
Ba9 0.00423 0.00000 -0.00363
Ba10 -0.00123 0.00069 0.00320
Eu1 0.00155 -0.00127 0.00102
Eu2 -0.00194 0.00201 0.00797
Eu3 -0.00031 -0.00171 0.00208
Eu4 -0.00031 0.00111 0.00172

O29 moved by 0.01500 0.00000 0.00000
O1 -0.00168 -0.02167 -0.00105
O2 0.01275 -0.02550 0.00311
O3 -0.00079 0.02384 -0.00085
O4 0.01580 0.02704 -0.00026
O5 0.00359 -0.00237 0.01425
O6 0.00141 0.00080 0.00251
O7 -0.00116 -0.00018 -0.00132
O8 0.00290 -0.00122 -0.01473
O9 0.00167 0.00120 -0.01149
O10 -0.00049 -0.00072 -0.00035
O11 0.00006 0.00047 0.00094
O12 0.00328 0.00035 0.01794
O13 0.00256 0.00010 0.00063
O14 0.00028 0.00120 -0.00017
O15 -0.00032 0.00070 -0.00012
O16 -0.00153 0.00082 -0.00271
O17 -0.01063 -0.00298 -0.00289
O18 0.00812 -0.00249 0.00217
O19 -0.00855 -0.00222 -0.00243
O20 0.01119 -0.00242 0.00409
O21 -0.00012 0.00245 -0.00061
O22 0.00040 -0.00293 -0.00042
O23 -0.00025 -0.00053 -0.00007
O24 -0.00029 0.00481 0.00042
O25 0.00201 0.00409 0.00118
O26 0.00079 -0.00096 0.00048
O27 -0.00123 -0.00397 0.00005
O28 -0.00167 0.00172 -0.00064
O29 -0.18559 -0.00221 -0.00399
O30 0.06158 0.00105 -0.00093
O31 0.01121 0.00016 -0.00095
O32 -0.01195 0.00040 -0.00048
Se1 0.00810 -0.00045 0.00023
Se2 0.00148 -0.00055 0.00708
Se3 -0.00349 0.00091 -0.00969
Se4 -0.00759 -0.00215 -0.00077
Se5 -0.00090 0.00157 -0.00171
Se6 -0.00932 -0.00250 -0.00770
Se7 0.00932 -0.00395 0.00677
Se8 0.00090 0.00334 0.00438
Ba1 -0.00937 0.00061 0.00057
Ba2 0.01094 0.00099 -0.00033
Ba3 -0.00585 0.00077 0.00084
Ba4 0.01157 0.00009 -0.00048
Ba5 -0.00075 -0.00085 -0.00164
Ba6 0.00087 -0.00044 0.00130
Ba7 0.01377 0.00255 -0.00016
Ba8 -0.00750 0.00128 -0.00032
Ba9 0.01250 0.00067 -0.00123
Ba10 -0.01008 0.00111 0.00121
Eu1 0.00147 0.00137 -0.00100
Eu2 0.03531 0.00456 0.00078
Eu3 0.00011 -0.00224 0.00014
Eu4 0.03515 -0.00546 0.00041

O29 moved by -0.01500 0.00000 0.00000
O1 -0.00020 0.02222 0.00064
O2 -0.01207 0.02299 -0.00272
O3 -0.00015 -0.02532 0.00050
O4 -0.01372 -0.02729 0.00067
O5 -0.00342 0.00138 -0.01827
O6 0.00297 0.00067 -0.00164
O7 -0.00184 -0.00081 0.00368
O8 -0.00297 0.00214 0.01734
O9 -0.00617 0.00026 0.01026
O10 0.00045 -0.00026 0.00409
O11 0.00018 0.00047 -0.00333
O12 -0.00052 -0.00139 -0.02019
O13 -0.00615 0.00046 0.00127
O14 0.00317 -0.00059 -0.00166
O15 -0.00217 0.00065 0.00018
O16 0.00380 0.00048 0.00287
O17 -0.00392 -0.00200 -0.00108
O18 0.00646 -0.00250 0.00179
O19 -0.00684 -0.00207 -0.00225
O20 0.00420 -0.00190 0.00053
O21 -0.00038 0.00271 -0.00136
O22 0.00080 -0.00235 -0.00136
O23 -0.00104 -0.00475 0.00180
O24 0.00085 0.00027 0.00152
O25 0.00093 -0.00051 -0.00048
O26 0.00128 -0.00636 -0.00136
O27 -0.00091 -0.00339 0.00082
O28 -0.00120 0.00196 -0.00003
O29 0.18597 0.00035 0.00496
O30 -0.05992 -0.00083 0.00134
O31 -0.01110 0.00029 -0.00081
O32 0.01016 -0.00005 0.00012
Se1 0.00735 -0.00006 -0.00207
Se2 -0.00133 0.00441 -0.00539
Se3 0.00533 0.00658 0.00317
Se4 -0.00667 -0.00154 0.00148
Se5 0.00106 0.00230 0.00014
Se6 -0.00617 0.00209 0.00959
Se7 0.00488 0.00033 -0.00754
Se8 -0.00263 0.00417 0.00218
Ba1 0.00735 0.00103 -0.00059
Ba2 -0.00894 0.00076 0.00012
Ba3 0.00377 -0.00043 -0.00118
Ba4 -0.00952 0.00008 0.00052
Ba5 -0.00095 -0.00051 -0.00119
Ba6 0.00085 -0.00097 0.00157
Ba7 -0.01273 -0.00050 0.00144
Ba8 0.00652 0.00089 -0.00067
Ba9 -0.01085 0.00081 -0.00036
Ba10 0.00845 0.00028 0.00061
Eu1 0.00153 -0.00055 -0.00196
Eu2 -0.03198 -0.00265 0.00247
Eu3 -0.00018 0.00200 0.00033
Eu4 -0.04167 0.00667 -0.00056

O29 moved by 0.00000 0.01500 0.00000
O1 -0.00939 0.01320 0.00048
O2 -0.00957 -0.00167 -0.00031
O3 0.01030 0.01299 -0.00013
O4 0.01345 -0.00146 -0.00043
O5 -0.00104 -0.00265 -0.00681
O6 0.00187 0.00475 0.00121
O7 -0.00212 0.00095 -0.00038
O8 -0.00116 -0.00189 0.00583
O9 -0.00207 -0.00110 -0.00132
O10 0.00172 0.00203 0.00137
O11 0.00142 0.00295 -0.00106
O12 0.00150 -0.00391 0.00169
O13 -0.00129 -0.00041 0.00111
O14 0.00047 0.00579 -0.00044
O15 -0.00190 0.00152 0.00051
O16 0.00089 -0.00300 -0.00134
O17 -0.00738 -0.00344 -0.00142
O18 0.00714 -0.00200 0.00202
O19 -0.00668 -0.00059 -0.00329
O20 0.00773 -0.00286 0.00186
O21 -0.00033 0.00406 -0.00167
O22 -0.00149 -0.00108 -0.00259
O23 -0.00052 -0.00299 0.00001
O24 0.00182 -0.00017 -0.00033
O25 0.00295 -0.00121 0.00171
O26 0.00151 -0.00413 0.00022
O27 -0.00212 -0.00281 0.00128
O28 -0.00220 0.00377 0.00077
O29 -0.00128 -0.05312 -0.00035
O30 -0.00099 0.00202 0.00094
O31 0.00010 0.00266 -0.00081
O32 -0.00090 0.01043 -0.00060
Se1 0.00667 -0.00281 -0.00032
Se2 0.00012 0.00319 0.00111
Se3 0.00063 0.00432 -0.00356
Se4 -0.00757 -0.00399 -0.00038
Se5 0.00096 -0.00065 -0.00123
Se6 -0.00792 0.00363 0.00317
Se7 0.00667 0.00140 -0.00220
Se8 0.00053 0.00220 0.00390
Ba1 -0.00111 0.00205 0.00050
Ba2 0.00096 -0.00887 0.01081
Ba3 -0.00074 -0.00091 -0.00249
Ba4 0.00134 0.00476 -0.00013
Ba5 -0.00084 0.00024 -0.00062
Ba6 0.00088 -0.00152 0.00112
Ba7 0.00152 0.00582 0.00141
Ba8 -0.00062 0.00027 0.00188
Ba9 -0.00011 -0.00703 -0.01148
Ba10 -0.00105 0.00128 0.00045
Eu1 0.00392 -0.01033 -0.00181
Eu2 0.00792 0.02087 0.00144
Eu3 -0.00289 -0.01085 0.00059
Eu4 -0.00970 0.02043 0.00012

O29 moved by 0.00000 -0.01500 0.00000
O1 0.00708 -0.01291 -0.00085
O2 0.01028 -0.00015 0.00062
O3 -0.01072 -0.01489 -0.00018
O4 -0.01145 0.00179 0.00083
O5 0.00115 0.00164 0.00318
O6 0.00262 -0.00330 -0.00033
O7 -0.00082 -0.00196 0.00281
O8 0.00100 0.00279 -0.00356
O9 -0.00240 0.00254 0.00053
O10 -0.00185 -0.00304 0.00237
O11 -0.00125 -0.00204 -0.00133
O12 0.00145 0.00290 -0.00426
O13 -0.00228 0.00098 0.00077
O14 0.00311 -0.00524 -0.00147
O15 -0.00053 -0.00017 -0.00049
O16 0.00156 0.00435 0.00135
O17 -0.00721 -0.00154 -0.00256
O18 0.00743 -0.00299 0.00195
O19 -0.00873 -0.00373 -0.00134
O20 0.00768 -0.00145 0.00280
O21 -0.00019 0.00106 -0.00029
O22 0.00278 -0.00422 0.00086
O23 -0.00073 -0.00233 0.00174
O24 -0.00133 0.00535 0.00230
O25 -0.00008 0.00491 -0.00104
O26 0.00059 -0.00325 -0.00109
O27 0.00005 -0.00453 -0.00041
O28 -0.00070 -0.00013 -0.00145
O29 0.00133 0.05477 0.00206
O30 0.00275 -0.00198 -0.00061
O31 -0.00004 -0.00218 -0.00092
O32 -0.00085 -0.01037 0.00023
Se1 0.00882 0.00233 -0.00153
Se2 -0.00023 0.00073 0.00045
Se3 0.00122 0.00322 -0.00292
Se4 -0.00664 0.00033 0.00112
Se5 -0.00089 0.00456 -0.00037
Se6 -0.00756 -0.00417 -0.00138
Se7 0.00758 -0.00511 0.00152
Se8 -0.00240 0.00532 0.00263
Ba1 -0.00089 -0.00053 -0.00037
Ba2 0.00103 0.01051 -0.01089
Ba3 -0.00132 0.00139 0.00227
Ba4 0.00068 -0.00480 -0.00012
Ba5 -0.00087 -0.00164 -0.00225
Ba6 0.00082 0.00016 0.00172
Ba7 -0.00056 -0.00406 0.00018
Ba8 -0.00035 0.00207 -0.00299
Ba9 0.00171 0.00845 0.00977
Ba10 -0.00056 -0.00001 0.00124
Eu1 -0.00113 0.01114 -0.00115
Eu2 -0.01083 -0.02021 0.00154
Eu3 0.00304 0.01061 -0.00012
Eu4 0.00963 -0.02084 -0.00057

O29 moved by -0.00467 0.00000 0.01425
O1 -0.00105 0.00763 -0.00486
O2 -0.00269 0.00620 -0.00607
O3 -0.00075 -0.00883 -0.00557
O4 -0.00368 -0.00898 -0.00600
O5 0.00456 -0.00150 -0.00362
O6 0.00530 -0.00039 -0.00030
O7 -0.00248 -0.00043 -0.00013
O8 -0.00726 0.00273 0.01245
O9 -0.00742 -0.00004 0.00042
O10 -0.00203 -0.00191 0.00237
O11 0.00209 0.00206 -0.00209
O12 0.00937 0.00169 0.00458
O13 -0.00003 0.00027 0.00166
O14 -0.00164 0.00294 0.00172
O15 -0.00055 0.00060 0.00003
O16 -0.00433 -0.00203 0.01124
O17 -0.00503 -0.00182 0.00090
O18 0.00799 -0.00265 0.00307
O19 -0.00747 -0.00287 -0.00002
O20 0.00853 -0.00254 0.00431
O21 0.00047 0.00247 -0.00021
O22 0.00223 -0.00356 0.00121
O23 -0.00280 -0.00593 0.00204
O24 -0.00025 0.00125 0.00316
O25 0.00363 0.00077 0.00222
O26 0.00114 -0.00216 0.00089
O27 -0.00319 -0.00332 0.00201
O28 -0.00180 0.00212 0.00080
O29 0.05370 -0.00005 -0.04647
O30 -0.01870 -0.00021 0.00076
O31 -0.00355 0.00026 -0.00274
O32 0.00234 0.00049 -0.00815
Se1 0.00815 0.00030 -0.00305
Se2 0.00835 0.00539 -0.00363
Se3 -0.00041 0.00215 -0.00756
Se4 -0.00877 -0.00223 -0.00130
Se5 -0.00143 0.00286 -0.00227
Se6 -0.00980 0.00108 -0.00193
Se7 0.00526 -0.00053 -0.00773
Se8 0.00246 0.00377 0.00283
Ba1 0.00167 0.00169 0.00189
Ba2 -0.00259 0.01012 0.00030
Ba3 0.00060 -0.00103 0.00159
Ba4 -0.00250 -0.00452 0.00899
Ba5 -0.00105 -0.00075 -0.00665
Ba6 0.00114 -0.00075 -0.00300
Ba7 -0.00419 0.00336 0.01077
Ba8 0.00182 0.00197 0.00178
Ba9 -0.00315 -0.00845 -0.00091
Ba10 0.00216 -0.00018 0.00294
Eu1 0.00109 0.00060 0.00311
Eu2 -0.00800 -0.00004 0.01586
Eu3 -0.00010 0.00046 0.00512
Eu4 -0.01534 0.00255 0.01322

O29 moved by 0.00467 0.00000 -0.01425
O1 -0.00107 -0.00749 0.00446
O2 0.00324 -0.00798 0.00636
O3 0.00011 0.00673 0.00530
O4 0.00591 0.00935 0.00634
O5 -0.00448 0.00053 -0.00008
O6 -0.00080 0.00181 0.00115
O7 -0.00047 -0.00058 0.00260
O8 0.00692 -0.00176 -0.00993
O9 0.00305 0.00150 -0.00121
O10 0.00190 0.00091 0.00133
O11 -0.00193 -0.00117 -0.00027
O12 -0.00633 -0.00267 -0.00698
O13 -0.00351 0.00029 0.00022
O14 0.00522 -0.00241 -0.00362
O15 -0.00189 0.00075 -0.00002
O16 0.00684 0.00343 -0.01145
O17 -0.00953 -0.00316 -0.00486
O18 0.00660 -0.00233 0.00091
O19 -0.00795 -0.00146 -0.00463
O20 0.00689 -0.00177 0.00035
O21 -0.00099 0.00267 -0.00174
O22 -0.00096 -0.00175 -0.00296
O23 0.00157 0.00066 -0.00028
O24 0.00076 0.00388 -0.00120
O25 -0.00076 0.00290 -0.00154
O26 0.00096 -0.00519 -0.00177
O27 0.00111 -0.00405 -0.00113
O28 -0.00110 0.00154 -0.00149
O29 -0.05336 0.00140 0.04824
O30 0.02048 0.00027 -0.00038
O31 0.00360 0.00029 0.00106
O32 -0.00408 -0.00042 0.00775
Se1 0.00733 -0.00079 0.00123
Se2 -0.00857 -0.00154 0.00522
Se3 0.00226 0.00536 0.00104
Se4 -0.00544 -0.00144 0.00202
Se5 0.00152 0.00104 0.00068
Se6 -0.00566 -0.00159 0.00374
Se7 0.00894 -0.00313 0.00697
Se8 -0.00433 0.00375 0.00367
Ba1 -0.00367 -0.00012 -0.00173
Ba2 0.00462 -0.00855 -0.00053
Ba3 -0.00266 0.00146 -0.00177
Ba4 0.00452 0.00451 -0.00930
Ba5 -0.00067 -0.00063 0.00379
Ba6 0.00056 -0.00064 0.00585
Ba7 0.00516 -0.00156 -0.00912
Ba8 -0.00279 0.00031 -0.00293
Ba9 0.00473 0.00976 -0.00065
Ba10 -0.00378 0.00149 -0.00129
Eu1 0.00174 0.00023 -0.00606
Eu2 0.00519 0.00085 -0.01275
Eu3 0.00021 -0.00069 -0.00465
Eu4 0.01485 -0.00271 -0.01395

O30 moved by 0.01500 0.00000 0.00000
O1 0.01111 0.02476 -0.00056
O2 -0.00049 0.02156 -0.00101
O3 0.01387 -0.02547 0.00290
O4 0.00045 -0.02412 -0.00021
O5 0.00219 0.00067 -0.01784
O6 0.00261 0.00064 -0.00190
O7 -0.00220 -0.00069 0.00344
O8 0.00478 0.00093 0.01860
O9 -0.00106 0.00092 0.01693
O10 -0.00009 -0.00034 0.00389
O11 -0.00018 0.00035 -0.00336
O12 0.00650 0.00033 -0.01256
O13 -0.00474 0.00039 -0.00133
O14 0.00264 0.00017 -0.00113
O15 -0.00277 0.00136 0.00073
O16 0.00505 0.00071 -0.00041
O17 -0.00358 -0.00195 -0.00017
O18 0.00658 -0.00254 0.00191
O19 -0.00688 -0.00224 -0.00207
O20 0.00431 -0.00182 0.00120
O21 -0.00067 0.00253 -0.00095
O22 0.00048 -0.00224 -0.00142
O23 -0.00094 -0.00498 0.00171
O24 0.00077 0.00010 0.00183
O25 0.00095 -0.00036 -0.00022
O26 0.00133 -0.00589 -0.00144
O27 -0.00107 -0.00352 0.00084
O28 -0.00148 0.00196 -0.00019
O29 0.06077 -0.00169 0.00013
O30 -0.18235 -0.00100 -0.00394
O31 -0.01100 0.00017 -0.00115
O32 0.00994 -0.00029 -0.00024
Se1 0.00733 0.00012 -0.00211
Se2 -0.00437 0.00506 -0.00486
Se3 0.00271 0.00583 0.00389
Se4 -0.00677 -0.00126 0.00150
Se5 0.00185 0.00226 0.00025
Se6 -0.00565 0.00198 0.00803
Se7 0.00574 0.00055 -0.00932
Se8 -0.00198 0.00430 0.00234
Ba1 0.00974 0.00047 -0.00017
Ba2 -0.00692 0.00043 0.00043
Ba3 0.01029 -0.00038 -0.00021
Ba4 -0.00380 0.00062 0.00110
Ba5 -0.00093 -0.00046 -0.00159
Ba6 0.00089 -0.00102 0.00122
Ba7 -0.00595 0.00089 0.00074
Ba8 0.01299 0.00138 -0.00196
Ba9 -0.00920 0.00058 -0.00044
Ba10 0.00879 0.00004 0.00053
Eu1 0.00148 0.00245 -0.00165
Eu2 0.02614 0.00496 0.00496
Eu3 0.00026 -0.00132 0.00068
Eu4 0.04249 -0.00577 -0.00539

O30 moved by -0.01500 0.00000 0.00000
O1 -0.01322 -0.02408 0.00023
O2 0.00138 -0.02387 0.00139
O3 -0.01456 0.02409 -0.00328
O4 0.00139 0.02404 0.00057
O5 -0.00222 -0.00162 0.01385
O6 0.00189 0.00081 0.00283
O7 -0.00069 -0.00036 -0.00101
O8 -0.00503 0.00002 -0.01591
O9 -0.00323 0.00055 -0.01795
O10 -0.00006 -0.00067 -0.00014
O11 0.00033 0.00055 0.00094
O12 -0.00348 -0.00134 0.01050
O13 0.00135 0.00020 0.00303
O14 0.00094 0.00040 -0.00078
O15 0.00044 -0.00005 -0.00077
O16 -0.00255 0.00064 0.00035
O17 -0.01098 -0.00302 -0.00377
O18 0.00799 -0.00245 0.00207
O19 -0.00855 -0.00209 -0.00258
O20 0.01105 -0.00247 0.00343
O21 0.00010 0.00260 -0.00099
O22 0.00082 -0.00310 -0.00032
O23 -0.00027 -0.00025 0.00006
O24 -0.00027 0.00500 0.00013
O25 0.00192 0.00399 0.00089
O26 0.00081 -0.00143 0.00056
O27 -0.00101 -0.00385 0.00004
O28 -0.00148 0.00169 -0.00051
O29 -0.06076 0.00208 0.00156
O30 0.18344 0.00352 0.00580
O31 0.01110 0.00017 -0.00055
O32 -0.01173 0.00044 -0.00015
Se1 0.00818 -0.00057 0.00028
Se2 0.00425 -0.00122 0.00646
Se3 -0.00113 0.00164 -0.01050
Se4 -0.00744 -0.00238 -0.00077
Se5 -0.00187 0.00165 -0.00186
Se6 -0.00978 -0.00245 -0.00613
Se7 0.00850 -0.00419 0.00856
Se8 0.00010 0.00323 0.00416
Ba1 -0.01174 0.00089 0.00036
Ba2 0.00894 0.00105 -0.00043
Ba3 -0.01233 0.00105 0.00017
Ba4 0.00588 -0.00009 -0.00077
Ba5 -0.00079 -0.00089 -0.00127
Ba6 0.00082 -0.00039 0.00161
Ba7 0.00693 0.00150 0.00025
Ba8 -0.01400 0.00108 0.00067
Ba9 0.01081 0.00062 -0.00138
Ba10 -0.01041 0.00113 0.00108
Eu1 0.00123 -0.00165 -0.00131
Eu2 -0.03490 -0.00547 -0.00268
Eu3 -0.00005 0.00110 -0.00022
Eu4 -0.03609 0.00432 0.00416

O30 moved by 0.00000 0.01500 0.00000
O1 0.01026 -0.00019 -0.00135
O2 0.00912 0.01296 0.00058
O3 -0.01087 -0.00298 -0.00117
O4 -0.00863 0.01307 0.00140
O5 0.00041 -0.00348 0.00051
O6 0.00172 0.00198 -0.00023
O7 -0.00310 0.00301 0.00101
O8 -0.00024 -0.00287 -0.00123
O9 -0.00128 -0.00287 0.00501
O10 0.00018 0.00197 0.00033
O11 0.00035 0.00255 0.00018
O12 0.00207 -0.00261 -0.00410
O13 -0.00176 -0.00405 -0.00020
O14 0.00158 0.00098 -0.00083
O15 -0.00306 0.00706 0.00058
O16 0.00143 -0.00028 0.00051
O17 -0.00786 -0.00313 -0.00232
O18 0.00677 -0.00122 0.00203
O19 -0.00705 -0.00126 -0.00235
O20 0.00857 -0.00324 0.00224
O21 0.00179 0.00420 -0.00262
O22 0.00038 -0.00101 -0.00178
O23 -0.00251 -0.00572 -0.00046
O24 -0.00019 0.00191 0.00017
O25 0.00116 0.00117 0.00113
O26 0.00009 -0.00584 0.00045
O27 -0.00072 -0.00238 0.00100
O28 0.00110 0.00394 0.00147
O29 0.00091 0.00230 0.00094
O30 -0.00138 -0.05635 -0.00714
O31 -0.00020 0.01070 -0.00144
O32 -0.00048 0.00240 0.00010
Se1 0.00701 -0.00393 -0.00038
Se2 -0.00012 0.00547 -0.00105
Se3 0.00120 0.00700 -0.00175
Se4 -0.00716 -0.00446 -0.00011
Se5 0.00198 0.00034 -0.00095
Se6 -0.00858 0.00099 0.00016
Se7 0.00742 -0.00037 0.00043
Se8 -0.00040 0.00217 0.00425
Ba1 -0.00096 -0.00812 0.01123
Ba2 0.00069 0.00161 0.00032
Ba3 -0.00041 0.00789 0.00190
Ba4 0.00127 -0.00063 -0.00243
Ba5 -0.00080 -0.00109 -0.00150
Ba6 0.00090 -0.00030 0.00234
Ba7 0.00026 0.00007 0.00311
Ba8 0.00045 0.00793 -0.00040
Ba9 0.00036 0.00196 -0.00114
Ba10 -0.00116 -0.00804 -0.00876
Eu1 0.00425 -0.00994 -0.00203
Eu2 0.00723 0.02152 0.00259
Eu3 -0.00297 -0.01100 0.00055
Eu4 -0.00901 0.02031 0.00121

O30 moved by 0.00000 -0.01500 0.00000
O1 -0.01227 0.00037 0.00096
O2 -0.00869 -0.01492 -0.00028
O3 0.01015 0.00096 0.00084
O4 0.01096 -0.01283 -0.00105
O5 -0.00032 0.00247 -0.00412
O6 0.00272 -0.00053 0.00109
O7 0.00012 -0.00401 0.00140
O8 0.00003 0.00378 0.00348
O9 -0.00316 0.00432 -0.00574
O10 -0.00026 -0.00295 0.00340
O11 -0.00015 -0.00163 -0.00256
O12 0.00092 0.00162 0.00160
O13 -0.00180 0.00460 0.00205
O14 0.00196 -0.00042 -0.00105
O15 0.00057 -0.00569 -0.00053
O16 0.00103 0.00162 -0.00052
O17 -0.00673 -0.00186 -0.00166
O18 0.00780 -0.00376 0.00193
O19 -0.00835 -0.00304 -0.00229
O20 0.00686 -0.00109 0.00242
O21 -0.00228 0.00095 0.00064
O22 0.00085 -0.00426 0.00003
O23 0.00123 0.00038 0.00220
O24 0.00071 0.00326 0.00179
O25 0.00174 0.00251 -0.00045
O26 0.00198 -0.00154 -0.00132
O27 -0.00138 -0.00495 -0.00013
O28 -0.00395 -0.00028 -0.00214
O29 -0.00101 -0.00169 0.00078
O30 0.00316 0.05532 0.00730
O31 0.00027 -0.01010 -0.00029
O32 -0.00127 -0.00226 -0.00049
Se1 0.00844 0.00340 -0.00147
Se2 0.00000 -0.00152 0.00260
Se3 0.00065 0.00055 -0.00474
Se4 -0.00706 0.00077 0.00083
Se5 -0.00182 0.00353 -0.00065
Se6 -0.00692 -0.00151 0.00162
Se7 0.00680 -0.00333 -0.00109
Se8 -0.00142 0.00533 0.00229
Ba1 -0.00104 0.00953 -0.01110
Ba2 0.00131 -0.00001 -0.00045
Ba3 -0.00160 -0.00687 -0.00152
Ba4 0.00080 0.00100 0.00265
Ba5 -0.00091 -0.00032 -0.00135
Ba6 0.00081 -0.00106 0.00052
Ba7 0.00072 0.00216 -0.00199
Ba8 -0.00143 -0.00516 -0.00115
Ba9 0.00125 -0.00062 -0.00054
Ba10 -0.00045 0.00931 0.01052
Eu1 -0.00132 0.01077 -0.00092
Eu2 -0.01013 -0.02057 0.00037
Eu3 0.00298 0.01076 -0.00007
Eu4 0.00889 -0.02038 -0.00166

O30 moved by -0.00467 0.00000 0.01425
O1 -0.00557 -0.00968 -0.00609
O2 -0.00018 -0.00656 -0.00480
O3 -0.00318 0.00483 -0.00682
O4 0.00119 0.01032 -0.00483
O5 -0.00662 0.00017 0.00970
O6 0.00107 0.00095 -0.00115
O7 0.00172 -0.00258 0.00101
O8 0.00571 -0.00097 0.00085
O9 0.00507 0.00180 0.00511
O10 0.00132 -0.00018 -0.00005
O11 -0.00084 0.00011 -0.00099
O12 -0.00540 -0.00192 -0.00024
O13 -0.00654 -0.00126 0.01183
O14 0.00216 0.00031 -0.00057
O15 -0.00540 0.00274 0.00283
O16 0.00311 0.00060 0.00029
O17 -0.00663 -0.00226 0.00010
O18 0.00808 -0.00294 0.00379
O19 -0.00668 -0.00165 -0.00123
O20 0.00977 -0.00202 0.00553
O21 -0.00174 0.00130 0.00134
O22 -0.00109 -0.00217 -0.00001
O23 0.00051 -0.00298 0.00288
O24 0.00124 0.00199 0.00186
O25 0.00168 0.00414 0.00151
O26 -0.00181 -0.00115 0.00161
O27 -0.00098 -0.00370 0.00158
O28 0.00126 0.00352 0.00179
O29 -0.01994 0.00161 0.00126
O30 0.05267 -0.00655 -0.05199
O31 0.00321 0.00067 -0.00879
O32 -0.00433 -0.00012 -0.00200
Se1 0.00590 -0.00263 -0.00190
Se2 -0.00185 0.00307 -0.00245
Se3 0.00894 0.00176 -0.00864
Se4 -0.00706 -0.00068 -0.00140
Se5 0.00411 0.00114 -0.00133
Se6 -0.00947 -0.00300 -0.00668
Se7 0.00514 -0.00103 -0.00395
Se8 -0.00190 0.00427 0.00117
Ba1 -0.00488 0.01073 0.00174
Ba2 0.00355 0.00185 0.00129
Ba3 -0.00415 -0.00209 0.01074
Ba4 0.00260 -0.00101 0.00125
Ba5 -0.00088 -0.00080 -0.00580
Ba6 0.00106 -0.00048 -0.00401
Ba7 0.00276 0.00202 0.00324
Ba8 -0.00576 0.00405 0.00924
Ba9 0.00406 -0.00033 0.00219
Ba10 -0.00381 -0.00655 -0.00009
Eu1 0.00133 0.00028 0.00333
Eu2 -0.00366 0.00016 0.01600
Eu3 -0.00040 0.00015 0.00486
Eu4 -0.01847 0.00284 0.01586

O30 moved by 0.00467 0.00000 -0.01425
O1 0.00337 0.00984 0.00568
O2 0.00083 0.00479 0.00505
O3 0.00264 -0.00691 0.00655
O4 0.00093 -0.00996 0.00528
O5 0.00687 -0.00118 -0.01357
O6 0.00337 0.00050 0.00197
O7 -0.00472 0.00161 0.00144
O8 -0.00586 0.00188 0.00149
O9 -0.00960 -0.00039 -0.00596
O10 -0.00140 -0.00080 0.00375
O11 0.00104 0.00082 -0.00135
O12 0.00823 0.00089 -0.00225
O13 0.00293 0.00179 -0.00976
O14 0.00138 0.00025 -0.00131
O15 0.00293 -0.00136 -0.00278
O16 -0.00067 0.00075 -0.00031
O17 -0.00796 -0.00273 -0.00407
O18 0.00651 -0.00204 0.00018
O19 -0.00873 -0.00266 -0.00343
O20 0.00563 -0.00230 -0.00088
O21 0.00124 0.00385 -0.00331
O22 0.00234 -0.00313 -0.00175
O23 -0.00178 -0.00233 -0.00113
O24 -0.00072 0.00315 0.00009
O25 0.00121 -0.00051 -0.00082
O26 0.00388 -0.00618 -0.00249
O27 -0.00111 -0.00365 -0.00070
O28 -0.00413 0.00015 -0.00247
O29 0.01997 -0.00101 0.00040
O30 -0.05186 0.00574 0.05219
O31 -0.00318 -0.00009 0.00711
O32 0.00260 0.00019 0.00160
Se1 0.00956 0.00211 0.00008
Se2 0.00174 0.00084 0.00402
Se3 -0.00701 0.00574 0.00209
Se4 -0.00717 -0.00302 0.00209
Se5 -0.00398 0.00275 -0.00025
Se6 -0.00597 0.00254 0.00854
Se7 0.00907 -0.00264 0.00325
Se8 0.00008 0.00324 0.00537
Ba1 0.00285 -0.00921 -0.00149
Ba2 -0.00155 -0.00030 -0.00144
Ba3 0.00215 0.00303 -0.01044
Ba4 -0.00053 0.00144 -0.00107
Ba5 -0.00081 -0.00057 0.00295
Ba6 0.00066 -0.00091 0.00687
Ba7 -0.00178 0.00027 -0.00209
Ba8 0.00481 -0.00129 -0.01097
Ba9 -0.00242 0.00162 -0.00385
Ba10 0.00220 0.00785 0.00171
Eu1 0.00155 0.00054 -0.00629
Eu2 0.00086 0.00070 -0.01308
Eu3 0.00045 -0.00040 -0.00439
Eu4 0.01908 -0.00320 -0.01606

Se1 moved by 0.01500 0.00000 0.00000
O1 0.00007 -0.00139 -0.00167
O2 -0.00087 -0.00074 -0.00102
O3 -0.00053 -0.00122 -0.00092
O4 0.00139 0.00138 -0.00185
O5 -0.00023 -0.00074 -0.00435
O6 -0.00923 0.00040 -0.00026
O7 -0.00131 -0.00062 -0.00177
O8 0.00046 -0.00087 0.00198
O9 -0.00230 0.00079 -0.00180
O10 0.06124 -0.00071 -0.03528
O11 -0.00090 0.00036 -0.00547
O12 0.00093 -0.00048 -0.00086
O13 -0.00405 0.00037 0.00213
O14 0.00507 0.00011 -0.00094
O15 -0.01805 0.00216 0.00534
O16 0.00191 0.00072 -0.00043
O17 -0.00333 -0.00384 0.00133
O18 0.00074 -0.00157 -0.00250
O19 0.37770 0.03849 0.05102
O20 0.00426 -0.00224 -0.00066
O21 -0.00212 0.00295 -0.00172
O22 -0.00855 0.00207 0.00133
O23 0.00088 -0.00180 -0.00030
O24 0.00616 0.00386 0.00246
O25 -0.00031 0.00213 -0.00077
O26 -0.00159 -0.00287 0.00118
O27 0.00099 -0.00298 -0.00144
O28 0.07163 -0.03650 -0.00994
O29 0.00037 -0.00083 0.00142
O30 0.00043 -0.00066 -0.00187
O31 -0.00161 0.00044 -0.00355
O32 0.00126 0.00089 -0.00135
Se1 -0.54366 -0.00369 -0.02580
Se2 -0.00103 0.00134 0.00170
Se3 0.00328 0.00297 -0.00430
Se4 -0.00044 -0.00270 0.00222
Se5 0.03366 -0.00331 -0.00344
Se6 -0.00433 -0.00021 0.00295
Se7 0.00838 -0.00037 -0.00316
Se8 -0.00674 0.00318 0.00549
Ba1 0.00409 -0.00772 0.00773
Ba2 0.00092 0.00115 0.00091
Ba3 0.00544 0.01247 0.00982
Ba4 0.00099 -0.00028 0.00113
Ba5 0.00624 0.01635 0.00755
Ba6 0.00958 -0.02085 0.01119
Ba7 0.00222 0.00839 -0.01189
Ba8 -0.00028 0.00133 0.00204
Ba9 0.00040 -0.00686 -0.00703
Ba10 -0.00055 0.00070 0.00366
Eu1 0.00260 0.00047 -0.00062
Eu2 -0.00024 0.00054 0.00239
Eu3 0.00035 0.00012 0.00853
Eu4 -0.00139 0.00005 0.00143

Se1 moved by -0.01500 0.00000 0.00000
O1 -0.00220 0.00159 0.00118
O2 0.00149 -0.00120 0.00134
O3 -0.00008 -0.00069 0.00064
O4 0.00073 -0.00105 0.00223
O5 0.00033 -0.00026 0.00058
O6 0.01367 0.00107 0.00135
O7 -0.00164 -0.00037 0.00426
O8 -0.00065 0.00173 0.00031
O9 -0.00215 0.00065 0.00094
O10 -0.06127 -0.00043 0.03982
O11 0.00109 0.00055 0.00297
O12 0.00204 -0.00053 -0.00152
O13 0.00045 0.00018 -0.00022
O14 -0.00154 0.00045 -0.00096
O15 0.01564 -0.00085 -0.00544
O16 0.00054 0.00063 0.00039
O17 -0.01112 -0.00118 -0.00526
O18 0.01381 -0.00341 0.00642
O19 -0.35993 -0.03603 -0.04646
O20 0.01113 -0.00206 0.00528
O21 0.00160 0.00220 -0.00026
O22 0.00984 -0.00752 -0.00306
O23 -0.00211 -0.00350 0.00205
O24 -0.00559 0.00122 -0.00047
O25 0.00319 0.00151 0.00143
O26 0.00368 -0.00440 -0.00203
O27 -0.00307 -0.00435 0.00232
O28 -0.07445 0.04158 0.00941
O29 -0.00039 0.00132 0.00031
O30 0.00128 0.00077 0.00225
O31 0.00155 0.00008 0.00184
O32 -0.00289 -0.00076 0.00098
Se1 0.52594 -0.00480 0.01371
Se2 0.00092 0.00256 -0.00011
Se3 -0.00143 0.00452 -0.00228
Se4 -0.01373 -0.00098 -0.00144
Se5 -0.03389 0.00728 0.00192
Se6 -0.01111 -0.00027 -0.00109
Se7 0.00578 -0.00312 0.00246
Se8 0.00492 0.00431 0.00093
Ba1 -0.00594 0.00940 -0.00777
Ba2 0.00109 0.00042 -0.00100
Ba3 -0.00732 -0.01215 -0.01014
Ba4 0.00109 0.00071 -0.00087
Ba5 -0.00798 -0.01751 -0.01024
Ba6 -0.00789 0.01912 -0.00809
Ba7 -0.00138 -0.00596 0.01277
Ba8 -0.00070 0.00097 -0.00311
Ba9 0.00106 0.00802 0.00522
Ba10 -0.00108 0.00060 -0.00192
Eu1 0.00028 0.00035 -0.00249
Eu2 -0.00262 0.00030 0.00055
Eu3 -0.00025 -0.00034 -0.00776
Eu4 0.00132 -0.00027 -0.00185

Se1 moved by 0.00000 0.01500 0.00000
O1 -0.00181 0.00251 -0.00354
O2 0.00049 -0.00203 0.00169
O3 0.00110 0.00050 -0.00278
O4 0.00126 -0.00209 0.00181
O5 0.00006 -0.00098 -0.00192
O6 0.00214 0.00362 0.00316
O7 -0.00176 0.00027 0.00044
O8 0.00014 -0.00833 0.00465
O9 -0.00185 -0.00041 0.00048
O10 0.00226 0.05681 -0.03181
O11 0.00007 0.00109 0.00118
O12 0.00109 -0.00320 -0.00206
O13 -0.00216 -0.00346 0.00078
O14 0.00247 0.00142 -0.00116
O15 -0.00069 0.00467 0.00194
O16 0.00058 -0.00034 0.00056
O17 -0.01118 -0.01238 -0.00269
O18 0.00603 -0.00075 0.00093
O19 0.03492 0.06156 0.00879
O20 0.00805 -0.00369 0.00250
O21 0.00100 0.00514 0.00017
O22 -0.00074 -0.00241 -0.00056
O23 -0.00030 -0.00503 0.00343
O24 0.00583 -0.01735 -0.00261
O25 0.00106 0.00045 0.00015
O26 0.00111 -0.00568 -0.00020
O27 -0.00112 -0.00222 -0.00121
O28 -0.04620 0.35861 0.04048
O29 -0.00022 -0.00231 0.00139
O30 0.00121 -0.00358 -0.00218
O31 0.00229 0.00412 -0.00153
O32 -0.00305 0.00133 0.00198
Se1 0.00708 -0.50824 -0.02096
Se2 0.00009 0.00623 -0.00046
Se3 0.00184 0.00773 -0.00284
Se4 -0.00627 -0.00531 0.00032
Se5 0.00456 0.00081 -0.00396
Se6 -0.00776 0.00151 0.00048
Se7 0.00780 0.03205 -0.00146
Se8 -0.00159 0.00008 0.00511
Ba1 -0.00873 0.00799 -0.00613
Ba2 0.00145 -0.00017 -0.00059
Ba3 0.01426 0.00585 0.01834
Ba4 0.00104 0.00138 -0.00038
Ba5 0.00677 0.00855 0.00555
Ba6 -0.01797 -0.00011 -0.01121
Ba7 0.00921 0.00974 -0.00864
Ba8 -0.00089 0.00016 -0.00053
Ba9 -0.01164 0.00450 0.01202
Ba10 -0.00091 0.00143 0.00078
Eu1 0.00255 -0.00269 -0.00202
Eu2 -0.00060 0.00354 0.00187
Eu3 -0.00138 -0.00437 -0.00836
Eu4 -0.00096 0.00356 0.00077

Se1 moved by 0.00000 -0.01500 0.00000
O1 -0.00032 -0.00236 0.00316
O2 0.00014 0.00014 -0.00140
O3 -0.00175 -0.00247 0.00252
O4 0.00087 0.00245 -0.00141
O5 0.00005 -0.00001 -0.00181
O6 0.00235 -0.00221 -0.00237
O7 -0.00119 -0.00126 0.00202
O8 -0.00033 0.00926 -0.00210
O9 -0.00261 0.00186 -0.00137
O10 -0.00243 -0.05879 0.03546
O11 0.00012 -0.00017 -0.00361
O12 0.00187 0.00223 -0.00033
O13 -0.00134 0.00404 0.00112
O14 0.00107 -0.00085 -0.00072
O15 -0.00173 -0.00327 -0.00193
O16 0.00188 0.00169 -0.00062
O17 -0.00352 0.00741 -0.00133
O18 0.00857 -0.00424 0.00306
O19 -0.05084 -0.06711 -0.01347
O20 0.00735 -0.00062 0.00215
O21 -0.00153 -0.00004 -0.00214
O22 0.00202 -0.00280 -0.00119
O23 -0.00097 -0.00026 -0.00172
O24 -0.00521 0.02237 0.00452
O25 0.00184 0.00323 0.00052
O26 0.00097 -0.00170 -0.00067
O27 -0.00098 -0.00508 0.00207
O28 0.04638 -0.39346 -0.04467
O29 0.00017 0.00285 0.00034
O30 0.00054 0.00373 0.00261
O31 -0.00231 -0.00365 -0.00019
O32 0.00138 -0.00120 -0.00241
Se1 0.00562 0.54813 0.02286
Se2 -0.00020 -0.00236 0.00210
Se3 -0.00002 -0.00024 -0.00371
Se4 -0.00796 0.00168 0.00039
Se5 -0.00458 0.00305 0.00243
Se6 -0.00771 -0.00202 0.00137
Se7 0.00640 -0.03525 0.00069
Se8 -0.00022 0.00736 0.00137
Ba1 0.00666 -0.00655 0.00613
Ba2 0.00055 0.00176 0.00049
Ba3 -0.01654 -0.00533 -0.01879
Ba4 0.00103 -0.00099 0.00064
Ba5 -0.00836 -0.01013 -0.00836
Ba6 0.01992 -0.00110 0.01426
Ba7 -0.00818 -0.00763 0.00966
Ba8 -0.00008 0.00216 -0.00056
Ba9 0.01348 -0.00311 -0.01395
Ba10 -0.00071 -0.00016 0.00094
Eu1 0.00030 0.00353 -0.00092
Eu2 -0.00226 -0.00274 0.00108
Eu3 0.00149 0.00420 0.00913
Eu4 0.00089 -0.00384 -0.00134

Se1 moved by -0.00467 0.00000 0.01425
O1 -0.00002 -0.00584 -0.00420
O2 0.00043 -0.00046 -0.00195
O3 -0.00059 -0.00167 -0.00094
O4 -0.00043 0.00650 -0.00688
O5 0.00010 -0.00057 -0.00524
O6 0.00749 0.00132 0.00800
O7 -0.00270 -0.00090 -0.00702
O8 0.00042 0.00173 0.00710
O9 -0.00287 0.00108 -0.00340
O10 -0.05552 -0.02844 0.28477
O11 0.00040 0.00036 -0.00786
O12 0.00301 0.00058 0.00190
O13 -0.00228 0.00080 0.00342
O14 0.00323 -0.00024 -0.00548
O15 0.00428 -0.00032 0.00699
O16 0.00205 0.00075 -0.00140
O17 -0.00747 -0.00145 -0.00156
O18 0.00556 -0.00249 0.00058
O19 -0.07736 -0.00328 0.04215
O20 0.00638 -0.00163 0.00119
O21 -0.00027 0.00256 -0.00269
O22 -0.00008 -0.00538 0.00230
O23 -0.00056 -0.00034 -0.00120
O24 -0.00015 -0.00172 0.00663
O25 0.00123 0.00134 -0.00097
O26 0.00053 -0.00171 0.00161
O27 -0.00156 -0.00552 -0.00350
O28 -0.03372 0.05586 0.06721
O29 0.00094 0.00117 -0.00112
O30 -0.00012 0.00078 -0.00051
O31 -0.00765 -0.00193 -0.00550
O32 0.00515 0.00048 -0.00521
Se1 0.15603 -0.02468 -0.43451
Se2 -0.00020 0.00048 0.00310
Se3 0.00143 0.00235 -0.00650
Se4 -0.00744 -0.00160 0.00489
Se5 -0.00392 0.00223 -0.00616
Se6 -0.00690 0.00017 0.00342
Se7 0.00396 -0.00181 -0.00086
Se8 -0.00008 0.00486 0.01489
Ba1 0.00888 -0.00592 -0.00541
Ba2 -0.00046 0.00026 0.00450
Ba3 0.00525 0.00864 -0.00522
Ba4 -0.00039 0.00046 0.00526
Ba5 0.00425 0.00570 0.00074
Ba6 0.00914 -0.00799 0.00429
Ba7 -0.01347 -0.01114 0.00297
Ba8 0.00081 0.00135 0.00325
Ba9 -0.00599 0.01165 -0.00195
Ba10 0.00128 0.00100 0.00526
Eu1 0.00124 0.00154 0.00026
Eu2 -0.00177 -0.00074 0.00308
Eu3 0.00041 0.00365 0.03776
Eu4 0.00010 -0.00177 -0.00026

Se1 moved by 0.00467 0.00000 -0.01425
O1 -0.00212 0.00619 0.00394
O2 0.00015 -0.00149 0.00226
O3 -0.00001 -0.00023 0.00061
O4 0.00260 -0.00631 0.00723
O5 0.00001 -0.00042 0.00155
O6 -0.00310 0.00012 -0.00728
O7 -0.00027 -0.00011 0.00945
O8 -0.00060 -0.00086 -0.00485
O9 -0.00159 0.00037 0.00255
O10 0.05588 0.03327 -0.30907
O11 -0.00020 0.00057 0.00558
O12 -0.00007 -0.00161 -0.00439
O13 -0.00128 -0.00025 -0.00156
O14 0.00033 0.00079 0.00359
O15 -0.00662 0.00170 -0.00699
O16 0.00038 0.00060 0.00139
O17 -0.00705 -0.00359 -0.00241
O18 0.00906 -0.00249 0.00345
O19 0.06072 -0.00121 -0.04712
O20 0.00908 -0.00270 0.00351
O21 -0.00021 0.00260 0.00076
O22 0.00138 0.00014 -0.00411
O23 -0.00072 -0.00496 0.00299
O24 0.00065 0.00681 -0.00474
O25 0.00168 0.00231 0.00167
O26 0.00157 -0.00567 -0.00251
O27 -0.00055 -0.00188 0.00439
O28 0.03064 -0.05087 -0.06785
O29 -0.00103 -0.00067 0.00279
O30 0.00190 -0.00068 0.00091
O31 0.00782 0.00249 0.00387
O32 -0.00702 -0.00037 0.00488
Se1 -0.13958 0.01705 0.46133
Se2 0.00011 0.00343 -0.00154
Se3 0.00039 0.00518 0.00003
Se4 -0.00686 -0.00210 -0.00424
Se5 0.00387 0.00166 0.00479
Se6 -0.00862 -0.00065 -0.00163
Se7 0.01026 -0.00168 0.00022
Se8 -0.00175 0.00268 -0.00834
Ba1 -0.01094 0.00752 0.00566
Ba2 0.00247 0.00128 -0.00464
Ba3 -0.00734 -0.00826 0.00519
Ba4 0.00245 0.00000 -0.00506
Ba5 -0.00601 -0.00720 -0.00374
Ba6 -0.00756 0.00674 -0.00164
Ba7 0.01468 0.01372 -0.00187
Ba8 -0.00177 0.00091 -0.00437
Ba9 0.00772 -0.01059 0.00032
Ba10 -0.00287 0.00032 -0.00359
Eu1 0.00164 -0.00074 -0.00319
Eu2 -0.00107 0.00157 -0.00011
Eu3 -0.00045 -0.00389 -0.03789
Eu4 -0.00020 0.00154 -0.00018

Se2 moved by 0.01500 0.00000 0.00000
O1 -0.00456 -0.00027 0.00208
O2 0.00192 0.00249 -0.00306
O3 0.00493 -0.00354 0.00053
O4 -0.00223 0.00021 0.00048
O5 -0.00747 -0.00075 -0.00426
O6 0.00260 0.00079 0.00060
O7 0.00041 -0.00187 0.00196
O8 0.00005 0.00041 0.00161
O9 0.09101 -0.01445 0.08928
O10 -0.00027 -0.00051 0.00245
O11 -0.00342 0.00019 -0.00183
O12 0.00192 -0.00051 -0.00390
O13 -0.00300 0.00031 0.00015
O14 0.00719 0.00006 -0.00370
O15 -0.00128 0.00068 -0.00027
O16 0.36331 0.00163 -0.10721
O17 -0.00501 -0.00199 0.00022
O18 0.00527 -0.00202 0.00166
O19 -0.00683 -0.00238 -0.00156
O20 -0.01157 0.00122 0.00467
O21 -0.00354 0.00278 -0.00128
O22 0.00040 -0.00256 -0.00082
O23 0.06035 0.02772 -0.00227
O24 0.00126 0.00294 0.00092
O25 -0.00592 0.00518 -0.00035
O26 0.00036 -0.00368 -0.00015
O27 0.00506 -0.00363 0.00001
O28 -0.00078 0.00187 -0.00014
O29 0.00135 0.00042 0.01020
O30 -0.00339 0.00002 -0.00311
O31 -0.00095 -0.00068 -0.00274
O32 0.00098 -0.00182 0.00467
Se1 0.00676 -0.00011 -0.00140
Se2 -0.55171 -0.01961 0.03053
Se3 0.00351 0.00385 -0.00286
Se4 -0.00466 -0.00265 0.00176
Se5 0.00024 0.00190 -0.00080
Se6 0.02629 -0.00489 0.00803
Se7 0.00233 -0.00257 -0.00096
Se8 -0.00613 0.00811 0.00349
Ba1 -0.00026 0.00061 0.00132
Ba2 0.00796 -0.02221 -0.01670
Ba3 -0.00058 0.00054 0.00095
Ba4 0.00790 0.02135 -0.01491
Ba5 0.00234 -0.00739 -0.00734
Ba6 0.00551 0.00758 -0.00634
Ba7 -0.00034 0.00119 -0.00084
Ba8 0.01043 0.01472 0.01030
Ba9 0.00012 0.00077 -0.00231
Ba10 0.00848 -0.01068 0.00492
Eu1 -0.00268 -0.00044 -0.00139
Eu2 -0.01522 0.00261 0.01276
Eu3 0.00443 -0.00035 -0.00113
Eu4 0.00717 -0.00047 -0.00197

Se2 moved by -0.01500 0.00000 0.00000
O1 0.00243 0.00052 -0.00254
O2 -0.00129 -0.00447 0.00340
O3 -0.00560 0.00167 -0.00079
O4 0.00439 0.00005 -0.00006
O5 0.00757 -0.00025 0.00033
O6 0.00185 0.00066 0.00028
O7 -0.00336 0.00092 0.00052
O8 -0.00022 0.00050 0.00072
O9 -0.09496 0.01463 -0.08547
O10 0.00017 -0.00048 0.00127
O11 0.00363 0.00072 -0.00057
O12 0.00104 -0.00050 0.00155
O13 -0.00056 0.00024 0.00177
O14 -0.00373 0.00053 0.00186
O15 -0.00117 0.00067 0.00031
O16 -0.39799 -0.00290 0.11956
O17 -0.00953 -0.00301 -0.00413
O18 0.00935 -0.00295 0.00231
O19 -0.00856 -0.00192 -0.00309
O20 0.02698 -0.00539 0.00001
O21 0.00304 0.00229 -0.00068
O22 0.00086 -0.00272 -0.00091
O23 -0.06250 -0.03405 0.00410
O24 -0.00073 0.00219 0.00103
O25 0.00881 -0.00140 0.00097
O26 0.00174 -0.00368 -0.00072
O27 -0.00717 -0.00362 0.00087
O28 -0.00211 0.00180 -0.00055
O29 -0.00146 0.00008 -0.00854
O30 0.00523 0.00012 0.00351
O31 0.00102 0.00119 0.00102
O32 -0.00274 0.00196 -0.00508
Se1 0.00870 -0.00040 -0.00042
Se2 0.58884 0.02818 -0.04640
Se3 -0.00168 0.00367 -0.00373
Se4 -0.00958 -0.00101 -0.00104
Se5 -0.00013 0.00197 -0.00082
Se6 -0.04126 0.00425 -0.00591
Se7 0.01181 -0.00109 0.00029
Se8 0.00439 -0.00078 0.00298
Ba1 -0.00176 0.00095 -0.00124
Ba2 -0.00589 0.02404 0.01679
Ba3 -0.00149 -0.00012 -0.00120
Ba4 -0.00582 -0.02113 0.01530
Ba5 -0.00409 0.00583 0.00436
Ba6 -0.00398 -0.00882 0.00918
Ba7 0.00133 0.00110 0.00192
Ba8 -0.01154 -0.01231 -0.01130
Ba9 0.00152 0.00053 0.00060
Ba10 -0.01025 0.01197 -0.00312
Eu1 0.00557 0.00126 -0.00161
Eu2 0.01250 -0.00180 -0.01008
Eu3 -0.00437 0.00012 0.00161
Eu4 -0.00729 0.00023 0.00160

Se2 moved by 0.00000 0.01500 0.00000
O1 -0.00064 0.00127 -0.00264
O2 0.00064 -0.00385 0.00272
O3 -0.00093 0.00132 -0.00415
O4 0.00146 -0.00100 0.00185
O5 -0.00156 0.00159 -0.00160
O6 0.00225 0.00009 0.00123
O7 -0.00034 -0.00779 0.00351
O8 0.00015 0.00120 0.00118
O9 -0.01908 0.06127 -0.03136
O10 -0.00009 -0.00171 0.00396
O11 -0.00002 -0.00164 -0.00318
O12 0.00156 0.00045 0.00211
O13 -0.00239 0.00126 0.00115
O14 -0.00155 -0.00684 -0.00079
O15 -0.00127 -0.00002 0.00063
O16 0.00769 0.06400 0.00709
O17 -0.00532 0.00133 -0.00272
O18 0.00742 -0.00632 0.00118
O19 -0.00738 -0.00511 -0.00167
O20 0.00576 0.00532 0.00125
O21 -0.00223 0.00021 -0.00173
O22 0.00102 -0.00427 -0.00086
O23 0.02473 0.37970 0.03861
O24 0.00030 0.00365 -0.00019
O25 0.00042 0.00304 -0.00042
O26 -0.00086 -0.00021 0.00164
O27 -0.00050 -0.02212 -0.00334
O28 -0.00049 -0.00038 0.00264
O29 -0.00253 0.00149 0.00372
O30 0.00404 0.00357 0.00243
O31 0.00038 -0.00234 -0.00171
O32 -0.00117 -0.00155 0.00055
Se1 0.00712 0.00406 -0.00270
Se2 -0.02788 -0.54381 -0.00983
Se3 0.00083 0.00013 -0.00412
Se4 -0.00636 0.00242 0.00205
Se5 0.00009 0.00375 -0.00178
Se6 -0.00234 -0.00134 0.00236
Se7 0.00609 -0.00517 0.00078
Se8 0.00348 0.03540 -0.00099
Ba1 -0.00121 0.00160 -0.00098
Ba2 -0.01638 0.00329 0.01392
Ba3 -0.00126 -0.00099 -0.00106
Ba4 0.01160 0.01097 -0.00702
Ba5 -0.00899 0.00645 0.00749
Ba6 0.01728 0.00466 -0.01537
Ba7 0.00073 0.00235 -0.00072
Ba8 0.01331 0.00153 0.01660
Ba9 0.00090 -0.00055 -0.00205
Ba10 -0.00979 0.01027 -0.00444
Eu1 0.00102 0.00440 -0.00111
Eu2 0.00118 -0.00468 -0.01085
Eu3 0.00070 0.00252 -0.00015
Eu4 0.00040 -0.00284 -0.00108

Se2 moved by 0.00000 -0.01500 0.00000
O1 -0.00149 -0.00097 0.00224
O2 -0.00002 0.00182 -0.00242
O3 0.00031 -0.00313 0.00381
O4 0.00068 0.00121 -0.00147
O5 0.00160 -0.00255 -0.00209
O6 0.00222 0.00136 -0.00035
O7 -0.00269 0.00675 -0.00127
O8 -0.00032 -0.00029 0.00119
O9 0.01478 -0.05892 0.03056
O10 -0.00001 0.00070 -0.00018
O11 0.00021 0.00254 0.00075
O12 0.00139 -0.00145 -0.00448
O13 -0.00117 -0.00069 0.00074
O14 0.00523 0.00738 -0.00119
O15 -0.00118 0.00137 -0.00059
O16 -0.00341 -0.06187 -0.00761
O17 -0.00923 -0.00632 -0.00131
O18 0.00709 0.00133 0.00279
O19 -0.00802 0.00079 -0.00294
O20 0.00954 -0.00960 0.00338
O21 0.00170 0.00496 -0.00025
O22 0.00023 -0.00103 -0.00087
O23 -0.02044 -0.34833 -0.03609
O24 0.00024 0.00143 0.00217
O25 0.00244 0.00054 0.00111
O26 0.00294 -0.00710 -0.00250
O27 -0.00160 0.01479 0.00423
O28 -0.00240 0.00404 -0.00328
O29 0.00241 -0.00099 -0.00196
O30 -0.00221 -0.00339 -0.00195
O31 -0.00032 0.00285 -0.00001
O32 -0.00058 0.00166 -0.00097
Se1 0.00834 -0.00454 0.00081
Se2 0.02004 0.50963 0.01106
Se3 0.00100 0.00734 -0.00242
Se4 -0.00786 -0.00609 -0.00129
Se5 0.00002 0.00014 0.00016
Se6 -0.01294 0.00090 -0.00052
Se7 0.00812 0.00158 -0.00144
Se8 -0.00541 -0.02829 0.00768
Ba1 -0.00080 -0.00001 0.00106
Ba2 0.01809 -0.00189 -0.01378
Ba3 -0.00082 0.00138 0.00081
Ba4 -0.00963 -0.01034 0.00734
Ba5 0.00747 -0.00781 -0.01050
Ba6 -0.01542 -0.00613 0.01803
Ba7 0.00025 -0.00003 0.00179
Ba8 -0.01406 0.00062 -0.01748
Ba9 0.00072 0.00182 0.00033
Ba10 0.00824 -0.00880 0.00627
Eu1 0.00182 -0.00356 -0.00174
Eu2 -0.00397 0.00547 0.01345
Eu3 -0.00062 -0.00275 0.00063
Eu4 -0.00048 0.00260 0.00057

Se2 moved by -0.00467 0.00000 0.01425
O1 -0.00062 -0.00020 -0.00161
O2 -0.00009 0.00270 -0.00482
O3 -0.00002 -0.00622 -0.00453
O4 0.00074 0.00072 -0.00212
O5 -0.00120 -0.00047 0.00388
O6 0.00212 0.00061 -0.00194
O7 0.00056 0.00232 0.00765
O8 0.00021 0.00060 -0.00723
O9 0.05759 -0.02169 0.25459
O10 -0.00004 -0.00003 -0.00190
O11 -0.00038 0.00199 0.00249
O12 0.00167 -0.00066 -0.00545
O13 -0.00249 0.00021 -0.00030
O14 -0.00200 0.00111 0.00193
O15 -0.00112 0.00068 -0.00089
O16 -0.23391 0.00567 0.13656
O17 -0.00802 -0.00314 -0.00712
O18 0.00963 -0.00245 0.00418
O19 -0.00837 -0.00224 -0.00375
O20 0.02390 -0.00524 0.00932
O21 0.00117 0.00320 0.00089
O22 0.00154 -0.00354 -0.00258
O23 -0.02006 0.01806 0.06646
O24 0.00025 0.00074 -0.00227
O25 0.00358 -0.00132 0.00323
O26 0.00184 -0.00407 -0.00185
O27 -0.00301 -0.00734 0.00697
O28 -0.00203 0.00357 -0.00242
O29 0.00553 0.00055 -0.00460
O30 -0.00320 -0.00169 -0.00376
O31 -0.00056 0.00098 -0.00201
O32 -0.00044 0.00077 -0.00192
Se1 0.00890 -0.00152 0.00186
Se2 0.21606 0.00203 -0.50491
Se3 0.00069 0.00449 -0.00093
Se4 -0.00866 -0.00235 -0.00361
Se5 0.00001 0.00287 0.00087
Se6 -0.02069 0.00417 -0.00753
Se7 0.01044 -0.00009 0.01121
Se8 0.00135 -0.00136 0.00092
Ba1 0.00027 0.00090 0.00371
Ba2 -0.00819 0.01620 0.00246
Ba3 0.00006 0.00012 0.00324
Ba4 -0.00820 -0.01310 0.00310
Ba5 -0.01128 0.01077 0.00531
Ba6 -0.01044 -0.01272 0.00977
Ba7 -0.00065 0.00096 0.00476
Ba8 0.00318 0.01089 -0.00394
Ba9 -0.00070 0.00013 0.00340
Ba10 0.00535 -0.00833 -0.00109
Eu1 0.00196 0.00010 -0.00231
Eu2 -0.00163 0.00140 0.03361
Eu3 -0.00003 -0.00086 0.00231
Eu4 -0.00054 0.00124 0.00266

Se2 moved by 0.00467 0.00000 -0.01425
O1 -0.00152 0.00042 0.00125
O2 0.00068 -0.00457 0.00508
O3 -0.00060 0.00419 0.00421
O4 0.00143 -0.00043 0.00252
O5 0.00129 -0.00053 -0.00760
O6 0.00234 0.00084 0.00279
O7 -0.00349 -0.00327 -0.00507
O8 -0.00038 0.00032 0.00961
O9 -0.05389 0.01984 -0.24095
O10 -0.00005 -0.00095 0.00561
O11 0.00058 -0.00107 -0.00484
O12 0.00128 -0.00035 0.00293
O13 -0.00107 0.00035 0.00219
O14 0.00544 -0.00052 -0.00375
O15 -0.00133 0.00067 0.00091
O16 0.22375 -0.00486 -0.13488
O17 -0.00652 -0.00183 0.00311
O18 0.00498 -0.00253 -0.00021
O19 -0.00705 -0.00207 -0.00093
O20 -0.00868 0.00097 -0.00478
O21 -0.00168 0.00193 -0.00285
O22 -0.00027 -0.00175 0.00081
O23 0.01867 -0.02447 -0.06451
O24 0.00027 0.00443 0.00423
O25 -0.00068 0.00501 -0.00255
O26 0.00026 -0.00331 0.00096
O27 0.00093 0.00001 -0.00605
O28 -0.00086 0.00007 0.00172
O29 -0.00548 0.00003 0.00617
O30 0.00491 0.00176 0.00420
O31 0.00062 -0.00043 0.00038
O32 -0.00132 -0.00067 0.00151
Se1 0.00658 0.00101 -0.00365
Se2 -0.21159 0.00693 0.49016
Se3 0.00118 0.00305 -0.00558
Se4 -0.00557 -0.00133 0.00430
Se5 0.00010 0.00102 -0.00245
Se6 0.00543 -0.00475 0.00943
Se7 0.00374 -0.00362 -0.01195
Se8 -0.00311 0.00863 0.00544
Ba1 -0.00228 0.00064 -0.00360
Ba2 0.01006 -0.01432 -0.00265
Ba3 -0.00213 0.00033 -0.00346
Ba4 0.01020 0.01332 -0.00297
Ba5 0.00963 -0.01232 -0.00815
Ba6 0.01212 0.01146 -0.00681
Ba7 0.00163 0.00129 -0.00365
Ba8 -0.00418 -0.00853 0.00268
Ba9 0.00231 0.00120 -0.00510
Ba10 -0.00700 0.00958 0.00271
Eu1 0.00093 0.00074 -0.00073
Eu2 -0.00109 -0.00063 -0.03020
Eu3 0.00011 0.00062 -0.00186
Eu4 0.00040 -0.00146 -0.00315

Se3 moved by 0.01500 0.00000 0.00000
O1 -0.00440 0.00039 -0.00062
O2 0.00557 -0.00458 -0.00009
O3 0.00134 0.00199 -0.00285
O4 -0.00270 -0.00031 0.00335
O5 0.00041 -0.00047 -0.00150
O6 0.00379 0.00249 0.00095
O7 -0.00117 -0.00042 0.00113
O8 -0.00743 0.00041 -0.00094
O9 -0.00170 0.00051 -0.00332
O10 -0.00310 -0.00026 0.00145
O11 -0.00005 0.00058 -0.00052
O12 0.08611 0.00817 0.07498
O13 0.40879 -0.01410 -0.10504
O14 0.00165 0.00029 -0.00124
O15 0.00451 0.00220 -0.00285
O16 0.00004 0.00062 -0.00080
O17 -0.02646 -0.00680 0.00052
O18 0.00808 -0.00242 0.00270
O19 -0.00990 -0.00246 -0.00294
O20 0.01021 -0.00250 0.00517
O21 0.00047 0.00266 -0.00061
O22 0.00666 -0.00342 -0.00138
O23 -0.00121 -0.00266 0.00107
O24 -0.00669 -0.00057 0.00066
O25 0.00266 0.00136 0.00020
O26 0.06208 -0.02312 -0.00634
O27 -0.00149 -0.00371 0.00049
O28 -0.00502 0.00117 -0.00060
O29 -0.00449 -0.00003 -0.00201
O30 0.00283 0.00033 0.00925
O31 0.00180 -0.00122 0.00331
O32 -0.00192 -0.00045 -0.00158
Se1 0.01010 0.00069 0.00040
Se2 0.00254 0.00187 0.00142
Se3 -0.59466 0.03807 0.04211
Se4 -0.00810 -0.00207 -0.00012
Se5 -0.00525 -0.00260 -0.00014
Se6 -0.01352 0.00045 -0.00015
Se7 0.04140 0.00389 0.00569
Se8 -0.00053 0.00368 0.00339
Ba1 0.00399 -0.01940 -0.01796
Ba2 0.00165 0.00062 0.00124
Ba3 0.00659 0.02314 -0.01660
Ba4 0.00154 0.00048 0.00114
Ba5 0.00346 0.00663 -0.00738
Ba6 0.00579 -0.00885 -0.00602
Ba7 0.00842 0.01119 0.00515
Ba8 -0.00122 0.00106 -0.00195
Ba9 0.01455 -0.01274 0.01009
Ba10 -0.00166 0.00081 -0.00039
Eu1 -0.00218 -0.00039 -0.00108
Eu2 -0.01275 0.00035 0.01444
Eu3 0.00402 -0.00101 -0.00121
Eu4 0.00654 0.00056 -0.00207

Se3 moved by -0.01500 0.00000 0.00000
O1 0.00223 -0.00014 0.00028
O2 -0.00492 0.00260 0.00038
O3 -0.00196 -0.00386 0.00250
O4 0.00482 0.00058 -0.00295
O5 -0.00033 -0.00053 -0.00219
O6 0.00066 -0.00098 -0.00014
O7 -0.00180 -0.00058 0.00127
O8 0.00722 0.00050 0.00354
O9 -0.00276 0.00093 0.00237
O10 0.00298 -0.00074 0.00232
O11 0.00023 0.00034 -0.00185
O12 -0.08320 -0.01002 -0.08122
O13 -0.37384 0.01045 0.09616
O14 0.00191 0.00027 -0.00066
O15 -0.00687 -0.00081 0.00283
O16 0.00242 0.00073 0.00074
O17 0.01187 0.00198 -0.00451
O18 0.00648 -0.00255 0.00127
O19 -0.00556 -0.00184 -0.00171
O20 0.00516 -0.00183 -0.00059
O21 -0.00099 0.00250 -0.00134
O22 -0.00540 -0.00177 -0.00039
O23 -0.00005 -0.00265 0.00067
O24 0.00720 0.00584 0.00135
O25 0.00021 0.00229 0.00049
O26 -0.05920 0.01444 0.00535
O27 -0.00060 -0.00362 0.00037
O28 0.00211 0.00242 -0.00007
O29 0.00430 0.00053 0.00367
O30 -0.00099 -0.00018 -0.00878
O31 -0.00169 0.00168 -0.00497
O32 0.00013 0.00060 0.00118
Se1 0.00539 -0.00116 -0.00224
Se2 -0.00264 0.00203 0.00023
Se3 0.55757 -0.02440 -0.03359
Se4 -0.00612 -0.00163 0.00083
Se5 0.00527 0.00630 -0.00137
Se6 -0.00187 -0.00092 0.00192
Se7 -0.02766 -0.00775 -0.00667
Se8 -0.00131 0.00381 0.00315
Ba1 -0.00603 0.02076 0.01791
Ba2 0.00036 0.00094 -0.00133
Ba3 -0.00869 -0.02240 0.01614
Ba4 0.00053 -0.00005 -0.00089
Ba5 -0.00513 -0.00820 0.00466
Ba6 -0.00391 0.00760 0.00889
Ba7 -0.00733 -0.00891 -0.00414
Ba8 0.00025 0.00123 0.00085
Ba9 -0.01280 0.01419 -0.01193
Ba10 0.00004 0.00049 0.00210
Eu1 0.00501 0.00119 -0.00183
Eu2 0.00977 0.00046 -0.01120
Eu3 -0.00393 0.00077 0.00166
Eu4 -0.00657 -0.00080 0.00149

Se3 moved by 0.00000 0.01500 0.00000
O1 0.00073 0.00084 0.00280
O2 0.00015 -0.00391 -0.00296
O3 -0.00123 0.00148 0.00184
O4 0.00171 -0.00096 -0.00161
O5 -0.00008 0.00026 -0.00182
O6 0.00103 -0.00709 -0.00163
O7 -0.00153 -0.00106 0.00023
O8 0.00190 0.00257 0.00064
O9 -0.00224 0.00156 -0.00348
O10 0.00012 -0.00237 0.00388
O11 0.00006 -0.00087 -0.00353
O12 0.01216 0.05941 0.01849
O13 -0.01886 0.06388 -0.00340
O14 0.00169 -0.00051 -0.00160
O15 0.00160 -0.00642 0.00008
O16 0.00179 0.00168 -0.00025
O17 -0.00480 0.00494 -0.00099
O18 0.00746 -0.00543 0.00146
O19 -0.00748 -0.00586 -0.00154
O20 0.00599 0.00175 0.00350
O21 -0.00122 -0.00022 -0.00454
O22 0.00029 -0.02034 0.00288
O23 0.00120 0.00077 -0.00130
O24 0.00129 0.00362 0.00136
O25 0.00143 0.00297 0.00142
O26 -0.01151 0.38718 -0.02923
O27 -0.00138 -0.00528 0.00046
O28 -0.00037 -0.00027 0.00013
O29 -0.00291 0.00081 -0.00183
O30 0.00301 0.00329 -0.00122
O31 0.00045 -0.00129 -0.00069
O32 -0.00141 -0.00154 -0.00093
Se1 0.00696 0.00374 -0.00268
Se2 0.00004 -0.00168 0.00159
Se3 0.03511 -0.54891 0.00826
Se4 -0.00671 0.00326 0.00234
Se5 -0.00435 0.03361 0.00294
Se6 -0.00716 -0.00385 -0.00008
Se7 0.00047 -0.00266 -0.00142
Se8 -0.00085 0.00552 0.00431
Ba1 -0.01233 0.01253 0.00976
Ba2 0.00141 0.00008 0.00087
Ba3 0.01568 0.00111 -0.01296
Ba4 0.00115 0.00124 0.00112
Ba5 0.00783 0.00688 -0.01031
Ba6 -0.01560 0.00437 0.01751
Ba7 0.00758 0.00877 0.00577
Ba8 -0.00075 -0.00002 0.00079
Ba9 -0.01450 0.00085 -0.01803
Ba10 -0.00115 0.00163 0.00211
Eu1 0.00137 0.00397 -0.00197
Eu2 -0.00359 -0.00354 0.01216
Eu3 0.00024 0.00259 0.00064
Eu4 0.00010 -0.00292 0.00062

Se3 moved by 0.00000 -0.01500 0.00000
O1 -0.00287 -0.00054 -0.00318
O2 0.00047 0.00188 0.00326
O3 0.00060 -0.00331 -0.00212
O4 0.00043 0.00117 0.00201
O5 0.00017 -0.00125 -0.00190
O6 0.00349 0.00850 0.00267
O7 -0.00143 0.00006 0.00218
O8 -0.00202 -0.00162 0.00169
O9 -0.00222 -0.00011 0.00255
O10 -0.00022 0.00136 -0.00010
O11 0.00013 0.00177 0.00111
O12 -0.00908 -0.05949 -0.02042
O13 0.01377 -0.06237 0.00565
O14 0.00186 0.00107 -0.00031
O15 -0.00416 0.00774 0.00004
O16 0.00066 -0.00032 0.00022
O17 -0.00966 -0.00990 -0.00296
O18 0.00711 0.00044 0.00248
O19 -0.00786 0.00154 -0.00311
O20 0.00939 -0.00608 0.00121
O21 0.00071 0.00535 0.00253
O22 0.00096 0.01509 -0.00466
O23 -0.00244 -0.00602 0.00303
O24 -0.00073 0.00144 0.00060
O25 0.00145 0.00063 -0.00076
O26 0.00934 -0.35699 0.02847
O27 -0.00071 -0.00207 0.00040
O28 -0.00251 0.00396 -0.00080
O29 0.00276 -0.00031 0.00344
O30 -0.00119 -0.00313 0.00156
O31 -0.00040 0.00181 -0.00099
O32 -0.00032 0.00164 0.00054
Se1 0.00851 -0.00423 0.00080
Se2 -0.00014 0.00553 0.00002
Se3 -0.02737 0.51741 -0.01568
Se4 -0.00750 -0.00691 -0.00157
Se5 0.00455 -0.03008 -0.00467
Se6 -0.00829 0.00342 0.00185
Se7 0.01352 -0.00094 0.00070
Se8 -0.00098 0.00199 0.00224
Ba1 0.01043 -0.01077 -0.00975
Ba2 0.00061 0.00145 -0.00096
Ba3 -0.01748 -0.00087 0.01250
Ba4 0.00093 -0.00077 -0.00086
Ba5 -0.00974 -0.00824 0.00763
Ba6 0.01715 -0.00583 -0.01447
Ba7 -0.00667 -0.00631 -0.00479
Ba8 -0.00023 0.00226 -0.00187
Ba9 0.01589 0.00030 0.01611
Ba10 -0.00048 -0.00029 -0.00038
Eu1 0.00150 -0.00313 -0.00110
Eu2 0.00067 0.00435 -0.00887
Eu3 -0.00016 -0.00282 -0.00017
Eu4 -0.00017 0.00267 -0.00105

Se3 moved by -0.00467 0.00000 0.01425
O1 -0.00073 0.00060 -0.00122
O2 0.00095 -0.00611 -0.00516
O3 -0.00131 0.00291 -0.00384
O4 0.00149 -0.00065 -0.00247
O5 0.00040 -0.00074 -0.01090
O6 0.00457 -0.00130 0.00656
O7 -0.00157 -0.00037 -0.00127
O8 -0.00130 0.00032 0.00719
O9 -0.00204 0.00104 -0.00438
O10 -0.00051 -0.00182 0.00548
O11 0.00001 -0.00003 -0.00511
O12 0.04600 0.00947 0.24616
O13 -0.21675 0.00174 0.12156
O14 0.00183 0.00030 -0.00187
O15 -0.00479 -0.00099 0.00291
O16 0.00065 0.00067 -0.00139
O17 0.00813 0.00088 0.00502
O18 0.00683 -0.00241 0.00054
O19 -0.00510 -0.00205 -0.00023
O20 0.00643 -0.00123 -0.00290
O21 -0.00084 0.00039 -0.00312
O22 -0.00121 0.00059 0.00571
O23 0.00019 -0.00232 -0.00065
O24 0.00227 0.00536 0.00362
O25 0.00125 0.00420 -0.00316
O26 -0.02000 -0.02176 0.06470
O27 -0.00014 -0.00276 -0.00112
O28 -0.00029 0.00159 0.00180
O29 -0.00479 0.00004 -0.00459
O30 0.00709 0.00140 -0.00567
O31 0.00056 0.00009 -0.00221
O32 -0.00145 -0.00069 -0.00218
Se1 0.00605 -0.00012 -0.00490
Se2 -0.00046 0.00119 0.00306
Se3 0.21461 0.00781 -0.48425
Se4 -0.00596 -0.00024 0.00319
Se5 0.00190 0.00734 -0.00308
Se6 -0.00373 -0.00226 0.01359
Se7 -0.00540 -0.00667 -0.00761
Se8 -0.00093 0.00279 0.00502
Ba1 -0.01190 0.01480 0.00459
Ba2 0.00227 0.00101 0.00340
Ba3 -0.01027 -0.01481 0.00145
Ba4 0.00223 0.00015 0.00405
Ba5 -0.01202 -0.01274 0.00501
Ba6 -0.01035 0.01116 0.00912
Ba7 0.00649 0.01082 -0.00052
Ba8 -0.00167 0.00128 0.00374
Ba9 0.00614 -0.00942 -0.00446
Ba10 -0.00218 0.00055 0.00523
Eu1 0.00163 0.00175 -0.00216
Eu2 -0.00219 -0.00001 0.03268
Eu3 0.00030 0.00056 0.00229
Eu4 -0.00041 -0.00120 0.00276

Se3 moved by 0.00467 0.00000 -0.01425
O1 -0.00143 -0.00037 0.00084
O2 -0.00033 0.00426 0.00546
O3 0.00072 -0.00490 0.00358
O4 0.00064 0.00094 0.00281
O5 -0.00031 -0.00026 0.00715
O6 -0.00015 0.00279 -0.00584
O7 -0.00139 -0.00064 0.00371
O8 0.00113 0.00059 -0.00483
O9 -0.00241 0.00039 0.00361
O10 0.00040 0.00083 -0.00177
O11 0.00017 0.00095 0.00274
O12 -0.05119 -0.01316 -0.26491
O13 0.22398 -0.00201 -0.12043
O14 0.00173 0.00026 -0.00001
O15 0.00245 0.00238 -0.00296
O16 0.00180 0.00068 0.00137
O17 -0.02251 -0.00581 -0.00890
O18 0.00775 -0.00257 0.00346
O19 -0.01035 -0.00226 -0.00441
O20 0.00893 -0.00306 0.00760
O21 0.00032 0.00474 0.00118
O22 0.00244 -0.00588 -0.00752
O23 -0.00146 -0.00301 0.00242
O24 -0.00175 -0.00019 -0.00166
O25 0.00164 -0.00050 0.00384
O26 0.02218 0.01325 -0.06586
O27 -0.00196 -0.00459 0.00201
O28 -0.00261 0.00205 -0.00249
O29 0.00473 0.00050 0.00624
O30 -0.00543 -0.00132 0.00619
O31 -0.00048 0.00043 0.00052
O32 -0.00033 0.00081 0.00174
Se1 0.00942 -0.00038 0.00309
Se2 0.00032 0.00274 -0.00149
Se3 -0.21548 0.00455 0.49497
Se4 -0.00827 -0.00344 -0.00250
Se5 -0.00186 -0.00368 0.00166
Se6 -0.01168 0.00173 -0.01171
Se7 0.01939 0.00291 0.00685
Se8 -0.00091 0.00472 0.00149
Ba1 0.01000 -0.01348 -0.00440
Ba2 -0.00027 0.00057 -0.00351
Ba3 0.00835 0.01555 -0.00159
Ba4 -0.00016 0.00025 -0.00382
Ba5 0.01025 0.01118 -0.00789
Ba6 0.01208 -0.01241 -0.00637
Ba7 -0.00551 -0.00859 0.00169
Ba8 0.00070 0.00105 -0.00485
Ba9 -0.00449 0.01080 0.00291
Ba10 0.00057 0.00073 -0.00353
Eu1 0.00121 -0.00094 -0.00073
Eu2 -0.00079 0.00078 -0.03014
Eu3 -0.00021 -0.00080 -0.00180
Eu4 0.00039 0.00096 -0.00322

Se4 moved by 0.01500 0.00000 0.00000
O1 -0.00052 0.00169 -0.00251
O2 -0.00115 -0.00153 0.00050
O3 -0.00130 -0.00057 -0.00153
O4 0.00274 -0.00165 -0.00077
O5 0.00047 0.00044 -0.00106
O6 0.00230 0.00058 -0.00206
O7 -0.01270 -0.00067 -0.00077
O8 -0.00041 0.00077 -0.00128
O9 -0.00296 0.00092 -0.00032
O10 -0.00101 -0.00039 -0.00221
O11 0.05915 0.00119 -0.03223
O12 0.00143 -0.00046 -0.00247
O13 -0.00114 0.00023 0.00058
O14 -0.01523 -0.00192 0.00455
O15 0.00167 0.00083 -0.00026
O16 -0.00106 0.00074 0.00124
O17 -0.01040 -0.00236 -0.00488
O18 0.34709 -0.04718 0.03302
O19 -0.01448 -0.00309 -0.00671
O20 0.01143 -0.00025 0.00571
O21 0.07627 0.05440 -0.01075
O22 0.00244 -0.00362 -0.00272
O23 -0.00319 -0.00342 0.00239
O24 -0.00180 0.00252 -0.00026
O25 0.00712 -0.00002 0.00186
O26 0.00249 -0.00424 -0.00145
O27 -0.01008 -0.00918 0.00240
O28 -0.00314 0.00118 -0.00092
O29 -0.00048 -0.00021 -0.00106
O30 0.00120 0.00001 0.00036
O31 0.00220 0.00071 -0.00206
O32 -0.00221 -0.00024 -0.00273
Se1 0.01436 0.00060 0.00092
Se2 0.00240 0.00268 -0.00001
Se3 -0.00007 0.00415 -0.00237
Se4 -0.51742 -0.01108 -0.00707
Se5 -0.00470 0.00294 0.00123
Se6 -0.00641 -0.00084 -0.00198
Se7 0.01042 -0.00214 0.00152
Se8 0.03384 0.01035 0.00150
Ba1 -0.00118 0.00111 0.00079
Ba2 0.00709 -0.00947 0.00891
Ba3 -0.00103 -0.00030 0.00084
Ba4 0.00628 0.01111 0.00909
Ba5 0.00614 -0.01670 0.00799
Ba6 0.01018 0.02003 0.01171
Ba7 0.00077 0.00127 0.00315
Ba8 -0.00028 0.00768 -0.00744
Ba9 0.00105 0.00052 0.00166
Ba10 0.00238 -0.00777 -0.01390
Eu1 0.00238 0.00124 -0.00044
Eu2 -0.00023 -0.00037 0.00225
Eu3 0.00057 0.00042 0.00880
Eu4 -0.00131 -0.00054 0.00124

Se4 moved by -0.01500 0.00000 0.00000
O1 -0.00160 -0.00149 0.00221
O2 0.00176 -0.00041 -0.00021
O3 0.00069 -0.00134 0.00120
O4 -0.00062 0.00199 0.00116
O5 -0.00037 -0.00149 -0.00260
O6 0.00215 0.00088 0.00286
O7 0.00974 -0.00032 0.00296
O8 0.00023 0.00014 0.00371
O9 -0.00152 0.00053 -0.00060
O10 0.00091 -0.00061 0.00607
O11 -0.05912 -0.00038 0.02894
O12 0.00153 -0.00055 0.00003
O13 -0.00241 0.00033 0.00131
O14 0.01874 0.00242 -0.00630
O15 -0.00410 0.00053 0.00030
O16 0.00355 0.00061 -0.00129
O17 -0.00416 -0.00262 0.00094
O18 -0.36468 0.05057 -0.03642
O19 -0.00088 -0.00122 0.00213
O20 0.00385 -0.00411 -0.00111
O21 -0.07667 -0.04797 0.00874
O22 -0.00121 -0.00165 0.00096
O23 0.00194 -0.00179 -0.00066
O24 0.00233 0.00260 0.00224
O25 -0.00428 0.00363 -0.00119
O26 -0.00042 -0.00312 0.00057
O27 0.00793 0.00167 -0.00154
O28 0.00025 0.00248 0.00026
O29 0.00043 0.00070 0.00274
O30 0.00054 0.00013 0.00004
O31 -0.00222 -0.00021 0.00037
O32 0.00054 0.00039 0.00229
Se1 0.00107 -0.00109 -0.00283
Se2 -0.00252 0.00119 0.00163
Se3 0.00191 0.00337 -0.00414
Se4 0.53518 -0.00211 0.01614
Se5 0.00479 0.00091 -0.00271
Se6 -0.00901 0.00055 0.00381
Se7 0.00378 -0.00152 -0.00227
Se8 -0.03523 -0.00271 0.00496
Ba1 -0.00083 0.00045 -0.00070
Ba2 -0.00526 0.01092 -0.00891
Ba3 -0.00104 0.00074 -0.00109
Ba4 -0.00437 -0.01056 -0.00870
Ba5 -0.00780 0.01551 -0.01099
Ba6 -0.00844 -0.02178 -0.00912
Ba7 0.00020 0.00101 -0.00207
Ba8 -0.00052 -0.00552 0.00645
Ba9 0.00056 0.00079 -0.00338
Ba10 -0.00383 0.00924 0.01584
Eu1 0.00046 -0.00044 -0.00236
Eu2 -0.00262 0.00120 0.00073
Eu3 -0.00052 -0.00065 -0.00862
Eu4 0.00122 0.00031 -0.00176

Se4 moved by 0.00000 0.01500 0.00000
O1 -0.00200 0.00233 0.00233
O2 0.00125 -0.00207 -0.00145
O3 0.00093 0.00022 0.00300
O4 0.00056 -0.00187 -0.00164
O5 0.00002 -0.00954 -0.00435
O6 0.00245 0.00154 0.00104
O7 -0.00086 0.00209 -0.00170
O8 -0.00002 -0.00004 0.00108
O9 -0.00147 -0.00199 0.00072
O10 0.00014 0.00008 -0.00039
O11 -0.00076 0.05548 0.02590
O12 0.00096 -0.00179 -0.00263
O13 -0.00101 -0.00086 0.00035
O14 0.00160 0.00392 -0.00297
O15 -0.00189 0.00159 0.00029
O16 0.00172 -0.00266 0.00032
O17 -0.00800 -0.00460 -0.00233
O18 -0.04815 0.06503 -0.00843
O19 -0.00639 0.00000 -0.00115
O20 0.01097 -0.01104 0.00352
O21 0.05517 0.37728 -0.03555
O22 0.00056 -0.00128 0.00057
O23 -0.00154 -0.00483 0.00111
O24 0.00088 0.00100 0.00134
O25 -0.00346 -0.01832 0.00408
O26 0.00084 -0.00668 -0.00366
O27 0.00047 -0.00363 0.00008
O28 -0.00255 0.00444 -0.00142
O29 -0.00037 -0.00192 0.00032
O30 0.00146 -0.00251 0.00160
O31 0.00216 0.00346 -0.00150
O32 -0.00323 0.00158 -0.00181
Se1 0.00689 -0.00372 -0.00094
Se2 -0.00087 0.00619 -0.00001
Se3 0.00070 0.00882 -0.00167
Se4 -0.00910 -0.52974 0.01530
Se5 0.00078 -0.00146 -0.00238
Se6 -0.00912 0.03360 0.00054
Se7 0.00743 0.00020 0.00016
Se8 -0.00668 0.00289 0.00636
Ba1 -0.00111 0.00182 0.00049
Ba2 -0.01280 0.00282 -0.01509
Ba3 -0.00158 -0.00089 0.00059
Ba4 0.00895 0.00857 0.00716
Ba5 -0.00809 0.00955 -0.00893
Ba6 0.02241 0.00036 0.01531
Ba7 0.00057 0.00216 0.00091
Ba8 0.01042 0.00391 -0.01374
Ba9 0.00143 0.00000 -0.00037
Ba10 -0.01098 0.00974 0.01190
Eu1 0.00146 -0.00277 -0.00062
Eu2 -0.00085 0.00360 0.00143
Eu3 0.00035 -0.00325 0.00810
Eu4 -0.00069 0.00329 -0.00117

Se4 moved by 0.00000 -0.01500 0.00000
O1 -0.00012 -0.00217 -0.00271
O2 -0.00065 0.00019 0.00177
O3 -0.00155 -0.00219 -0.00335
O4 0.00157 0.00223 0.00202
O5 0.00008 0.00858 0.00045
O6 0.00201 -0.00009 -0.00019
O7 -0.00213 -0.00313 0.00419
O8 -0.00017 0.00096 0.00132
O9 -0.00300 0.00347 -0.00163
O10 -0.00024 -0.00107 0.00418
O11 0.00097 -0.05556 -0.02863
O12 0.00202 0.00080 0.00025
O13 -0.00256 0.00143 0.00156
O14 0.00190 -0.00332 0.00109
O15 -0.00055 -0.00023 -0.00027
O16 0.00068 0.00403 -0.00037
O17 -0.00657 -0.00037 -0.00163
O18 0.06235 -0.07119 0.01217
O19 -0.00904 -0.00432 -0.00352
O20 0.00455 0.00676 0.00118
O21 -0.06048 -0.41225 0.03578
O22 0.00070 -0.00397 -0.00231
O23 0.00030 -0.00048 0.00063
O24 -0.00037 0.00416 0.00063
O25 0.00628 0.02189 -0.00336
O26 0.00125 -0.00066 0.00283
O27 -0.00259 -0.00364 0.00080
O28 -0.00033 -0.00083 0.00075
O29 0.00028 0.00244 0.00135
O30 0.00031 0.00267 -0.00122
O31 -0.00215 -0.00300 -0.00016
O32 0.00154 -0.00144 0.00144
Se1 0.00860 0.00327 -0.00089
Se2 0.00078 -0.00232 0.00161
Se3 0.00113 -0.00134 -0.00490
Se4 0.00035 0.56795 -0.01629
Se5 -0.00070 0.00530 0.00083
Se6 -0.00637 -0.03370 0.00131
Se7 0.00680 -0.00388 -0.00091
Se8 0.00497 0.00461 0.00009
Ba1 -0.00090 -0.00029 -0.00040
Ba2 0.01499 -0.00115 0.01516
Ba3 -0.00048 0.00136 -0.00084
Ba4 -0.00679 -0.00828 -0.00680
Ba5 0.00627 -0.01112 0.00606
Ba6 -0.02097 -0.00158 -0.01267
Ba7 0.00039 0.00008 0.00017
Ba8 -0.01158 -0.00153 0.01286
Ba9 0.00017 0.00133 -0.00134
Ba10 0.00930 -0.00860 -0.01011
Eu1 0.00139 0.00361 -0.00237
Eu2 -0.00201 -0.00282 0.00153
Eu3 -0.00028 0.00306 -0.00793
Eu4 0.00063 -0.00357 0.00080

Se4 moved by -0.00467 0.00000 0.01425
O1 -0.00246 0.00583 -0.00407
O2 0.00093 -0.00172 -0.00238
O3 -0.00031 -0.00026 -0.00087
O4 0.00195 -0.00630 -0.00687
O5 0.00052 -0.00182 0.00441
O6 0.00090 0.00076 -0.00746
O7 0.00352 -0.00071 0.00920
O8 -0.00009 0.00051 -0.00203
O9 -0.00052 -0.00070 0.00267
O10 0.00035 -0.00045 -0.00475
O11 -0.04885 0.02540 0.31306
O12 0.00088 -0.00089 -0.00437
O13 -0.00096 0.00013 -0.00044
O14 0.00834 0.00095 0.00534
O15 0.00029 0.00143 -0.00438
O16 0.00069 0.00016 0.00249
O17 -0.00847 -0.00318 -0.00307
O18 -0.07020 0.00328 0.04806
O19 -0.00938 -0.00206 -0.00360
O20 0.00765 -0.00393 0.00251
O21 -0.03418 -0.04398 0.06325
O22 0.00008 -0.00066 -0.00460
O23 -0.00120 -0.00460 0.00317
O24 0.00006 0.00312 -0.00025
O25 0.00086 0.00500 0.00596
O26 0.00104 -0.00624 -0.00254
O27 -0.00164 -0.00068 0.00334
O28 -0.00143 0.00173 -0.00211
O29 -0.00098 -0.00033 -0.00057
O30 0.00187 -0.00035 -0.00123
O31 0.00620 0.00188 -0.00564
O32 -0.00900 -0.00056 -0.00584
Se1 0.00744 -0.00055 0.00367
Se2 0.00051 0.00331 -0.00249
Se3 0.00078 0.00550 -0.00083
Se4 0.14504 0.01127 -0.46050
Se5 0.00094 0.00060 0.00996
Se6 -0.01081 0.00108 0.00036
Se7 0.00790 -0.00225 0.00199
Se8 -0.00571 0.00273 -0.00161
Ba1 -0.00256 0.00029 0.00497
Ba2 0.00806 -0.00633 -0.00503
Ba3 -0.00215 0.00050 0.00442
Ba4 0.01038 0.00898 -0.00633
Ba5 0.00398 -0.00638 0.00072
Ba6 0.01037 0.00656 0.00448
Ba7 0.00201 0.00123 0.00493
Ba8 -0.00756 -0.01085 -0.00023
Ba9 0.00240 0.00083 0.00280
Ba10 -0.01739 0.01403 0.00328
Eu1 0.00153 -0.00056 0.00033
Eu2 -0.00153 0.00116 0.00303
Eu3 0.00006 -0.00326 0.03606
Eu4 -0.00013 0.00145 -0.00037

Se4 moved by 0.00467 0.00000 -0.01425
O1 0.00028 -0.00549 0.00368
O2 -0.00032 -0.00023 0.00267
O3 -0.00028 -0.00164 0.00059
O4 0.00018 0.00648 0.00717
O5 -0.00042 0.00079 -0.00799
O6 0.00356 0.00069 0.00833
O7 -0.00643 -0.00030 -0.00663
O8 -0.00010 0.00041 0.00437
O9 -0.00391 0.00213 -0.00347
O10 -0.00046 -0.00053 0.00838
O11 0.04928 -0.01969 -0.28721
O12 0.00209 -0.00012 0.00192
O13 -0.00258 0.00043 0.00231
O14 -0.00494 -0.00037 -0.00720
O15 -0.00274 -0.00008 0.00441
O16 0.00177 0.00118 -0.00250
O17 -0.00616 -0.00182 -0.00094
O18 0.08577 -0.00846 -0.04398
O19 -0.00608 -0.00225 -0.00112
O20 0.00771 -0.00044 0.00214
O21 0.03394 0.05075 -0.06516
O22 0.00120 -0.00470 0.00284
O23 -0.00007 -0.00073 -0.00138
O24 0.00043 0.00202 0.00218
O25 0.00204 -0.00137 -0.00521
O26 0.00107 -0.00111 0.00163
O27 -0.00050 -0.00662 -0.00241
O28 -0.00149 0.00194 0.00140
O29 0.00090 0.00085 0.00225
O30 -0.00010 0.00047 0.00166
O31 -0.00604 -0.00132 0.00387
O32 0.00715 0.00065 0.00536
Se1 0.00810 0.00004 -0.00543
Se2 -0.00061 0.00060 0.00403
Se3 0.00104 0.00203 -0.00566
Se4 -0.16068 -0.02138 0.43251
Se5 -0.00084 0.00333 -0.01158
Se6 -0.00466 -0.00139 0.00139
Se7 0.00637 -0.00142 -0.00267
Se8 0.00406 0.00478 0.00792
Ba1 0.00056 0.00130 -0.00484
Ba2 -0.00603 0.00784 0.00474
Ba3 0.00008 -0.00010 -0.00462
Ba4 -0.00828 -0.00851 0.00639
Ba5 -0.00564 0.00490 -0.00342
Ba6 -0.00853 -0.00781 -0.00141
Ba7 -0.00104 0.00108 -0.00380
Ba8 0.00644 0.01285 -0.00090
Ba9 -0.00079 0.00045 -0.00447
Ba10 0.01551 -0.01241 -0.00159
Eu1 0.00130 0.00136 -0.00331
Eu2 -0.00133 -0.00033 -0.00008
Eu3 0.00015 0.00304 -0.03503
Eu4 0.00005 -0.00167 -0.00015

Ba1 moved by 0.01500 0.00000 0.00000
O1 -0.00143 0.00016 0.00046
O2 0.00579 -0.00099 -0.00288
O3 -0.00111 -0.00091 -0.00093
O4 0.00761 -0.00078 0.00243
O5 0.00004 -0.00099 0.00045
O6 -0.00234 -0.00362 -0.00093
O7 -0.00141 -0.00087 -0.00117
O8 -0.00244 -0.00635 0.00000
O9 -0.00213 0.00116 -0.00300
O10 0.00054 0.00340 -0.00363
O11 0.00017 0.00079 0.00132
O12 -0.00456 0.00559 0.00168
O13 0.00281 -0.00182 -0.00163
O14 0.00156 0.00033 -0.00106
O15 0.00386 0.00368 -0.00336
O16 0.00093 0.00056 -0.00014
O17 -0.01418 -0.00503 -0.00349
O18 0.00721 -0.00260 0.00230
O19 -0.01399 -0.00238 -0.00420
O20 0.00761 -0.00209 0.00259
O21 -0.00036 0.00281 -0.00059
O22 -0.00250 -0.00890 0.00380
O23 -0.00076 -0.00243 0.00042
O24 -0.00205 -0.00282 -0.00386
O25 0.00155 0.00226 0.00076
O26 0.00009 -0.00167 0.00015
O27 -0.00119 -0.00337 -0.00005
O28 -0.00226 0.00479 -0.00119
O29 -0.00839 0.00014 0.00094
O30 0.01163 0.00014 -0.00041
O31 0.00998 0.00027 -0.00143
O32 -0.00881 0.00038 -0.00009
Se1 0.01275 -0.00798 0.01120
Se2 0.00070 0.00174 0.00239
Se3 0.00606 -0.00759 -0.01308
Se4 -0.00728 -0.00195 -0.00135
Se5 0.00707 0.01907 -0.00806
Se6 -0.00782 -0.00069 -0.00066
Se7 0.01328 0.01212 0.00913
Se8 -0.00027 0.00335 0.00482
Ba1 -0.06791 -0.00107 0.01394
Ba2 0.00188 0.00082 -0.00002
Ba3 -0.00642 0.00073 0.00087
Ba4 0.00376 0.00014 -0.00051
Ba5 0.00431 -0.00150 -0.00156
Ba6 0.00357 -0.00024 0.00160
Ba7 0.02295 0.00126 0.00016
Ba8 -0.00129 0.00120 -0.00041
Ba9 0.00696 0.00111 -0.00126
Ba10 -0.00771 0.00063 0.00183
Eu1 0.00710 0.01442 0.00849
Eu2 0.00589 -0.01504 0.01273
Eu3 0.00550 -0.01576 -0.01149
Eu4 0.00550 0.01647 -0.01202

Ba1 moved by -0.01500 0.00000 0.00000
O1 -0.00069 0.00010 -0.00085
O2 -0.00586 -0.00097 0.00256
O3 0.00047 -0.00102 0.00063
O4 -0.00498 0.00100 -0.00256
O5 0.00007 -0.00001 -0.00417
O6 0.00677 0.00514 0.00171
O7 -0.00156 -0.00013 0.00360
O8 0.00236 0.00726 0.00239
O9 -0.00234 0.00029 0.00213
O10 -0.00030 -0.00460 0.00735
O11 0.00002 0.00012 -0.00369
O12 0.00748 -0.00669 -0.00423
O13 -0.00646 0.00247 0.00360
O14 0.00199 0.00024 -0.00083
O15 -0.00635 -0.00241 0.00348
O16 0.00151 0.00079 0.00012
O17 -0.00041 0.00003 -0.00050
O18 0.00736 -0.00239 0.00167
O19 -0.00142 -0.00192 -0.00047
O20 0.00779 -0.00223 0.00206
O21 -0.00016 0.00233 -0.00137
O22 0.00342 0.00363 -0.00541
O23 -0.00050 -0.00287 0.00133
O24 0.00279 0.00796 0.00591
O25 0.00134 0.00139 -0.00008
O26 0.00194 -0.00565 -0.00103
O27 -0.00090 -0.00398 0.00092
O28 -0.00063 -0.00112 0.00051
O29 0.00832 0.00035 0.00079
O30 -0.00985 0.00007 0.00070
O31 -0.00990 0.00019 -0.00035
O32 0.00705 -0.00023 -0.00027
Se1 0.00272 0.00741 -0.01295
Se2 -0.00080 0.00215 -0.00079
Se3 -0.00397 0.01517 0.00669
Se4 -0.00694 -0.00173 0.00206
Se5 -0.00678 -0.01540 0.00661
Se6 -0.00765 0.00020 0.00248
Se7 0.00093 -0.01567 -0.00976
Se8 -0.00156 0.00416 0.00171
Ba1 0.06565 0.00291 -0.01295
Ba2 0.00013 0.00074 -0.00010
Ba3 0.00432 -0.00031 -0.00109
Ba4 -0.00168 0.00029 0.00072
Ba5 -0.00600 0.00012 -0.00127
Ba6 -0.00185 -0.00114 0.00125
Ba7 -0.02193 0.00101 0.00092
Ba8 0.00032 0.00109 -0.00067
Ba9 -0.00533 0.00020 -0.00044
Ba10 0.00610 0.00067 -0.00004
Eu1 -0.00418 -0.01373 -0.01151
Eu2 -0.00868 0.01600 -0.00985
Eu3 -0.00549 0.01537 0.01186
Eu4 -0.00568 -0.01656 0.01146

Ba1 moved by 0.00000 0.01500 0.00000
O1 -0.00090 -0.00606 0.00006
O2 0.00036 0.01148 -0.00007
O3 -0.00014 -0.00655 0.00007
O4 0.00113 0.01289 -0.00014
O5 -0.00007 -0.00055 -0.00056
O6 -0.00397 -0.00189 -0.00270
O7 -0.00149 -0.00060 -0.00010
O8 -0.00587 -0.00353 -0.00262
O9 -0.00221 0.00087 0.00104
O10 0.00329 -0.00006 0.00616
O11 0.00027 0.00058 -0.00230
O12 0.00953 -0.00219 0.00105
O13 0.00179 0.01683 0.00863
O14 0.00158 0.00031 -0.00063
O15 -0.00580 0.01789 -0.00529
O16 0.00141 0.00059 -0.00029
O17 -0.00904 -0.00297 -0.00377
O18 0.00712 -0.00250 0.00247
O19 -0.00518 -0.00193 -0.00026
O20 0.00802 -0.00219 0.00182
O21 -0.00058 0.00141 -0.00078
O22 -0.00236 0.00577 -0.00002
O23 -0.00072 -0.00354 0.00082
O24 -0.00215 0.00800 0.00031
O25 0.00169 0.00302 0.00004
O26 0.00388 -0.01315 -0.00101
O27 -0.00101 -0.00274 0.00046
O28 -0.00008 -0.00457 -0.00062
O29 -0.00023 0.00156 0.00175
O30 0.00066 -0.00865 0.01063
O31 -0.00010 -0.00948 -0.01068
O32 -0.00055 0.00084 -0.00121
Se1 -0.00077 0.00702 -0.01078
Se2 -0.00022 0.00275 0.00090
Se3 -0.01928 0.01546 0.00508
Se4 -0.00678 -0.00078 -0.00005
Se5 0.02304 0.00457 -0.00921
Se6 -0.00810 -0.00123 0.00135
Se7 0.01735 0.00009 0.01048
Se8 -0.00076 0.00308 0.00310
Ba1 -0.00279 -0.08347 -0.00178
Ba2 0.00097 0.00216 -0.00010
Ba3 -0.00071 0.02179 0.00004
Ba4 0.00113 -0.00148 0.00022
Ba5 -0.00007 -0.00491 -0.00147
Ba6 0.00010 0.00335 0.00148
Ba7 0.00052 -0.00638 0.00111
Ba8 -0.00052 0.00560 -0.00078
Ba9 0.00033 0.00688 -0.00159
Ba10 -0.00093 -0.00357 0.00188
Eu1 0.01281 0.00550 0.00861
Eu2 -0.01467 0.00332 -0.01033
Eu3 -0.01368 0.00636 0.01259
Eu4 0.01479 0.00510 -0.01298

Ba1 moved by 0.00000 -0.01500 0.00000
O1 -0.00126 0.00631 -0.00048
O2 0.00014 -0.01340 0.00024
O3 -0.00047 0.00462 -0.00035
O4 0.00119 -0.01262 0.00042
O5 0.00017 -0.00043 -0.00318
O6 0.00850 0.00330 0.00359
O7 -0.00147 -0.00042 0.00253
O8 0.00568 0.00457 0.00499
O9 -0.00225 0.00059 -0.00192
O10 -0.00317 -0.00123 -0.00236
O11 -0.00008 0.00032 -0.00010
O12 -0.00649 0.00124 -0.00341
O13 -0.00563 -0.01512 -0.00593
O14 0.00197 0.00024 -0.00127
O15 0.00307 -0.01787 0.00610
O16 0.00104 0.00077 0.00025
O17 -0.00552 -0.00199 -0.00021
O18 0.00746 -0.00249 0.00149
O19 -0.01024 -0.00239 -0.00439
O20 0.00739 -0.00212 0.00282
O21 0.00007 0.00372 -0.00119
O22 0.00364 -0.01113 -0.00169
O23 -0.00053 -0.00175 0.00092
O24 0.00269 -0.00279 0.00168
O25 0.00120 0.00065 0.00062
O26 -0.00180 0.00579 0.00012
O27 -0.00108 -0.00462 0.00040
O28 -0.00283 0.00820 -0.00005
O29 0.00019 -0.00102 -0.00001
O30 0.00107 0.00901 -0.01022
O31 0.00014 0.00988 0.00905
O32 -0.00118 -0.00075 0.00085
Se1 0.01634 -0.00751 0.00896
Se2 0.00012 0.00113 0.00072
Se3 0.02089 -0.00785 -0.01151
Se4 -0.00744 -0.00289 0.00080
Se5 -0.02322 -0.00063 0.00775
Se6 -0.00736 0.00071 0.00051
Se7 -0.00304 -0.00387 -0.01112
Se8 -0.00108 0.00445 0.00346
Ba1 0.00119 0.08521 0.00022
Ba2 0.00105 -0.00060 0.00000
Ba3 -0.00134 -0.02133 -0.00032
Ba4 0.00094 0.00192 0.00007
Ba5 -0.00165 0.00352 -0.00137
Ba6 0.00160 -0.00474 0.00141
Ba7 0.00044 0.00868 -0.00007
Ba8 -0.00046 -0.00332 -0.00033
Ba9 0.00128 -0.00557 -0.00014
Ba10 -0.00069 0.00489 -0.00002
Eu1 -0.01005 -0.00454 -0.01167
Eu2 0.01171 -0.00266 0.01318
Eu3 0.01389 -0.00646 -0.01223
Eu4 -0.01473 -0.00551 0.01239

Ba1 moved by -0.00467 0.00000 0.01425
O1 0.00102 -0.00008 0.00213
O2 -0.00358 -0.00129 0.00953
O3 -0.00216 -0.00058 0.00178
O4 -0.00002 0.00049 0.00753
O5 0.00072 0.00003 -0.00764
O6 0.00717 0.00318 0.01233
O7 -0.00280 -0.00119 -0.00218
O8 -0.00024 0.00145 0.01260
O9 -0.00371 0.00200 -0.00417
O10 -0.00164 -0.00095 0.01410
O11 0.00099 -0.00086 -0.00748
O12 0.00656 -0.00220 0.00853
O13 -0.00026 0.00701 0.01052
O14 0.00143 0.00014 -0.00241
O15 -0.00162 -0.00608 0.00837
O16 0.00099 0.00078 -0.00152
O17 -0.00769 -0.00402 -0.00173
O18 0.00640 -0.00231 -0.00106
O19 -0.00617 -0.00110 -0.00145
O20 0.00647 -0.00215 -0.00031
O21 -0.00034 0.00205 -0.00306
O22 0.00800 0.00402 -0.00158
O23 -0.00041 -0.00194 -0.00099
O24 -0.00394 -0.00137 0.00267
O25 0.00172 0.00166 -0.00295
O26 0.00402 -0.00722 0.00012
O27 -0.00115 -0.00310 -0.00248
O28 -0.00252 0.00219 0.00181
O29 0.00307 0.00069 0.00280
O30 -0.00267 0.01069 0.00183
O31 -0.00323 -0.01007 -0.00039
O32 0.00195 -0.00039 0.00125
Se1 0.01353 -0.00366 -0.00787
Se2 0.00093 0.00105 0.00435
Se3 -0.01771 0.01664 -0.00129
Se4 -0.00635 -0.00139 0.00602
Se5 -0.01806 -0.01672 -0.00119
Se6 -0.00681 0.00041 0.00626
Se7 0.01365 0.00818 -0.00547
Se8 0.00010 0.00301 0.00664
Ba1 0.03240 0.00041 -0.07865
Ba2 0.00077 0.00082 0.00191
Ba3 0.00163 -0.00028 -0.01116
Ba4 -0.00032 0.00024 0.00489
Ba5 -0.00306 -0.00050 0.00506
Ba6 -0.00051 -0.00076 0.00596
Ba7 -0.00719 0.00156 -0.01030
Ba8 -0.00024 0.00110 0.00305
Ba9 -0.00200 0.00053 -0.00665
Ba10 0.00225 0.00217 0.02114
Eu1 0.00966 0.00817 -0.00591
Eu2 0.00854 -0.00789 -0.00196
Eu3 -0.01326 0.01899 0.00407
Eu4 -0.01433 -0.02145 0.00462

Ba1 moved by 0.00467 0.00000 -0.01425
O1 -0.00317 0.00033 -0.00252
O2 0.00387 -0.00066 -0.00958
O3 0.00155 -0.00135 -0.00209
O4 0.00315 -0.00025 -0.00835
O5 -0.00062 -0.00104 0.00391
O6 -0.00271 -0.00173 -0.01142
O7 -0.00015 0.00020 0.00460
O8 0.00012 -0.00047 -0.01023
O9 -0.00073 -0.00056 0.00330
O10 0.00164 -0.00013 -0.01034
O11 -0.00081 0.00179 0.00511
O12 -0.00361 0.00122 -0.01092
O13 -0.00347 -0.00583 -0.00829
O14 0.00212 0.00043 0.00051
O15 -0.00099 0.00692 -0.00811
O16 0.00145 0.00057 0.00149
O17 -0.00686 -0.00095 -0.00222
O18 0.00819 -0.00267 0.00505
O19 -0.00921 -0.00321 -0.00317
O20 0.00895 -0.00217 0.00497
O21 -0.00017 0.00310 0.00111
O22 -0.00695 -0.00928 0.00003
O23 -0.00085 -0.00336 0.00275
O24 0.00450 0.00654 -0.00062
O25 0.00116 0.00198 0.00363
O26 -0.00195 -0.00011 -0.00097
O27 -0.00093 -0.00424 0.00337
O28 -0.00037 0.00145 -0.00247
O29 -0.00322 -0.00016 -0.00114
O30 0.00451 -0.01055 -0.00158
O31 0.00337 0.01061 -0.00141
O32 -0.00378 0.00050 -0.00168
Se1 0.00192 0.00321 0.00588
Se2 -0.00103 0.00285 -0.00277
Se3 0.01948 -0.00898 -0.00526
Se4 -0.00788 -0.00230 -0.00531
Se5 0.01807 0.02034 -0.00043
Se6 -0.00867 -0.00089 -0.00444
Se7 0.00056 -0.01190 0.00463
Se8 -0.00193 0.00449 -0.00011
Ba1 -0.03478 0.00106 0.07990
Ba2 0.00125 0.00074 -0.00201
Ba3 -0.00370 0.00071 0.01094
Ba4 0.00243 0.00019 -0.00465
Ba5 0.00132 -0.00088 -0.00794
Ba6 0.00220 -0.00062 -0.00313
Ba7 0.00817 0.00073 0.01143
Ba8 -0.00074 0.00118 -0.00414
Ba9 0.00360 0.00077 0.00496
Ba10 -0.00397 -0.00090 -0.01975
Eu1 -0.00679 -0.00728 0.00305
Eu2 -0.01138 0.00865 0.00503
Eu3 0.01348 -0.01951 -0.00356
Eu4 0.01441 0.02153 -0.00506

Ba3 moved by 0.01500 0.00000 0.00000
O1 -0.00531 -0.00053 0.00919
O2 0.00044 -0.00093 -0.00075
O3 -0.00824 -0.00115 -0.00786
O4 0.00222 0.00012 0.00086
O5 0.00021 -0.00029 0.00018
O6 -0.00354 0.00510 0.00152
O7 -0.00154 -0.00023 -0.00076
O8 0.00415 0.00122 -0.00294
O9 -0.00224 0.00049 -0.00223
O10 -0.00161 -0.00684 0.00271
O11 0.00028 0.00022 0.00051
O12 -0.00351 -0.00442 -0.00284
O13 0.00316 0.00371 -0.00204
O14 0.00167 0.00015 -0.00110
O15 0.00286 -0.00295 -0.00211
O16 0.00112 0.00071 -0.00014
O17 -0.01336 -0.00284 -0.00362
O18 0.00698 -0.00237 0.00209
O19 -0.01457 -0.00434 -0.00417
O20 0.00747 -0.00227 0.00267
O21 -0.00036 0.00301 -0.00062
O22 -0.00074 -0.00080 -0.00060
O23 -0.00094 -0.00248 0.00039
O24 -0.00098 0.00514 0.00001
O25 0.00137 0.00196 0.00067
O26 -0.00246 -0.00997 0.00371
O27 -0.00116 -0.00355 0.00001
O28 0.00494 -0.00279 0.00058
O29 -0.00486 0.00057 0.00096
O30 0.01224 0.00059 0.00058
O31 0.01062 -0.00001 -0.00108
O32 -0.00573 -0.00020 -0.00016
Se1 0.01413 0.01524 0.00785
Se2 0.00041 0.00173 0.00211
Se3 0.00860 0.02023 -0.01049
Se4 -0.00710 -0.00239 -0.00080
Se5 0.00699 -0.00862 -0.00817
Se6 -0.00779 -0.00025 -0.00059
Se7 0.01244 -0.00976 0.01124
Se8 -0.00041 0.00364 0.00469
Ba1 -0.00638 0.00110 0.00108
Ba2 0.00372 0.00069 -0.00062
Ba3 -0.06111 0.00274 0.00319
Ba4 0.00135 0.00027 0.00000
Ba5 0.00208 -0.00016 -0.00112
Ba6 0.00589 -0.00147 0.00153
Ba7 0.00537 0.00156 0.00033
Ba8 -0.00409 0.00114 0.00145
Ba9 0.02399 0.00039 -0.00123
Ba10 -0.00146 0.00069 0.00120
Eu1 0.00722 -0.00943 0.00809
Eu2 0.00336 0.00936 0.01023
Eu3 0.00197 0.01294 -0.01122
Eu4 0.00225 -0.01356 -0.01236

Ba3 moved by -0.01500 0.00000 0.00000
O1 0.00343 0.00076 -0.00966
O2 0.00014 -0.00100 0.00105
O3 0.00760 -0.00077 0.00767
O4 -0.00004 0.00014 -0.00047
O5 -0.00009 -0.00071 -0.00393
O6 0.00799 -0.00375 -0.00071
O7 -0.00144 -0.00078 0.00316
O8 -0.00392 -0.00063 0.00536
O9 -0.00224 0.00096 0.00134
O10 0.00159 0.00583 0.00107
O11 -0.00008 0.00070 -0.00290
O12 0.00645 0.00349 0.00037
O13 -0.00668 -0.00319 0.00401
O14 0.00188 0.00041 -0.00079
O15 -0.00532 0.00441 0.00224
O16 0.00133 0.00064 0.00011
O17 -0.00123 -0.00214 -0.00037
O18 0.00759 -0.00262 0.00188
O19 -0.00086 0.00002 -0.00051
O20 0.00794 -0.00204 0.00196
O21 -0.00016 0.00214 -0.00135
O22 0.00196 -0.00449 -0.00116
O23 -0.00032 -0.00282 0.00135
O24 0.00148 0.00002 0.00196
O25 0.00153 0.00170 0.00000
O26 0.00424 0.00264 -0.00443
O27 -0.00093 -0.00380 0.00086
O28 -0.00732 0.00654 -0.00084
O29 0.00480 -0.00002 0.00072
O30 -0.01043 -0.00059 -0.00024
O31 -0.01051 0.00063 -0.00065
O32 0.00398 0.00028 -0.00025
Se1 0.00136 -0.01558 -0.00959
Se2 -0.00050 0.00216 -0.00050
Se3 -0.00668 -0.01292 0.00410
Se4 -0.00712 -0.00129 0.00153
Se5 -0.00674 0.01261 0.00669
Se6 -0.00768 -0.00024 0.00244
Se7 0.00179 0.00598 -0.01188
Se8 -0.00142 0.00387 0.00186
Ba1 0.00436 0.00046 -0.00101
Ba2 -0.00172 0.00087 0.00050
Ba3 0.05774 -0.00206 -0.00415
Ba4 0.00072 0.00016 0.00023
Ba5 -0.00377 -0.00122 -0.00171
Ba6 -0.00417 0.00009 0.00136
Ba7 -0.00439 0.00073 0.00074
Ba8 0.00314 0.00115 -0.00242
Ba9 -0.02223 0.00089 -0.00053
Ba10 -0.00016 0.00062 0.00054
Eu1 -0.00427 0.01034 -0.01113
Eu2 -0.00611 -0.00862 -0.00734
Eu3 -0.00204 -0.01309 0.01161
Eu4 -0.00249 0.01322 0.01179

Ba3 moved by 0.00000 0.01500 0.00000
O1 -0.00141 0.01303 -0.00027
O2 0.00032 -0.00965 0.00041
O3 -0.00065 0.00843 -0.00036
O4 0.00109 -0.00886 0.00031
O5 0.00032 -0.00025 -0.00395
O6 0.00994 0.00008 0.00322
O7 -0.00134 -0.00042 0.00334
O8 0.00288 0.00195 0.00718
O9 -0.00239 0.00068 -0.00262
O10 -0.00649 -0.00598 -0.00218
O11 -0.00026 0.00024 0.00078
O12 -0.00515 -0.00257 -0.00350
O13 -0.00715 0.01358 -0.00235
O14 0.00208 0.00017 -0.00128
O15 0.00231 0.01327 0.00396
O16 0.00088 0.00080 0.00031
O17 -0.00384 -0.00162 0.00031
O18 0.00761 -0.00258 0.00158
O19 -0.01034 -0.00282 -0.00442
O20 0.00735 -0.00207 0.00276
O21 0.00012 0.00395 -0.00126
O22 0.00401 -0.01236 -0.00126
O23 -0.00050 -0.00139 0.00090
O24 0.00239 -0.00484 0.00115
O25 0.00117 0.00042 0.00060
O26 -0.00180 0.00546 0.00023
O27 -0.00111 -0.00497 0.00042
O28 -0.00403 0.00773 -0.00087
O29 0.00057 -0.00091 -0.00024
O30 0.00011 0.00708 -0.00307
O31 -0.00001 0.00534 0.00361
O32 -0.00123 -0.00073 0.00100
Se1 0.02010 0.00523 0.01209
Se2 0.00027 0.00077 0.00080
Se3 0.02356 0.00481 -0.01171
Se4 -0.00763 -0.00297 0.00051
Se5 -0.02130 0.01264 0.00619
Se6 -0.00724 0.00094 0.00084
Se7 -0.00367 0.00659 -0.01308
Se8 -0.00119 0.00475 0.00323
Ba1 -0.00048 0.02233 -0.00031
Ba2 0.00108 -0.00092 -0.00004
Ba3 0.00155 -0.10282 -0.00375
Ba4 0.00098 0.00249 0.00011
Ba5 -0.00174 0.00390 -0.00136
Ba6 0.00178 -0.00535 0.00169
Ba7 0.00015 0.00840 -0.00018
Ba8 -0.00044 -0.00712 -0.00003
Ba9 0.00067 -0.00752 -0.00035
Ba10 -0.00078 0.00475 0.00071
Eu1 -0.01286 0.00520 -0.01202
Eu2 0.01213 0.00625 0.01109
Eu3 0.01733 0.00855 -0.01394
Eu4 -0.01773 0.00904 0.01506

Ba3 moved by 0.00000 -0.01500 0.00000
O1 -0.00060 -0.01277 -0.00032
O2 0.00032 0.00773 -0.00007
O3 -0.00001 -0.01037 -0.00001
O4 0.00104 0.00912 0.00015
O5 -0.00022 -0.00075 0.00022
O6 -0.00540 0.00141 -0.00231
O7 -0.00162 -0.00057 -0.00091
O8 -0.00276 -0.00145 -0.00479
O9 -0.00207 0.00075 0.00176
O10 0.00636 0.00510 0.00583
O11 0.00045 0.00069 -0.00316
O12 0.00818 0.00152 0.00106
O13 0.00334 -0.01416 0.00488
O14 0.00147 0.00040 -0.00062
O15 -0.00511 -0.01080 -0.00333
O16 0.00157 0.00055 -0.00035
O17 -0.01076 -0.00338 -0.00429
O18 0.00697 -0.00240 0.00239
O19 -0.00503 -0.00144 -0.00023
O20 0.00807 -0.00225 0.00189
O21 -0.00063 0.00121 -0.00070
O22 -0.00275 0.00705 -0.00050
O23 -0.00075 -0.00391 0.00084
O24 -0.00189 0.00996 0.00082
O25 0.00172 0.00324 0.00008
O26 0.00385 -0.01292 -0.00103
O27 -0.00098 -0.00237 0.00045
O28 0.00125 -0.00390 0.00028
O29 -0.00062 0.00139 0.00198
O30 0.00155 -0.00770 0.00279
O31 -0.00002 -0.00420 -0.00588
O32 -0.00050 0.00087 -0.00136
Se1 -0.00451 -0.00594 -0.01377
Se2 -0.00038 0.00314 0.00080
Se3 -0.02198 0.00284 0.00531
Se4 -0.00659 -0.00072 0.00022
Se5 0.02118 -0.00867 -0.00770
Se6 -0.00823 -0.00143 0.00100
Se7 0.01800 -0.01026 0.01242
Se8 -0.00065 0.00275 0.00331
Ba1 -0.00152 -0.02079 0.00039
Ba2 0.00093 0.00248 -0.00004
Ba3 -0.00326 0.10365 0.00341
Ba4 0.00110 -0.00206 0.00012
Ba5 0.00002 -0.00528 -0.00147
Ba6 -0.00009 0.00397 0.00115
Ba7 0.00081 -0.00610 0.00127
Ba8 -0.00053 0.00941 -0.00096
Ba9 0.00090 0.00884 -0.00137
Ba10 -0.00085 -0.00345 0.00098
Eu1 0.01562 -0.00445 0.00896
Eu2 -0.01511 -0.00538 -0.00823
Eu3 -0.01710 -0.00888 0.01430
Eu4 0.01784 -0.00920 -0.01569

Ba3 moved by -0.00467 0.00000 0.01425
O1 0.01146 0.00062 -0.00399
O2 -0.00030 -0.00069 0.00319
O3 -0.00664 -0.00105 0.00075
O4 0.00104 -0.00044 0.00197
O5 0.00105 -0.00165 -0.00853
O6 0.00661 -0.00011 0.00928
O7 -0.00289 0.00046 -0.00288
O8 -0.00220 0.00082 0.01369
O9 -0.00358 0.00034 -0.00409
O10 -0.00031 -0.00027 0.01391
O11 0.00072 0.00094 -0.00701
O12 0.00580 0.00157 0.01083
O13 -0.00128 -0.00440 0.00847
O14 0.00155 0.00055 -0.00269
O15 0.00048 0.00491 0.00688
O16 0.00096 0.00034 -0.00153
O17 -0.00618 -0.00155 -0.00080
O18 0.00618 -0.00241 -0.00050
O19 -0.00904 -0.00394 -0.00251
O20 0.00654 -0.00189 -0.00065
O21 -0.00011 0.00207 -0.00419
O22 0.00351 -0.00568 -0.00002
O23 -0.00065 -0.00211 -0.00212
O24 -0.00115 0.00291 0.00322
O25 0.00132 0.00146 -0.00165
O26 0.00825 0.00280 -0.00074
O27 -0.00069 -0.00291 -0.00138
O28 -0.00414 -0.00252 0.00346
O29 0.00239 -0.00210 0.00277
O30 -0.00284 0.00120 0.01032
O31 -0.00373 0.00065 0.00791
O32 0.00148 0.00256 0.00121
Se1 0.01523 0.01256 -0.00580
Se2 0.00084 0.00112 0.00407
Se3 -0.01709 -0.01364 -0.00458
Se4 -0.00620 -0.00097 0.00555
Se5 -0.01647 0.01213 -0.00016
Se6 -0.00678 0.00024 0.00686
Se7 0.01390 -0.00599 -0.00766
Se8 -0.00011 0.00285 0.00706
Ba1 0.00161 0.00085 -0.01100
Ba2 -0.00042 0.00074 0.00468
Ba3 0.02107 -0.00386 -0.07605
Ba4 0.00083 0.00020 0.00228
Ba5 -0.00200 -0.00068 0.00294
Ba6 -0.00083 -0.00059 0.00781
Ba7 -0.00142 0.00118 -0.00551
Ba8 0.00223 0.00158 0.01962
Ba9 -0.00783 0.00111 -0.01163
Ba10 -0.00047 0.00051 0.00433
Eu1 0.01219 -0.00555 -0.00505
Eu2 0.00921 0.00653 -0.00231
Eu3 -0.01495 -0.01940 0.00567
Eu4 -0.01615 0.01869 0.00628

Ba3 moved by 0.00467 0.00000 -0.01425
O1 -0.01350 -0.00037 0.00333
O2 0.00090 -0.00124 -0.00290
O3 0.00604 -0.00088 -0.00112
O4 0.00112 0.00070 -0.00163
O5 -0.00096 0.00067 0.00481
O6 -0.00216 0.00157 -0.00839
O7 -0.00007 -0.00147 0.00531
O8 0.00212 -0.00002 -0.01127
O9 -0.00087 0.00112 0.00322
O10 0.00028 -0.00065 -0.01019
O11 -0.00054 -0.00004 0.00462
O12 -0.00284 -0.00257 -0.01320
O13 -0.00241 0.00454 -0.00637
O14 0.00199 0.00001 0.00079
O15 -0.00307 -0.00316 -0.00667
O16 0.00148 0.00102 0.00150
O17 -0.00836 -0.00343 -0.00314
O18 0.00842 -0.00258 0.00448
O19 -0.00632 -0.00035 -0.00211
O20 0.00888 -0.00242 0.00532
O21 -0.00040 0.00305 0.00223
O22 -0.00227 0.00040 -0.00171
O23 -0.00060 -0.00318 0.00388
O24 0.00166 0.00222 -0.00123
O25 0.00158 0.00221 0.00233
O26 -0.00635 -0.01012 0.00006
O27 -0.00140 -0.00445 0.00226
O28 0.00136 0.00625 -0.00400
O29 -0.00249 0.00264 -0.00113
O30 0.00453 -0.00173 -0.01050
O31 0.00376 0.00047 -0.01022
O32 -0.00328 -0.00246 -0.00165
Se1 0.00023 -0.01313 0.00383
Se2 -0.00093 0.00276 -0.00248
Se3 0.01878 0.02089 -0.00198
Se4 -0.00803 -0.00268 -0.00483
Se5 0.01652 -0.00813 -0.00147
Se6 -0.00871 -0.00075 -0.00504
Se7 0.00030 0.00237 0.00674
Se8 -0.00171 0.00467 -0.00054
Ba1 -0.00360 0.00071 0.01112
Ba2 0.00245 0.00082 -0.00479
Ba3 -0.02293 0.00444 0.07702
Ba4 0.00125 0.00022 -0.00204
Ba5 0.00028 -0.00070 -0.00582
Ba6 0.00250 -0.00079 -0.00498
Ba7 0.00237 0.00110 0.00663
Ba8 -0.00328 0.00069 -0.02102
Ba9 0.00942 0.00019 0.00997
Ba10 -0.00115 0.00080 -0.00261
Eu1 -0.00934 0.00635 0.00218
Eu2 -0.01206 -0.00570 0.00534
Eu3 0.01518 0.01942 -0.00518
Eu4 0.01624 -0.01920 -0.00674

Ba5 moved by 0.01500 0.00000 0.00000
O1 -0.00141 0.00017 -0.00133
O2 0.00065 -0.00103 0.00107
O3 -0.00003 -0.00097 0.00065
O4 0.00077 0.00016 -0.00075
O5 -0.00021 -0.00337 -0.01023
O6 0.00475 0.00337 0.00728
O7 0.00085 -0.00280 0.00808
O8 -0.00049 0.00361 -0.00773
O9 -0.00082 0.00161 0.00430
O10 -0.00058 -0.00099 -0.00314
O11 -0.00046 0.00090 -0.00597
O12 0.00271 -0.00169 0.00375
O13 -0.00670 -0.00069 0.00362
O14 -0.00429 -0.00152 0.00159
O15 -0.00721 0.00228 0.00273
O16 -0.00320 0.00168 0.00265
O17 -0.00044 0.00015 -0.00142
O18 0.01112 -0.00407 0.00372
O19 -0.00368 -0.00080 -0.00071
O20 0.01359 -0.00333 0.00338
O21 -0.00009 0.00371 -0.00206
O22 0.00943 0.00188 -0.00586
O23 0.00017 -0.00025 0.00292
O24 0.00313 0.00981 0.00057
O25 -0.00024 -0.00483 -0.00399
O26 0.00151 -0.00622 0.00161
O27 0.00677 -0.00867 -0.00267
O28 -0.00158 0.00056 -0.00174
O29 0.00008 0.00027 0.00070
O30 0.00080 0.00013 0.00012
O31 0.00003 0.00021 -0.00056
O32 -0.00083 0.00002 0.00004
Se1 0.01491 0.00729 0.00681
Se2 0.00316 -0.00625 -0.00911
Se3 0.00522 0.01259 -0.01362
Se4 -0.00021 -0.00903 0.00772
Se5 0.00479 -0.01443 -0.01115
Se6 0.00099 0.01881 0.01263
Se7 0.01642 -0.02340 0.01255
Se8 0.00394 0.02009 -0.00690
Ba1 0.00415 0.00157 -0.00058
Ba2 0.00372 0.00153 -0.00058
Ba3 0.00189 -0.00067 -0.00036
Ba4 0.00607 -0.00072 0.00003
Ba5 -0.06419 -0.00021 -0.00431
Ba6 -0.00661 -0.00057 -0.00081
Ba7 -0.00609 0.00193 0.00216
Ba8 -0.00349 0.00206 0.00046
Ba9 -0.00278 -0.00046 0.00040
Ba10 -0.00799 0.00007 0.00271
Eu1 0.00190 0.00030 -0.00596
Eu2 -0.00124 0.00054 -0.00159
Eu3 0.00062 -0.00019 0.00350
Eu4 0.00074 -0.00005 0.00540

Ba5 moved by -0.01500 0.00000 0.00000
O1 -0.00073 0.00009 0.00089
O2 -0.00003 -0.00090 -0.00077
O3 -0.00059 -0.00096 -0.00095
O4 0.00138 0.00010 0.00119
O5 0.00032 0.00237 0.00650
O6 -0.00028 -0.00193 -0.00639
O7 -0.00382 0.00180 -0.00568
O8 0.00029 -0.00271 0.01011
O9 -0.00364 -0.00016 -0.00517
O10 0.00045 0.00000 0.00686
O11 0.00067 0.00003 0.00362
O12 0.00026 0.00069 -0.00617
O13 0.00319 0.00125 -0.00174
O14 0.00784 0.00208 -0.00350
O15 0.00477 -0.00093 -0.00268
O16 0.00562 -0.00033 -0.00268
O17 -0.01423 -0.00513 -0.00258
O18 0.00350 -0.00101 0.00033
O19 -0.01178 -0.00360 -0.00403
O20 0.00190 -0.00096 0.00130
O21 -0.00039 0.00141 0.00010
O22 -0.00774 -0.00733 0.00356
O23 -0.00144 -0.00504 -0.00117
O24 -0.00317 -0.00464 0.00094
O25 0.00348 0.00849 0.00490
O26 0.00058 -0.00113 -0.00248
O27 -0.00932 0.00117 0.00407
O28 -0.00135 0.00308 0.00107
O29 -0.00013 0.00025 0.00102
O30 0.00094 -0.00001 0.00026
O31 0.00001 0.00030 -0.00116
O32 -0.00090 0.00009 -0.00042
Se1 0.00068 -0.00784 -0.00866
Se2 -0.00327 0.01022 0.01079
Se3 -0.00337 -0.00497 0.00699
Se4 -0.01415 0.00533 -0.00699
Se5 -0.00471 0.01827 0.00947
Se6 -0.01648 -0.01908 -0.01067
Se7 -0.00220 0.01999 -0.01344
Se8 -0.00576 -0.01265 0.01353
Ba1 -0.00616 -0.00001 0.00065
Ba2 -0.00171 0.00003 0.00049
Ba3 -0.00396 0.00110 0.00012
Ba4 -0.00399 0.00115 0.00023
Ba5 0.06276 -0.00122 0.00177
Ba6 0.00832 -0.00080 0.00367
Ba7 0.00708 0.00036 -0.00099
Ba8 0.00251 0.00022 -0.00156
Ba9 0.00441 0.00176 -0.00210
Ba10 0.00635 0.00125 -0.00110
Eu1 0.00096 0.00053 0.00300
Eu2 -0.00162 0.00028 0.00454
Eu3 -0.00054 -0.00004 -0.00303
Eu4 -0.00081 -0.00019 -0.00588

Ba5 moved by 0.00000 0.01500 0.00000
O1 -0.00091 -0.00240 -0.00016
O2 0.00024 0.00120 0.00021
O3 -0.00036 -0.00312 -0.00010
O4 0.00131 0.00268 0.00032
O5 -0.00141 -0.00127 -0.00941
O6 0.00232 -0.00015 -0.00404
O7 -0.00169 -0.00103 0.00553
O8 0.00143 -0.00003 0.00841
O9 -0.00207 0.00079 -0.00533
O10 -0.00160 0.00025 -0.00603
O11 0.00180 0.00078 0.00643
O12 0.00121 -0.00086 0.00382
O13 -0.00434 -0.00065 0.00448
O14 0.00041 0.00051 0.00165
O15 0.00023 0.00107 -0.00276
O16 0.00357 -0.00047 -0.00361
O17 0.00003 0.00233 -0.00150
O18 0.01207 0.00927 -0.00395
O19 -0.01286 0.00888 0.00264
O20 0.00094 0.00515 0.00328
O21 -0.00016 -0.00668 0.00068
O22 -0.00159 0.00320 0.00162
O23 -0.00061 -0.00849 -0.00055
O24 0.00181 0.01200 0.00381
O25 -0.00051 0.01131 -0.00290
O26 0.00081 -0.00972 0.00100
O27 0.00080 0.00204 -0.00113
O28 -0.00216 -0.00761 -0.00257
O29 -0.00020 0.00122 0.00072
O30 0.00109 -0.00034 0.00015
O31 -0.00024 -0.00058 -0.00087
O32 -0.00056 0.00042 -0.00032
Se1 0.02460 0.00906 0.01135
Se2 -0.00672 0.00908 0.01084
Se3 0.00839 0.01133 -0.01348
Se4 -0.02317 0.00846 -0.01079
Se5 -0.00812 0.00747 0.00920
Se6 0.01237 0.00017 0.01529
Se7 -0.01393 -0.00098 -0.01484
Se8 0.00728 0.00898 -0.00641
Ba1 -0.00182 -0.00344 -0.00001
Ba2 0.00056 0.00483 -0.00011
Ba3 -0.00051 0.00480 0.00006
Ba4 0.00182 -0.00445 0.00026
Ba5 -0.00036 -0.09814 -0.00158
Ba6 0.00074 0.02223 0.00135
Ba7 0.00101 -0.00568 0.00242
Ba8 -0.00034 0.00630 0.00019
Ba9 0.00066 0.00581 -0.00189
Ba10 -0.00130 -0.00605 -0.00165
Eu1 0.00143 0.00086 -0.00138
Eu2 -0.00144 -0.00003 0.00149
Eu3 0.00004 0.00070 0.00034
Eu4 -0.00001 -0.00090 -0.00016

Ba5 moved by 0.00000 -0.01500 0.00000
O1 -0.00124 0.00266 -0.00023
O2 0.00037 -0.00312 0.00008
O3 -0.00026 0.00119 -0.00020
O4 0.00084 -0.00243 0.00007
O5 0.00149 0.00030 0.00565
O6 0.00211 0.00154 0.00490
O7 -0.00125 -0.00003 -0.00310
O8 -0.00159 0.00098 -0.00602
O9 -0.00239 0.00068 0.00443
O10 0.00150 -0.00125 0.00983
O11 -0.00161 0.00013 -0.00886
O12 0.00175 -0.00013 -0.00622
O13 0.00077 0.00123 -0.00258
O14 0.00310 -0.00001 -0.00355
O15 -0.00263 0.00022 0.00280
O16 -0.00112 0.00183 0.00357
O17 -0.01469 -0.00657 -0.00282
O18 0.00289 -0.01530 0.00870
O19 -0.00294 -0.01427 -0.00800
O20 0.01462 -0.00864 0.00180
O21 -0.00034 0.01179 -0.00267
O22 0.00301 -0.00859 -0.00357
O23 -0.00063 0.00323 0.00229
O24 -0.00138 -0.00670 -0.00190
O25 0.00347 -0.00751 0.00362
O26 0.00127 0.00241 -0.00186
O27 -0.00305 -0.00949 0.00219
O28 -0.00075 0.01125 0.00191
O29 0.00013 -0.00068 0.00096
O30 0.00067 0.00046 0.00026
O31 0.00031 0.00109 -0.00082
O32 -0.00120 -0.00032 -0.00008
Se1 -0.00925 -0.00963 -0.01332
Se2 0.00651 -0.00518 -0.00914
Se3 -0.00644 -0.00380 0.00684
Se4 0.00904 -0.01221 0.01164
Se5 0.00827 -0.00332 -0.01086
Se6 -0.02760 -0.00082 -0.01332
Se7 0.02789 -0.00291 0.01398
Se8 -0.00916 -0.00122 0.01301
Ba1 -0.00020 0.00499 0.00013
Ba2 0.00146 -0.00326 0.00002
Ba3 -0.00157 -0.00437 -0.00031
Ba4 0.00027 0.00488 -0.00004
Ba5 -0.00136 0.09721 -0.00137
Ba6 0.00097 -0.02360 0.00150
Ba7 0.00000 0.00799 -0.00121
Ba8 -0.00064 -0.00400 -0.00127
Ba9 0.00097 -0.00450 0.00016
Ba10 -0.00035 0.00737 0.00326
Eu1 0.00142 -0.00003 -0.00157
Eu2 -0.00142 0.00083 0.00147
Eu3 0.00004 -0.00092 0.00013
Eu4 -0.00006 0.00064 -0.00031

Ba5 moved by -0.00467 0.00000 0.01425
O1 -0.00135 0.00024 -0.00425
O2 0.00196 -0.00105 -0.00657
O3 0.00012 -0.00088 -0.00460
O4 -0.00050 -0.00014 -0.00588
O5 -0.00037 -0.00169 -0.00772
O6 0.00120 -0.00292 -0.00831
O7 -0.00221 0.00299 -0.00744
O8 -0.00064 0.00163 -0.00473
O9 -0.00100 -0.00171 -0.00627
O10 -0.00093 -0.00121 -0.00260
O11 -0.00097 0.00125 -0.00579
O12 0.00255 0.00169 -0.00701
O13 0.00129 0.00176 -0.00186
O14 0.00722 0.00315 -0.00380
O15 0.00435 -0.00194 -0.00310
O16 0.00433 -0.00099 -0.00314
O17 -0.00869 -0.00284 0.00382
O18 0.00446 -0.00620 0.01007
O19 -0.01051 0.00059 0.00534
O20 0.00672 -0.00018 0.00869
O21 -0.00061 0.00529 -0.00088
O22 -0.00671 -0.00735 0.01027
O23 -0.00119 -0.00646 -0.00004
O24 -0.00111 0.00516 0.00580
O25 -0.00203 -0.00082 0.00301
O26 0.00075 0.00003 -0.00109
O27 -0.00784 0.00145 0.00995
O28 -0.00208 -0.00047 -0.00053
O29 -0.00026 0.00103 -0.00438
O30 0.00073 -0.00005 -0.00420
O31 -0.00012 0.00057 -0.00541
O32 -0.00106 -0.00079 -0.00576
Se1 0.01401 0.00402 0.00172
Se2 -0.00668 0.01315 0.00883
Se3 -0.00607 -0.00741 0.00450
Se4 -0.00030 -0.00672 0.00306
Se5 -0.00873 0.02281 0.00823
Se6 -0.00134 0.00592 0.00318
Se7 0.01416 -0.00843 0.00186
Se8 -0.00958 -0.01663 0.01191
Ba1 -0.00273 0.00049 0.00670
Ba2 0.00032 0.00050 0.00471
Ba3 -0.00166 0.00053 0.00443
Ba4 -0.00047 0.00026 0.00656
Ba5 0.01599 -0.00050 -0.08874
Ba6 0.00105 -0.00067 -0.00980
Ba7 0.00369 0.00214 0.01959
Ba8 0.00036 0.00118 0.00408
Ba9 0.00179 0.00051 0.00357
Ba10 0.00293 -0.00084 0.02054
Eu1 -0.00083 0.00051 0.00856
Eu2 -0.00325 0.00036 0.01043
Eu3 0.00103 -0.00030 0.00728
Eu4 0.00079 0.00012 0.00724

Ba5 moved by 0.00467 0.00000 -0.01425
O1 -0.00079 0.00003 0.00379
O2 -0.00133 -0.00088 0.00685
O3 -0.00074 -0.00104 0.00432
O4 0.00263 0.00039 0.00632
O5 0.00048 0.00072 0.00408
O6 0.00326 0.00440 0.00920
O7 -0.00075 -0.00396 0.00985
O8 0.00045 -0.00070 0.00701
O9 -0.00341 0.00310 0.00543
O10 0.00082 0.00022 0.00627
O11 0.00117 -0.00033 0.00348
O12 0.00037 -0.00273 0.00455
O13 -0.00485 -0.00119 0.00374
O14 -0.00363 -0.00259 0.00189
O15 -0.00683 0.00329 0.00315
O16 -0.00187 0.00234 0.00312
O17 -0.00597 -0.00197 -0.00788
O18 0.01024 0.00100 -0.00599
O19 -0.00501 -0.00508 -0.01008
O20 0.00879 -0.00396 -0.00396
O21 0.00011 -0.00016 -0.00107
O22 0.00888 0.00168 -0.01300
O23 -0.00008 0.00117 0.00180
O24 0.00145 0.00003 -0.00397
O25 0.00503 0.00450 -0.00219
O26 0.00135 -0.00737 0.00020
O27 0.00492 -0.00911 -0.00824
O28 -0.00084 0.00412 -0.00016
O29 0.00024 -0.00052 0.00611
O30 0.00098 0.00014 0.00459
O31 0.00014 -0.00003 0.00369
O32 -0.00066 0.00092 0.00540
Se1 0.00153 -0.00449 -0.00348
Se2 0.00644 -0.00907 -0.00719
Se3 0.00805 0.01511 -0.01107
Se4 -0.01399 0.00305 -0.00241
Se5 0.00898 -0.01912 -0.00994
Se6 -0.01422 -0.00649 -0.00149
Se7 0.00016 0.00464 -0.00242
Se8 0.00760 0.02396 -0.00529
Ba1 0.00076 0.00108 -0.00659
Ba2 0.00167 0.00104 -0.00482
Ba3 -0.00039 -0.00012 -0.00466
Ba4 0.00251 0.00019 -0.00634
Ba5 -0.01781 0.00001 0.08604
Ba6 0.00065 -0.00074 0.01265
Ba7 -0.00279 0.00013 -0.01870
Ba8 -0.00132 0.00109 -0.00520
Ba9 -0.00018 0.00078 -0.00525
Ba10 -0.00446 0.00212 -0.01863
Eu1 0.00369 0.00030 -0.01152
Eu2 0.00040 0.00049 -0.00747
Eu3 -0.00096 0.00005 -0.00680
Eu4 -0.00087 -0.00033 -0.00771

Ba7 moved by 0.01500 0.00000 0.00000
O1 -0.00043 -0.00039 -0.00092
O2 -0.00756 -0.00082 0.01008
O3 0.00076 -0.00089 0.00116
O4 -0.00791 0.00114 -0.00951
O5 0.00005 -0.00016 -0.00393
O6 0.00721 0.00126 -0.00021
O7 -0.00143 -0.00022 0.00370
O8 -0.00177 0.00625 0.00292
O9 -0.00227 0.00037 0.00211
O10 0.00372 -0.00002 0.00684
O11 0.00002 0.00021 -0.00365
O12 0.00770 0.00286 -0.00437
O13 -0.00753 -0.00005 0.00158
O14 0.00203 0.00025 -0.00095
O15 -0.00926 0.00205 0.00191
O16 0.00157 0.00080 -0.00001
O17 -0.00118 -0.00042 -0.00083
O18 0.00741 -0.00233 0.00160
O19 -0.00156 -0.00289 0.00053
O20 0.00782 -0.00228 0.00202
O21 -0.00018 0.00236 -0.00134
O22 0.00752 0.00202 -0.00085
O23 -0.00047 -0.00286 0.00131
O24 0.00320 0.00767 0.00220
O25 0.00128 0.00143 -0.00008
O26 0.00103 -0.00597 -0.00178
O27 -0.00084 -0.00388 0.00087
O28 -0.00077 -0.00152 0.00076
O29 0.01319 0.00135 0.00021
O30 -0.00556 -0.00016 0.00049
O31 -0.00697 0.00039 -0.00071
O32 0.01260 -0.00094 -0.00140
Se1 0.00956 0.00840 -0.01508
Se2 -0.00090 0.00217 -0.00069
Se3 0.00878 0.01093 0.00564
Se4 -0.00684 -0.00174 0.00208
Se5 0.01104 -0.01183 0.00673
Se6 -0.00753 0.00016 0.00236
Se7 0.00726 -0.01278 -0.00766
Se8 -0.00166 0.00402 0.00177
Ba1 0.02142 0.00083 -0.00066
Ba2 0.00020 0.00081 -0.00005
Ba3 0.00385 -0.00011 -0.00051
Ba4 -0.00257 0.00017 0.00189
Ba5 -0.00744 -0.00019 -0.00020
Ba6 -0.00215 -0.00084 0.00133
Ba7 -0.07897 -0.00916 -0.00252
Ba8 0.00034 0.00114 -0.00067
Ba9 -0.00656 0.00032 -0.00080
Ba10 0.00366 0.00065 0.00034
Eu1 0.00754 -0.01671 -0.01542
Eu2 0.00457 0.01734 -0.01184
Eu3 0.00876 0.01634 0.01413
Eu4 0.00622 -0.01440 0.01007

Ba7 moved by -0.01500 0.00000 0.00000
O1 -0.00175 0.00066 0.00065
O2 0.00851 -0.00109 -0.00979
O3 -0.00132 -0.00103 -0.00148
O4 0.00985 -0.00091 0.00980
O5 0.00004 -0.00084 0.00017
O6 -0.00252 -0.00006 0.00120
O7 -0.00154 -0.00078 -0.00127
O8 0.00150 -0.00532 -0.00052
O9 -0.00219 0.00108 -0.00297
O10 -0.00431 -0.00138 -0.00300
O11 0.00015 0.00071 0.00124
O12 -0.00439 -0.00344 0.00210
O13 0.00401 0.00058 0.00030
O14 0.00155 0.00031 -0.00096
O15 0.00683 -0.00067 -0.00189
O16 0.00090 0.00056 -0.00005
O17 -0.01344 -0.00457 -0.00312
O18 0.00717 -0.00266 0.00236
O19 -0.01391 -0.00145 -0.00517
O20 0.00759 -0.00203 0.00262
O21 -0.00033 0.00278 -0.00062
O22 -0.00577 -0.00738 -0.00046
O23 -0.00078 -0.00243 0.00044
O24 -0.00294 -0.00250 0.00003
O25 0.00160 0.00223 0.00075
O26 0.00106 -0.00138 0.00093
O27 -0.00125 -0.00348 0.00001
O28 -0.00213 0.00520 -0.00145
O29 -0.01332 -0.00072 0.00135
O30 0.00734 0.00030 -0.00006
O31 0.00707 0.00012 -0.00096
O32 -0.01441 0.00094 0.00086
Se1 0.00596 -0.00899 0.01337
Se2 0.00077 0.00171 0.00227
Se3 -0.00696 -0.00333 -0.01216
Se4 -0.00739 -0.00193 -0.00133
Se5 -0.01093 0.01555 -0.00823
Se6 -0.00795 -0.00065 -0.00050
Se7 0.00701 0.00920 0.00699
Se8 -0.00020 0.00349 0.00476
Ba1 -0.02346 0.00075 0.00078
Ba2 0.00181 0.00076 -0.00004
Ba3 -0.00592 0.00054 0.00026
Ba4 0.00467 0.00026 -0.00153
Ba5 0.00572 -0.00119 -0.00270
Ba6 0.00386 -0.00054 0.00153
Ba7 0.07965 0.01184 0.00304
Ba8 -0.00130 0.00114 -0.00043
Ba9 0.00816 0.00097 -0.00094
Ba10 -0.00525 0.00065 0.00132
Eu1 -0.00484 0.01734 0.01233
Eu2 -0.00756 -0.01635 0.01466
Eu3 -0.00856 -0.01676 -0.01383
Eu4 -0.00615 0.01430 -0.01064

Ba7 moved by 0.00000 0.01500 0.00000
O1 -0.00089 -0.00873 -0.00019
O2 -0.00022 0.01212 0.00052
O3 -0.00047 -0.01015 -0.00011
O4 0.00193 0.01190 0.00037
O5 0.00060 -0.00080 0.00028
O6 0.00459 0.00364 0.00703
O7 -0.00080 -0.00051 -0.00002
O8 0.00571 -0.00434 -0.00412
O9 -0.00283 0.00065 0.00110
O10 -0.00003 0.00422 0.00612
O11 -0.00046 0.00072 -0.00310
O12 0.00418 0.00759 -0.00752
O13 -0.00636 0.00015 0.00078
O14 0.00160 0.00055 -0.00117
O15 0.00286 0.00102 -0.00018
O16 0.00125 0.00043 0.00048
O17 -0.00546 -0.00605 -0.00684
O18 0.00720 -0.00234 0.00233
O19 -0.01004 -0.00346 0.00409
O20 0.00797 -0.00229 0.00208
O21 -0.00049 0.00137 -0.00084
O22 0.00080 0.00571 0.00013
O23 -0.00078 -0.00396 0.00088
O24 0.00022 0.00823 0.00055
O25 0.00155 0.00300 0.00022
O26 0.00114 -0.01160 -0.00180
O27 -0.00091 -0.00229 0.00052
O28 -0.00113 -0.00613 -0.00058
O29 0.00152 0.00550 0.00369
O30 0.00056 -0.00097 0.00101
O31 -0.00018 -0.00065 -0.00180
O32 -0.00100 0.00630 -0.00332
Se1 0.01488 0.00844 -0.01161
Se2 -0.00001 0.00313 0.00064
Se3 0.01103 0.01132 0.01028
Se4 -0.00698 -0.00079 0.00048
Se5 -0.01340 0.00248 -0.01536
Se6 -0.00792 -0.00126 0.00062
Se7 0.00046 0.00080 0.01000
Se8 -0.00083 0.00262 0.00318
Ba1 -0.00087 -0.00676 0.00052
Ba2 0.00095 0.00524 -0.00004
Ba3 -0.00062 0.00747 0.00006
Ba4 0.00105 -0.00805 -0.00031
Ba5 -0.00008 -0.00754 -0.00017
Ba6 -0.00007 0.00446 0.00109
Ba7 -0.01036 -0.09049 -0.00087
Ba8 -0.00049 0.00348 -0.00056
Ba9 0.00066 0.02059 -0.00098
Ba10 -0.00089 -0.00113 0.00063
Eu1 -0.01768 0.01007 0.01189
Eu2 0.01808 0.01014 -0.01253
Eu3 0.01921 0.00858 0.01331
Eu4 -0.01768 0.00845 -0.01087

Ba7 moved by 0.00000 -0.01500 0.00000
O1 -0.00123 0.00899 -0.00021
O2 0.00095 -0.01403 -0.00033
O3 -0.00016 0.00821 -0.00017
O4 0.00012 -0.01162 -0.00006
O5 -0.00050 -0.00019 -0.00400
O6 0.00022 -0.00291 -0.00613
O7 -0.00216 -0.00050 0.00246
O8 -0.00588 0.00537 0.00641
O9 -0.00163 0.00080 -0.00196
O10 -0.00048 -0.00563 -0.00229
O11 0.00065 0.00018 0.00073
O12 -0.00064 -0.00783 0.00519
O13 0.00276 0.00041 0.00112
O14 0.00195 0.00001 -0.00072
O15 -0.00531 0.00030 0.00019
O16 0.00120 0.00092 -0.00052
O17 -0.00903 0.00109 0.00282
O18 0.00739 -0.00266 0.00164
O19 -0.00536 -0.00096 -0.00873
O20 0.00745 -0.00202 0.00257
O21 -0.00003 0.00377 -0.00112
O22 0.00053 -0.01114 -0.00183
O23 -0.00047 -0.00133 0.00088
O24 0.00020 -0.00298 0.00150
O25 0.00135 0.00067 0.00046
O26 0.00094 0.00425 0.00093
O27 -0.00119 -0.00507 0.00035
O28 -0.00174 0.00977 -0.00011
O29 -0.00155 -0.00438 -0.00250
O30 0.00117 0.00113 -0.00064
O31 0.00023 0.00114 0.00007
O32 -0.00072 -0.00677 0.00240
Se1 0.00051 -0.00892 0.00984
Se2 -0.00010 0.00075 0.00096
Se3 -0.00907 -0.00376 -0.01672
Se4 -0.00724 -0.00287 0.00024
Se5 0.01363 0.00158 0.01393
Se6 -0.00756 0.00074 0.00121
Se7 0.01366 -0.00463 -0.01061
Se8 -0.00100 0.00490 0.00336
Ba1 -0.00112 0.00830 -0.00043
Ba2 0.00106 -0.00368 -0.00009
Ba3 -0.00145 -0.00703 -0.00030
Ba4 0.00103 0.00847 0.00063
Ba5 -0.00164 0.00613 -0.00281
Ba6 0.00177 -0.00584 0.00178
Ba7 0.01063 0.09301 0.00311
Ba8 -0.00049 -0.00119 -0.00055
Ba9 0.00097 -0.01925 -0.00072
Ba10 -0.00073 0.00243 0.00110
Eu1 0.02075 -0.00919 -0.01499
Eu2 -0.02072 -0.00937 0.01531
Eu3 -0.01933 -0.00873 -0.01296
Eu4 0.01742 -0.00874 0.01031

Ba7 moved by -0.00467 0.00000 0.01425
O1 -0.00184 -0.00026 0.00271
O2 0.01282 -0.00100 -0.00003
O3 -0.00016 -0.00076 0.00129
O4 -0.00625 -0.00020 0.00409
O5 -0.00068 -0.00031 -0.00596
O6 -0.00017 0.00413 0.01143
O7 -0.00125 -0.00099 -0.00312
O8 0.00122 -0.00347 0.01164
O9 -0.00209 0.00161 -0.00474
O10 -0.00046 -0.00006 0.01164
O11 -0.00086 -0.00051 -0.00583
O12 -0.00081 -0.00220 0.00832
O13 -0.00084 -0.00005 0.00246
O14 0.00319 -0.00036 -0.00360
O15 -0.00284 0.00187 0.00233
O16 0.00271 0.00132 -0.00273
O17 -0.00840 -0.00818 -0.00457
O18 0.00490 -0.00162 -0.00116
O19 -0.00311 0.00442 -0.00747
O20 0.00519 -0.00233 -0.00043
O21 -0.00112 0.00236 -0.00268
O22 -0.00078 0.00169 0.00299
O23 0.00026 -0.00153 -0.00127
O24 0.00040 -0.00467 0.00364
O25 -0.00007 0.00216 -0.00253
O26 0.00077 -0.00331 0.00089
O27 0.00042 -0.00237 -0.00301
O28 -0.00098 0.00570 0.00106
O29 -0.00495 0.00085 0.01037
O30 0.00313 0.00255 0.00286
O31 0.00239 -0.00209 0.00154
O32 -0.00635 -0.00034 0.00945
Se1 -0.00464 -0.01174 0.00207
Se2 -0.00110 0.00068 0.00504
Se3 0.00284 0.00653 -0.00578
Se4 -0.00472 -0.00151 0.00501
Se5 0.00687 -0.00999 -0.00314
Se6 -0.00535 -0.00038 0.00509
Se7 0.00041 0.01434 0.00007
Se8 -0.00201 0.00240 0.00759
Ba1 -0.00837 0.00133 -0.01070
Ba2 0.00137 0.00098 0.00359
Ba3 -0.00277 -0.00037 -0.00613
Ba4 0.00396 -0.00021 0.02035
Ba5 0.00274 0.00089 0.01793
Ba6 0.00276 -0.00134 0.00640
Ba7 0.02261 0.00256 -0.07892
Ba8 -0.00084 0.00115 0.00151
Ba9 0.00283 0.00052 -0.00977
Ba10 -0.00211 0.00100 0.00554
Eu1 -0.01477 0.01982 0.00128
Eu2 -0.01739 -0.01823 0.00482
Eu3 0.01298 0.00733 -0.00631
Eu4 0.01131 -0.00772 -0.00510

Ba7 moved by 0.00467 0.00000 -0.01425
O1 -0.00032 0.00052 -0.00301
O2 -0.01204 -0.00092 0.00006
O3 -0.00042 -0.00116 -0.00164
O4 0.00836 0.00045 -0.00393
O5 0.00078 -0.00070 0.00220
O6 0.00470 -0.00275 -0.01047
O7 -0.00173 -0.00001 0.00553
O8 -0.00144 0.00439 -0.00914
O9 -0.00239 -0.00016 0.00386
O10 0.00024 -0.00105 -0.00780
O11 0.00105 0.00144 0.00342
O12 0.00386 0.00126 -0.01066
O13 -0.00265 0.00060 -0.00056
O14 0.00037 0.00094 0.00172
O15 0.00046 -0.00052 -0.00230
O16 -0.00026 0.00001 0.00270
O17 -0.00618 0.00313 0.00063
O18 0.00966 -0.00335 0.00512
O19 -0.01228 -0.00869 0.00290
O20 0.01021 -0.00200 0.00508
O21 0.00060 0.00278 0.00071
O22 0.00219 -0.00705 -0.00456
O23 -0.00152 -0.00377 0.00302
O24 -0.00032 0.00986 -0.00119
O25 0.00297 0.00149 0.00321
O26 0.00131 -0.00401 -0.00172
O27 -0.00251 -0.00496 0.00388
O28 -0.00190 -0.00203 -0.00170
O29 0.00484 0.00029 -0.00935
O30 -0.00137 -0.00240 -0.00247
O31 -0.00232 0.00259 -0.00324
O32 0.00458 -0.00018 -0.01062
Se1 0.01992 0.01107 -0.00395
Se2 0.00100 0.00321 -0.00344
Se3 -0.00108 0.00094 -0.00092
Se4 -0.00950 -0.00217 -0.00428
Se5 -0.00681 0.01387 0.00142
Se6 -0.01012 -0.00009 -0.00324
Se7 0.01369 -0.01778 -0.00083
Se8 0.00018 0.00509 -0.00106
Ba1 0.00632 0.00023 0.01082
Ba2 0.00063 0.00057 -0.00369
Ba3 0.00067 0.00080 0.00590
Ba4 -0.00197 0.00065 -0.02042
Ba5 -0.00435 -0.00225 -0.02056
Ba6 -0.00102 -0.00004 -0.00357
Ba7 -0.02152 -0.00019 0.08085
Ba8 -0.00011 0.00114 -0.00259
Ba9 -0.00119 0.00077 0.00808
Ba10 0.00054 0.00030 -0.00384
Eu1 0.01777 -0.01925 -0.00417
Eu2 0.01469 0.01928 -0.00179
Eu3 -0.01289 -0.00752 0.00690
Eu4 -0.01137 0.00743 0.00472

Ba9 moved by 0.01500 0.00000 0.00000
O1 0.00401 0.00165 -0.00402
O2 -0.00056 -0.00071 0.00144
O3 0.00533 -0.00090 0.00551
O4 0.00030 -0.00029 -0.00057
O5 0.00001 -0.00085 -0.00512
O6 0.00883 0.00482 -0.00323
O7 -0.00168 -0.00110 0.00406
O8 0.00362 0.00073 0.00719
O9 -0.00252 0.00128 0.00236
O10 -0.00189 0.00597 0.00306
O11 0.00002 0.00094 -0.00373
O12 0.00778 -0.00176 -0.00258
O13 -0.01142 0.00204 0.00312
O14 0.00208 0.00041 -0.00083
O15 -0.00771 0.00022 0.00100
O16 0.00150 0.00070 0.00015
O17 -0.00011 -0.00346 0.00143
O18 0.00741 -0.00265 0.00170
O19 -0.00082 -0.00008 -0.00072
O20 0.00780 -0.00197 0.00169
O21 -0.00017 0.00203 -0.00148
O22 0.00083 -0.00532 -0.00217
O23 -0.00033 -0.00279 0.00147
O24 0.00140 -0.00098 0.00255
O25 0.00148 0.00158 -0.00014
O26 0.00446 0.00170 -0.00287
O27 -0.00090 -0.00397 0.00093
O28 0.00143 0.00739 0.00015
O29 0.01166 -0.00069 0.00049
O30 -0.00915 -0.00039 0.00034
O31 -0.00925 0.00050 -0.00075
O32 0.00875 0.00043 -0.00024
Se1 0.00744 -0.01276 -0.00820
Se2 -0.00076 0.00203 -0.00102
Se3 0.01459 -0.01152 0.00686
Se4 -0.00688 -0.00120 0.00212
Se5 0.00939 0.01100 0.00876
Se6 -0.00747 -0.00015 0.00319
Se7 0.01028 0.00827 -0.01656
Se8 -0.00175 0.00410 0.00154
Ba1 0.00513 0.00030 -0.00088
Ba2 -0.00588 0.00089 0.00100
Ba3 0.02202 0.00011 -0.00159
Ba4 0.00038 0.00018 0.00025
Ba5 -0.00445 -0.00085 -0.00157
Ba6 -0.00633 -0.00023 0.00290
Ba7 -0.00686 0.00099 0.00024
Ba8 0.00396 0.00122 -0.00050
Ba9 -0.09757 -0.00836 -0.00519
Ba10 0.00044 0.00056 0.00079
Eu1 0.00902 0.01727 -0.01390
Eu2 0.00716 -0.01793 -0.01296
Eu3 0.00647 -0.01667 0.01048
Eu4 0.00950 0.01836 0.01406

Ba9 moved by -0.01500 0.00000 0.00000
O1 -0.00683 -0.00137 0.00310
O2 0.00119 -0.00121 -0.00114
O3 -0.00541 -0.00100 -0.00631
O4 0.00182 0.00055 0.00092
O5 0.00008 -0.00014 0.00140
O6 -0.00400 -0.00286 0.00424
O7 -0.00127 0.00010 -0.00162
O8 -0.00434 -0.00024 -0.00479
O9 -0.00193 0.00017 -0.00321
O10 0.00172 -0.00699 0.00062
O11 0.00016 -0.00002 0.00136
O12 -0.00446 0.00033 0.00029
O13 0.00790 -0.00145 -0.00125
O14 0.00148 0.00015 -0.00107
O15 0.00532 0.00110 -0.00098
O16 0.00095 0.00066 -0.00019
O17 -0.01460 -0.00161 -0.00532
O18 0.00718 -0.00233 0.00228
O19 -0.01465 -0.00422 -0.00391
O20 0.00762 -0.00235 0.00297
O21 -0.00034 0.00311 -0.00048
O22 0.00044 0.00004 0.00045
O23 -0.00093 -0.00251 0.00028
O24 -0.00090 0.00611 -0.00060
O25 0.00141 0.00208 0.00081
O26 -0.00193 -0.00907 0.00233
O27 -0.00119 -0.00338 -0.00005
O28 -0.00467 -0.00366 -0.00051
O29 -0.01175 0.00109 0.00112
O30 0.01092 0.00056 0.00009
O31 0.00933 -0.00003 -0.00092
O32 -0.01052 -0.00022 -0.00022
Se1 0.00811 0.01235 0.00645
Se2 0.00065 0.00186 0.00261
Se3 -0.01274 0.01885 -0.01330
Se4 -0.00736 -0.00248 -0.00140
Se5 -0.00934 -0.00702 -0.01038
Se6 -0.00802 -0.00035 -0.00136
Se7 0.00406 -0.01203 0.01602
Se8 -0.00008 0.00341 0.00499
Ba1 -0.00715 0.00125 0.00099
Ba2 0.00791 0.00066 -0.00103
Ba3 -0.02421 0.00034 0.00138
Ba4 0.00170 0.00025 0.00000
Ba5 0.00274 -0.00053 -0.00129
Ba6 0.00801 -0.00117 -0.00017
Ba7 0.00784 0.00130 0.00084
Ba8 -0.00494 0.00107 -0.00062
Ba9 0.09925 0.01018 0.00382
Ba10 -0.00206 0.00074 0.00091
Eu1 -0.00624 -0.01629 0.01084
Eu2 -0.01012 0.01857 0.01578
Eu3 -0.00632 0.01659 -0.01008
Eu4 -0.00951 -0.01881 -0.01469

Ba9 moved by 0.00000 0.01500 0.00000
O1 -0.00024 0.01145 0.00009
O2 0.00030 -0.00750 0.00015
O3 -0.00123 0.01139 0.00116
O4 0.00071 -0.00566 0.00017
O5 -0.00025 -0.00010 -0.00291
O6 0.00824 0.01342 -0.00387
O7 -0.00184 -0.00057 0.00242
O8 0.00132 0.00615 0.00398
O9 -0.00184 0.00096 -0.00123
O10 0.00528 -0.00580 -0.00171
O11 0.00037 0.00023 -0.00003
O12 -0.00004 0.00794 0.00325
O13 0.00190 0.00037 0.00101
O14 0.00192 -0.00003 -0.00089
O15 -0.00603 -0.00006 0.00016
O16 0.00106 0.00100 -0.00004
O17 -0.00977 -0.00147 0.00275
O18 0.00746 -0.00268 0.00165
O19 -0.00536 -0.00587 -0.00708
O20 0.00777 -0.00204 0.00287
O21 -0.00007 0.00343 -0.00102
O22 0.00090 -0.01073 -0.00185
O23 -0.00050 -0.00146 0.00109
O24 0.00089 -0.00531 0.00127
O25 0.00137 0.00093 0.00057
O26 0.00127 0.00464 0.00034
O27 -0.00114 -0.00481 0.00045
O28 -0.00277 0.00736 0.00057
O29 -0.00008 -0.00757 -0.00872
O30 0.00084 0.00133 -0.00084
O31 -0.00040 0.00092 -0.00012
O32 -0.00031 -0.00860 0.00761
Se1 0.00023 0.00350 0.00839
Se2 0.00007 0.00077 0.00028
Se3 -0.01248 0.00406 -0.01826
Se4 -0.00724 -0.00251 0.00052
Se5 0.01146 0.01153 0.01239
Se6 -0.00778 0.00055 0.00055
Se7 0.01556 0.00734 -0.01144
Se8 -0.00108 0.00471 0.00332
Ba1 -0.00055 0.00701 0.00007
Ba2 0.00103 -0.00346 -0.00159
Ba3 -0.00126 -0.00797 0.00026
Ba4 0.00100 0.00431 0.00025
Ba5 -0.00196 0.00447 -0.00192
Ba6 0.00144 -0.00742 0.00314
Ba7 0.00016 0.02105 0.00029
Ba8 -0.00049 -0.00064 -0.00090
Ba9 -0.00897 -0.07571 -0.00111
Ba10 -0.00073 0.00204 0.00090
Eu1 0.01555 0.00823 -0.01470
Eu2 -0.01669 0.00602 0.01512
Eu3 -0.01185 0.00661 -0.00935
Eu4 0.01484 0.00434 0.01255

Ba9 moved by 0.00000 -0.01500 0.00000
O1 -0.00201 -0.01116 -0.00066
O2 0.00030 0.00556 0.00017
O3 0.00071 -0.01332 -0.00155
O4 0.00145 0.00592 0.00030
O5 0.00035 -0.00092 -0.00084
O6 -0.00303 -0.01097 0.00489
O7 -0.00112 -0.00042 0.00000
O8 -0.00197 -0.00566 -0.00149
O9 -0.00262 0.00046 0.00036
O10 -0.00535 0.00488 0.00539
O11 -0.00018 0.00070 -0.00234
O12 0.00358 -0.00979 -0.00553
O13 -0.00547 0.00019 0.00089
O14 0.00163 0.00060 -0.00101
O15 0.00353 0.00141 -0.00011
O16 0.00138 0.00034 0.00000
O17 -0.00483 -0.00367 -0.00661
O18 0.00711 -0.00230 0.00231
O19 -0.00997 0.00157 0.00237
O20 0.00764 -0.00228 0.00177
O21 -0.00044 0.00172 -0.00095
O22 0.00035 0.00542 0.00010
O23 -0.00076 -0.00385 0.00064
O24 -0.00036 0.01043 0.00068
O25 0.00152 0.00272 0.00011
O26 0.00078 -0.01203 -0.00125
O27 -0.00095 -0.00254 0.00042
O28 -0.00019 -0.00366 -0.00117
O29 0.00006 0.00791 0.01050
O30 0.00089 -0.00125 0.00122
O31 0.00043 -0.00037 -0.00160
O32 -0.00139 0.00876 -0.00789
Se1 0.01512 -0.00411 -0.01013
Se2 -0.00017 0.00314 0.00133
Se3 0.01445 0.00351 0.01184
Se4 -0.00698 -0.00118 0.00021
Se5 -0.01119 -0.00755 -0.01389
Se6 -0.00769 -0.00104 0.00130
Se7 -0.00144 -0.01101 0.01080
Se8 -0.00076 0.00279 0.00324
Ba1 -0.00146 -0.00544 0.00002
Ba2 0.00098 0.00501 0.00163
Ba3 -0.00076 0.00839 -0.00054
Ba4 0.00107 -0.00388 -0.00003
Ba5 0.00025 -0.00584 -0.00090
Ba6 0.00026 0.00601 -0.00036
Ba7 0.00081 -0.01880 0.00076
Ba8 -0.00049 0.00292 -0.00016
Ba9 0.00958 0.07746 -0.00091
Ba10 -0.00091 -0.00074 0.00081
Eu1 -0.01253 -0.00750 0.01156
Eu2 0.01397 -0.00507 -0.01232
Eu3 0.01181 -0.00697 0.00975
Eu4 -0.01503 -0.00443 -0.01312

Ba9 moved by -0.00467 0.00000 0.01425
O1 -0.00221 -0.00016 0.01132
O2 0.00232 -0.00090 0.00257
O3 0.00025 -0.00079 0.00447
O4 -0.00048 -0.00028 0.00252
O5 -0.00066 -0.00156 -0.00628
O6 0.00097 0.00016 0.00994
O7 -0.00116 0.00060 -0.00356
O8 -0.00073 0.00060 0.01142
O9 -0.00198 0.00011 -0.00486
O10 0.00077 -0.00403 0.01252
O11 -0.00058 0.00066 -0.00502
O12 -0.00078 0.00199 0.01077
O13 -0.00204 0.00165 0.00293
O14 0.00311 0.00100 -0.00349
O15 0.00016 0.00014 0.00152
O16 0.00271 -0.00009 -0.00266
O17 -0.00241 0.00323 -0.00523
O18 0.00507 -0.00266 -0.00062
O19 -0.00881 -0.00770 -0.00488
O20 0.00503 -0.00121 -0.00072
O21 -0.00198 0.00239 -0.00380
O22 0.00041 -0.00204 0.00092
O23 0.00100 -0.00141 -0.00289
O24 0.00048 0.00706 0.00226
O25 0.00050 0.00192 -0.00140
O26 -0.00105 0.00036 0.00281
O27 -0.00013 -0.00255 -0.00176
O28 -0.00230 -0.00528 0.00396
O29 -0.00407 -0.00958 0.00059
O30 0.00443 -0.00007 0.00331
O31 0.00319 0.00055 0.00133
O32 -0.00413 0.00911 -0.00123
Se1 0.00197 0.01610 -0.00169
Se2 -0.00121 0.00078 0.00516
Se3 0.00710 -0.00773 -0.00674
Se4 -0.00479 -0.00157 0.00424
Se5 0.00091 0.00420 -0.00451
Se6 -0.00517 -0.00021 0.00550
Se7 -0.00809 -0.01556 0.00250
Se8 -0.00184 0.00247 0.00780
Ba1 -0.00332 0.00024 -0.00558
Ba2 0.00399 -0.00015 0.02021
Ba3 -0.00857 0.00073 -0.01057
Ba4 0.00155 0.00036 0.00366
Ba5 0.00146 -0.00162 0.00341
Ba6 0.00495 0.00152 0.02123
Ba7 0.00286 0.00107 -0.00825
Ba8 -0.00232 0.00134 0.00397
Ba9 0.02714 0.00357 -0.07671
Ba10 -0.00125 0.00064 0.00292
Eu1 -0.01125 -0.01921 0.00127
Eu2 -0.01672 0.02204 0.00519
Eu3 0.00749 -0.00833 -0.00433
Eu4 0.01020 0.00820 -0.00545

Ba9 moved by 0.00467 0.00000 -0.01425
O1 -0.00030 0.00045 -0.01198
O2 -0.00170 -0.00102 -0.00232
O3 0.00005 -0.00111 -0.00586
O4 0.00263 0.00053 -0.00221
O5 0.00077 0.00058 0.00253
O6 0.00353 0.00130 -0.00903
O7 -0.00181 -0.00161 0.00598
O8 0.00042 0.00020 -0.00894
O9 -0.00249 0.00135 0.00398
O10 -0.00091 0.00304 -0.00870
O11 0.00077 0.00025 0.00261
O12 0.00379 -0.00305 -0.01311
O13 -0.00143 -0.00109 -0.00104
O14 0.00043 -0.00046 0.00161
O15 -0.00254 0.00121 -0.00147
O16 -0.00026 0.00146 0.00264
O17 -0.01220 -0.00832 0.00152
O18 0.00950 -0.00234 0.00458
O19 -0.00660 0.00333 0.00026
O20 0.01036 -0.00309 0.00537
O21 0.00146 0.00273 0.00183
O22 0.00084 -0.00322 -0.00263
O23 -0.00226 -0.00387 0.00463
O24 0.00005 -0.00191 -0.00027
O25 0.00239 0.00174 0.00208
O26 0.00324 -0.00776 -0.00355
O27 -0.00196 -0.00482 0.00263
O28 -0.00111 0.00904 -0.00413
O29 0.00406 0.01007 0.00092
O30 -0.00272 0.00019 -0.00292
O31 -0.00317 -0.00003 -0.00303
O32 0.00242 -0.00903 0.00073
Se1 0.01340 -0.01639 -0.00018
Se2 0.00112 0.00309 -0.00357
Se3 -0.00533 0.01525 0.00005
Se4 -0.00943 -0.00208 -0.00351
Se5 -0.00090 -0.00037 0.00275
Se6 -0.01030 -0.00029 -0.00367
Se7 0.02211 0.01169 -0.00326
Se8 0.00002 0.00505 -0.00126
Ba1 0.00128 0.00132 0.00571
Ba2 -0.00207 0.00173 -0.02063
Ba3 0.00649 -0.00030 0.01033
Ba4 0.00051 0.00008 -0.00341
Ba5 -0.00314 0.00023 -0.00628
Ba6 -0.00314 -0.00286 -0.01817
Ba7 -0.00185 0.00122 0.00936
Ba8 0.00138 0.00095 -0.00505
Ba9 -0.02563 -0.00201 0.07559
Ba10 -0.00036 0.00067 -0.00119
Eu1 0.01422 0.02029 -0.00415
Eu2 0.01401 -0.02153 -0.00218
Eu3 -0.00739 0.00802 0.00490
Eu4 -0.01025 -0.00838 0.00511

Eu1 moved by 0.01500 0.00000 0.00000
O1 -0.01272 -0.00051 0.00004
O2 0.02061 -0.00059 0.00025
O3 0.01953 -0.00247 -0.00008
O4 -0.00930 -0.00089 0.00002
O5 -0.00254 0.00002 -0.00180
O6 0.01485 0.00159 -0.00234
O7 0.00983 -0.00155 0.00030
O8 -0.00264 0.00086 0.00089
O9 0.00073 -0.00009 0.00089
O10 -0.00618 -0.00114 0.00223
O11 -0.00665 -0.00007 -0.00103
O12 0.00438 -0.00045 -0.00005
O13 0.00131 0.00091 -0.00104
O14 0.00949 0.00032 -0.00679
O15 0.00767 0.00015 -0.00793
O16 0.00462 0.00088 -0.00214
O17 -0.00769 -0.00260 -0.00116
O18 0.00630 -0.00240 0.00309
O19 -0.00891 -0.00250 -0.00124
O20 0.00715 -0.00159 0.00314
O21 -0.00156 0.00251 -0.00061
O22 0.00293 -0.00062 0.00058
O23 0.00159 -0.00139 0.00165
O24 -0.00131 0.00303 0.00168
O25 -0.00062 0.00214 0.00036
O26 0.00276 -0.00453 0.00000
O27 0.00090 -0.00613 0.00162
O28 -0.00313 0.00103 -0.00059
O29 -0.00018 0.00274 0.00050
O30 0.00112 0.00289 0.00013
O31 0.03685 -0.00966 0.00338
O32 0.02663 -0.00802 0.00709
Se1 0.00891 0.00087 -0.00070
Se2 -0.00415 0.00153 0.00000
Se3 -0.00271 0.00368 -0.00423
Se4 -0.00616 -0.00180 0.00075
Se5 -0.01392 -0.00065 -0.00568
Se6 -0.00655 -0.00107 0.00093
Se7 0.00831 -0.00241 -0.00007
Se8 -0.01207 0.00586 -0.00109
Ba1 0.00456 0.01229 0.01058
Ba2 0.00836 0.01387 0.01278
Ba3 0.00468 -0.01414 0.01318
Ba4 0.00579 -0.01329 0.01277
Ba5 -0.00038 -0.00069 -0.00365
Ba6 0.00104 -0.00068 -0.00044
Ba7 0.00676 -0.01794 -0.01445
Ba8 0.00551 -0.01839 -0.01553
Ba9 0.00852 0.01461 -0.01173
Ba10 0.00774 0.01607 -0.01252
Eu1 -0.21416 0.01176 0.02006
Eu2 -0.00914 0.00812 0.00199
Eu3 0.07711 0.01126 -0.00390
Eu4 0.00612 -0.00063 -0.00008

Eu1 moved by -0.01500 0.00000 0.00000
O1 0.01054 0.00092 -0.00035
O2 -0.01990 -0.00105 0.00009
O3 -0.02026 0.00019 -0.00030
O4 0.01147 0.00101 0.00029
O5 0.00264 -0.00100 -0.00194
O6 -0.01026 -0.00010 0.00337
O7 -0.01285 0.00051 0.00209
O8 0.00245 0.00007 0.00151
O9 -0.00517 0.00154 -0.00186
O10 0.00609 0.00013 0.00139
O11 0.00683 0.00099 -0.00125
O12 -0.00144 -0.00056 -0.00227
O13 -0.00481 -0.00034 0.00291
O14 -0.00605 0.00024 0.00502
O15 -0.00999 0.00117 0.00782
O16 -0.00223 0.00047 0.00212
O17 -0.00691 -0.00239 -0.00282
O18 0.00832 -0.00260 0.00090
O19 -0.00655 -0.00181 -0.00343
O20 0.00828 -0.00273 0.00152
O21 0.00104 0.00264 -0.00134
O22 -0.00167 -0.00462 -0.00230
O23 -0.00284 -0.00391 0.00009
O24 0.00183 0.00211 0.00026
O25 0.00352 0.00150 0.00034
O26 -0.00066 -0.00282 -0.00087
O27 -0.00300 -0.00117 -0.00077
O28 0.00022 0.00264 -0.00010
O29 -0.00014 -0.00232 0.00118
O30 0.00089 -0.00266 0.00029
O31 -0.03045 0.00913 -0.00473
O32 -0.03444 0.00939 -0.00814
Se1 0.00660 -0.00137 -0.00104
Se2 0.00410 0.00234 0.00162
Se3 0.00448 0.00381 -0.00233
Se4 -0.00809 -0.00188 -0.00012
Se5 0.01380 0.00450 0.00395
Se6 -0.00894 0.00059 0.00089
Se7 0.00592 -0.00126 -0.00065
Se8 0.01044 0.00160 0.00777
Ba1 -0.00671 -0.01057 -0.01042
Ba2 -0.00620 -0.01251 -0.01296
Ba3 -0.00681 0.01434 -0.01324
Ba4 -0.00367 0.01396 -0.01271
Ba5 -0.00132 -0.00069 0.00080
Ba6 0.00066 -0.00070 0.00328
Ba7 -0.00564 0.02048 0.01574
Ba8 -0.00662 0.02041 0.01425
Ba9 -0.00674 -0.01346 0.01007
Ba10 -0.00953 -0.01458 0.01414
Eu1 0.21669 -0.01110 -0.02273
Eu2 0.00628 -0.00728 0.00096
Eu3 -0.07701 -0.01147 0.00438
Eu4 -0.00619 0.00038 -0.00039

Eu1 moved by 0.00000 0.01500 0.00000
O1 -0.00317 0.00094 0.00010
O2 0.00290 0.02423 0.00285
O3 0.00123 0.01451 0.00161
O4 -0.00113 -0.00058 0.00053
O5 0.00015 -0.00328 -0.00312
O6 0.00405 0.01067 -0.00026
O7 -0.00223 0.00932 0.00172
O8 -0.00071 -0.00240 0.00209
O9 -0.00090 -0.00608 0.00145
O10 0.00066 0.00228 0.00035
O11 0.00012 0.00327 -0.00015
O12 0.00191 -0.00726 -0.00253
O13 -0.00079 -0.00236 0.00025
O14 0.00240 0.00329 -0.00112
O15 -0.00078 0.00416 -0.00029
O16 0.00121 -0.00197 -0.00032
O17 -0.00820 -0.00392 -0.00160
O18 0.00647 -0.00106 0.00257
O19 -0.00743 -0.00112 -0.00239
O20 0.00826 -0.00319 0.00215
O21 -0.00031 0.00476 -0.00260
O22 0.00119 0.00094 -0.00317
O23 -0.00044 -0.00523 -0.00166
O24 0.00030 0.00032 -0.00082
O25 0.00068 -0.00067 0.00206
O26 0.00144 -0.00625 0.00142
O27 -0.00094 -0.00067 0.00213
O28 -0.00217 0.00423 0.00128
O29 0.00102 -0.01046 0.00135
O30 0.00284 -0.01031 0.00074
O31 -0.00347 0.02083 -0.00155
O32 -0.00622 0.02110 -0.00164
Se1 0.00779 -0.00333 0.00028
Se2 -0.00092 0.00593 0.00014
Se3 0.00014 0.00731 -0.00207
Se4 -0.00627 -0.00500 -0.00036
Se5 -0.00217 -0.00319 -0.00268
Se6 -0.00786 0.00289 0.00209
Se7 0.00790 0.00138 -0.00088
Se8 -0.00083 -0.00024 0.00381
Ba1 0.01318 0.00575 0.01288
Ba2 0.01642 0.00385 0.01366
Ba3 -0.01087 0.00513 -0.00960
Ba4 -0.00801 0.00595 -0.00929
Ba5 -0.00097 -0.00027 -0.00136
Ba6 0.00072 -0.00110 0.00146
Ba7 -0.01666 0.01069 0.01559
Ba8 -0.01721 0.01097 0.01361
Ba9 0.01746 0.00856 -0.01604
Ba10 0.01757 0.00612 -0.01618
Eu1 0.01278 -0.18302 -0.00482
Eu2 -0.00913 0.06635 -0.00184
Eu3 -0.01094 -0.00920 0.00077
Eu4 -0.00008 0.00659 -0.00058

Eu1 moved by 0.00000 -0.01500 0.00000
O1 0.00111 -0.00093 -0.00047
O2 -0.00143 -0.02084 -0.00223
O3 -0.00260 -0.02141 -0.00228
O4 0.00321 0.00107 -0.00016
O5 -0.00005 0.00229 -0.00060
O6 0.00056 -0.00920 0.00091
O7 -0.00083 -0.01032 0.00089
O8 0.00054 0.00332 0.00029
O9 -0.00356 0.00752 -0.00222
O10 -0.00075 -0.00325 0.00350
O11 0.00005 -0.00234 -0.00235
O12 0.00106 0.00626 0.00001
O13 -0.00278 0.00291 0.00163
O14 0.00109 -0.00274 -0.00081
O15 -0.00162 -0.00279 0.00037
O16 0.00125 0.00334 0.00030
O17 -0.00638 -0.00106 -0.00239
O18 0.00810 -0.00392 0.00140
O19 -0.00798 -0.00319 -0.00225
O20 0.00716 -0.00112 0.00250
O21 -0.00021 0.00032 0.00066
O22 0.00007 -0.00611 0.00139
O23 -0.00083 -0.00011 0.00345
O24 0.00020 0.00483 0.00276
O25 0.00219 0.00433 -0.00136
O26 0.00065 -0.00114 -0.00233
O27 -0.00114 -0.00657 -0.00125
O28 -0.00070 -0.00063 -0.00198
O29 -0.00093 0.01098 0.00034
O30 -0.00124 0.01044 -0.00033
O31 0.00376 -0.02028 -0.00012
O32 0.00415 -0.02096 0.00119
Se1 0.00767 0.00289 -0.00215
Se2 0.00079 -0.00203 0.00137
Se3 0.00172 0.00021 -0.00438
Se4 -0.00794 0.00138 0.00112
Se5 0.00223 0.00696 0.00091
Se6 -0.00763 -0.00339 -0.00027
Se7 0.00633 -0.00505 0.00017
Se8 -0.00095 0.00764 0.00293
Ba1 -0.01498 -0.00429 -0.01261
Ba2 -0.01462 -0.00213 -0.01392
Ba3 0.00891 -0.00452 0.00940
Ba4 0.00997 -0.00568 0.00948
Ba5 -0.00074 -0.00116 -0.00150
Ba6 0.00099 -0.00023 0.00140
Ba7 0.01738 -0.00856 -0.01436
Ba8 0.01649 -0.00855 -0.01483
Ba9 -0.01612 -0.00718 0.01453
Ba10 -0.01893 -0.00497 0.01770
Eu1 -0.00996 0.18348 0.00197
Eu2 0.00628 -0.06555 0.00480
Eu3 0.01101 0.00895 -0.00031
Eu4 -0.00001 -0.00682 0.00010

Eu1 moved by -0.00467 0.00000 0.01425
O1 0.00224 -0.00019 0.00478
O2 -0.00571 -0.00250 0.01742
O3 -0.00601 0.00143 0.01626
O4 0.00432 0.00083 0.00558
O5 0.00109 -0.00147 -0.00180
O6 -0.01518 -0.00225 0.03328
O7 -0.01374 0.00054 0.02684
O8 0.00097 0.00108 0.00137
O9 -0.00329 0.00139 0.00170
O10 0.00221 -0.00012 0.00301
O11 0.00229 0.00045 -0.00053
O12 0.00041 -0.00095 0.00080
O13 -0.00358 -0.00006 0.00148
O14 -0.01100 0.00026 -0.00293
O15 -0.01387 0.00023 -0.00270
O16 -0.00044 0.00049 0.00058
O17 -0.00723 -0.00243 -0.00388
O18 0.01053 -0.00227 -0.00278
O19 -0.00441 -0.00233 -0.00718
O20 0.00756 -0.00228 0.00041
O21 -0.00023 0.00168 -0.00250
O22 0.00151 -0.01550 -0.00709
O23 -0.00082 -0.00684 -0.00156
O24 0.00065 0.00203 -0.00080
O25 0.00187 0.00240 -0.00137
O26 0.00095 0.00053 -0.00293
O27 -0.00055 0.00886 -0.00608
O28 -0.00134 0.00279 -0.00152
O29 0.00042 -0.00086 0.00572
O30 0.00068 -0.00132 0.00495
O31 -0.01127 0.00324 0.01200
O32 -0.00662 0.00166 0.01316
Se1 0.00824 -0.00113 0.00102
Se2 0.00133 0.00236 0.00033
Se3 0.00240 0.00335 -0.00360
Se4 -0.00648 -0.00102 0.00237
Se5 0.01529 0.01433 0.03665
Se6 -0.00722 -0.00036 0.00280
Se7 0.00745 -0.00161 0.00134
Se8 0.01471 -0.00688 0.03957
Ba1 0.00673 0.00684 -0.00468
Ba2 0.00947 0.00786 -0.00394
Ba3 0.00630 -0.00530 -0.00494
Ba4 0.00791 -0.00474 -0.00486
Ba5 -0.00526 -0.00059 0.00791
Ba6 -0.00212 -0.00071 0.01000
Ba7 -0.01468 0.02000 0.00359
Ba8 -0.01490 0.02030 0.00332
Ba9 -0.01339 -0.01630 0.00134
Ba10 -0.01709 -0.01706 0.00428
Eu1 0.08892 -0.00616 -0.18026
Eu2 0.00146 0.00115 -0.00538
Eu3 -0.01930 -0.00281 -0.00570
Eu4 -0.00219 0.00007 -0.00489

Eu1 moved by 0.00467 0.00000 -0.01425
O1 -0.00437 0.00038 -0.00511
O2 0.00628 0.00019 -0.01710
O3 0.00542 -0.00287 -0.01652
O4 -0.00219 -0.00052 -0.00525
O5 -0.00100 0.00047 -0.00197
O6 0.01838 0.00343 -0.02784
O7 0.01172 -0.00165 -0.02891
O8 -0.00114 -0.00016 0.00106
O9 -0.00116 0.00006 -0.00265
O10 -0.00228 -0.00087 0.00084
O11 -0.00214 0.00047 -0.00197
O12 0.00254 -0.00004 -0.00314
O13 0.00000 0.00062 0.00043
O14 0.01469 0.00030 0.00112
O15 0.01128 0.00111 0.00265
O16 0.00292 0.00086 -0.00064
O17 -0.00733 -0.00256 -0.00008
O18 0.00399 -0.00271 0.00675
O19 -0.01093 -0.00198 0.00253
O20 0.00784 -0.00203 0.00422
O21 -0.00030 0.00347 0.00052
O22 -0.00027 0.01011 0.00526
O23 -0.00042 0.00162 0.00330
O24 -0.00012 0.00310 0.00277
O25 0.00100 0.00125 0.00204
O26 0.00112 -0.00781 0.00205
O27 -0.00151 -0.01629 0.00705
O28 -0.00154 0.00088 0.00086
O29 -0.00054 0.00133 -0.00399
O30 0.00112 0.00149 -0.00459
O31 0.01129 -0.00271 -0.01354
O32 0.00508 -0.00162 -0.01356
Se1 0.00720 0.00062 -0.00292
Se2 -0.00145 0.00150 0.00132
Se3 -0.00055 0.00413 -0.00299
Se4 -0.00771 -0.00266 -0.00158
Se5 -0.01505 -0.01036 -0.03728
Se6 -0.00824 -0.00012 -0.00094
Se7 0.00676 -0.00206 -0.00209
Se8 -0.01665 0.01443 -0.03400
Ba1 -0.00876 -0.00531 0.00462
Ba2 -0.00745 -0.00627 0.00402
Ba3 -0.00838 0.00576 0.00453
Ba4 -0.00583 0.00514 0.00525
Ba5 0.00355 -0.00077 -0.01076
Ba6 0.00383 -0.00069 -0.00714
Ba7 0.01553 -0.01751 -0.00263
Ba8 0.01407 -0.01824 -0.00430
Ba9 0.01485 0.01740 -0.00316
Ba10 0.01563 0.01856 -0.00245
Eu1 -0.08595 0.00735 0.17698
Eu2 -0.00431 -0.00037 0.00834
Eu3 0.01938 0.00256 0.00617
Eu4 0.00211 -0.00031 0.00441

Eu3 moved by 0.01500 0.00000 0.00000
O1 0.01892 -0.00255 -0.00057
O2 -0.01141 0.00056 -0.00021
O3 -0.01082 0.00062 -0.00067
O4 0.01979 -0.00050 -0.00048
O5 0.00261 -0.00062 -0.00166
O6 -0.00437 0.00081 -0.00557
O7 -0.00858 0.00028 -0.00445
O8 0.00235 0.00031 0.00147
O9 -0.00541 0.00098 -0.00228
O10 0.00992 0.00043 0.00345
O11 0.00963 0.00125 0.00056
O12 -0.00173 -0.00117 -0.00313
O13 -0.00494 -0.00023 0.00310
O14 -0.00317 0.00032 0.00371
O15 -0.00680 0.00136 0.00505
O16 -0.00237 0.00056 0.00227
O17 -0.00707 -0.00246 -0.00267
O18 0.00724 -0.00246 0.00187
O19 -0.00760 -0.00189 -0.00238
O20 0.00821 -0.00278 0.00164
O21 0.00087 0.00209 -0.00132
O22 -0.00170 -0.00179 -0.00169
O23 -0.00296 -0.00345 0.00011
O24 0.00187 0.00191 0.00034
O25 0.00351 0.00166 0.00058
O26 -0.00073 -0.00357 -0.00067
O27 -0.00305 -0.00379 0.00008
O28 0.00009 0.00332 -0.00006
O29 0.00024 -0.00274 0.00072
O30 0.00092 -0.00290 -0.00018
O31 0.03519 0.00930 -0.00397
O32 0.04170 0.00957 -0.00749
Se1 0.00801 -0.00165 -0.00051
Se2 0.00435 0.00261 0.00216
Se3 0.00489 0.00396 -0.00168
Se4 -0.00653 -0.00149 0.00060
Se5 0.00727 0.00153 0.00112
Se6 -0.00908 0.00069 0.00065
Se7 0.00584 -0.00117 -0.00088
Se8 0.00564 0.00363 0.00494
Ba1 0.00459 -0.01293 -0.01219
Ba2 0.00649 -0.01407 -0.01337
Ba3 0.00105 0.01732 -0.01523
Ba4 0.00333 0.01812 -0.01623
Ba5 -0.00027 -0.00070 -0.00019
Ba6 0.00163 -0.00070 0.00255
Ba7 0.00909 0.02055 0.01710
Ba8 0.00575 0.01856 0.01332
Ba9 0.00712 -0.01124 0.00910
Ba10 0.00878 -0.01419 0.01468
Eu1 0.07849 -0.01057 0.00342
Eu2 0.00472 0.00045 0.00124
Eu3 -0.22418 -0.01554 0.00408
Eu4 -0.00731 -0.00553 -0.00018

Eu3 moved by -0.01500 0.00000 0.00000
O1 -0.02102 0.00266 0.00010
O2 0.01201 -0.00266 0.00049
O3 0.01022 -0.00238 0.00038
O4 -0.01771 0.00103 0.00090
O5 -0.00252 -0.00037 -0.00215
O6 0.00878 0.00064 0.00629
O7 0.00565 -0.00130 0.00702
O8 -0.00254 0.00061 0.00098
O9 0.00097 0.00046 0.00143
O10 -0.01006 -0.00142 0.00030
O11 -0.00939 -0.00034 -0.00288
O12 0.00467 0.00015 0.00069
O13 0.00141 0.00080 -0.00123
O14 0.00674 0.00025 -0.00552
O15 0.00434 -0.00002 -0.00510
O16 0.00480 0.00078 -0.00228
O17 -0.00749 -0.00253 -0.00130
O18 0.00724 -0.00251 0.00208
O19 -0.00769 -0.00241 -0.00222
O20 0.00718 -0.00154 0.00301
O21 -0.00141 0.00296 -0.00067
O22 0.00296 -0.00353 -0.00008
O23 0.00170 -0.00185 0.00167
O24 -0.00135 0.00324 0.00162
O25 -0.00061 0.00200 0.00010
O26 0.00284 -0.00379 -0.00021
O27 0.00094 -0.00358 0.00082
O28 -0.00298 0.00023 -0.00059
O29 -0.00005 0.00318 0.00098
O30 0.00059 0.00308 0.00058
O31 -0.04166 -0.01010 0.00264
O32 -0.03687 -0.00835 0.00635
Se1 0.00740 0.00122 -0.00161
Se2 -0.00444 0.00128 -0.00058
Se3 -0.00306 0.00357 -0.00483
Se4 -0.00763 -0.00213 0.00033
Se5 -0.00718 0.00240 -0.00262
Se6 -0.00638 -0.00116 0.00122
Se7 0.00837 -0.00249 0.00014
Se8 -0.00746 0.00391 0.00149
Ba1 -0.00641 0.01464 0.01235
Ba2 -0.00468 0.01545 0.01321
Ba3 -0.00295 -0.01711 0.01516
Ba4 -0.00142 -0.01745 0.01630
Ba5 -0.00144 -0.00071 -0.00267
Ba6 0.00008 -0.00066 0.00029
Ba7 -0.00823 -0.01799 -0.01579
Ba8 -0.00662 -0.01654 -0.01461
Ba9 -0.00567 0.01242 -0.01075
Ba10 -0.01023 0.01568 -0.01307
Eu1 -0.07563 0.01137 -0.00637
Eu2 -0.00759 0.00038 0.00173
Eu3 0.22427 0.01536 -0.00318
Eu4 0.00722 0.00528 -0.00029

Eu3 moved by 0.00000 0.01500 0.00000
O1 -0.00333 0.03337 -0.00107
O2 0.00246 -0.00019 0.00044
O3 0.00202 -0.00140 0.00013
O4 -0.00104 0.02231 -0.00068
O5 -0.00011 -0.00672 -0.00505
O6 0.00236 0.00387 0.00117
O7 -0.00193 0.00260 -0.00048
O8 -0.00058 -0.00583 0.00395
O9 -0.00150 -0.00247 0.00035
O10 0.00069 0.00903 0.00500
O11 -0.00066 0.00945 -0.00303
O12 0.00161 -0.00375 -0.00163
O13 -0.00100 -0.00333 0.00051
O14 0.00217 0.00363 -0.00127
O15 -0.00147 0.00402 0.00072
O16 0.00115 -0.00284 -0.00016
O17 -0.00801 -0.00374 -0.00138
O18 0.00713 -0.00140 0.00290
O19 -0.00816 -0.00128 -0.00301
O20 0.00816 -0.00317 0.00204
O21 -0.00019 0.00662 -0.00189
O22 0.00039 -0.00072 -0.00235
O23 -0.00068 -0.00450 -0.00091
O24 0.00039 -0.00049 -0.00041
O25 0.00125 -0.00148 0.00217
O26 0.00170 -0.00558 0.00143
O27 -0.00030 -0.00173 0.00198
O28 -0.00153 0.00687 0.00136
O29 -0.00223 -0.01046 0.00075
O30 -0.00025 -0.01083 0.00010
O31 0.00593 0.02089 -0.00163
O32 0.00428 0.02038 -0.00174
Se1 0.00795 -0.00448 0.00302
Se2 -0.00028 0.00458 -0.00006
Se3 0.00002 0.00646 -0.00283
Se4 -0.00655 -0.00495 -0.00268
Se5 0.00039 -0.00080 -0.00212
Se6 -0.00791 0.00345 0.00256
Se7 0.00754 0.00159 -0.00181
Se8 -0.00159 0.00093 0.00420
Ba1 -0.01669 0.00713 0.01530
Ba2 -0.01540 0.00615 0.01706
Ba3 0.01189 0.00901 -0.01620
Ba4 0.01453 0.00925 -0.01550
Ba5 -0.00093 0.00009 -0.00164
Ba6 0.00078 -0.00144 0.00117
Ba7 0.01714 0.00971 0.01383
Ba8 0.01376 0.00981 0.01208
Ba9 -0.01568 0.00748 -0.01482
Ba10 -0.01952 0.00495 -0.01404
Eu1 0.01279 -0.00865 -0.00058
Eu2 -0.00092 0.00711 0.00144
Eu3 -0.01541 -0.20436 0.00243
Eu4 0.00536 0.06594 0.00085

Eu3 moved by 0.00000 -0.01500 0.00000
O1 0.00199 -0.03932 0.00073
O2 -0.00176 -0.00148 -0.00013
O3 -0.00272 -0.00078 -0.00045
O4 0.00253 -0.01705 0.00098
O5 0.00021 0.00573 0.00145
O6 0.00209 -0.00244 -0.00021
O7 -0.00102 -0.00360 0.00280
O8 0.00040 0.00676 -0.00170
O9 -0.00295 0.00391 -0.00122
O10 -0.00085 -0.01008 -0.00137
O11 0.00087 -0.00855 0.00075
O12 0.00134 0.00276 -0.00080
O13 -0.00254 0.00388 0.00136
O14 0.00138 -0.00308 -0.00063
O15 -0.00098 -0.00265 -0.00068
O16 0.00129 0.00421 0.00015
O17 -0.00659 -0.00124 -0.00261
O18 0.00738 -0.00356 0.00104
O19 -0.00719 -0.00303 -0.00159
O20 0.00727 -0.00116 0.00263
O21 -0.00033 -0.00159 -0.00007
O22 0.00087 -0.00452 0.00059
O23 -0.00059 -0.00081 0.00268
O24 0.00011 0.00568 0.00235
O25 0.00164 0.00518 -0.00146
O26 0.00038 -0.00179 -0.00233
O27 -0.00179 -0.00556 -0.00109
O28 -0.00135 -0.00333 -0.00207
O29 0.00200 0.01097 0.00097
O30 0.00216 0.01096 0.00028
O31 -0.00616 -0.02042 -0.00009
O32 -0.00578 -0.02029 0.00134
Se1 0.00749 0.00408 -0.00506
Se2 0.00019 -0.00069 0.00165
Se3 0.00180 0.00105 -0.00369
Se4 -0.00762 0.00136 0.00360
Se5 -0.00030 0.00464 0.00049
Se6 -0.00759 -0.00395 -0.00082
Se7 0.00670 -0.00528 0.00119
Se8 -0.00023 0.00652 0.00237
Ba1 0.01445 -0.00569 -0.01501
Ba2 0.01764 -0.00445 -0.01735
Ba3 -0.01415 -0.00842 0.01610
Ba4 -0.01225 -0.00900 0.01560
Ba5 -0.00078 -0.00153 -0.00122
Ba6 0.00093 0.00011 0.00169
Ba7 -0.01596 -0.00761 -0.01264
Ba8 -0.01495 -0.00738 -0.01327
Ba9 0.01757 -0.00610 0.01328
Ba10 0.01764 -0.00382 0.01558
Eu1 -0.00994 0.00949 -0.00238
Eu2 -0.00194 -0.00630 0.00151
Eu3 0.01537 0.20547 -0.00190
Eu4 -0.00543 -0.06612 -0.00133

Eu3 moved by -0.00467 0.00000 0.01425
O1 -0.00770 0.00230 0.01527
O2 0.00408 -0.00107 0.00559
O3 0.00326 -0.00202 0.00491
O4 -0.00510 -0.00133 0.01376
O5 -0.00091 -0.00109 0.00056
O6 0.00266 0.00084 0.00404
O7 -0.00047 -0.00108 0.00436
O8 -0.00107 0.00118 0.00344
O9 -0.00233 0.00129 0.00060
O10 0.00180 0.00260 0.03105
O11 0.00068 -0.00050 0.01806
O12 0.00146 -0.00048 -0.00008
O13 0.00083 0.00049 -0.00130
O14 0.00842 0.00044 -0.00465
O15 0.00572 0.00029 -0.00365
O16 0.00391 0.00058 -0.00225
O17 -0.00991 -0.00262 -0.00371
O18 -0.00528 -0.00045 -0.00708
O19 -0.02066 -0.00357 -0.01193
O20 0.00498 -0.00193 0.00053
O21 -0.00391 -0.00834 -0.00681
O22 0.00163 -0.00432 -0.00223
O23 0.00047 -0.00216 -0.00049
O24 -0.00087 -0.00163 -0.00114
O25 0.00035 0.00632 -0.00194
O26 0.00223 -0.00392 -0.00201
O27 0.00000 -0.00239 -0.00129
O28 -0.00430 0.01263 -0.00614
O29 -0.00013 0.00151 0.00573
O30 0.00121 0.00128 0.00509
O31 -0.01164 -0.00306 0.01381
O32 -0.01733 -0.00405 0.01657
Se1 0.01540 -0.00809 0.03965
Se2 -0.00271 0.00137 0.00205
Se3 -0.00170 0.00408 -0.00218
Se4 0.00097 0.00570 0.03821
Se5 -0.00392 0.00287 0.00095
Se6 -0.00575 -0.00153 0.00150
Se7 0.00893 -0.00109 0.00013
Se8 -0.00463 0.00301 0.00519
Ba1 -0.01387 0.01696 0.00401
Ba2 -0.01185 0.01734 0.00532
Ba3 -0.01254 -0.01867 0.00646
Ba4 -0.01111 -0.01980 0.00794
Ba5 0.00206 -0.00058 0.00624
Ba6 0.00597 -0.00076 0.01030
Ba7 0.01107 0.00760 -0.00692
Ba8 0.00745 0.00577 -0.00649
Ba9 0.00857 -0.00472 -0.00544
Ba10 0.00989 -0.00690 -0.00417
Eu1 -0.02647 0.00433 -0.01022
Eu2 -0.00320 0.00073 -0.00305
Eu3 0.07309 0.00621 -0.16919
Eu4 0.00228 0.00057 -0.00698

Eu3 moved by 0.00467 0.00000 -0.01425
O1 0.00555 -0.00164 -0.01564
O2 -0.00345 -0.00080 -0.00528
O3 -0.00389 0.00004 -0.00522
O4 0.00728 0.00102 -0.01331
O5 0.00102 0.00009 -0.00438
O6 0.00180 0.00061 -0.00310
O7 -0.00250 0.00008 -0.00202
O8 0.00087 -0.00027 -0.00097
O9 -0.00214 0.00016 -0.00150
O10 -0.00152 -0.00307 -0.02308
O11 -0.00082 0.00175 -0.02432
O12 0.00151 -0.00052 -0.00231
O13 -0.00436 0.00007 0.00318
O14 -0.00496 0.00012 0.00278
O15 -0.00808 0.00106 0.00366
O16 -0.00149 0.00078 0.00223
O17 -0.00468 -0.00237 -0.00024
O18 0.01987 -0.00454 0.01106
O19 0.00525 -0.00075 0.00727
O20 0.01043 -0.00238 0.00410
O21 0.00341 0.01353 0.00493
O22 -0.00036 -0.00099 0.00050
O23 -0.00174 -0.00314 0.00222
O24 0.00138 0.00672 0.00310
O25 0.00255 -0.00272 0.00262
O26 -0.00012 -0.00343 0.00115
O27 -0.00211 -0.00496 0.00214
O28 0.00139 -0.00892 0.00537
O29 0.00013 -0.00102 -0.00405
O30 0.00047 -0.00116 -0.00468
O31 0.01133 0.00361 -0.01572
O32 0.01614 0.00426 -0.01669
Se1 0.00011 0.00764 -0.04073
Se2 0.00264 0.00252 -0.00043
Se3 0.00350 0.00343 -0.00438
Se4 -0.01524 -0.00934 -0.03822
Se5 0.00397 0.00103 -0.00258
Se6 -0.00972 0.00106 0.00038
Se7 0.00529 -0.00256 -0.00090
Se8 0.00285 0.00451 0.00139
Ba1 0.01174 -0.01522 -0.00399
Ba2 0.01394 -0.01596 -0.00532
Ba3 0.01039 0.01889 -0.00676
Ba4 0.01332 0.02050 -0.00768
Ba5 -0.00377 -0.00078 -0.00910
Ba6 -0.00426 -0.00064 -0.00745
Ba7 -0.01011 -0.00536 0.00782
Ba8 -0.00838 -0.00343 0.00558
Ba9 -0.00700 0.00606 0.00356
Ba10 -0.01150 0.00819 0.00608
Eu1 0.02938 -0.00353 0.00727
Eu2 0.00034 0.00010 0.00600
Eu3 -0.07334 -0.00749 0.16914
Eu4 -0.00235 -0.00073 0.00651
```

### The modes' shifts

Each relaxed mode's eigenvector was applied to the two cells' dynamical matrices, which gives its frequency in each to first order and keeps the modes paired. The bulk modulus from the two cells is 1.0729/0.02400 = 44.7 GPa. For the highest mode the slope is (831.96 − 828.12)/1.0729 = 3.57 cm⁻¹ per GPa, and its Grüneisen parameter, the modulus times the slope over the frequency, is 44.7 × 3.57/830.3 = 0.19. An error bar is half the difference between the slopes from squeezing and from stretching, so it holds both the noise and the curvature.

| cm⁻¹ | Symmetry | Squeezed | Stretched | Slope (cm⁻¹ per GPa) | Grüneisen parameter | Kinetic energy and motion |
| --- | --- | --- | --- | --- | --- | --- |
| 36.33 | A | 36.99 | 36.44 | 0.51 ± 0.72 | 0.63 | Ba 53%, O 32% |
| 47.28 | B | 48.41 | 46.52 | 1.77 ± 0.32 | 1.67 | Ba 48%, O 24%, Eu 19% |
| 50.81 | A | 51.80 | 49.98 | 1.69 ± 0.13 | 1.49 | Ba 51%, Se 28%, O 19% |
| 54.11 | B | 54.99 | 53.36 | 1.52 ± 0.08 | 1.25 | Ba 64%, Se 21% |
| 56.29 | A | 57.51 | 55.22 | 2.14 ± 0.11 | 1.70 | Ba 65%, O 16% |
| 58.06 | B | 59.15 | 57.17 | 1.84 ± 0.17 | 1.42 | Ba 72% |
| 58.27 | A | 60.06 | 56.77 | 3.06 ± 0.22 | 2.35 | Ba 55%, Se 18%, O 18% |
| 60.66 | B | 61.37 | 60.19 | 1.09 ± 0.22 | 0.81 | Ba 57%, O 28% |
| 64.82 | A | 66.46 | 63.35 | 2.89 ± 0.11 | 1.99 | Ba 81% |
| 65.94 | A | 67.86 | 64.25 | 3.36 ± 0.17 | 2.28 | Ba 76% |
| 66.97 | A | 68.20 | 65.89 | 2.16 ± 0.10 | 1.44 | Ba 78% |
| 67.96 | B | 69.53 | 66.59 | 2.74 ± 0.14 | 1.80 | Ba 79% |
| 69.04 | B | 70.41 | 67.80 | 2.43 ± 0.09 | 1.57 | Ba 79% |
| 73.31 | A | 74.27 | 72.49 | 1.66 ± 0.10 | 1.01 | Ba 72% |
| 74.37 | A | 74.99 | 73.89 | 1.02 ± 0.12 | 0.61 | Ba 61%, O 16% |
| 74.94 | B | 76.32 | 73.72 | 2.42 ± 0.11 | 1.44 | Ba 73% |
| 78.17 | A | 79.11 | 77.40 | 1.59 ± 0.15 | 0.91 | Ba 66%, O 20% |
| 78.39 | B | 79.55 | 77.31 | 2.08 ± 0.04 | 1.19 | Ba 64%, Eu 16% |
| 80.18 | B | 81.16 | 79.33 | 1.71 ± 0.09 | 0.95 | Ba 70% |
| 82.46 | A | 83.43 | 81.55 | 1.75 ± 0.04 | 0.95 | Ba 56%, Se 21%, O 17% |
| 82.87 | B | 84.02 | 81.90 | 1.98 ± 0.15 | 1.07 | Ba 61%, O 16%, Se 15% |
| 83.40 | A | 84.83 | 82.20 | 2.46 ± 0.18 | 1.32 | O 34%, Ba 28%, Se 20% |
| 85.43 | B | 86.84 | 84.15 | 2.50 ± 0.08 | 1.31 | Ba 34%, Se 30%, O 20% |
| 87.49 | A | 88.80 | 86.27 | 2.36 ± 0.04 | 1.20 | Ba 48%, Se 21%, O 18% |
| 88.20 | B | 89.03 | 87.45 | 1.47 ± 0.05 | 0.75 | Ba 63%, Se 17% |
| 90.93 | B | 91.85 | 90.17 | 1.56 ± 0.11 | 0.77 | O 40%, Se 35%, Ba 21%; shifts SeO₃ groups |
| 91.21 | A | 92.47 | 90.01 | 2.30 ± 0.02 | 1.13 | Ba 66%, O 19% |
| 93.11 | A | 94.21 | 92.16 | 1.91 ± 0.10 | 0.92 | Ba 60%, O 21% |
| 95.84 | B | 97.35 | 94.47 | 2.68 ± 0.09 | 1.25 | Se 35%, Ba 32%, O 28%; shifts SeO₃ groups |
| 97.46 | A | 99.84 | 95.32 | 4.21 ± 0.15 | 1.93 | O 33%, Ba 24%, Se 22% |
| 98.67 | B | 100.40 | 97.03 | 3.14 ± 0.04 | 1.42 | Ba 46%, Eu 22%, Se 19% |
| 99.70 | A | 101.27 | 98.20 | 2.86 ± 0.03 | 1.28 | Eu 30%, Se 27%, O 27% |
| 101.84 | B | 103.72 | 100.13 | 3.35 ± 0.10 | 1.47 | Ba 51%, O 25% |
| 103.93 | A | 105.02 | 102.94 | 1.94 ± 0.06 | 0.83 | Eu 59%, Se 16% |
| 104.83 | B | 106.65 | 103.11 | 3.30 ± 0.05 | 1.41 | Ba 50%, Se 23%, O 21% |
| 107.49 | A | 109.05 | 105.99 | 2.86 ± 0.01 | 1.19 | Ba 45%, Eu 34%, O 16% |
| 109.34 | A | 110.13 | 108.57 | 1.46 ± 0.02 | 0.60 | Eu 58%, Ba 26% |
| 109.90 | B | 111.21 | 108.73 | 2.31 ± 0.10 | 0.94 | Ba 45%, Eu 31%, O 16% |
| 111.77 | A | 113.03 | 110.56 | 2.30 ± 0.02 | 0.92 | Ba 46%, Eu 37% |
| 116.37 | A | 117.91 | 114.91 | 2.79 ± 0.02 | 1.07 | Eu 34%, Ba 26%, Se 25% |
| 117.11 | B | 118.90 | 115.51 | 3.16 ± 0.13 | 1.21 | Ba 39%, O 39%, Se 19% |
| 118.28 | B | 119.76 | 116.92 | 2.64 ± 0.08 | 1.00 | Ba 37%, O 31%, Se 30% |
| 119.02 | A | 120.77 | 117.28 | 3.25 ± 0.05 | 1.22 | Ba 44%, Se 28%, O 22% |
| 125.71 | B | 128.45 | 123.10 | 4.99 ± 0.04 | 1.77 | Ba 45%, Se 27%, O 23% |
| 126.04 | A | 127.98 | 124.31 | 3.42 ± 0.14 | 1.21 | Ba 33%, O 31%, Se 29% |
| 129.15 | A | 131.18 | 127.26 | 3.65 ± 0.07 | 1.26 | Se 42%, O 27%, Ba 27%; shifts SeO₃ groups |
| 131.62 | A | 134.22 | 129.25 | 4.63 ± 0.13 | 1.57 | O 38%, Se 33%, Ba 24%; shifts SeO₃ groups |
| 134.47 | B | 137.29 | 131.79 | 5.13 ± 0.04 | 1.70 | Se 43%, O 30%, Ba 23%; shifts SeO₃ groups |
| 136.20 | A | 137.83 | 134.85 | 2.77 ± 0.22 | 0.91 | O 51%, Se 26%, Ba 18% |
| 137.16 | B | 140.03 | 134.52 | 5.14 ± 0.12 | 1.67 | O 40%, Se 31%, Ba 27% |
| 138.81 | B | 140.84 | 137.02 | 3.56 ± 0.16 | 1.15 | Se 41%, O 35%, Ba 15%; shifts SeO₃ groups |
| 142.41 | A | 143.34 | 141.77 | 1.46 ± 0.25 | 0.46 | O 66%, Se 16% |
| 143.55 | B | 146.10 | 141.23 | 4.53 ± 0.14 | 1.41 | O 44%, Se 39% |
| 144.26 | A | 146.42 | 142.28 | 3.86 ± 0.11 | 1.20 | O 40%, Se 37%, Ba 21% |
| 145.26 | B | 146.59 | 144.14 | 2.29 ± 0.16 | 0.70 | O 51%, Eu 24% |
| 147.95 | B | 150.67 | 145.63 | 4.70 ± 0.29 | 1.42 | O 54%, Se 31% |
| 150.49 | A | 152.65 | 148.52 | 3.85 ± 0.11 | 1.14 | O 51%, Se 31%, Ba 17% |
| 151.91 | B | 154.02 | 149.97 | 3.77 ± 0.09 | 1.11 | O 50%, Se 32%, Ba 15%; shifts SeO₃ groups |
| 152.99 | A | 155.87 | 150.57 | 4.94 ± 0.33 | 1.44 | O 66%, Se 19% |
| 154.13 | A | 156.42 | 152.04 | 4.08 ± 0.12 | 1.18 | O 44%, Se 42% |
| 156.84 | B | 160.19 | 153.91 | 5.86 ± 0.30 | 1.67 | O 52%, Se 26% |
| 157.45 | B | 159.98 | 155.48 | 4.19 ± 0.46 | 1.19 | O 60%, Eu 21%, Ba 15% |
| 160.87 | A | 164.81 | 157.50 | 6.82 ± 0.42 | 1.89 | O 65%, Se 21% |
| 161.90 | B | 164.56 | 159.29 | 4.92 ± 0.04 | 1.36 | Eu 44%, O 28%, Ba 20% |
| 162.50 | A | 165.25 | 160.15 | 4.76 ± 0.28 | 1.31 | O 74% |
| 165.37 | B | 168.21 | 162.76 | 5.08 ± 0.13 | 1.37 | O 60%, Ba 23%, Se 16% |
| 166.34 | A | 169.20 | 163.83 | 5.00 ± 0.24 | 1.34 | O 56%, Se 18%, Eu 15% |
| 166.96 | B | 170.06 | 164.26 | 5.41 ± 0.28 | 1.45 | O 63% |
| 171.50 | B | 174.06 | 169.15 | 4.58 ± 0.13 | 1.19 | O 44%, Eu 41% |
| 173.25 | A | 176.90 | 170.00 | 6.43 ± 0.25 | 1.66 | O 75%; turns SeO₃ groups |
| 174.91 | B | 176.71 | 173.34 | 3.15 ± 0.16 | 0.80 | O 81%; turns SeO₃ groups |
| 179.60 | B | 182.86 | 176.61 | 5.83 ± 0.16 | 1.45 | O 50%, Eu 25%, Se 20% |
| 184.72 | B | 188.84 | 180.93 | 7.37 ± 0.17 | 1.78 | O 66%, Se 15%; turns SeO₃ groups |
| 184.84 | A | 186.81 | 183.07 | 3.48 ± 0.13 | 0.84 | O 74%; turns SeO₃ groups |
| 186.99 | A | 190.33 | 183.82 | 6.07 ± 0.05 | 1.45 | O 43%, Se 25%, Eu 22% |
| 189.31 | A | 191.95 | 186.78 | 4.82 ± 0.01 | 1.14 | O 70% |
| 191.78 | B | 194.35 | 189.37 | 4.64 ± 0.07 | 1.08 | Eu 44%, O 28%, Se 16% |
| 195.45 | A | 197.82 | 193.24 | 4.27 ± 0.09 | 0.98 | O 62%, Eu 24% |
| 201.13 | A | 204.76 | 197.71 | 6.57 ± 0.07 | 1.46 | O 49%, Eu 22%, Se 21% |
| 201.27 | B | 205.06 | 197.74 | 6.83 ± 0.12 | 1.52 | O 71%, Se 20%; turns SeO₃ groups |
| 202.55 | A | 205.41 | 199.91 | 5.13 ± 0.13 | 1.13 | O 80%; turns SeO₃ groups |
| 206.73 | B | 208.97 | 204.65 | 4.02 ± 0.07 | 0.87 | O 84%; turns SeO₃ groups |
| 206.88 | A | 209.12 | 204.76 | 4.06 ± 0.05 | 0.88 | O 74%, Eu 20% |
| 212.22 | B | 213.19 | 210.99 | 2.05 ± 0.29 | 0.43 | O 84% |
| 215.08 | B | 216.07 | 214.14 | 1.79 ± 0.02 | 0.37 | O 80% |
| 216.92 | B | 218.69 | 215.27 | 3.18 ± 0.05 | 0.66 | O 88% |
| 219.82 | A | 221.61 | 218.31 | 3.08 ± 0.22 | 0.63 | O 85% |
| 222.04 | B | 224.24 | 219.79 | 4.15 ± 0.13 | 0.84 | O 83% |
| 226.35 | A | 228.50 | 224.37 | 3.84 ± 0.10 | 0.76 | O 87%; turns SeO₃ groups |
| 227.64 | B | 228.87 | 226.49 | 2.22 ± 0.05 | 0.44 | O 89% |
| 233.11 | A | 234.31 | 231.66 | 2.47 ± 0.28 | 0.47 | O 92% |
| 234.01 | A | 234.16 | 233.88 | 0.26 ± 0.02 | 0.05 | O 85% |
| 234.37 | B | 235.99 | 232.03 | 3.69 ± 0.75 | 0.70 | O 89% |
| 237.28 | B | 239.36 | 235.14 | 3.94 ± 0.13 | 0.74 | O 70%, Se 20% |
| 237.98 | A | 239.78 | 235.63 | 3.87 ± 0.58 | 0.73 | O 82% |
| 244.84 | A | 247.93 | 242.02 | 5.50 ± 0.16 | 1.01 | O 79%; turns SeO₃ groups |
| 251.32 | B | 252.25 | 250.25 | 1.87 ± 0.16 | 0.33 | O 81%, Se 15% |
| 253.43 | A | 254.83 | 252.09 | 2.56 ± 0.01 | 0.45 | O 82% |
| 271.35 | A | 272.00 | 270.87 | 1.06 ± 0.15 | 0.17 | O 90% |
| 285.87 | B | 286.75 | 285.01 | 1.62 ± 0.01 | 0.25 | O 81% |
| 300.26 | B | 301.50 | 299.04 | 2.29 ± 0.03 | 0.34 | O 80% |
| 321.79 | B | 321.98 | 321.55 | 0.39 ± 0.05 | 0.05 | O 87% |
| 341.27 | A | 343.89 | 338.80 | 4.75 ± 0.06 | 0.62 | O 97% |
| 344.04 | A | 348.79 | 339.31 | 8.84 ± 0.14 | 1.15 | O 95%; stretches Eu–O |
| 353.68 | B | 357.81 | 349.37 | 7.87 ± 0.30 | 0.99 | O 94%; stretches Eu–O |
| 355.00 | B | 359.02 | 350.82 | 7.65 ± 0.30 | 0.96 | O 93%; stretches Eu–O |
| 355.36 | A | 357.93 | 352.91 | 4.68 ± 0.05 | 0.59 | O 89%; bends SeO₃ groups |
| 359.17 | A | 362.50 | 355.93 | 6.13 ± 0.03 | 0.76 | O 90%; bends SeO₃ groups |
| 362.04 | B | 364.26 | 359.96 | 4.01 ± 0.06 | 0.50 | O 90%; bends SeO₃ groups |
| 369.42 | A | 373.33 | 365.57 | 7.23 ± 0.08 | 0.88 | O 93%; stretches Eu–O |
| 378.21 | A | 380.23 | 376.22 | 3.74 ± 0.05 | 0.44 | O 91%; bends SeO₃ groups |
| 378.23 | B | 378.84 | 377.67 | 1.09 ± 0.03 | 0.13 | O 88%; bends SeO₃ groups |
| 379.20 | B | 380.72 | 377.67 | 2.84 ± 0.06 | 0.34 | O 93%; bends SeO₃ groups |
| 380.97 | A | 383.51 | 378.51 | 4.66 ± 0.01 | 0.55 | O 91%; bends SeO₃ groups |
| 383.35 | A | 384.33 | 382.45 | 1.75 ± 0.05 | 0.20 | O 91%; bends SeO₃ groups |
| 384.43 | A | 386.44 | 382.45 | 3.72 ± 0.05 | 0.43 | O 92%; bends SeO₃ groups |
| 386.59 | B | 387.82 | 385.40 | 2.26 ± 0.01 | 0.26 | O 91%; bends SeO₃ groups |
| 388.49 | B | 390.12 | 386.96 | 2.95 ± 0.05 | 0.34 | O 88%; bends SeO₃ groups |
| 388.88 | A | 391.05 | 386.74 | 4.02 ± 0.05 | 0.46 | O 93%; bends SeO₃ groups |
| 390.10 | B | 390.98 | 389.28 | 1.58 ± 0.03 | 0.18 | O 92%; bends SeO₃ groups |
| 395.10 | A | 400.31 | 389.88 | 9.72 ± 0.18 | 1.10 | O 95%; stretches Eu–O |
| 396.31 | B | 399.54 | 393.11 | 6.00 ± 0.09 | 0.68 | O 90%; bends SeO₃ groups |
| 398.83 | A | 400.66 | 397.00 | 3.41 ± 0.05 | 0.38 | O 92%; bends SeO₃ groups |
| 401.87 | B | 407.40 | 396.30 | 10.34 ± 0.23 | 1.15 | O 94%; stretches Eu–O |
| 428.70 | A | 429.61 | 427.80 | 1.70 ± 0.03 | 0.18 | O 79%, Se 21%; bends SeO₃ groups |
| 431.60 | B | 432.64 | 430.58 | 1.92 ± 0.02 | 0.20 | O 77%, Se 22%; bends SeO₃ groups |
| 432.86 | A | 434.06 | 431.70 | 2.20 ± 0.01 | 0.23 | O 78%, Se 22%; bends SeO₃ groups |
| 440.18 | B | 441.61 | 438.76 | 2.66 ± 0.05 | 0.27 | O 82%, Se 18%; bends SeO₃ groups |
| 441.77 | B | 442.87 | 440.68 | 2.04 ± 0.02 | 0.21 | O 80%, Se 19%; bends SeO₃ groups |
| 442.70 | A | 443.84 | 441.48 | 2.19 ± 0.12 | 0.22 | O 81%, Se 19%; bends SeO₃ groups |
| 448.47 | B | 449.80 | 447.12 | 2.50 ± 0.06 | 0.25 | O 83%, Se 17%; bends SeO₃ groups |
| 449.34 | A | 450.65 | 447.99 | 2.48 ± 0.09 | 0.25 | O 82%, Se 17%; bends SeO₃ groups |
| 518.20 | B | 524.52 | 511.92 | 11.74 ± 0.18 | 1.01 | O 98%; stretches Eu–O |
| 551.15 | A | 557.01 | 545.18 | 11.03 ± 0.31 | 0.89 | O 98%; stretches Eu–O |
| 580.83 | B | 587.00 | 574.51 | 11.64 ± 0.35 | 0.90 | O 98%; stretches Eu–O |
| 682.25 | A | 685.05 | 678.84 | 5.79 ± 0.68 | 0.38 | O 83%, Se 17%; stretches Se–O out of phase |
| 684.34 | B | 686.84 | 681.18 | 5.28 ± 0.72 | 0.34 | O 83%, Se 17%; stretches Se–O out of phase |
| 693.79 | B | 695.94 | 691.41 | 4.23 ± 0.30 | 0.27 | O 83%, Se 17%; stretches Se–O out of phase |
| 695.95 | A | 698.82 | 692.85 | 5.56 ± 0.31 | 0.36 | O 83%, Se 17%; stretches Se–O out of phase |
| 709.54 | A | 711.98 | 706.70 | 4.92 ± 0.46 | 0.31 | O 84%, Se 16%; stretches Se–O out of phase |
| 716.78 | B | 718.75 | 714.14 | 4.30 ± 0.70 | 0.27 | O 85%; stretches Se–O out of phase |
| 721.46 | B | 724.72 | 717.70 | 6.54 ± 0.58 | 0.41 | O 85%; stretches Se–O out of phase |
| 723.37 | B | 724.27 | 721.79 | 2.31 ± 0.67 | 0.14 | O 83%, Se 17%; stretches Se–O out of phase |
| 727.83 | A | 728.86 | 726.33 | 2.36 ± 0.47 | 0.14 | O 83%, Se 17%; stretches Se–O out of phase |
| 734.44 | A | 734.25 | 733.69 | 0.53 ± 0.89 | 0.03 | O 82%, Se 17%; stretches Se–O out of phase |
| 740.81 | B | 742.52 | 738.77 | 3.50 ± 0.37 | 0.21 | O 83%, Se 17%; stretches Se–O |
| 741.68 | B | 742.52 | 740.13 | 2.23 ± 0.71 | 0.13 | O 83%, Se 17%; stretches Se–O out of phase |
| 746.28 | A | 747.43 | 744.38 | 2.84 ± 0.74 | 0.17 | O 84%, Se 16%; stretches Se–O out of phase |
| 750.39 | A | 752.80 | 747.70 | 4.75 ± 0.35 | 0.28 | O 84%, Se 16%; stretches Se–O out of phase |
| 755.97 | A | 757.91 | 753.67 | 3.95 ± 0.41 | 0.23 | O 81%, Se 19%; stretches Se–O out of phase |
| 769.34 | B | 771.02 | 767.24 | 3.52 ± 0.45 | 0.20 | O 81%, Se 19%; stretches Se–O out of phase |
| 795.78 | B | 796.47 | 794.47 | 1.87 ± 0.61 | 0.10 | O 89%; stretches Se–O symmetrically |
| 807.04 | A | 808.57 | 804.93 | 3.39 ± 0.62 | 0.19 | O 90%; stretches Se–O symmetrically |
| 812.26 | A | 813.87 | 810.29 | 3.33 ± 0.40 | 0.18 | O 89%; stretches Se–O symmetrically |
| 819.96 | B | 822.24 | 817.40 | 4.51 ± 0.34 | 0.25 | O 89%; stretches Se–O symmetrically |
| 825.34 | B | 827.10 | 823.12 | 3.71 ± 0.49 | 0.20 | O 88%; stretches Se–O |
| 827.08 | B | 829.27 | 824.48 | 4.46 ± 0.46 | 0.24 | O 88%; stretches Se–O |
| 827.40 | A | 829.56 | 824.86 | 4.38 ± 0.45 | 0.24 | O 89%; stretches Se–O symmetrically |
| 830.28 | A | 831.96 | 828.12 | 3.57 ± 0.52 | 0.19 | O 87%; stretches Se–O |

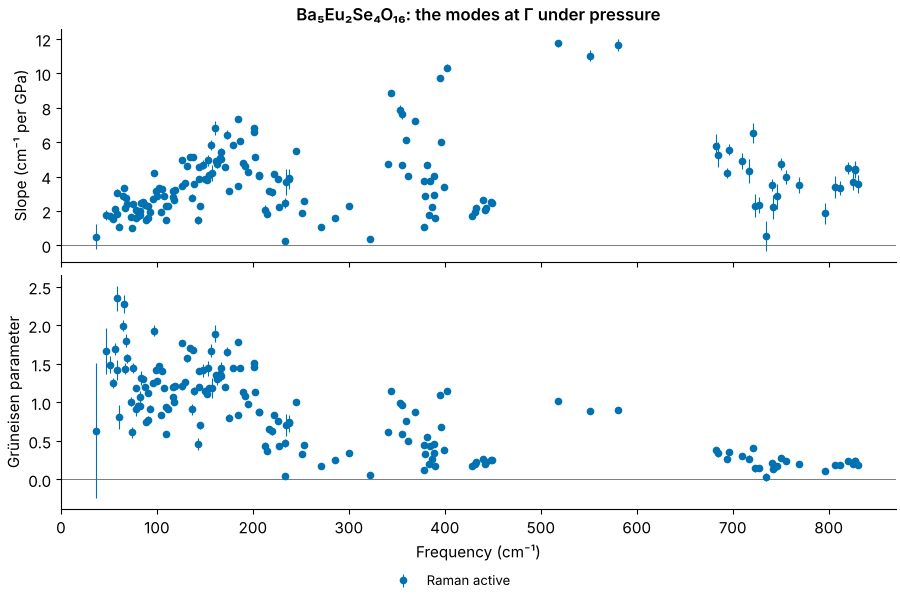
The slope with pressure (top) and the Grüneisen parameter (bottom) of each mode at Γ of polymorph S1 of Ba5Eu2Se4O16. An error bar is half the difference between the slopes from squeezing and from stretching.

The error bars are numerical, and rounded up. They leave out the functional's own error, which is usually the larger, and all effects of temperature.

```
Our DFT code, r²SCAN+rVV10+U with spin, the forces in the squeezed cell: 54 atoms (P2_1 at rest), 4×3×3 k-points, 500 eV, 35 s (median of 163 runs) on one NVIDIA GB200 GPU
Our DFT code, r²SCAN+rVV10+U with spin, the forces in the stretched cell: 54 atoms (P2_1 at rest), 4×3×3 k-points, 500 eV, 37 s (median of 163 runs) on one NVIDIA GB200 GPU
```

## Thermal expansion and heat capacity of polymorph S1

The phonons here are calculated in the learned interatomic potential that was used for the structure search.

A harmonic crystal doesn't expand. A real one does because its frequencies change with strain, so that straining it can lower the phonons' free energy at the cost of some elastic energy. Two routes are taken. The first expands to first order about the static structure, which gives every direction. The second finds the least of the free energy over several volumes, which also gives the bulk modulus against temperature, but it keeps the static shape of the cell at each volume. Neither includes the change of frequency that the phonons' own amplitudes bring.

### Polymorph S1

The structure (P2_1, 54 atoms) was taken from DFT and relaxed again in the learned potential, since phonons need a structure at rest in the forces that are used. Its volume went from 17.605 to 17.483 Å³ per atom, a change of −0.7%, and the furthest that an atom moved within the cell was 0.063 Å. The conventional cell is then a = 8.884, b = 9.113 and c = 12.282 Å, with α = 90.0°, β = 108.3° and γ = 90.0°.

The force constants come from moving each of the 54 atoms of the primitive cell by ±0.02 Å along three axes, in a supercell of 2268 atoms whose shortest repeat is 36.7 Å. On a mesh of 8×8×6 wave vectors, which avoids Γ, the frequencies reach 25.72 THz and average 8.88 THz. The lowest is 0.22 THz, so none is imaginary.

The mesh's modes are spread as follows, per atom of the crystal. Each mode is divided among the elements by their shares of its kinetic energy.

| Frequency (THz) | All | O | Se | Ba | Eu |
| --- | --- | --- | --- | --- | --- |
| 0.00 to 0.86 | 0.0121 | 0.0019 | 0.0024 | 0.0055 | 0.0023 |
| 0.86 to 1.71 | 0.1299 | 0.0231 | 0.0203 | 0.0750 | 0.0116 |
| 1.71 to 2.57 | 0.3063 | 0.0463 | 0.0348 | 0.2013 | 0.0239 |
| 2.57 to 3.43 | 0.2932 | 0.0631 | 0.0618 | 0.1255 | 0.0428 |
| 3.43 to 4.29 | 0.2653 | 0.0831 | 0.0799 | 0.0658 | 0.0365 |
| 4.29 to 5.14 | 0.3092 | 0.1575 | 0.0591 | 0.0534 | 0.0393 |
| 5.14 to 6.00 | 0.1852 | 0.1173 | 0.0259 | 0.0132 | 0.0288 |
| 6.00 to 6.86 | 0.1881 | 0.1475 | 0.0135 | 0.0084 | 0.0186 |
| 6.86 to 7.72 | 0.1334 | 0.1085 | 0.0147 | 0.0032 | 0.0070 |
| 7.72 to 8.57 | 0.0612 | 0.0521 | 0.0051 | 0.0011 | 0.0030 |
| 8.57 to 9.43 | 0.0410 | 0.0352 | 0.0016 | 0.0009 | 0.0033 |
| 9.43 to 10.29 | 0.0320 | 0.0293 | 0.0008 | 0.0004 | 0.0015 |
| 10.29 to 11.15 | 0.0718 | 0.0650 | 0.0061 | 0.0002 | 0.0005 |
| 11.15 to 12.00 | 0.2039 | 0.1873 | 0.0151 | 0.0004 | 0.0011 |
| 12.00 to 12.86 | 0.1030 | 0.0955 | 0.0065 | 0.0003 | 0.0007 |
| 12.86 to 13.72 | 0.1018 | 0.0814 | 0.0199 | 0.0003 | 0.0002 |
| 13.72 to 14.58 | 0.0509 | 0.0419 | 0.0087 | 0.0001 | 0.0002 |
| 14.58 to 15.43 | 0.0110 | 0.0103 | 0.0003 | 0.0001 | 0.0003 |
| 15.43 to 16.29 | 0.0188 | 0.0181 | 0.0003 | 0.0001 | 0.0003 |
| 16.29 to 17.15 | 0.0233 | 0.0227 | 0.0003 | 0.0001 | 0.0002 |
| 17.15 to 18.01 | 0.0141 | 0.0138 | 0.0002 | 0.0000 | 0.0001 |
| 20.58 to 21.44 | 0.0030 | 0.0025 | 0.0005 | 0.0000 | 0.0000 |
| 21.44 to 22.29 | 0.0802 | 0.0667 | 0.0135 | 0.0000 | 0.0000 |
| 22.29 to 23.15 | 0.1218 | 0.1016 | 0.0201 | 0.0001 | 0.0000 |
| 23.15 to 24.01 | 0.0912 | 0.0754 | 0.0158 | 0.0001 | 0.0000 |
| 24.01 to 24.87 | 0.0250 | 0.0223 | 0.0027 | 0.0000 | 0.0000 |
| 24.87 to 25.72 | 0.1232 | 0.1085 | 0.0146 | 0.0000 | 0.0000 |

#### Heat capacity and entropy

With x = hν/kT, a mode adds k·x²eˣ/(eˣ − 1)² to the heat capacity, k[x/(eˣ − 1) − ln(1 − e⁻ˣ)] to the entropy, and hν/2 + kT ln(1 − e⁻ˣ) to the free energy. These are averaged over the mesh, and given per atom. The mean square frequency is 130.12 THz², which corresponds to a Debye temperature of (h/k)·√(5⟨ν²⟩/3) = 707 K.

| T (K) | Free energy (meV) | Energy (meV) | Entropy (k) | Cv (k) | Cv (J/(g K)) |
| --- | --- | --- | --- | --- | --- |
| 0 | 55.07 | 55.07 | 0.0000 | 0.0000 | 0.0000 |
| 30 | 54.98 | 55.32 | 0.1312 | 0.3149 | 0.0452 |
| 40 | 54.82 | 55.68 | 0.2494 | 0.5164 | 0.0742 |
| 50 | 54.54 | 56.21 | 0.3857 | 0.7099 | 0.1020 |
| 75 | 53.32 | 58.19 | 0.7539 | 1.1135 | 0.1600 |
| 100 | 51.30 | 60.93 | 1.1173 | 1.4137 | 0.2031 |
| 125 | 48.52 | 64.23 | 1.4586 | 1.6444 | 0.2363 |
| 150 | 45.03 | 67.98 | 1.7752 | 1.8281 | 0.2627 |
| 200 | 36.13 | 76.49 | 2.3413 | 2.1043 | 0.3023 |
| 250 | 24.96 | 86.00 | 2.8333 | 2.3016 | 0.3307 |
| 300 | 11.80 | 96.25 | 3.2664 | 2.4465 | 0.3515 |
| 350 | −3.12 | 107.03 | 3.6520 | 2.5545 | 0.3670 |
| 400 | −19.61 | 118.22 | 3.9987 | 2.6361 | 0.3788 |
| 450 | −37.53 | 129.72 | 4.3129 | 2.6985 | 0.3877 |
| 500 | −56.74 | 141.46 | 4.5999 | 2.7470 | 0.3947 |
| 600 | −98.62 | 165.44 | 5.1072 | 2.8155 | 0.4045 |
| 700 | −144.56 | 189.91 | 5.5448 | 2.8603 | 0.4110 |
| 800 | −194.03 | 214.70 | 5.9289 | 2.8908 | 0.4154 |
| 900 | −246.62 | 239.71 | 6.2707 | 2.9125 | 0.4185 |
| 1000 | −302.00 | 264.88 | 6.5784 | 2.9284 | 0.4208 |

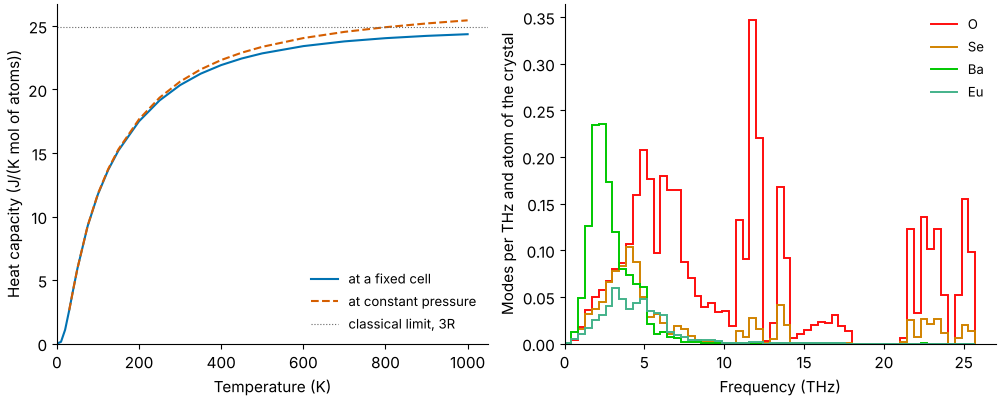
The lattice's heat capacity in S1 (left), and the density of the phonons from which it comes, divided among the elements by their shares of each mode's kinetic energy (right).

#### Stiffness

The cell was strained by ±0.6% in each of the six Voigt directions, with shears as engineering strains, and its atoms were relaxed each time. x, y and z are the Cartesian axes in which the conventional cell's unit vectors are a = (1.000, 0.000, 0.000), b = (0.000, 1.000, 0.000), c = (−0.314, 0.000, 0.949). Stresses are in GPa, and positive in tension.

| Strain | xx | yy | zz | yz | xz | xy | Energy (meV/atom) | Largest shift (Å) |
| --- | --- | --- | --- | --- | --- | --- | --- | --- |
| +xx | 0.642 | 0.257 | 0.144 | 0.000 | 0.022 | 0.000 | 0.212 | 0.017 |
| −xx | −0.679 | −0.264 | −0.156 | 0.000 | −0.025 | 0.000 | 0.220 | 0.016 |
| +yy | 0.259 | 0.639 | 0.124 | 0.000 | −0.004 | 0.000 | 0.211 | 0.021 |
| −yy | −0.262 | −0.666 | −0.127 | 0.000 | 0.005 | 0.000 | 0.217 | 0.020 |
| +zz | 0.144 | 0.122 | 0.347 | 0.000 | 0.024 | 0.000 | 0.115 | 0.023 |
| −zz | −0.156 | −0.129 | −0.366 | 0.000 | −0.025 | 0.000 | 0.119 | 0.023 |
| +yz | −0.002 | −0.001 | −0.002 | 0.132 | 0.001 | 0.026 | 0.043 | 0.015 |
| −yz | −0.002 | −0.001 | −0.002 | −0.132 | 0.001 | −0.026 | 0.043 | 0.015 |
| +xz | 0.021 | −0.005 | 0.022 | 0.000 | 0.144 | 0.000 | 0.047 | 0.014 |
| −xz | −0.026 | 0.003 | −0.028 | 0.000 | −0.146 | 0.000 | 0.048 | 0.014 |
| +xy | −0.001 | −0.001 | −0.002 | 0.026 | 0.000 | 0.239 | 0.078 | 0.010 |
| −xy | −0.001 | −0.001 | −0.002 | −0.026 | 0.000 | −0.239 | 0.078 | 0.010 |

Each column of the stiffness is the difference between two such stresses over 0.012. So C₁₁ = (0.642 − (−0.679))/0.012 = 110.0 GPa. Making the matrix symmetric and giving it the relaxed structure's symmetry changes no entry by more than 0.1 GPa.

| C (GPa) | xx | yy | zz | yz | xz | xy |
| --- | --- | --- | --- | --- | --- | --- |
| xx | 110.0 | 43.4 | 25.0 | 0.0 | 3.9 | 0.0 |
| yy | 43.4 | 108.8 | 20.9 | 0.0 | −0.7 | 0.0 |
| zz | 25.0 | 20.9 | 59.5 | 0.0 | 4.1 | 0.0 |
| yz | 0.0 | 0.0 | 0.0 | 22.0 | 0.0 | 4.3 |
| xz | 3.9 | −0.7 | 4.1 | 0.0 | 24.2 | 0.0 |
| xy | 0.0 | 0.0 | 0.0 | 4.3 | 0.0 | 39.9 |

Its least eigenvalue is 21.1 GPa, so it resists every strain. Its inverse is the compliance S, and one over the sum of S's upper left nine entries is the static bulk modulus under even pressure, 44.2 GPa.

#### Grüneisen parameters

The force constants were calculated again in each of the twelve strained cells. A mode with eigenvector e and angular frequency ω then has γᵢ = −⟨e|∂D/∂εᵢ|e⟩/(2ω²) = −∂ln ω/∂εᵢ, where D is the dynamical matrix, and its volume parameter is the mean of γ along x, y and z. The optical modes at Γ are these. Each tensor is given the relaxed structure's symmetry, since a supercell can have less. Modes within 0.005 THz share their mean. No separate long-range electric term is added to the phonons, so the splitting of longitudinal from transverse optical modes is missing at Γ and rough near it.

| Mode | THz | Mostly | γ xx | γ yy | γ zz | γ volume |
| --- | --- | --- | --- | --- | --- | --- |
| 4 | 1.16 | Ba 54% | −0.99 | 2.09 | 1.07 | 0.73 |
| 5 | 1.47 | Ba 53% | 3.83 | 1.21 | 1.29 | 2.11 |
| 6 | 1.53 | Ba 54% | 1.95 | 1.96 | 2.50 | 2.13 |
| 7 | 1.65 | Ba 63% | 1.34 | 1.20 | 1.61 | 1.38 |
| 8 | 1.72 | Ba 64% | 0.81 | 2.77 | 1.91 | 1.83 |
| 9 | 1.76 | Ba 56% | 1.51 | 1.55 | 3.14 | 2.07 |
| 10 | 1.77 | Ba 71% | 2.05 | 0.93 | 1.66 | 1.55 |
| 11 | 1.89 | Ba 56% | 0.70 | 1.76 | 1.21 | 1.22 |
| 12 | 1.93 | Ba 67% | 4.23 | 1.03 | 5.20 | 3.49 |
| 13 | 2.01 | Ba 83% | 2.25 | 2.21 | 1.17 | 1.88 |
| 14 | 2.04 | Ba 80% | 1.78 | 1.11 | 1.28 | 1.39 |
| 15 | 2.05 | Ba 79% | 2.03 | 1.73 | 3.50 | 2.42 |
| 16 | 2.10 | Ba 80% | 2.54 | 0.74 | 0.91 | 1.40 |
| 17 | 2.25 | Ba 76% | 0.71 | 1.21 | 1.19 | 1.03 |
| 18 | 2.29 | Ba 58% | 1.13 | 0.68 | 0.23 | 0.68 |
| 19 | 2.31 | Ba 73% | 2.11 | 1.78 | 1.38 | 1.76 |
| 20 | 2.37 | Ba 60% | 1.47 | 1.53 | 1.24 | 1.41 |
| 21 | 2.41 | Ba 64% | 1.74 | 0.04 | 1.40 | 1.06 |
| 22 | 2.45 | Ba 73% | 1.30 | 1.12 | 1.35 | 1.25 |
| 23 | 2.51 | Ba 54% | 2.32 | 1.21 | 1.11 | 1.55 |
| 24 | 2.54 | Ba 62% | 1.50 | 0.76 | 1.00 | 1.09 |
| 25 | 2.55 | Ba 33% | 1.50 | 0.76 | 1.00 | 1.09 |
| 26 | 2.58 | Ba 34% | 1.72 | 1.45 | 1.65 | 1.61 |
| 27 | 2.68 | Ba 44% | 1.86 | 1.00 | 0.94 | 1.27 |
| 28 | 2.70 | Ba 60% | 1.78 | 0.98 | 0.57 | 1.11 |
| 29 | 2.77 | Ba 68% | 2.07 | 1.03 | 1.20 | 1.44 |
| 30 | 2.79 | Se 37% | 1.12 | 0.89 | 0.83 | 0.95 |
| 31 | 2.84 | Ba 57% | 1.91 | 1.08 | 0.95 | 1.31 |
| 32 | 2.88 | Se 37% | 1.56 | 1.55 | 1.78 | 1.63 |
| 33 | 2.92 | O 35% | 2.49 | 1.83 | 1.88 | 2.07 |
| 34 | 3.02 | Eu 34% | 1.52 | 1.15 | 1.16 | 1.28 |
| 35 | 3.03 | Ba 50% | 1.77 | 1.66 | 0.72 | 1.39 |
| 36 | 3.10 | Ba 47% | 2.08 | 1.05 | 1.96 | 1.70 |
| 37 | 3.21 | Ba 49% | 1.52 | 1.30 | 0.60 | 1.14 |
| 38 | 3.21 | Eu 63% | 1.52 | 1.30 | 0.60 | 1.14 |
| 39 | 3.27 | Ba 45% | 1.00 | 0.96 | 1.09 | 1.02 |
| 40 | 3.34 | Eu 49% | 0.85 | 0.79 | 0.60 | 0.75 |
| 41 | 3.37 | Ba 43% | 0.93 | 0.93 | 0.87 | 0.91 |
| 42 | 3.44 | Eu 43% | 0.45 | 0.90 | 1.07 | 0.81 |
| 43 | 3.52 | Ba 50% | 1.86 | 1.11 | 1.47 | 1.48 |
| 44 | 3.53 | Eu 36% | 1.86 | 1.11 | 1.47 | 1.48 |
| 45 | 3.62 | Se 38% | 1.41 | 0.49 | 0.55 | 0.82 |
| 46 | 3.63 | Ba 42% | 1.23 | 1.14 | 1.15 | 1.18 |
| 47 | 3.81 | Ba 45% | 1.93 | 1.54 | 1.96 | 1.81 |
| 48 | 3.83 | Ba 34% | 2.68 | 0.94 | 0.96 | 1.53 |
| 49 | 3.91 | Se 43% | 2.62 | 1.25 | 0.82 | 1.56 |
| 50 | 3.98 | O 38% | 2.42 | 1.56 | 1.35 | 1.78 |
| 51 | 4.07 | Se 38% | 2.28 | 2.00 | 1.64 | 1.97 |
| 52 | 4.14 | O 37% | 2.18 | 1.54 | 1.60 | 1.77 |
| 53 | 4.16 | O 47% | 1.82 | 1.03 | 0.61 | 1.15 |
| 54 | 4.23 | Se 47% | 1.30 | 2.27 | 0.53 | 1.37 |
| 55 | 4.35 | O 54% | 1.71 | 0.72 | 0.69 | 1.04 |
| 56 | 4.39 | O 47% | 1.90 | 2.05 | 1.06 | 1.67 |
| 57 | 4.42 | O 53% | 1.49 | 1.30 | 0.71 | 1.17 |
| 58 | 4.44 | O 51% | 1.27 | 0.76 | 0.73 | 0.92 |
| 59 | 4.51 | O 62% | 1.89 | 1.69 | 1.41 | 1.66 |
| 60 | 4.56 | O 64% | 1.84 | 1.99 | 0.42 | 1.42 |
| 61 | 4.61 | O 44% | 1.50 | 1.60 | 1.22 | 1.44 |
| 62 | 4.62 | O 67% | 2.57 | 1.15 | 1.29 | 1.67 |
| 63 | 4.68 | Se 49% | 1.19 | 2.88 | 0.65 | 1.57 |
| 64 | 4.73 | O 51% | 1.37 | 1.92 | 1.59 | 1.63 |
| 65 | 4.78 | O 59% | 1.96 | 1.12 | 0.59 | 1.22 |
| 66 | 4.83 | O 80% | 1.83 | 1.10 | 1.65 | 1.53 |
| 67 | 4.90 | O 60% | 1.87 | 1.43 | 1.46 | 1.59 |
| 68 | 4.92 | Eu 41% | 1.40 | 3.12 | 0.85 | 1.79 |
| 69 | 5.02 | O 65% | 1.39 | 1.12 | 0.98 | 1.16 |
| 70 | 5.05 | O 62% | 1.39 | 1.26 | 1.57 | 1.40 |
| 71 | 5.05 | O 56% | 1.66 | 1.59 | 1.35 | 1.53 |
| 72 | 5.24 | O 75% | 1.47 | 1.46 | 1.52 | 1.48 |
| 73 | 5.27 | Eu 45% | 2.06 | 0.82 | 0.96 | 1.28 |
| 74 | 5.38 | O 77% | 1.01 | 1.35 | 0.90 | 1.09 |
| 75 | 5.48 | O 55% | 1.36 | 1.85 | 1.23 | 1.48 |
| 76 | 5.60 | O 61% | 1.69 | 1.28 | 1.83 | 1.60 |
| 77 | 5.63 | O 57% | 1.35 | 1.33 | 0.99 | 1.22 |
| 78 | 5.66 | O 61% | 0.55 | 0.84 | 1.68 | 1.02 |
| 79 | 5.72 | O 73% | 1.00 | 1.82 | 1.22 | 1.35 |
| 80 | 5.90 | Eu 55% | 0.23 | 2.27 | 0.70 | 1.07 |
| 81 | 5.99 | O 72% | 0.93 | 1.70 | 1.02 | 1.22 |
| 82 | 6.10 | O 56% | 0.19 | 1.79 | 1.46 | 1.15 |
| 83 | 6.13 | O 70% | 0.46 | 1.55 | 1.84 | 1.29 |
| 84 | 6.17 | O 72% | 1.18 | 1.51 | 0.76 | 1.15 |
| 85 | 6.21 | O 58% | 1.76 | 0.77 | 0.64 | 1.05 |
| 86 | 6.36 | O 82% | 1.03 | 1.28 | 0.57 | 0.96 |
| 87 | 6.55 | O 90% | 1.57 | 0.46 | 0.42 | 0.82 |
| 88 | 6.65 | O 85% | 1.25 | 0.03 | 0.49 | 0.59 |
| 89 | 6.72 | O 85% | 0.97 | −0.30 | 0.56 | 0.41 |
| 90 | 6.75 | O 82% | 1.00 | 0.34 | 0.63 | 0.66 |
| 91 | 6.76 | O 83% | 0.12 | 0.51 | 1.00 | 0.54 |
| 92 | 6.93 | O 84% | 1.10 | 1.29 | 0.52 | 0.97 |
| 93 | 6.99 | O 87% | 0.45 | 0.38 | 0.33 | 0.39 |
| 94 | 7.14 | O 86% | 0.01 | −0.39 | 0.17 | −0.07 |
| 95 | 7.18 | O 87% | 1.07 | 0.66 | 0.66 | 0.79 |
| 96 | 7.24 | O 83% | 0.68 | 0.25 | 0.71 | 0.55 |
| 97 | 7.30 | O 72% | 0.55 | 0.42 | 0.84 | 0.61 |
| 98 | 7.37 | O 93% | 1.20 | 0.62 | 0.34 | 0.72 |
| 99 | 7.49 | O 78% | 0.47 | 0.54 | 0.95 | 0.65 |
| 100 | 7.71 | O 83% | 0.27 | 0.12 | 0.30 | 0.23 |
| 101 | 7.80 | O 84% | 0.78 | 0.17 | 0.42 | 0.46 |
| 102 | 8.23 | O 91% | 0.24 | 0.10 | 0.16 | 0.17 |
| 103 | 8.85 | O 79% | −0.12 | 1.60 | −0.14 | 0.44 |
| 104 | 9.25 | O 80% | 1.39 | −0.41 | 0.22 | 0.40 |
| 105 | 9.90 | O 87% | 0.61 | 0.02 | −0.06 | 0.19 |
| 106 | 10.43 | O 98% | 0.97 | 0.71 | 0.02 | 0.57 |
| 107 | 10.60 | O 94% | 0.60 | 4.43 | 0.36 | 1.80 |
| 108 | 10.93 | O 87% | 0.37 | 0.25 | 0.33 | 0.32 |
| 109 | 10.96 | O 89% | 0.40 | 1.09 | 0.48 | 0.66 |
| 110 | 11.05 | O 90% | 0.77 | 1.16 | 0.62 | 0.85 |
| 111 | 11.15 | O 89% | 0.37 | 0.39 | 0.57 | 0.45 |
| 112 | 11.38 | O 93% | 0.37 | 2.91 | 0.35 | 1.21 |
| 113 | 11.67 | O 89% | 0.35 | 0.67 | 0.20 | 0.41 |
| 114 | 11.67 | O 91% | 0.35 | 0.67 | 0.20 | 0.41 |
| 115 | 11.69 | O 92% | 0.60 | 0.29 | 0.19 | 0.36 |
| 116 | 11.73 | O 92% | 1.17 | 1.18 | 0.37 | 0.91 |
| 117 | 11.80 | O 91% | 0.37 | 0.35 | 0.09 | 0.27 |
| 118 | 11.84 | O 92% | 0.80 | 0.41 | 0.40 | 0.53 |
| 119 | 11.88 | O 92% | 0.55 | 0.84 | 0.24 | 0.54 |
| 120 | 11.92 | O 94% | 2.49 | 0.78 | 0.43 | 1.23 |
| 121 | 11.93 | O 88% | 0.43 | 0.52 | 0.29 | 0.41 |
| 122 | 12.03 | O 92% | 0.63 | 0.46 | 0.12 | 0.40 |
| 123 | 12.08 | O 97% | 1.94 | 2.30 | 0.44 | 1.56 |
| 124 | 12.10 | O 94% | 1.45 | 0.73 | 0.17 | 0.78 |
| 125 | 12.17 | O 94% | 3.13 | 0.86 | 0.59 | 1.53 |
| 126 | 12.26 | O 92% | 0.49 | 0.35 | 0.34 | 0.39 |
| 127 | 12.33 | O 92% | 1.79 | 0.73 | 0.48 | 1.00 |
| 128 | 13.23 | O 78% | 0.17 | 0.29 | 0.19 | 0.22 |
| 129 | 13.34 | O 76% | 0.19 | 0.18 | 0.23 | 0.20 |
| 130 | 13.39 | O 78% | 0.17 | 0.14 | 0.32 | 0.21 |
| 131 | 13.55 | O 81% | 0.24 | 0.40 | 0.29 | 0.31 |
| 132 | 13.67 | O 80% | 0.31 | 0.19 | 0.20 | 0.23 |
| 133 | 13.69 | O 80% | 0.36 | 0.21 | 0.14 | 0.24 |
| 134 | 13.84 | O 82% | 0.35 | 0.39 | 0.11 | 0.28 |
| 135 | 13.87 | O 82% | 0.34 | 0.28 | 0.16 | 0.26 |
| 136 | 15.77 | O 98% | 0.23 | 3.63 | 0.21 | 1.36 |
| 137 | 16.88 | O 98% | 3.49 | 0.31 | 0.39 | 1.40 |
| 138 | 17.79 | O 98% | 2.04 | 1.44 | 0.31 | 1.26 |
| 139 | 21.40 | O 83% | −0.05 | −0.06 | 0.78 | 0.23 |
| 140 | 21.47 | O 83% | −0.04 | −0.05 | 0.72 | 0.21 |
| 141 | 21.73 | O 83% | 0.01 | 0.23 | 0.34 | 0.19 |
| 142 | 21.80 | O 83% | 0.07 | 0.10 | 0.48 | 0.22 |
| 143 | 22.12 | O 84% | 0.02 | 0.26 | 0.39 | 0.23 |
| 144 | 22.36 | O 85% | 0.04 | −0.02 | 0.57 | 0.19 |
| 145 | 22.48 | O 85% | 0.12 | 0.18 | 0.47 | 0.26 |
| 146 | 22.56 | O 83% | −0.02 | 0.08 | 0.20 | 0.09 |
| 147 | 22.67 | O 83% | −0.08 | 0.23 | 0.21 | 0.12 |
| 148 | 22.87 | O 82% | 0.08 | −0.11 | 0.15 | 0.04 |
| 149 | 23.02 | O 84% | 0.00 | 0.25 | 0.26 | 0.17 |
| 150 | 23.07 | O 83% | 0.12 | −0.05 | 0.24 | 0.10 |
| 151 | 23.17 | O 84% | 0.06 | −0.07 | 0.31 | 0.10 |
| 152 | 23.30 | O 84% | 0.11 | 0.27 | 0.30 | 0.23 |
| 153 | 23.44 | O 81% | 0.08 | 0.35 | 0.22 | 0.22 |
| 154 | 23.80 | O 81% | 0.09 | 0.26 | 0.22 | 0.19 |
| 155 | 24.45 | O 89% | 0.02 | 0.10 | 0.18 | 0.10 |
| 156 | 24.78 | O 90% | 0.04 | 0.09 | 0.33 | 0.15 |
| 157 | 24.93 | O 89% | 0.02 | 0.39 | 0.15 | 0.19 |
| 158 | 25.16 | O 89% | 0.09 | 0.36 | 0.23 | 0.23 |
| 159 | 25.30 | O 89% | 0.21 | 0.29 | 0.16 | 0.22 |
| 160 | 25.36 | O 88% | 0.28 | 0.25 | 0.23 | 0.25 |
| 161 | 25.37 | O 89% | 0.28 | 0.25 | 0.23 | 0.25 |
| 162 | 25.46 | O 87% | 0.39 | 0.11 | 0.16 | 0.22 |

Over the whole mesh, with the branches numbered by frequency at each wave vector:

| Branch | Range (THz) | Mean γ | Its standard deviation | Heat capacity at 300 K (k) | Mostly |
| --- | --- | --- | --- | --- | --- |
| 1 | 0.22 to 1.27 | 1.58 | 0.31 | 0.998 | Ba 49% |
| 2 | 0.24 to 1.30 | 1.51 | 0.35 | 0.998 | Ba 51% |
| 3 | 0.46 to 1.41 | 1.50 | 0.44 | 0.997 | Ba 54% |
| 4 | 1.17 to 1.46 | 1.49 | 0.42 | 0.996 | Ba 57% |
| 5 | 1.27 to 1.58 | 1.53 | 0.39 | 0.995 | Ba 58% |
| 6 | 1.32 to 1.64 | 1.58 | 0.35 | 0.995 | Ba 59% |
| 7 | 1.56 to 1.75 | 1.75 | 0.31 | 0.994 | Ba 62% |
| 8 | 1.63 to 1.78 | 1.76 | 0.43 | 0.994 | Ba 64% |
| 9 | 1.70 to 1.87 | 1.62 | 0.34 | 0.993 | Ba 66% |
| 10 | 1.78 to 1.89 | 1.47 | 0.33 | 0.993 | Ba 67% |
| 11 | 1.83 to 1.94 | 1.51 | 0.31 | 0.993 | Ba 66% |
| 12 | 1.88 to 1.99 | 1.50 | 0.35 | 0.992 | Ba 67% |
| 13 | 1.93 to 2.06 | 1.52 | 0.26 | 0.992 | Ba 69% |
| 14 | 1.96 to 2.10 | 1.56 | 0.27 | 0.991 | Ba 68% |
| 15 | 2.03 to 2.12 | 1.51 | 0.30 | 0.991 | Ba 69% |
| 16 | 2.06 to 2.20 | 1.50 | 0.25 | 0.990 | Ba 69% |
| 17 | 2.13 to 2.24 | 1.35 | 0.23 | 0.990 | Ba 68% |
| 18 | 2.17 to 2.32 | 1.25 | 0.23 | 0.989 | Ba 66% |
| 19 | 2.24 to 2.34 | 1.23 | 0.17 | 0.989 | Ba 66% |
| 20 | 2.29 to 2.39 | 1.28 | 0.18 | 0.988 | Ba 66% |
| 21 | 2.35 to 2.47 | 1.26 | 0.23 | 0.988 | Ba 65% |
| 22 | 2.39 to 2.50 | 1.31 | 0.21 | 0.987 | Ba 63% |
| 23 | 2.43 to 2.55 | 1.38 | 0.18 | 0.987 | Ba 59% |
| 24 | 2.49 to 2.60 | 1.35 | 0.20 | 0.986 | Ba 59% |
| 25 | 2.54 to 2.67 | 1.26 | 0.19 | 0.986 | Ba 58% |
| 26 | 2.59 to 2.70 | 1.37 | 0.18 | 0.985 | Ba 60% |
| 27 | 2.64 to 2.75 | 1.25 | 0.24 | 0.985 | Ba 57% |
| 28 | 2.68 to 2.81 | 1.25 | 0.19 | 0.984 | Ba 52% |
| 29 | 2.73 to 2.88 | 1.32 | 0.24 | 0.983 | Ba 49% |
| 30 | 2.78 to 2.91 | 1.29 | 0.25 | 0.983 | Ba 46% |
| 31 | 2.82 to 2.96 | 1.36 | 0.26 | 0.982 | Ba 41% |
| 32 | 2.88 to 2.98 | 1.48 | 0.26 | 0.982 | Ba 39% |
| 33 | 2.94 to 3.07 | 1.52 | 0.30 | 0.981 | Ba 41% |
| 34 | 3.03 to 3.14 | 1.58 | 0.27 | 0.980 | Ba 38% |
| 35 | 3.06 to 3.27 | 1.74 | 0.29 | 0.979 | Ba 36% |
| 36 | 3.09 to 3.29 | 1.59 | 0.27 | 0.979 | Ba 39% |
| 37 | 3.14 to 3.39 | 1.63 | 0.29 | 0.978 | Ba 38% |
| 38 | 3.20 to 3.42 | 1.53 | 0.37 | 0.977 | Ba 31% |
| 39 | 3.23 to 3.47 | 1.45 | 0.36 | 0.976 | Ba 29% |
| 40 | 3.33 to 3.51 | 1.40 | 0.28 | 0.976 | Ba 31% |
| 41 | 3.35 to 3.60 | 1.41 | 0.26 | 0.975 | Ba 30% |
| 42 | 3.40 to 3.62 | 1.39 | 0.25 | 0.974 | O 28% |
| 43 | 3.43 to 3.69 | 1.44 | 0.24 | 0.973 | Ba 28% |
| 44 | 3.48 to 3.72 | 1.41 | 0.23 | 0.972 | O 29% |
| 45 | 3.59 to 3.81 | 1.37 | 0.20 | 0.971 | Se 29% |
| 46 | 3.67 to 3.86 | 1.32 | 0.18 | 0.970 | Se 34% |
| 47 | 3.75 to 3.94 | 1.43 | 0.20 | 0.969 | Se 33% |
| 48 | 3.82 to 3.99 | 1.48 | 0.17 | 0.968 | Se 33% |
| 49 | 3.87 to 4.07 | 1.48 | 0.18 | 0.967 | Se 33% |
| 50 | 3.95 to 4.10 | 1.52 | 0.21 | 0.966 | Se 33% |
| 51 | 4.01 to 4.14 | 1.54 | 0.23 | 0.965 | Se 34% |
| 52 | 4.06 to 4.19 | 1.44 | 0.15 | 0.964 | O 34% |
| 53 | 4.12 to 4.24 | 1.39 | 0.11 | 0.964 | O 36% |
| 54 | 4.19 to 4.30 | 1.34 | 0.15 | 0.962 | O 38% |
| 55 | 4.23 to 4.37 | 1.30 | 0.14 | 0.962 | O 37% |
| 56 | 4.29 to 4.42 | 1.30 | 0.17 | 0.960 | O 43% |
| 57 | 4.32 to 4.48 | 1.35 | 0.16 | 0.959 | O 46% |
| 58 | 4.37 to 4.55 | 1.30 | 0.15 | 0.959 | O 44% |
| 59 | 4.46 to 4.60 | 1.38 | 0.15 | 0.957 | O 45% |
| 60 | 4.51 to 4.62 | 1.44 | 0.12 | 0.957 | O 46% |
| 61 | 4.57 to 4.68 | 1.43 | 0.12 | 0.956 | O 45% |
| 62 | 4.62 to 4.73 | 1.46 | 0.19 | 0.955 | O 50% |
| 63 | 4.67 to 4.79 | 1.46 | 0.13 | 0.954 | O 49% |
| 64 | 4.70 to 4.82 | 1.38 | 0.12 | 0.953 | O 51% |
| 65 | 4.76 to 4.85 | 1.46 | 0.14 | 0.952 | O 52% |
| 66 | 4.79 to 4.90 | 1.47 | 0.15 | 0.951 | O 54% |
| 67 | 4.83 to 4.98 | 1.51 | 0.13 | 0.950 | O 55% |
| 68 | 4.87 to 5.01 | 1.52 | 0.18 | 0.950 | O 54% |
| 69 | 4.96 to 5.05 | 1.35 | 0.17 | 0.948 | O 63% |
| 70 | 5.02 to 5.10 | 1.31 | 0.10 | 0.947 | O 62% |
| 71 | 5.05 to 5.18 | 1.31 | 0.13 | 0.946 | O 64% |
| 72 | 5.09 to 5.28 | 1.32 | 0.12 | 0.945 | O 66% |
| 73 | 5.16 to 5.36 | 1.34 | 0.15 | 0.943 | O 66% |
| 74 | 5.21 to 5.43 | 1.29 | 0.18 | 0.942 | O 70% |
| 75 | 5.28 to 5.50 | 1.16 | 0.16 | 0.940 | O 67% |
| 76 | 5.34 to 5.59 | 1.15 | 0.16 | 0.939 | O 65% |
| 77 | 5.38 to 5.65 | 1.14 | 0.16 | 0.937 | O 68% |
| 78 | 5.45 to 5.68 | 1.22 | 0.13 | 0.936 | O 66% |
| 79 | 5.61 to 5.78 | 1.32 | 0.13 | 0.934 | O 56% |
| 80 | 5.75 to 5.92 | 1.28 | 0.14 | 0.931 | O 50% |
| 81 | 5.94 to 6.05 | 1.09 | 0.13 | 0.927 | O 58% |
| 82 | 5.97 to 6.12 | 1.17 | 0.11 | 0.926 | O 63% |
| 83 | 6.04 to 6.19 | 1.12 | 0.20 | 0.924 | O 64% |
| 84 | 6.07 to 6.26 | 1.01 | 0.16 | 0.922 | O 75% |
| 85 | 6.13 to 6.36 | 0.93 | 0.13 | 0.921 | O 78% |
| 86 | 6.16 to 6.49 | 0.86 | 0.14 | 0.919 | O 81% |
| 87 | 6.26 to 6.56 | 0.76 | 0.12 | 0.917 | O 83% |
| 88 | 6.28 to 6.68 | 0.65 | 0.15 | 0.914 | O 83% |
| 89 | 6.51 to 6.77 | 0.63 | 0.18 | 0.911 | O 84% |
| 90 | 6.53 to 6.80 | 0.67 | 0.18 | 0.910 | O 85% |
| 91 | 6.68 to 6.90 | 0.67 | 0.11 | 0.907 | O 86% |
| 92 | 6.72 to 6.98 | 0.61 | 0.08 | 0.905 | O 87% |
| 93 | 6.94 to 7.06 | 0.51 | 0.09 | 0.902 | O 85% |
| 94 | 6.95 to 7.14 | 0.45 | 0.16 | 0.901 | O 86% |
| 95 | 7.10 to 7.22 | 0.59 | 0.12 | 0.898 | O 78% |
| 96 | 7.14 to 7.34 | 0.53 | 0.17 | 0.895 | O 79% |
| 97 | 7.31 to 7.49 | 0.51 | 0.08 | 0.891 | O 79% |
| 98 | 7.34 to 7.51 | 0.54 | 0.06 | 0.889 | O 77% |
| 99 | 7.49 to 7.93 | 0.24 | 0.16 | 0.881 | O 83% |
| 100 | 7.71 to 8.04 | 0.26 | 0.16 | 0.877 | O 83% |
| 101 | 7.81 to 8.47 | 0.17 | 0.17 | 0.869 | O 86% |
| 102 | 8.21 to 8.72 | 0.25 | 0.16 | 0.860 | O 86% |
| 103 | 8.65 to 9.20 | 0.36 | 0.14 | 0.846 | O 85% |
| 104 | 8.90 to 9.56 | 0.33 | 0.12 | 0.837 | O 87% |
| 105 | 9.49 to 10.44 | 0.39 | 0.12 | 0.819 | O 89% |
| 106 | 9.72 to 10.61 | 0.51 | 0.16 | 0.807 | O 95% |
| 107 | 10.64 to 11.09 | 1.20 | 0.58 | 0.782 | O 92% |
| 108 | 10.93 to 11.11 | 0.48 | 0.06 | 0.777 | O 89% |
| 109 | 10.98 to 11.17 | 0.63 | 0.08 | 0.775 | O 90% |
| 110 | 11.08 to 11.18 | 0.56 | 0.07 | 0.773 | O 90% |
| 111 | 11.14 to 11.52 | 1.12 | 0.44 | 0.767 | O 93% |
| 112 | 11.37 to 11.63 | 0.73 | 0.24 | 0.760 | O 91% |
| 113 | 11.52 to 11.66 | 0.39 | 0.18 | 0.756 | O 90% |
| 114 | 11.62 to 11.72 | 0.79 | 0.35 | 0.753 | O 92% |
| 115 | 11.70 to 11.80 | 0.64 | 0.30 | 0.752 | O 92% |
| 116 | 11.72 to 11.85 | 0.56 | 0.23 | 0.750 | O 92% |
| 117 | 11.76 to 11.90 | 0.57 | 0.17 | 0.749 | O 92% |
| 118 | 11.79 to 11.91 | 0.63 | 0.17 | 0.748 | O 92% |
| 119 | 11.84 to 11.94 | 0.76 | 0.31 | 0.746 | O 92% |
| 120 | 11.88 to 11.97 | 0.62 | 0.18 | 0.744 | O 92% |
| 121 | 11.95 to 12.05 | 0.67 | 0.30 | 0.742 | O 92% |
| 122 | 12.00 to 12.08 | 0.66 | 0.23 | 0.741 | O 92% |
| 123 | 12.05 to 12.15 | 0.80 | 0.29 | 0.739 | O 93% |
| 124 | 12.10 to 12.22 | 1.04 | 0.29 | 0.736 | O 94% |
| 125 | 12.16 to 12.25 | 0.74 | 0.32 | 0.734 | O 93% |
| 126 | 12.23 to 12.37 | 0.45 | 0.11 | 0.732 | O 92% |
| 127 | 12.39 to 13.41 | 0.56 | 0.48 | 0.699 | O 82% |
| 128 | 13.22 to 13.47 | 0.29 | 0.09 | 0.693 | O 79% |
| 129 | 13.34 to 13.53 | 0.27 | 0.05 | 0.689 | O 79% |
| 130 | 13.40 to 13.57 | 0.29 | 0.04 | 0.687 | O 80% |
| 131 | 13.53 to 13.72 | 0.32 | 0.07 | 0.683 | O 81% |
| 132 | 13.67 to 13.76 | 0.27 | 0.04 | 0.680 | O 81% |
| 133 | 13.70 to 13.85 | 0.29 | 0.03 | 0.676 | O 82% |
| 134 | 13.84 to 13.90 | 0.29 | 0.01 | 0.674 | O 82% |
| 135 | 13.87 to 16.00 | 1.09 | 0.41 | 0.638 | O 91% |
| 136 | 14.93 to 16.30 | 1.36 | 0.03 | 0.601 | O 97% |
| 137 | 16.41 to 17.26 | 1.37 | 0.03 | 0.566 | O 97% |
| 138 | 16.66 to 17.77 | 1.31 | 0.03 | 0.547 | O 98% |
| 139 | 21.41 to 21.63 | 0.23 | 0.01 | 0.405 | O 83% |
| 140 | 21.43 to 21.72 | 0.22 | 0.01 | 0.403 | O 83% |
| 141 | 21.70 to 21.94 | 0.20 | 0.01 | 0.396 | O 83% |
| 142 | 21.80 to 22.15 | 0.20 | 0.01 | 0.393 | O 83% |
| 143 | 22.15 to 22.47 | 0.19 | 0.01 | 0.380 | O 84% |
| 144 | 22.27 to 22.49 | 0.20 | 0.03 | 0.378 | O 84% |
| 145 | 22.42 to 22.62 | 0.23 | 0.03 | 0.374 | O 84% |
| 146 | 22.47 to 22.68 | 0.15 | 0.05 | 0.372 | O 83% |
| 147 | 22.67 to 22.92 | 0.14 | 0.02 | 0.366 | O 83% |
| 148 | 22.86 to 23.01 | 0.11 | 0.03 | 0.361 | O 83% |
| 149 | 22.98 to 23.32 | 0.11 | 0.03 | 0.356 | O 83% |
| 150 | 23.04 to 23.33 | 0.12 | 0.03 | 0.354 | O 83% |
| 151 | 23.15 to 23.47 | 0.19 | 0.02 | 0.350 | O 83% |
| 152 | 23.31 to 23.51 | 0.21 | 0.02 | 0.348 | O 82% |
| 153 | 23.45 to 23.84 | 0.18 | 0.02 | 0.342 | O 82% |
| 154 | 23.53 to 23.93 | 0.18 | 0.01 | 0.339 | O 83% |
| 155 | 24.48 to 24.88 | 0.12 | 0.02 | 0.312 | O 89% |
| 156 | 24.76 to 24.96 | 0.15 | 0.01 | 0.307 | O 89% |
| 157 | 24.93 to 25.13 | 0.19 | 0.01 | 0.303 | O 89% |
| 158 | 25.09 to 25.18 | 0.22 | 0.02 | 0.301 | O 89% |
| 159 | 25.21 to 25.31 | 0.24 | 0.01 | 0.297 | O 88% |
| 160 | 25.23 to 25.37 | 0.22 | 0.02 | 0.296 | O 88% |
| 161 | 25.37 to 25.47 | 0.26 | 0.01 | 0.294 | O 88% |
| 162 | 25.38 to 25.72 | 0.27 | 0.02 | 0.291 | O 87% |

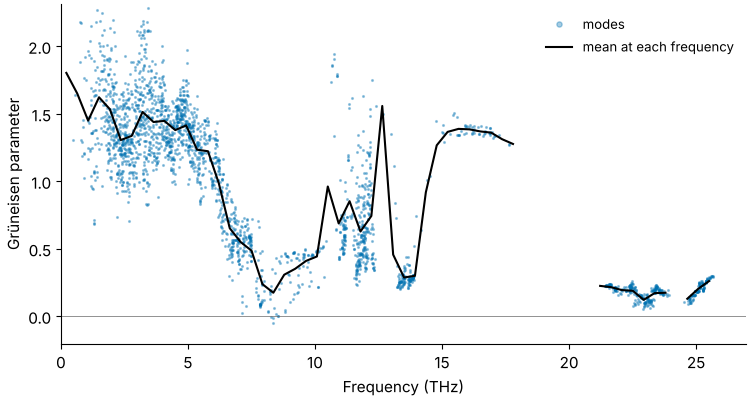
The volume Grüneisen parameters of 2,500 modes of S1 picked at random from the mesh, of which 4 lie outside the plot. A positive one softens as the crystal swells. Modes with a negative one hold 0.2% of the heat capacity at 300 K.

#### Expansion to first order

Warming at a fixed cell builds up a thermal pressure, positive in compression, whose slope with temperature is Σ c·γᵢ/V over the modes, where c is a mode's heat capacity. Letting the cell yield turns that into α = S·Σ c·γ/V. At 300 K, Cv = 2.4465 k per atom and V = 17.483 Å³ per atom, so Cv/V = 1.9320 MPa/K.

| Direction | γ, weighted by heat capacity | Thermal pressure's slope (MPa/K) | α (10⁻⁶/K) |
| --- | --- | --- | --- |
| xx | 1.234 | 2.383 | 13.32 |
| yy | 1.072 | 2.071 | 9.71 |
| zz | 0.902 | 1.742 | 20.65 |
| yz | 0.000 | 0.000 | 0.00 |
| xz | 0.002 | 0.004 | −5.26 |
| xy | 0.000 | 0.000 | 0.00 |

The first three add up to a volume coefficient of 43.7×10⁻⁶/K, and the shears are engineering strains. The tensor's principal values are 9.7, 12.5, 21.5×10⁻⁶/K. Zero-point motion alone swells the static cell by 0.65% in volume. The heat capacity at constant pressure adds T·V·α·C·α, which is 0.0334 k per atom at 300 K.

| T (K) | γ = αBV/Cv | α along a (10⁻⁶/K) | along b | along c | α volume | Volume over the static one (%) | Cp (J/(K mol of atoms)) |
| --- | --- | --- | --- | --- | --- | --- | --- |
| 30 | 1.444 | 2.07 | 1.43 | 4.73 | 8.12 | 0.653 | 2.619 |
| 40 | 1.397 | 3.58 | 2.32 | 7.11 | 12.88 | 0.664 | 4.297 |
| 50 | 1.360 | 4.98 | 3.18 | 9.27 | 17.25 | 0.679 | 5.910 |
| 75 | 1.286 | 7.59 | 4.92 | 13.44 | 25.57 | 0.733 | 9.281 |
| 100 | 1.224 | 9.26 | 6.15 | 16.08 | 30.91 | 0.804 | 11.800 |
| 125 | 1.174 | 10.39 | 7.05 | 17.74 | 34.49 | 0.887 | 13.743 |
| 150 | 1.133 | 11.20 | 7.74 | 18.84 | 37.01 | 0.976 | 15.298 |
| 200 | 1.073 | 12.28 | 8.70 | 20.18 | 40.32 | 1.170 | 17.653 |
| 250 | 1.030 | 12.92 | 9.31 | 20.97 | 42.35 | 1.377 | 19.353 |
| 300 | 1.000 | 13.32 | 9.71 | 21.50 | 43.69 | 1.592 | 20.619 |
| 350 | 0.978 | 13.59 | 9.99 | 21.87 | 44.62 | 1.813 | 21.577 |
| 400 | 0.962 | 13.77 | 10.18 | 22.14 | 45.28 | 2.038 | 22.315 |
| 450 | 0.950 | 13.90 | 10.33 | 22.35 | 45.77 | 2.266 | 22.894 |
| 500 | 0.940 | 14.00 | 10.43 | 22.50 | 46.14 | 2.496 | 23.355 |
| 600 | 0.928 | 14.13 | 10.58 | 22.72 | 46.65 | 2.960 | 24.043 |
| 700 | 0.919 | 14.21 | 10.68 | 22.86 | 46.98 | 3.428 | 24.530 |
| 800 | 0.914 | 14.26 | 10.74 | 22.96 | 47.19 | 3.899 | 24.899 |
| 900 | 0.910 | 14.29 | 10.78 | 23.02 | 47.35 | 4.372 | 25.193 |
| 1000 | 0.907 | 14.32 | 10.81 | 23.07 | 47.46 | 4.846 | 25.439 |

Under 30 K the mesh is too coarse for the few modes that count.

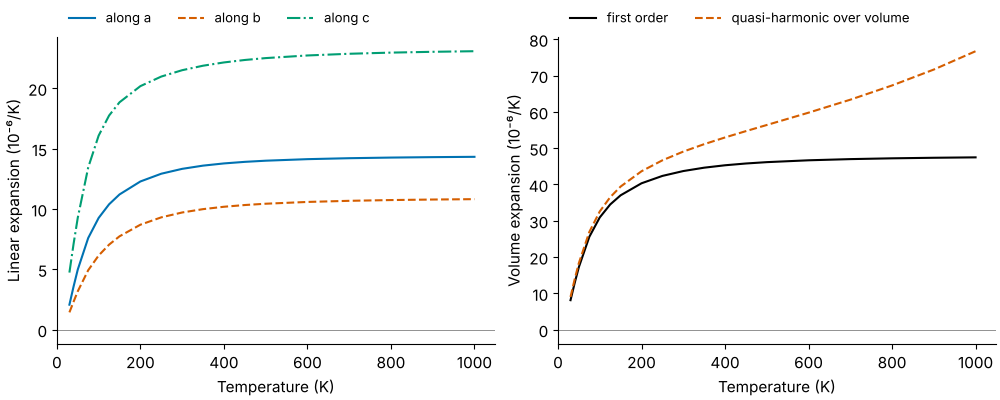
The coefficients of thermal expansion of S1, along the conventional cell's axes to first order (left) and of its volume (right). The quasi-harmonic curve ends where its least free energy leaves the volumes in the fit, or at 1,000 K.

#### The quasi-harmonic approximation over volume

At each of these volumes the cell's shape and the atoms were relaxed in the static potential, and the phonons were calculated again. Energies are in meV per atom, the static one being measured from the static minimum.

| Change (%) | Volume (Å³/atom) | Static energy | Static pressure (GPa) | Lowest mode (THz) | Mean (THz) | Phonons' free energy at 0 K | 300 K | 600 K | 900 K | In the fit |
| --- | --- | --- | --- | --- | --- | --- | --- | --- | --- | --- |
| −3.5 | 16.871 | 3.22 | 1.754 | 0.23 | 9.059 | 56.20 | 14.44 | −93.75 | −239.44 | yes |
| −2.0 | 17.134 | 1.01 | 0.951 | 0.22 | 8.981 | 55.71 | 13.35 | −95.76 | −242.40 | yes |
| −1.0 | 17.309 | 0.25 | 0.459 | 0.22 | 8.928 | 55.38 | 12.57 | −97.20 | −244.53 | yes |
| 0.0 | 17.483 | 0.00 | 0.000 | 0.22 | 8.877 | 55.07 | 11.80 | −98.62 | −246.62 | yes |
| 1.0 | 17.658 | 0.23 | −0.425 | 0.22 | 8.827 | 54.76 | 11.03 | −100.07 | −248.76 | yes |
| 2.0 | 17.833 | 0.92 | −0.821 | 0.21 | 8.780 | 54.46 | 10.27 | −101.48 | −250.84 | yes |
| 3.5 | 18.095 | 2.71 | −1.358 | 0.20 | 8.710 | 54.04 | 9.13 | −103.62 | −254.02 | yes |
| 5.0 | 18.358 | 5.32 | −1.825 | 0.20 | 8.647 | 53.64 | 8.04 | −105.66 | −257.04 | yes |
| 7.0 | 18.707 | 9.88 | −2.334 | 0.17 | 8.567 | 53.14 | 6.50 | −108.57 | −261.36 | yes |
| 9.5 | 19.144 | 16.96 | −2.848 | 0.18 | 8.490 | 52.67 | 5.11 | −111.19 | −265.23 | no |

Modes that are imaginary or under 0.1 THz are left out of the sums, and take their entropy with them. So the fit uses the longest run of volumes round the static one in which a real lowest mode keeps a third of its frequency, the share that is left out changes by under 0.05%, the cell relaxed, and the results lie on smooth curves.

The static energy is fitted by a third-order Birch–Murnaghan curve, which gives the calculated pressures within 0.03 GPa, and the phonons' free energy by a parabola, which misses it at 300 K by at most 0.028 meV per atom. Their sum F is least at the equilibrium volume. There B = V·∂²F/∂V², α = (∂s/∂V)/B with s the entropy, and Cp = Cv + T·V·B·α².

| T (K) | Volume (Å³/atom) | B (GPa) | α volume (10⁻⁶/K) | The same to first order | Cp (J/(K mol of atoms)) |
| --- | --- | --- | --- | --- | --- |
| 0 | 17.5943 | 43.1 | 0.0 | 0.0 | 0.000 |
| 50 | 17.6007 | 42.8 | 18.4 | 17.2 | 5.976 |
| 75 | 17.6108 | 42.5 | 26.9 | 25.6 | 9.351 |
| 100 | 17.6241 | 42.2 | 32.6 | 30.9 | 11.866 |
| 125 | 17.6392 | 41.9 | 36.5 | 34.5 | 13.807 |
| 150 | 17.6558 | 41.5 | 39.4 | 37.0 | 15.361 |
| 200 | 17.6929 | 40.8 | 43.6 | 40.3 | 17.717 |
| 250 | 17.7329 | 40.1 | 46.6 | 42.3 | 19.421 |
| 300 | 17.7756 | 39.3 | 49.0 | 43.7 | 20.695 |
| 350 | 17.8201 | 38.6 | 51.1 | 44.6 | 21.665 |
| 400 | 17.8664 | 37.8 | 52.9 | 45.3 | 22.418 |
| 450 | 17.9146 | 37.0 | 54.7 | 45.8 | 23.015 |
| 500 | 17.9642 | 36.2 | 56.4 | 46.1 | 23.501 |
| 600 | 18.0688 | 34.5 | 59.8 | 46.7 | 24.250 |
| 700 | 18.1803 | 32.9 | 63.3 | 47.0 | 24.824 |
| 800 | 18.2997 | 31.2 | 67.3 | 47.2 | 25.307 |
| 900 | 18.4268 | 29.4 | 71.6 | 47.3 | 25.750 |
| 1000 | 18.5640 | 27.6 | 76.7 | 47.5 | 26.187 |

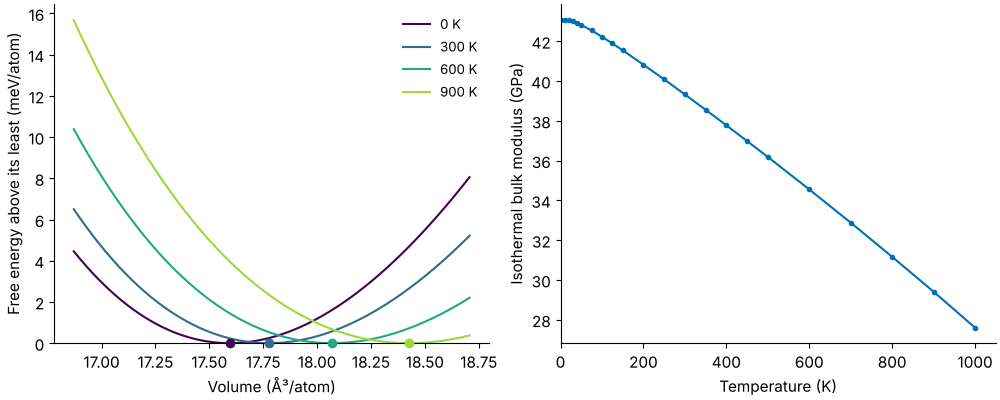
The fitted quasi-harmonic free energy of S1 against volume, each curve measured from its own lowest value, with a dot on each minimum that lies inside the range (left). The bulk modulus is the curvature at the minimum (right).

#### Error bars

The first-order calculation was repeated with a supercell of 1134 atoms, a mesh of 6×6×4 and strains of ±1.0%. Its lowest mode is 0.29 THz. At 300 K the two runs give the following.

| Run | α along a (10⁻⁶/K) | along b | along c | α volume | γ = αBV/Cv | Static B (GPa) | Cp (J/(K mol of atoms)) | Entropy (J/(K mol of atoms)) |
| --- | --- | --- | --- | --- | --- | --- | --- | --- |
| Main | 13.32 | 9.71 | 21.50 | 43.69 | 1.00 | 44.21 | 20.62 | 27.16 |
| Repeated | 14.27 | 7.94 | 22.13 | 42.86 | 0.98 | 44.21 | 20.61 | 27.16 |

The fit over volume was repeated without an outer volume.

| Fit | B (GPa) | α volume (10⁻⁶/K) |
| --- | --- | --- |
| All volumes | 39.32 | 49.05 |
| Without the smallest | 39.67 | 48.86 |
| Without the largest | 39.65 | 48.53 |

| Value | Source | Arithmetic | Change |
| --- | --- | --- | --- |
| Volume expansion, first order (10⁻⁶/K) | supercell, mesh and strain | 42.86 − 43.69 | −0.83 |
| Volume expansion, first order (10⁻⁶/K) | the two theories | 49.05 − 43.69 | 5.36 |
| Volume expansion, quasi-harmonic over volume (10⁻⁶/K) | the two theories | 43.69 − 49.05 | −5.36 |
| Volume expansion, quasi-harmonic over volume (10⁻⁶/K) | the fit's range | 48.53 − 49.05 | −0.52 |
| Grüneisen parameter, αBV/Cv | supercell, mesh and strain | 0.98 − 1.00 | −0.02 |
| Grüneisen parameter, αBV/Cv | the two theories | 5.36 × 0.0229, which is BV/Cv in 10⁶ K | 0.12 |
| Cp (J/(K mol of atoms)) | supercell, mesh and strain | 20.61 − 20.62 | −0.01 |
| Cp (J/(K mol of atoms)) | the expansion's bar | 2 × 5.42/43.69 × 0.28, which is Cp − Cv | 0.07 |
| Vibrational entropy (J/(K mol of atoms)) | supercell, mesh and strain | 27.16 − 27.16 | 0.00 |
| Static bulk modulus (GPa) | supercell, mesh and strain | 44.21 − 44.21 | 0.00 |
| Bulk modulus, quasi-harmonic over volume (GPa) | the fit's range | 39.67 − 39.32 | 0.35 |

A value's bar is the root of the sum of the squares of its changes, and at least one in the last place that is printed.

### The polymorph's values

| At 300 K | Value | Error bar | The bar covers |
| --- | --- | --- | --- |
| Volume expansion, first order (10⁻⁶/K) | 43.7 | ±5.4 | supercell, mesh and strain; the two theories |
| Volume expansion, quasi-harmonic over volume (10⁻⁶/K) | 49.0 | ±5.4 | the two theories; the fit's range |
| Grüneisen parameter, αBV/Cv | 1.00 | ±0.12 | supercell, mesh and strain; the two theories |
| Cp (J/(K mol of atoms)) | 20.62 | ±0.07 | supercell, mesh and strain; the expansion's bar |
| Vibrational entropy (J/(K mol of atoms)) | 27.16 | ±0.01 | supercell, mesh and strain |
| Static bulk modulus (GPa) | 44.2 | ±0.1 | supercell, mesh and strain |
| Bulk modulus, quasi-harmonic over volume (GPa) | 39.3 | ±0.3 | the fit's range |
| Cp (J/(g K)) | 0.356 | ±0.001 | supercell, mesh and strain; the expansion's bar |
| Debye temperature of the hot limit, from the mean square frequency (K) | 707 | not calculated | nothing |

The linear expansion of S1 at 300 K, to first order and in 10⁻⁶/K, is:

| Run | Along a | Along b | Along c | Least principal value | Middle | Greatest |
| --- | --- | --- | --- | --- | --- | --- |
| Main | 13.3 | 9.7 | 21.5 | 9.7 | 12.5 | 21.5 |
| Repeated with other settings | 14.3 | 7.9 | 22.1 | 7.9 | 12.7 | 22.2 |

As a test, six supercells were drawn from the harmonic phonons' own distribution of displacements, with zero-point motion. This is the rms force that the harmonic constants miss in them, as a share of the whole, at the first of 100, 300 and 600 K where it passes 40%. The test's supercell is smaller than the phonons', and has harmonic constants of its own. A large share need not shift an element's mean frequency much.

| T (K) | All atoms of S1 | O | Se | Ba | Eu |
| --- | --- | --- | --- | --- | --- |
| 600 | 37% | 39% | 32% | 46% | 31% |

No bar covers anharmonicity beyond the quasi-harmonic level or the functional's error. The potential has no spins, so magnetic order, its heat capacity and its coupling to the lattice are left out. For Ba in S1 46% of the rms force isn't harmonic at 600 K, so that element's motion is rough from there. No separate long-range electric term is added to the phonons, so the splitting of longitudinal from transverse optical modes is missing at Γ and rough near it. Values above room temperature assume that the phase survives. The electrons' heat capacity is left out.

## Optical properties of Ba5Eu2Se4O16 in polymorph S1

It is one ordered structure, in space group P21.

#### Set-up

The cell has 54 atoms, and these vectors in Å, which fix the axes x, y and z and all fractional coordinates: a₁ = (8.8829, 0.0000, 0.0046); a₂ = (0.0000, 9.1449, 0.0000); a₃ = (-3.8481, 0.0000, 11.7012). The ground state is that of r²SCAN+rVV10 in VASP, at 600 eV on a 3×3×2 mesh, with 408 valence electrons. A Hubbard U − J of 6.7 eV on the f shell of Eu is added, as calculated in VASP for this composition, chosen within the range tried to match HSE06's gap, and the structure is kept as it was relaxed, without a U and with the relaxation's own spins. That relaxation ended with no gap. The spins are in the lowest collinear order that was found for a cell of 54 atoms, with opposed sublattices.

```
       N       E                     dE             d eps       ncg     rms          rms(c)
DAV:   1     0.727497392838E+04    0.72750E+04   -0.17870E+05  8640   0.190E+03
DAV:   2     0.117921747301E+04   -0.60958E+04   -0.58499E+04 11775   0.784E+02
DAV:   3    -0.661725898042E+03   -0.18409E+04   -0.16939E+04 14190   0.381E+02
DAV:   4    -0.984779319132E+03   -0.32305E+03   -0.31514E+03 15645   0.194E+02
DAV:   5    -0.100224953233E+04   -0.17470E+02   -0.17272E+02 16230   0.564E+01
DAV:   6    -0.100317506299E+04   -0.92553E+00   -0.92023E+00 16275   0.123E+01    0.102E+02
DAV:   7    -0.855844787689E+03    0.14733E+03   -0.81258E+01 13830   0.301E+01    0.867E+01
DAV:   8    -0.848762762071E+03    0.70820E+01   -0.67020E+01 15735   0.360E+01    0.102E+02
DAV:   9    -0.849615390059E+03   -0.85263E+00   -0.79135E+00 14280   0.820E+00    0.102E+02
DAV:  10    -0.849609595817E+03    0.57942E-02   -0.80642E-01 16725   0.252E+00    0.105E+02
DAV:  11    -0.846749558624E+03    0.28600E+01   -0.25775E+00 15075   0.810E+00    0.104E+02
DAV:  12    -0.844755081720E+03    0.19945E+01   -0.39513E+01 15390   0.242E+01    0.160E+02
DAV:  13    -0.845898037910E+03   -0.11430E+01   -0.11062E+01 14490   0.241E+01    0.182E+02
DAV:  14    -0.845202511735E+03    0.69553E+00   -0.31108E+00 15015   0.867E+00    0.209E+02
DAV:  15    -0.844925926681E+03    0.27659E+00   -0.60577E-01 15765   0.298E+00    0.223E+02
DAV:  16    -0.844662454988E+03    0.26347E+00   -0.29876E-01 16770   0.229E+00    0.238E+02
DAV:  17    -0.844929379869E+03   -0.26692E+00   -0.19578E-01 15060   0.195E+00    0.207E+02
DAV:  18    -0.844286734044E+03    0.64265E+00   -0.56002E-01 15795   0.464E+00    0.170E+02
DAV:  19    -0.843810549512E+03    0.47618E+00   -0.25863E+00 15390   0.869E+00    0.134E+02
DAV:  20    -0.844878316440E+03   -0.10678E+01   -0.32525E+00 14445   0.122E+01    0.732E+01
DAV:  21    -0.845714351507E+03   -0.83604E+00   -0.23026E+00 16140   0.664E+00    0.650E+01
DAV:  22    -0.846749468500E+03   -0.10351E+01   -0.10963E+00 15375   0.555E+00    0.624E+01
DAV:  23    -0.847852190145E+03   -0.11027E+01   -0.25496E+00 14430   0.150E+01    0.743E+01
DAV:  24    -0.848088833974E+03   -0.23664E+00   -0.14874E+00 14835   0.577E+00    0.863E+01
DAV:  25    -0.848168704389E+03   -0.79870E-01   -0.32299E-01 15315   0.332E+00    0.800E+01
DAV:  26    -0.848220234140E+03   -0.51530E-01   -0.28576E-01 14640   0.295E+00    0.945E+01
DAV:  27    -0.848348171584E+03   -0.12794E+00   -0.10594E-01 14460   0.279E+00    0.984E+01
DAV:  28    -0.848405518747E+03   -0.57347E-01   -0.22195E-01 15060   0.397E+00    0.101E+02
DAV:  29    -0.848567018675E+03   -0.16150E+00   -0.37483E-01 15015   0.455E+00    0.969E+01
DAV:  30    -0.848665995397E+03   -0.98977E-01   -0.19506E-01 15900   0.230E+00    0.949E+01
DAV:  31    -0.848667495885E+03   -0.15005E-02   -0.38085E-02 14250   0.649E-01    0.948E+01
DAV:  32    -0.848667190772E+03    0.30511E-03   -0.41546E-03 16515   0.194E-01    0.954E+01
DAV:  33    -0.848663877072E+03    0.33137E-02   -0.20224E-03 15765   0.221E-01    0.967E+01
DAV:  34    -0.848745697564E+03   -0.81820E-01   -0.16584E-01 14490   0.327E+00    0.711E+01
DAV:  35    -0.848841915529E+03   -0.96218E-01   -0.15933E-01 15465   0.240E+00    0.603E+01
DAV:  36    -0.848855595779E+03   -0.13680E-01   -0.49353E-02 15945   0.914E-01    0.568E+01
DAV:  37    -0.848806605474E+03    0.48990E-01   -0.35626E-02 14700   0.158E+00    0.557E+01
DAV:  38    -0.848768662266E+03    0.37943E-01   -0.57371E-02 14940   0.185E+00    0.504E+01
DAV:  39    -0.848758858132E+03    0.98041E-02   -0.29775E-02 16110   0.123E+00    0.407E+01
DAV:  40    -0.848732553500E+03    0.26305E-01   -0.31366E-02 15210   0.139E+00    0.334E+01
DAV:  41    -0.848725758594E+03    0.67949E-02   -0.17978E-02 15870   0.641E-01    0.296E+01
DAV:  42    -0.848708687876E+03    0.17071E-01   -0.14995E-02 14700   0.103E+00    0.274E+01
DAV:  43    -0.848689944427E+03    0.18743E-01   -0.50427E-02 15075   0.168E+00    0.194E+01
DAV:  44    -0.848691388683E+03   -0.14443E-02   -0.29680E-02 15735   0.834E-01    0.130E+01
DAV:  45    -0.848686705533E+03    0.46832E-02   -0.89136E-03 15600   0.672E-01    0.115E+01
DAV:  46    -0.848680584685E+03    0.61208E-02   -0.21527E-02 15090   0.970E-01    0.108E+01
DAV:  47    -0.848681178387E+03   -0.59370E-03   -0.12596E-02 16005   0.494E-01    0.870E+00
DAV:  48    -0.848682102435E+03   -0.92405E-03   -0.37163E-03 15810   0.388E-01    0.820E+00
DAV:  49    -0.848683678256E+03   -0.15758E-02   -0.34356E-03 15510   0.337E-01    0.733E+00
DAV:  50    -0.848686558237E+03   -0.28800E-02   -0.27405E-03 16170   0.357E-01    0.439E+00
DAV:  51    -0.848688119177E+03   -0.15609E-02   -0.16406E-03 15780   0.207E-01    0.264E+00
DAV:  52    -0.848689740156E+03   -0.16210E-02   -0.91201E-04 16080   0.226E-01    0.110E+00
DAV:  53    -0.848690765231E+03   -0.10251E-02   -0.72650E-04 14355   0.172E-01    0.736E-01
DAV:  54    -0.848691699713E+03   -0.93448E-03   -0.62433E-04 14070   0.160E-01    0.512E-01
DAV:  55    -0.848692559809E+03   -0.86010E-03   -0.45641E-04 13980   0.146E-01    0.280E-01
DAV:  56    -0.848693184162E+03   -0.62435E-03   -0.31827E-04 12750   0.109E-01    0.187E-01
DAV:  57    -0.848694736894E+03   -0.15527E-02   -0.11958E-03 14190   0.288E-01    0.521E-01
DAV:  58    -0.848696346725E+03   -0.16098E-02   -0.19646E-03 15405   0.343E-01    0.575E-01
DAV:  59    -0.848697453089E+03   -0.11064E-02   -0.16714E-03 14355   0.262E-01    0.531E-01
DAV:  60    -0.848697956548E+03   -0.50346E-03   -0.52209E-04 13185   0.143E-01    0.485E-01
DAV:  61    -0.848698796915E+03   -0.84037E-03   -0.12407E-03 14040   0.297E-01    0.547E-01
DAV:  62    -0.848698774778E+03    0.22137E-04   -0.30233E-04 12075   0.960E-02    0.281E-01
DAV:  63    -0.848699154349E+03   -0.37957E-03   -0.33699E-04 11925   0.160E-01    0.293E-01
DAV:  64    -0.848699558803E+03   -0.40445E-03   -0.59238E-04 13380   0.190E-01    0.312E-01
DAV:  65    -0.848699831680E+03   -0.27288E-03   -0.49347E-04 12405   0.139E-01    0.211E-01
DAV:  66    -0.848700005222E+03   -0.17354E-03   -0.22739E-04 11010   0.107E-01    0.156E-01
DAV:  67    -0.848700148255E+03   -0.14303E-03   -0.14360E-04 10065   0.829E-02    0.720E-02
DAV:  68    -0.848700286116E+03   -0.13786E-03   -0.12494E-04 10260   0.837E-02    0.491E-02
DAV:  69    -0.848700371576E+03   -0.85460E-04   -0.63779E-05  8505   0.464E-02    0.450E-02
DAV:  70    -0.848700460580E+03   -0.89004E-04   -0.36607E-05  7410   0.491E-02    0.410E-02
DAV:  71    -0.848700525893E+03   -0.65313E-04   -0.25887E-05  7410   0.348E-02    0.417E-02
DAV:  72    -0.848700597238E+03   -0.71345E-04   -0.21986E-05  6930   0.381E-02    0.491E-02
DAV:  73    -0.848700664168E+03   -0.66931E-04   -0.19182E-05  6930   0.356E-02    0.400E-02
DAV:  74    -0.848700768860E+03   -0.10469E-03   -0.38868E-05  7305   0.502E-02    0.312E-02
DAV:  75    -0.848700948726E+03   -0.17987E-03   -0.10346E-04  9405   0.861E-02    0.222E-02
DAV:  76    -0.848701055580E+03   -0.10685E-03   -0.60293E-05  8085   0.524E-02    0.262E-02
DAV:  77    -0.848701161808E+03   -0.10623E-03   -0.48375E-05  7800   0.547E-02    0.268E-02
DAV:  78    -0.848701265287E+03   -0.10348E-03   -0.45399E-05  7635   0.537E-02    0.315E-02
DAV:  79    -0.848701390066E+03   -0.12478E-03   -0.61357E-05  7920   0.655E-02    0.350E-02
DAV:  80    -0.848701546190E+03   -0.15612E-03   -0.91631E-05  8565   0.830E-02    0.278E-02
DAV:  81    -0.848701678116E+03   -0.13193E-03   -0.96327E-05  9450   0.724E-02    0.264E-02
DAV:  82    -0.848701752350E+03   -0.74234E-04   -0.51533E-05  8175   0.449E-02    0.258E-02
DAV:  83    -0.848701773803E+03   -0.21453E-04   -0.11008E-05  6360   0.189E-02    0.255E-02
DAV:  84    -0.848701768965E+03    0.48385E-05   -0.31747E-06  5595   0.112E-02
   1 F= -.84870177E+03 E0= -.84870177E+03  d E =-.135708E-16  mag=    -0.0000
```

Its density was then held while many empty bands were found on other meshes. ε₂ is the sum of the squared dipoles of all the vertical transitions at each energy, broadened by Gaussians of 0.1 eV, since tetrahedra need too much memory in so large a cell. This treats electrons and holes as independent, so it has no excitons, no local fields and no transitions that need a phonon. These are the optical run's main settings.

```
ENCUT = 600
NBANDS = 471
ISMEAR = 0
SIGMA = 0.1
ISPIN = 2
LDAU = True
LDAUL = -1 -1 -1 3
LDAUU = 0.0 0.0 0.0 6.7
METAGGA = R2SCAN
LUSE_VDW = True
BPARAM = 11.95
CPARAM = 0.0093
ICHARG = 11
LOPTICS = True
OMEGAMAX = 120
NEDOS = 12001
CSHIFT = 1e-06
```

#### Convergence

Both meshes are moved off Γ by half a step, along each axis that has more than one point. A point that lies right on a light band's edge gives that edge too much weight, and here the edge is at Γ.

On the 2×2×1 mesh VASP's real part begins with the static tensor:

```
  frequency dependent      REAL DIELECTRIC FUNCTION (independent particle, no local field effects) density-density
     E(ev)        X           Y           Z
    0.000000    3.607076    3.655762    3.415585
```

On the 3×3×2 mesh VASP's real part begins with the static tensor:

```
  frequency dependent      REAL DIELECTRIC FUNCTION (independent particle, no local field effects) density-density
     E(ev)        X           Y           Z
    0.000000    3.609436    3.656386    3.432424
```

| Mesh | Distinct points | Bands | Complete to (eV) | Least direct gap (eV) | ε₁(0) along x | Along y | Along z | Mean |
| --- | --- | --- | --- | --- | --- | --- | --- | --- |
| 2×2×1 | 1 | 480 | 18.42 | 3.230 | 3.607 | 3.656 | 3.415 | 3.559 |
| 3×3×2 | 6 | 480 | 18.18 | 3.137 | 3.609 | 3.656 | 3.432 | 3.566 |

A run is complete up to its top band's lowest level, measured from the valence top. VASP rounds the number of bands up to suit its processors, so two meshes can have unlike numbers. The finer mesh is the one used from here on. As a check, the static limit was also summed directly from the dipoles at the mesh's points, as ε = 1 + (8π e²/V) Σ w r²/ΔE, where r² is the squared dipole as a mean over x, y and z, with e² = 14.400 eV Å, V = 950.68 Å³ and w each point's weight with its spins. That gives 3.566, against 3.566 from VASP. Up to 16 eV, where both runs are complete, this sum is 3.106 on the coarser mesh and 3.112 on the finer. The table shows how this sum and the oscillator strengths build up with the transitions' energy.

| Up to (eV) | ε₁(0) so far | Electrons' worth of strength |
| --- | --- | --- |
| 4 | 1.015 | 0.13 |
| 5 | 1.063 | 0.85 |
| 6 | 1.343 | 6.84 |
| 7 | 1.680 | 16.64 |
| 8 | 1.987 | 28.50 |
| 9 | 2.239 | 41.01 |
| 10 | 2.514 | 58.22 |
| 11 | 2.716 | 73.47 |
| 12 | 2.860 | 86.53 |
| 14 | 3.015 | 104.17 |
| 16 | 3.112 | 119.38 |
| 18 | 3.275 | 151.98 |
| 20 | 3.430 | 190.42 |
| 22 | 3.490 | 208.47 |
| 24 | 3.516 | 217.76 |
| 26 | 3.532 | 224.67 |
| 28 | 3.547 | 232.09 |
| 30 | 3.558 | 238.26 |
| all | 3.566 | 244.22 |

A complete set of bands would give about the cell's 408 electrons, so 164 are missing, all in transitions above 18.18 eV. One electron's strength at the energy ΔE adds (4π e² ħ²/mV)/ΔE² = 1.45 eV²/ΔE² to the static permittivity. So the permittivity here is too low, by at most 164 × 1.45/18.18² = 0.72, and by less as far as those transitions lie higher.

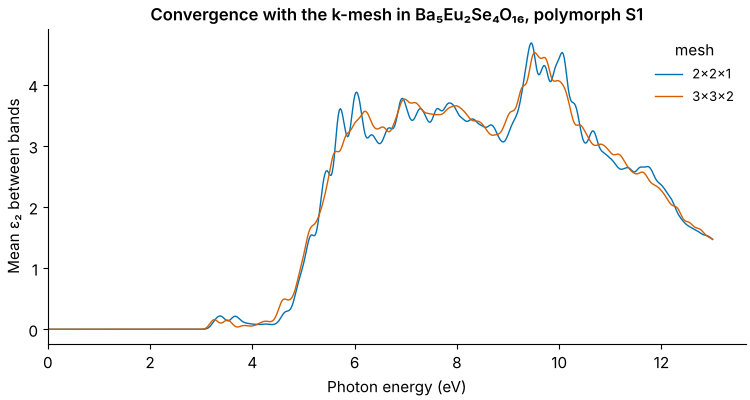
The mean ε₂ of transitions between bands on each k-mesh, as calculated, with no shift and no further smoothing.

#### The gap

The band edges were sought on the finer mesh and in a further run at the held density, at Γ and at the point of that mesh's least direct gap. These are VASP's levels in eV round the gap, where the edges and the least direct gap lie.

```
 spin component 1
 k-point     2 :       0.0000    0.0000    0.0000
  band No.  band energies     occupation
    203       3.5606      1.00000
    204       3.6464      1.00000
    205       6.6510      0.00000
    206       6.7620      0.00000
 spin component 2
 k-point     5 :       0.5000    0.5000    0.2500
  band No.  band energies     occupation
    203       3.1757      1.00000
    204       3.1757      1.00000
    205       6.5961      0.00000
    206       6.5961      0.00000
```

So r²SCAN+rVV10+U has the valence top at Γ, spin 1 and the conduction bottom at (0.5, 0.5, 0.25), spin 2, and its gap is 6.5961 − 3.6464 = 2.950 eV. The least direct gap is 3.005 eV, at Γ, spin 1.

A semilocal functional tends to make gaps too narrow, so the levels were calculated again in the hybrid HSE06, with no U. A gap needs fewer k-points than a spectrum does. It was run at 500 eV on a 2×2×1 mesh, with the points of those edges added at no weight where the mesh lacks them. r²SCAN+U was run first with the same settings and no rVV10, to give the starting orbitals and a gap to compare with.

```
 spin component 1
 k-point     1 :       0.0000    0.0000    0.0000
  band No.  band energies     occupation
    203       3.5255      1.00000
    204       3.7099      1.00000
    205       6.6513      0.00000
    206       6.7823      0.00000
 k-point     2 :       0.5000    0.0000    0.0000
  band No.  band energies     occupation
    203       3.3441      1.00000
    204       3.6844      1.00000
    205       6.6127      0.00000
    206       6.7433      0.00000
 k-point     3 :       0.0000    0.5000    0.0000
  band No.  band energies     occupation
    203       3.4874      1.00000
    204       3.4874      1.00000
    205       6.7042      0.00000
    206       6.7042      0.00000
 k-point     4 :       0.5000    0.5000    0.0000
  band No.  band energies     occupation
    203       3.2173      1.00000
    204       3.2173      1.00000
    205       6.6683      0.00000
    206       6.6683      0.00000
 k-point     5 :       0.1667    0.1667    0.2500
  band No.  band energies     occupation
    203       3.4323      1.00000
    204       3.5636      1.00000
    205       6.6442      0.00000
    206       6.7577      0.00000
 k-point     6 :       0.5000    0.5000    0.2500
  band No.  band energies     occupation
    203       3.2179      1.00000
    204       3.2179      1.00000
    205       6.6702      0.00000
    206       6.6702      0.00000
 spin component 2
 k-point     1 :       0.0000    0.0000    0.0000
  band No.  band energies     occupation
    203       3.5497      1.00000
    204       3.6007      1.00000
    205       6.6576      0.00000
    206       6.6705      0.00000
 k-point     2 :       0.5000    0.0000    0.0000
  band No.  band energies     occupation
    203       3.4063      1.00000
    204       3.5629      1.00000
    205       6.6085      0.00000
    206       6.6356      0.00000
 k-point     3 :       0.0000    0.5000    0.0000
  band No.  band energies     occupation
    203       3.4763      1.00000
    204       3.4763      1.00000
    205       6.6425      0.00000
    206       6.6425      0.00000
 k-point     4 :       0.5000    0.5000    0.0000
  band No.  band energies     occupation
    203       3.2075      1.00000
    204       3.2075      1.00000
    205       6.6014      0.00000
    206       6.6014      0.00000
 k-point     5 :       0.1667    0.1667    0.2500
  band No.  band energies     occupation
    203       3.4138      1.00000
    204       3.4851      1.00000
    205       6.6390      0.00000
    206       6.6523      0.00000
 k-point     6 :       0.5000    0.5000    0.2500
  band No.  band energies     occupation
    203       3.2080      1.00000
    204       3.2080      1.00000
    205       6.6015      0.00000
    206       6.6015      0.00000
```

Its gap is 6.6014 − 3.7099 = 2.891 eV, and its least direct gap among these few points 2.928 eV. The hybrid then took these settings and cycles.

```
ENCUT = 500
NBANDS = 240
ISPIN = 2
GGA = PE
LHFCALC = True
HFSCREEN = 0.20787
PRECFOCK = Fast
```

```
       N       E                     dE             d eps       ncg     rms          rms(c)
DAV:   1    -0.500839400418E+03   -0.50084E+03   -0.13839E+01  8560   0.168E+01    0.406E+01
DAV:   2    -0.501045779763E+03   -0.20638E+00   -0.16037E+00 10688   0.609E+00    0.398E+01
DAV:   3    -0.501057564340E+03   -0.11785E-01   -0.19720E-01 10592   0.208E+00    0.292E+01
DAV:   4    -0.501059350401E+03   -0.17861E-02   -0.46074E-02  9696   0.859E-01    0.218E+01
DAV:   5    -0.501058229289E+03    0.11211E-02   -0.13459E-02  7072   0.415E-01    0.162E+01
DAV:   6    -0.501058143215E+03    0.86074E-04   -0.84110E-03  5392   0.293E-01    0.121E+01
DAV:   7    -0.501058355838E+03   -0.21262E-03   -0.48974E-03  5248   0.269E-01
   1 F= -.50105836E+03 E0= -.50105836E+03  d E =-.153271E-34  mag=     0.0000
```

These are its levels at every point that was run.

```
 spin component 1
 k-point     1 :       0.0000    0.0000    0.0000
  band No.  band energies     occupation
    203       2.7315      1.00000
    204       3.1223      1.00000
    205       6.1320      0.00000
    206       6.2977      0.00000
 k-point     2 :       0.5000    0.0000    0.0000
  band No.  band energies     occupation
    203       2.5337      1.00000
    204       3.0972      1.00000
    205       6.0723      0.00000
    206       6.2375      0.00000
 k-point     3 :       0.0000    0.5000    0.0000
  band No.  band energies     occupation
    203       2.6688      1.00000
    204       2.6688      1.00000
    205       6.2027      0.00000
    206       6.2027      0.00000
 k-point     4 :       0.5000    0.5000    0.0000
  band No.  band energies     occupation
    203       2.5047      1.00000
    204       2.5047      1.00000
    205       6.1452      0.00000
    206       6.1452      0.00000
 k-point     5 :       0.1667    0.1667    0.2500
  band No.  band energies     occupation
    203       2.6779      1.00000
    204       2.9585      1.00000
    205       6.1238      0.00000
    206       6.2667      0.00000
 k-point     6 :       0.5000    0.5000    0.2500
  band No.  band energies     occupation
    203       2.5055      1.00000
    204       2.5055      1.00000
    205       6.1455      0.00000
    206       6.1455      0.00000
 spin component 2
 k-point     1 :       0.0000    0.0000    0.0000
  band No.  band energies     occupation
    203       2.7420      1.00000
    204       2.9639      1.00000
    205       6.1787      0.00000
    206       6.2396      0.00000
 k-point     2 :       0.5000    0.0000    0.0000
  band No.  band energies     occupation
    203       2.7344      1.00000
    204       2.7919      1.00000
    205       6.1012      0.00000
    206       6.1808      0.00000
 k-point     3 :       0.0000    0.5000    0.0000
  band No.  band energies     occupation
    203       2.6683      1.00000
    204       2.6683      1.00000
    205       6.1749      0.00000
    206       6.1749      0.00000
 k-point     4 :       0.5000    0.5000    0.0000
  band No.  band energies     occupation
    203       2.5030      1.00000
    204       2.5030      1.00000
    205       6.1072      0.00000
    206       6.1072      0.00000
 k-point     5 :       0.1667    0.1667    0.2500
  band No.  band energies     occupation
    203       2.6851      1.00000
    204       2.8011      1.00000
    205       6.1543      0.00000
    206       6.2069      0.00000
 k-point     6 :       0.5000    0.5000    0.2500
  band No.  band energies     occupation
    203       2.5038      1.00000
    204       2.5038      1.00000
    205       6.1073      0.00000
    206       6.1074      0.00000
```

The valence top lies at Γ in spin 1 and the conduction bottom at (0.5, 0, 0) in spin 1, so the gap is 6.0723 − 3.1223 = 2.950 eV. Among these points the least direct gap is 2.975 eV, at (0.5, 0, 0). At the same settings the hybrid thus changes the gap by +0.058 eV. Those settings, with no rVV10, a lower cutoff and fewer points, take the gap from r²SCAN+rVV10+U's 2.950 to 2.892 eV, which no error bar here covers. Against the gap of the spectrum's own bands, HSE06's lies 2.9500 − 2.9497 = 0.0003 eV higher. Moving all their empty levels up by that puts their least direct gap at 3.005 + 0.000 = 3.00 eV.

U was chosen so that r²SCAN+U gives HSE06's gap in this composition, so the two gaps agree largely by construction.

These are the gaps within each spin, from the levels of those two runs.

| Spin | r²SCAN+U (eV) | HSE06 (eV) | Change |
| --- | --- | --- | --- |
| 1 | 2.903 | 2.950 | +0.047 |
| 2 | 3.000 | 3.137 | +0.137 |

For an error bar both were run again on a 1×1×1 mesh. First r²SCAN+U, then HSE06:

```
 spin component 1
 k-point     1 :       0.0000    0.0000    0.0000
  band No.  band energies     occupation
    203       3.5243      1.00000
    204       3.6639      1.00000
    205       6.6445      0.00000
    206       6.6616      0.00000
 spin component 2
 k-point     3 :       0.5000    0.5000    0.2500
  band No.  band energies     occupation
    203       3.1996      1.00000
    204       3.1996      1.00000
    205       6.5437      0.00000
    206       6.5437      0.00000
```

```
 spin component 1
 k-point     1 :       0.0000    0.0000    0.0000
  band No.  band energies     occupation
    203       2.6677      1.00000
    204       3.0312      1.00000
    205       6.2014      0.00000
    206       6.2739      0.00000
 spin component 2
 k-point     3 :       0.5000    0.5000    0.2500
  band No.  band energies     occupation
    203       2.4982      1.00000
    204       2.4982      1.00000
    205       6.1132      0.00000
    206       6.1133      0.00000
```

Here the gaps are 6.5437 − 3.6639 = 2.880 eV and 6.1132 − 3.0312 = 3.082 eV, so the hybrid's change is +0.202 eV. HSE06's gaps on the two meshes differ by |2.9500 − 3.0820| = 0.1320 eV.

The run with spin–orbit coupling gave no result, because it ran out of time.

#### Which transitions are allowed

A transition's oscillator strength along an axis is f = ΔE |r|² / (ħ²/2m), with r the dipole between its two states, read from VASP's file WAVEDER. It is added up over degenerate levels, for one spin. ħ²/2m is 3.810 eV Å². Here and below, physical constants are CODATA's. V1 is the highest filled band and C1 the lowest empty one. Here a transition counts as allowed if f reaches 0.05 along some axis, as forbidden if it stays under 0.001, and as weak in between. These are the lowest at the points of the further run, among those from at most the 11 highest filled bands to at most the 7 lowest empty ones, with r²SCAN+rVV10+U's own energies.

At (0.167, 0.167, 0.25):

| ΔE (eV) | Spin | From | To | r² along x, y, z (Å²) | f along x | f along y | f along z | Kind |
| --- | --- | --- | --- | --- | --- | --- | --- | --- |
| 3.137 | 1 | V1 (O p 88%) | C1 (Eu f 96%) | 0.0002, 0.0001, 0.0000 | 0.0002 | 0.0001 | 0.0000 | forbidden |
| 3.191 | 2 | V1 (O p 89%) | C1 (Eu f 94%) | 0.0021, 0.0040, 0.0001 | 0.0017 | 0.0034 | 0.0001 | weak |
| 3.193 | 2 | V1 (O p 89%) | C2 (Eu f 95%) | 0.0250, 0.0011, 0.0001 | 0.0209 | 0.0009 | 0.0001 | weak |
| 3.205 | 1 | V2 (O p 87%) | C1 (Eu f 96%) | 0.0071, 0.0023, 0.0000 | 0.0060 | 0.0019 | 0.0000 | weak |
| 3.225 | 1 | V1 (O p 88%) | C2 (Eu f 94%) | 0.0072, 0.0598, 0.0000 | 0.0061 | 0.0507 | 0.0000 | allowed |
| 3.244 | 2 | V2 (O p 86%) | C1 (Eu f 94%) | 0.0255, 0.0232, 0.0001 | 0.0217 | 0.0198 | 0.0001 | weak |
| 3.247 | 2 | V2 (O p 86%) | C2 (Eu f 95%) | 0.0069, 0.0111, 0.0001 | 0.0059 | 0.0095 | 0.0001 | weak |
| 3.294 | 1 | V2 (O p 87%) | C2 (Eu f 94%) | 0.0029, 0.0031, 0.0001 | 0.0025 | 0.0027 | 0.0001 | weak |
| 3.310 | 2 | V3 (O p 87%) | C1 (Eu f 94%) | 0.0150, 0.0007, 0.0000 | 0.0131 | 0.0006 | 0.0000 | weak |
| 3.313 | 2 | V3 (O p 87%) | C2 (Eu f 95%) | 0.0118, 0.0007, 0.0001 | 0.0103 | 0.0006 | 0.0001 | weak |
| 3.411 | 1 | V3 (O p 89%) | C1 (Eu f 96%) | 0.0282, 0.0002, 0.0002 | 0.0253 | 0.0002 | 0.0001 | weak |
| 3.473 | 1 | V4 (O p 87%) | C1 (Eu f 96%) | 0.0033, 0.0004, 0.0000 | 0.0031 | 0.0004 | 0.0000 | weak |

At Γ:

| ΔE (eV) | Spin | From | To | r² along x, y, z (Å²) | f along x | f along y | f along z | Kind |
| --- | --- | --- | --- | --- | --- | --- | --- | --- |
| 3.005 | 1 | V1 (O p 87%) | C1 (Eu f 96%) | 0.0003, 0.0000, 0.0000 | 0.0003 | 0.0000 | 0.0000 | forbidden |
| 3.083 | 2 | V1 (O p 87%) | C1 (Eu f 93%) | 0.0000, 0.0006, 0.0000 | 0.0000 | 0.0005 | 0.0000 | forbidden |
| 3.087 | 2 | V1 (O p 87%) | C2 (Eu f 95%) | 0.0000, 0.0000, 0.0002 | 0.0000 | 0.0000 | 0.0001 | forbidden |
| 3.090 | 1 | V2 (O p 86%) | C1 (Eu f 96%) | 0.0000, 0.0001, 0.0000 | 0.0000 | 0.0001 | 0.0000 | forbidden |
| 3.116 | 1 | V1 (O p 87%) | C2 (Eu f 94%) | 0.0000, 0.0001, 0.0000 | 0.0000 | 0.0001 | 0.0000 | forbidden |
| 3.163 | 2 | V2 (O p 84%) | C1 (Eu f 93%) | 0.0001, 0.0000, 0.0004 | 0.0000 | 0.0000 | 0.0004 | forbidden |
| 3.167 | 2 | V2 (O p 84%) | C2 (Eu f 95%) | 0.0000, 0.0000, 0.0000 | 0.0000 | 0.0000 | 0.0000 | forbidden |
| 3.174 | 2 | V3 (O p 89%) | C1 (Eu f 93%) | 0.0000, 0.0007, 0.0000 | 0.0000 | 0.0006 | 0.0000 | forbidden |
| 3.178 | 2 | V3 (O p 89%) | C2 (Eu f 95%) | 0.0002, 0.0000, 0.0000 | 0.0002 | 0.0000 | 0.0000 | forbidden |
| 3.201 | 1 | V2 (O p 86%) | C2 (Eu f 94%) | 0.0006, 0.0000, 0.0003 | 0.0005 | 0.0000 | 0.0003 | forbidden |
| 3.301 | 1 | V3 (O p 87%) | C1 (Eu f 96%) | 0.0056, 0.0000, 0.0000 | 0.0048 | 0.0000 | 0.0000 | weak |
| 3.328 | 1 | V4 (O p 89%) | C1 (Eu f 96%) | 0.0108, 0.0000, 0.0000 | 0.0094 | 0.0000 | 0.0000 | weak |

The lowest transition, at Γ, goes from O p 87% to Eu f 96%. It is forbidden. The lowest allowed one at the points listed lies 0.220 eV higher, at (0.167, 0.167, 0.25).

#### The spectrum

These are rows of VASP's imaginary part, every 0.1 eV and then every 0.5, on the 3×3×2 mesh, from just under the gap, before any shift.

```
  frequency dependent IMAGINARY DIELECTRIC FUNCTION (independent particle, no local field effects) density-density
     E(ev)      X         Y         Z
    2.800000    0.000000    0.000000    0.000000
    2.900000    0.000010    0.000005    0.000000
    3.000000    0.001456    0.000995    0.000016
    3.100000    0.036061    0.033164    0.000256
    3.200000    0.180100    0.185814    0.001182
    3.300000    0.211602    0.222056    0.001483
    3.400000    0.147983    0.163001    0.001169
    3.500000    0.225334    0.231223    0.002030
    3.600000    0.154442    0.141107    0.001672
    3.700000    0.051612    0.052486    0.002730
    3.800000    0.085104    0.071457    0.014500
    3.900000    0.082576    0.056298    0.032855
    4.000000    0.053818    0.049376    0.063653
    4.100000    0.068754    0.065415    0.113028
    4.200000    0.119158    0.109436    0.134169
    4.300000    0.150560    0.135182    0.101937
    4.400000    0.200105    0.146964    0.070967
    4.500000    0.530202    0.214725    0.155364
    4.600000    0.805568    0.252042    0.401267
    4.700000    0.690353    0.235073    0.517050
    4.800000    0.622379    0.284646    0.764108
    4.900000    0.667386    0.509349    1.396317
    5.000000    0.823470    0.915253    1.866689
    5.100000    1.177881    1.311667    2.242404
    5.200000    1.405711    1.712641    2.023784
    5.300000    1.621847    2.171419    1.775642
    5.400000    1.943496    2.775967    1.689749
    5.500000    2.586675    3.403838    1.595205
    5.600000    3.555902    3.455205    1.641341
    5.700000    3.554803    3.301417    1.912754
    5.800000    3.377399    3.682624    2.293849
    5.900000    3.479389    3.673144    2.547438
    6.000000    3.835717    3.700587    2.541395
    6.100000    4.131302    3.654479    2.619343
    6.200000    4.083162    3.847400    2.770653
    6.300000    3.914820    3.810167    2.613338
    6.400000    3.644438    3.676271    2.538183
    6.500000    3.378113    3.861689    2.641922
    6.600000    3.266386    3.883166    2.711335
    6.700000    3.376592    3.406608    2.965104
    6.800000    3.596340    3.274768    3.431082
    6.900000    3.753257    3.664706    3.621482
    7.000000    3.705408    3.980255    3.607570
    7.100000    3.627671    4.048789    3.425493
    7.200000    3.627570    4.093114    3.399989
    7.300000    3.510642    3.987559    3.343658
    7.400000    3.491483    3.837226    3.284385
    7.500000    3.563536    3.749311    3.244599
    7.600000    3.482852    3.783825    3.282792
    7.700000    3.449059    3.659180    3.429020
    7.800000    3.542444    3.687011    3.544168
    7.900000    3.451941    3.775672    3.679230
    8.000000    3.446484    3.789109    3.707395
    8.100000    3.475772    3.690891    3.634608
    8.200000    3.409146    3.676224    3.423476
    8.300000    3.432241    3.563488    3.300265
    8.400000    3.512116    3.328348    3.402575
    8.500000    3.455368    3.133377    3.442642
    8.600000    3.302290    3.009313    3.389525
    8.700000    3.285582    2.992984    3.253897
    8.800000    3.225977    3.201094    3.118077
    8.900000    3.243598    3.574521    3.035318
    9.000000    3.347183    4.149476    3.000938
    9.100000    3.460600    4.081976    3.200176
    9.200000    3.510099    4.378349    3.418886
    9.300000    3.633359    4.846304    3.431714
    9.400000    4.056300    4.198478    4.200018
    9.500000    5.053650    3.725516    4.757410
    9.600000    5.002218    3.886268    4.461414
    9.700000    4.328948    4.200389    4.791718
    9.800000    3.862894    4.169920    4.755958
    9.900000    3.668494    4.183921    4.342486
   10.000000    3.954876    4.122814    4.136446
   10.100000    4.245466    3.964894    3.674241
   10.200000    3.983508    3.721893    3.280973
   10.300000    3.482939    3.415297    3.204725
   10.400000    3.456491    3.186358    3.401662
   10.500000    3.556860    3.109767    3.068337
   10.600000    3.319858    3.108989    2.848510
   10.700000    3.101258    3.181366    2.753856
   10.800000    3.113779    3.261173    2.710524
   10.900000    3.083689    3.135987    2.726018
   11.000000    2.967335    2.946384    2.769105
   11.100000    2.862330    2.923873    2.777555
   11.200000    2.817322    2.890129    2.823611
   11.300000    2.624332    2.700365    2.812562
   11.400000    2.499552    2.524847    2.782821
   11.500000    2.415888    2.455335    2.778555
   11.600000    2.415803    2.412764    2.871651
   11.700000    2.356647    2.350212    2.822186
   11.800000    2.236178    2.335206    2.616425
   11.900000    2.125045    2.383227    2.520184
   12.000000    2.083324    2.304452    2.429600
   12.100000    1.965752    2.202371    2.282927
   12.200000    1.829656    2.124031    2.147735
   12.300000    1.807268    2.040791    2.134651
   12.400000    1.741249    1.897383    1.889966
   12.500000    1.700452    1.849845    1.725734
   12.600000    1.695806    1.837270    1.601428
   12.700000    1.675316    1.779845    1.514353
   12.800000    1.599746    1.718412    1.489049
   12.900000    1.547782    1.639843    1.377469
   13.000000    1.506927    1.578022    1.334947
   13.500000    1.322184    1.436484    1.170476
   14.000000    1.067221    1.261271    1.047660
   14.500000    1.039963    1.063680    1.003908
   15.000000    1.031152    1.004954    1.066369
   15.500000    1.234059    1.162337    1.170146
   16.000000    1.785808    1.587675    1.800285
   16.500000    2.260361    1.981391    2.183562
   17.000000    2.407963    2.090104    2.075835
   17.500000    2.423100    2.306271    2.203518
   18.000000    2.436481    2.394782    2.175359
```

Every transition under 30 eV was moved up by the 0.000 eV that brings the gap to HSE06's, with its dipole kept, and ε₁ was found again. That takes the mean static permittivity from 3.57 to 3.57, with principal values from 3.37 to 3.67.

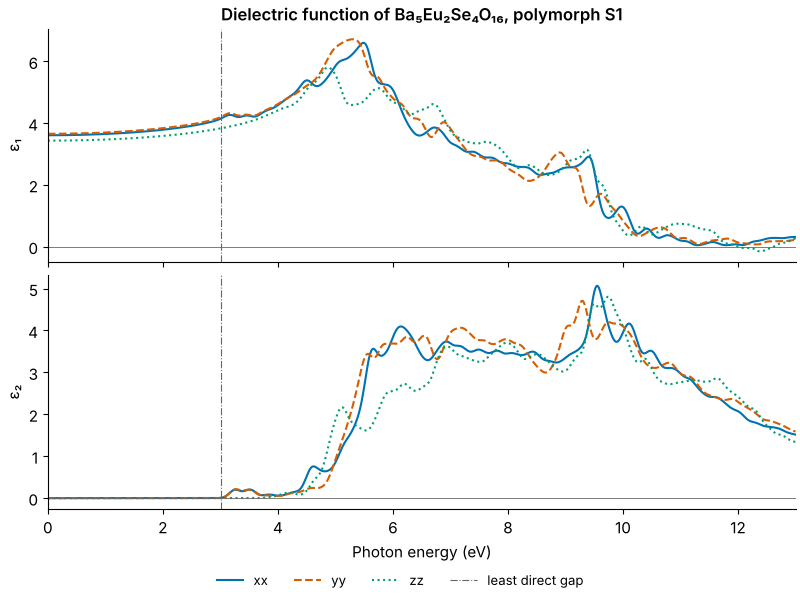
The real (top) and imaginary (bottom) diagonal parts of the dielectric tensor from independent transitions in r²SCAN+rVV10+U, moved up by 0.00 eV to HSE06's gap, smoothed by 0.05 eV.

The table gives the tensor that results, in the axes above, each value as a mean over 0.02 eV. The complex index is n + ik = √ε, the absorption coefficient is α = 4πk/λ, and the reflectance face on is |(√ε − 1)/(√ε + 1)|². In the table n, k and α are those of the mean of the tensor's diagonal, and R is the mean over its three principal polarisations.

| Energy (eV) | ε₁ xx | ε₁ yy | ε₁ zz | ε₁ xz | ε₂ xx | ε₂ yy | ε₂ zz | ε₂ xz | n | k | α (1/µm) | R (%) |
| --- | --- | --- | --- | --- | --- | --- | --- | --- | --- | --- | --- | --- |
| 0.0 | 3.61 | 3.66 | 3.43 | 0.12 | 0.00 | 0.00 | 0.00 | 0.00 | 1.888 | 0.000 | 0.00 | 9.5 |
| 0.5 | 3.62 | 3.67 | 3.44 | 0.12 | 0.00 | 0.00 | 0.00 | 0.00 | 1.891 | 0.000 | 0.00 | 9.5 |
| 1.0 | 3.65 | 3.70 | 3.47 | 0.12 | 0.00 | 0.00 | 0.00 | 0.00 | 1.899 | 0.000 | 0.00 | 9.6 |
| 1.5 | 3.70 | 3.75 | 3.52 | 0.13 | 0.00 | 0.00 | 0.00 | 0.00 | 1.912 | 0.000 | 0.00 | 9.8 |
| 2.0 | 3.79 | 3.84 | 3.59 | 0.13 | 0.00 | 0.00 | 0.00 | 0.00 | 1.933 | 0.000 | 0.00 | 10.1 |
| 2.1 | 3.81 | 3.86 | 3.60 | 0.14 | 0.00 | 0.00 | 0.00 | 0.00 | 1.938 | 0.000 | 0.00 | 10.2 |
| 2.2 | 3.83 | 3.88 | 3.62 | 0.14 | 0.00 | 0.00 | 0.00 | 0.00 | 1.944 | 0.000 | 0.00 | 10.3 |
| 2.3 | 3.86 | 3.91 | 3.64 | 0.14 | 0.00 | 0.00 | 0.00 | 0.00 | 1.950 | 0.000 | 0.00 | 10.4 |
| 2.4 | 3.88 | 3.93 | 3.66 | 0.14 | 0.00 | 0.00 | 0.00 | 0.00 | 1.956 | 0.000 | 0.00 | 10.5 |
| 2.5 | 3.91 | 3.96 | 3.69 | 0.15 | 0.00 | 0.00 | 0.00 | 0.00 | 1.963 | 0.000 | 0.00 | 10.6 |
| 2.6 | 3.95 | 4.00 | 3.71 | 0.15 | 0.00 | 0.00 | 0.00 | 0.00 | 1.971 | 0.000 | 0.00 | 10.7 |
| 2.7 | 3.98 | 4.03 | 3.74 | 0.15 | 0.00 | 0.00 | 0.00 | 0.00 | 1.979 | 0.000 | 0.00 | 10.8 |
| 2.8 | 4.02 | 4.07 | 3.77 | 0.15 | 0.00 | 0.00 | 0.00 | 0.00 | 1.988 | 0.000 | 0.00 | 10.9 |
| 2.9 | 4.07 | 4.12 | 3.80 | 0.16 | 0.00 | 0.00 | 0.00 | 0.00 | 1.999 | 0.000 | 0.00 | 11.1 |
| 3.0 | 4.14 | 4.19 | 3.83 | 0.16 | 0.00 | 0.00 | 0.00 | 0.00 | 2.013 | 0.000 | 0.00 | 11.3 |
| 3.1 | 4.24 | 4.30 | 3.87 | 0.17 | 0.04 | 0.04 | 0.00 | 0.00 | 2.033 | 0.006 | 0.19 | 11.6 |
| 3.2 | 4.28 | 4.34 | 3.90 | 0.17 | 0.18 | 0.19 | 0.00 | 0.00 | 2.044 | 0.031 | 1.00 | 11.8 |
| 3.3 | 4.18 | 4.23 | 3.95 | 0.18 | 0.20 | 0.22 | 0.00 | 0.00 | 2.029 | 0.035 | 1.16 | 11.6 |
| 3.4 | 4.24 | 4.27 | 3.99 | 0.19 | 0.15 | 0.16 | 0.00 | 0.00 | 2.042 | 0.025 | 0.87 | 11.7 |
| 3.5 | 4.25 | 4.27 | 4.04 | 0.20 | 0.22 | 0.22 | 0.00 | 0.01 | 2.047 | 0.037 | 1.30 | 11.8 |
| 3.6 | 4.19 | 4.23 | 4.10 | 0.20 | 0.16 | 0.14 | 0.00 | 0.01 | 2.043 | 0.024 | 0.89 | 11.7 |
| 3.7 | 4.30 | 4.34 | 4.17 | 0.20 | 0.06 | 0.06 | 0.00 | 0.00 | 2.066 | 0.009 | 0.35 | 12.1 |
| 3.8 | 4.41 | 4.44 | 4.25 | 0.22 | 0.09 | 0.07 | 0.01 | 0.00 | 2.090 | 0.014 | 0.53 | 12.4 |
| 3.9 | 4.47 | 4.51 | 4.33 | 0.23 | 0.08 | 0.06 | 0.03 | -0.01 | 2.106 | 0.013 | 0.53 | 12.7 |
| 4.0 | 4.58 | 4.62 | 4.42 | 0.25 | 0.05 | 0.05 | 0.06 | 0.00 | 2.130 | 0.013 | 0.52 | 13.0 |
| 4.1 | 4.72 | 4.74 | 4.49 | 0.27 | 0.07 | 0.07 | 0.11 | 0.00 | 2.157 | 0.019 | 0.79 | 13.4 |
| 4.2 | 4.85 | 4.85 | 4.54 | 0.30 | 0.12 | 0.11 | 0.14 | 0.00 | 2.179 | 0.028 | 1.19 | 13.7 |
| 4.3 | 4.98 | 4.94 | 4.63 | 0.34 | 0.15 | 0.13 | 0.10 | 0.01 | 2.202 | 0.029 | 1.28 | 14.1 |
| 4.4 | 5.22 | 5.08 | 4.82 | 0.39 | 0.20 | 0.15 | 0.07 | 0.02 | 2.245 | 0.031 | 1.40 | 14.7 |
| 4.5 | 5.45 | 5.22 | 5.10 | 0.49 | 0.52 | 0.22 | 0.16 | 0.08 | 2.293 | 0.065 | 2.97 | 15.4 |
| 4.6 | 5.26 | 5.32 | 5.28 | 0.49 | 0.81 | 0.25 | 0.40 | 0.24 | 2.302 | 0.105 | 4.91 | 15.6 |
| 4.7 | 5.18 | 5.52 | 5.40 | 0.40 | 0.69 | 0.23 | 0.52 | 0.25 | 2.319 | 0.103 | 4.92 | 15.9 |
| 4.8 | 5.33 | 5.83 | 5.74 | 0.50 | 0.63 | 0.29 | 0.77 | 0.27 | 2.377 | 0.118 | 5.74 | 16.7 |
| 4.9 | 5.57 | 6.22 | 5.83 | 0.50 | 0.66 | 0.51 | 1.39 | 0.52 | 2.430 | 0.176 | 8.74 | 17.7 |
| 5.0 | 5.87 | 6.46 | 5.60 | 0.28 | 0.82 | 0.92 | 1.87 | 0.66 | 2.457 | 0.245 | 12.41 | 18.3 |
| 5.1 | 6.05 | 6.58 | 5.10 | 0.03 | 1.18 | 1.31 | 2.25 | 0.67 | 2.453 | 0.322 | 16.63 | 18.6 |
| 5.2 | 6.07 | 6.69 | 4.59 | -0.15 | 1.41 | 1.72 | 2.01 | 0.44 | 2.431 | 0.352 | 18.54 | 18.3 |
| 5.3 | 6.24 | 6.73 | 4.59 | -0.06 | 1.62 | 2.18 | 1.77 | 0.31 | 2.449 | 0.379 | 20.36 | 18.6 |
| 5.4 | 6.45 | 6.68 | 4.61 | -0.06 | 1.95 | 2.77 | 1.70 | 0.31 | 2.471 | 0.433 | 23.67 | 19.1 |
| 5.5 | 6.70 | 6.25 | 4.70 | -0.10 | 2.60 | 3.39 | 1.61 | 0.25 | 2.479 | 0.511 | 28.50 | 19.7 |
| 5.6 | 6.20 | 5.57 | 4.95 | -0.07 | 3.56 | 3.45 | 1.63 | 0.10 | 2.434 | 0.592 | 33.62 | 19.8 |
| 5.7 | 5.36 | 5.54 | 5.13 | 0.17 | 3.53 | 3.28 | 1.91 | 0.08 | 2.391 | 0.608 | 35.15 | 19.5 |
| 5.8 | 5.27 | 5.37 | 5.14 | 0.22 | 3.36 | 3.68 | 2.29 | 0.36 | 2.384 | 0.652 | 38.35 | 19.7 |
| 5.9 | 5.25 | 5.00 | 4.85 | -0.05 | 3.49 | 3.67 | 2.54 | 0.44 | 2.347 | 0.689 | 41.19 | 19.6 |
| 6.0 | 5.13 | 4.80 | 4.67 | -0.14 | 3.85 | 3.71 | 2.55 | 0.26 | 2.322 | 0.726 | 44.14 | 19.7 |
| 6.1 | 4.65 | 4.67 | 4.64 | -0.09 | 4.12 | 3.66 | 2.61 | 0.18 | 2.287 | 0.758 | 46.84 | 19.7 |
| 6.2 | 4.18 | 4.55 | 4.42 | -0.06 | 4.07 | 3.85 | 2.77 | 0.15 | 2.240 | 0.796 | 50.04 | 19.6 |
| 6.3 | 3.84 | 4.18 | 4.26 | -0.05 | 3.91 | 3.82 | 2.62 | 0.12 | 2.173 | 0.793 | 50.66 | 18.8 |
| 6.4 | 3.61 | 4.16 | 4.35 | 0.00 | 3.66 | 3.68 | 2.54 | 0.06 | 2.150 | 0.765 | 49.64 | 18.3 |
| 6.5 | 3.60 | 4.07 | 4.44 | 0.12 | 3.38 | 3.87 | 2.64 | 0.12 | 2.150 | 0.766 | 50.49 | 18.3 |
| 6.6 | 3.73 | 3.65 | 4.47 | 0.08 | 3.26 | 3.88 | 2.71 | 0.18 | 2.131 | 0.770 | 51.53 | 18.2 |
| 6.7 | 3.89 | 3.50 | 4.68 | 0.10 | 3.37 | 3.40 | 2.96 | 0.19 | 2.143 | 0.757 | 51.42 | 18.1 |
| 6.8 | 3.82 | 3.92 | 4.48 | 0.08 | 3.59 | 3.27 | 3.43 | 0.26 | 2.168 | 0.792 | 54.57 | 18.7 |
| 6.9 | 3.61 | 4.08 | 4.11 | -0.01 | 3.76 | 3.67 | 3.63 | 0.25 | 2.159 | 0.854 | 59.70 | 19.4 |
| 7.0 | 3.34 | 3.83 | 3.73 | 0.01 | 3.69 | 3.98 | 3.61 | 0.17 | 2.105 | 0.893 | 63.37 | 19.3 |
| 7.1 | 3.29 | 3.56 | 3.55 | 0.05 | 3.63 | 4.04 | 3.43 | 0.23 | 2.066 | 0.896 | 64.45 | 19.0 |
| 7.2 | 3.14 | 3.31 | 3.48 | -0.03 | 3.63 | 4.08 | 3.40 | 0.22 | 2.034 | 0.910 | 66.42 | 18.9 |
| 7.3 | 3.05 | 3.06 | 3.39 | 0.01 | 3.50 | 3.98 | 3.34 | 0.16 | 1.996 | 0.904 | 66.87 | 18.5 |
| 7.4 | 3.10 | 2.93 | 3.35 | 0.04 | 3.49 | 3.84 | 3.28 | 0.19 | 1.981 | 0.893 | 66.98 | 18.2 |
| 7.5 | 2.98 | 2.94 | 3.33 | 0.03 | 3.57 | 3.75 | 3.24 | 0.21 | 1.970 | 0.894 | 67.94 | 18.1 |
| 7.6 | 2.88 | 2.84 | 3.41 | 0.01 | 3.48 | 3.78 | 3.28 | 0.19 | 1.961 | 0.895 | 68.97 | 18.1 |
| 7.7 | 2.90 | 2.78 | 3.37 | 0.08 | 3.45 | 3.67 | 3.43 | 0.17 | 1.955 | 0.899 | 70.19 | 18.1 |
| 7.8 | 2.82 | 2.81 | 3.28 | 0.11 | 3.54 | 3.68 | 3.54 | 0.24 | 1.953 | 0.919 | 72.65 | 18.3 |
| 7.9 | 2.69 | 2.73 | 3.12 | 0.13 | 3.46 | 3.78 | 3.68 | 0.28 | 1.933 | 0.942 | 75.43 | 18.5 |
| 8.0 | 2.71 | 2.54 | 2.86 | 0.12 | 3.45 | 3.80 | 3.72 | 0.41 | 1.904 | 0.960 | 77.82 | 18.6 |
| 8.1 | 2.62 | 2.42 | 2.65 | -0.02 | 3.47 | 3.70 | 3.63 | 0.49 | 1.868 | 0.963 | 79.08 | 18.4 |
| 8.2 | 2.58 | 2.33 | 2.49 | -0.20 | 3.41 | 3.68 | 3.43 | 0.44 | 1.837 | 0.954 | 79.28 | 18.0 |
| 8.3 | 2.59 | 2.14 | 2.62 | -0.21 | 3.42 | 3.55 | 3.29 | 0.23 | 1.825 | 0.936 | 78.78 | 17.7 |
| 8.4 | 2.52 | 2.12 | 2.64 | -0.08 | 3.51 | 3.32 | 3.39 | 0.22 | 1.818 | 0.937 | 79.73 | 17.6 |
| 8.5 | 2.34 | 2.21 | 2.53 | -0.05 | 3.47 | 3.14 | 3.45 | 0.26 | 1.797 | 0.933 | 80.39 | 17.3 |
| 8.6 | 2.32 | 2.37 | 2.37 | -0.03 | 3.30 | 3.01 | 3.40 | 0.32 | 1.783 | 0.908 | 79.14 | 16.8 |
| 8.7 | 2.38 | 2.67 | 2.31 | -0.08 | 3.28 | 2.98 | 3.26 | 0.41 | 1.798 | 0.883 | 77.86 | 16.5 |
| 8.8 | 2.39 | 2.93 | 2.34 | -0.18 | 3.23 | 3.21 | 3.13 | 0.42 | 1.821 | 0.876 | 78.11 | 16.6 |
| 8.9 | 2.50 | 3.10 | 2.44 | -0.23 | 3.25 | 3.58 | 3.03 | 0.39 | 1.860 | 0.883 | 79.68 | 17.0 |
| 9.0 | 2.57 | 2.86 | 2.64 | -0.25 | 3.34 | 4.13 | 3.01 | 0.37 | 1.884 | 0.927 | 84.59 | 17.9 |
| 9.1 | 2.56 | 2.49 | 2.82 | -0.29 | 3.46 | 4.07 | 3.20 | 0.42 | 1.879 | 0.951 | 87.75 | 18.4 |
| 9.2 | 2.61 | 2.64 | 2.83 | -0.46 | 3.51 | 4.35 | 3.41 | 0.44 | 1.912 | 0.982 | 91.61 | 19.2 |
| 9.3 | 2.71 | 1.87 | 2.97 | -0.59 | 3.64 | 4.87 | 3.43 | 0.28 | 1.901 | 1.047 | 98.69 | 20.5 |
| 9.4 | 3.01 | 1.21 | 3.27 | -0.63 | 4.03 | 4.21 | 4.22 | 0.13 | 1.915 | 1.084 | 103.26 | 21.6 |
| 9.5 | 2.58 | 1.48 | 2.34 | -0.58 | 5.06 | 3.73 | 4.76 | -0.10 | 1.888 | 1.196 | 115.17 | 22.8 |
| 9.6 | 1.32 | 1.77 | 2.06 | -0.38 | 5.03 | 3.89 | 4.45 | -0.11 | 1.802 | 1.237 | 120.32 | 23.2 |
| 9.7 | 0.93 | 1.58 | 1.86 | -0.41 | 4.32 | 4.21 | 4.80 | -0.11 | 1.751 | 1.269 | 124.80 | 23.9 |
| 9.8 | 0.92 | 1.26 | 1.06 | -0.30 | 3.87 | 4.17 | 4.77 | -0.16 | 1.656 | 1.289 | 128.00 | 24.0 |
| 9.9 | 1.22 | 1.11 | 0.78 | -0.30 | 3.67 | 4.18 | 4.34 | -0.15 | 1.617 | 1.255 | 125.98 | 23.2 |
| 10.0 | 1.35 | 0.82 | 0.50 | -0.21 | 3.96 | 4.11 | 4.12 | -0.22 | 1.589 | 1.278 | 129.57 | 23.9 |
| 10.1 | 0.96 | 0.61 | 0.32 | -0.14 | 4.24 | 3.97 | 3.66 | -0.16 | 1.523 | 1.299 | 132.93 | 24.5 |
| 10.2 | 0.44 | 0.38 | 0.45 | -0.13 | 3.98 | 3.73 | 3.29 | -0.12 | 1.434 | 1.279 | 132.23 | 24.1 |
| 10.3 | 0.41 | 0.32 | 0.71 | -0.14 | 3.49 | 3.41 | 3.21 | -0.12 | 1.394 | 1.209 | 126.19 | 22.5 |
| 10.4 | 0.64 | 0.44 | 0.55 | -0.12 | 3.45 | 3.19 | 3.39 | -0.15 | 1.402 | 1.193 | 125.75 | 22.1 |
| 10.5 | 0.46 | 0.54 | 0.36 | -0.02 | 3.56 | 3.11 | 3.07 | -0.16 | 1.365 | 1.188 | 126.46 | 22.0 |
| 10.6 | 0.25 | 0.63 | 0.46 | 0.04 | 3.32 | 3.11 | 2.85 | -0.05 | 1.336 | 1.157 | 124.29 | 21.4 |
| 10.7 | 0.34 | 0.62 | 0.59 | -0.04 | 3.10 | 3.18 | 2.75 | 0.03 | 1.336 | 1.126 | 122.13 | 20.5 |
| 10.8 | 0.38 | 0.49 | 0.68 | -0.07 | 3.11 | 3.26 | 2.71 | 0.01 | 1.340 | 1.130 | 123.69 | 20.6 |
| 10.9 | 0.29 | 0.28 | 0.75 | -0.09 | 3.09 | 3.14 | 2.74 | 0.03 | 1.315 | 1.137 | 125.61 | 20.9 |
| 11.0 | 0.18 | 0.27 | 0.73 | -0.14 | 2.97 | 2.95 | 2.77 | 0.00 | 1.287 | 1.125 | 125.43 | 20.9 |
| 11.1 | 0.20 | 0.29 | 0.73 | -0.14 | 2.87 | 2.92 | 2.78 | -0.05 | 1.283 | 1.114 | 125.30 | 20.6 |
| 11.2 | 0.08 | 0.17 | 0.68 | -0.10 | 2.82 | 2.89 | 2.82 | -0.07 | 1.259 | 1.129 | 128.19 | 21.2 |
| 11.3 | 0.04 | 0.06 | 0.60 | -0.07 | 2.63 | 2.71 | 2.81 | -0.07 | 1.216 | 1.115 | 127.75 | 21.2 |
| 11.4 | 0.07 | 0.11 | 0.56 | -0.05 | 2.49 | 2.52 | 2.78 | -0.08 | 1.196 | 1.087 | 125.56 | 20.5 |
| 11.5 | 0.14 | 0.18 | 0.54 | 0.02 | 2.41 | 2.45 | 2.77 | -0.07 | 1.193 | 1.066 | 124.25 | 19.9 |
| 11.6 | 0.15 | 0.21 | 0.46 | 0.05 | 2.42 | 2.41 | 2.87 | 0.03 | 1.196 | 1.074 | 126.30 | 20.1 |
| 11.7 | 0.06 | 0.22 | 0.19 | -0.02 | 2.36 | 2.36 | 2.83 | 0.10 | 1.158 | 1.087 | 128.92 | 20.7 |
| 11.8 | 0.04 | 0.27 | 0.09 | -0.09 | 2.23 | 2.34 | 2.62 | 0.11 | 1.125 | 1.064 | 127.30 | 20.3 |
| 11.9 | 0.07 | 0.22 | 0.07 | -0.15 | 2.13 | 2.38 | 2.52 | 0.08 | 1.110 | 1.055 | 127.27 | 20.2 |
| 12.0 | 0.08 | 0.12 | 0.00 | -0.17 | 2.08 | 2.30 | 2.42 | 0.02 | 1.080 | 1.050 | 127.67 | 20.4 |
| 12.1 | 0.03 | 0.11 | -0.06 | -0.15 | 1.96 | 2.20 | 2.28 | -0.03 | 1.044 | 1.030 | 126.27 | 20.3 |
| 12.2 | 0.12 | 0.09 | -0.03 | -0.11 | 1.83 | 2.13 | 2.15 | -0.03 | 1.024 | 0.994 | 122.92 | 19.4 |
| 12.3 | 0.18 | 0.07 | -0.09 | -0.11 | 1.81 | 2.04 | 2.13 | 0.01 | 1.012 | 0.986 | 122.90 | 19.3 |
| 12.4 | 0.20 | 0.08 | -0.19 | -0.15 | 1.74 | 1.90 | 1.89 | -0.01 | 0.968 | 0.953 | 119.73 | 19.1 |
| 12.5 | 0.26 | 0.17 | -0.08 | -0.16 | 1.70 | 1.85 | 1.73 | -0.03 | 0.971 | 0.908 | 114.99 | 17.7 |
| 12.6 | 0.28 | 0.17 | -0.04 | -0.16 | 1.69 | 1.83 | 1.60 | -0.06 | 0.962 | 0.888 | 113.38 | 17.3 |
| 12.7 | 0.28 | 0.18 | 0.10 | -0.14 | 1.67 | 1.78 | 1.51 | -0.09 | 0.962 | 0.860 | 110.69 | 16.4 |
| 12.8 | 0.27 | 0.17 | 0.12 | -0.13 | 1.60 | 1.72 | 1.49 | -0.10 | 0.949 | 0.845 | 109.68 | 16.1 |
| 12.9 | 0.31 | 0.19 | 0.18 | -0.11 | 1.55 | 1.64 | 1.38 | -0.13 | 0.940 | 0.809 | 105.82 | 15.1 |
| 13.0 | 0.31 | 0.23 | 0.28 | -0.08 | 1.50 | 1.58 | 1.34 | -0.12 | 0.941 | 0.782 | 103.09 | 14.1 |
| 13.5 | 0.55 | 0.36 | 0.49 | 0.02 | 1.32 | 1.44 | 1.17 | -0.09 | 0.963 | 0.681 | 93.12 | 10.8 |
| 14.0 | 0.61 | 0.50 | 0.71 | 0.04 | 1.07 | 1.26 | 1.05 | -0.13 | 0.971 | 0.579 | 82.15 | 8.0 |
| 14.5 | 0.99 | 0.78 | 0.96 | 0.08 | 1.04 | 1.07 | 1.01 | -0.01 | 1.071 | 0.484 | 71.17 | 5.4 |
| 15.0 | 1.24 | 1.01 | 1.26 | 0.04 | 1.03 | 1.00 | 1.06 | 0.04 | 1.168 | 0.442 | 67.21 | 4.6 |
| 15.5 | 1.66 | 1.37 | 1.55 | 0.02 | 1.23 | 1.16 | 1.17 | 0.04 | 1.315 | 0.452 | 71.04 | 5.5 |
| 16.0 | 1.76 | 1.54 | 1.86 | -0.04 | 1.78 | 1.58 | 1.79 | 0.04 | 1.441 | 0.597 | 96.80 | 8.7 |
| 16.5 | 1.27 | 1.48 | 1.03 | -0.14 | 2.26 | 1.98 | 2.18 | 0.04 | 1.368 | 0.783 | 130.92 | 12.2 |
| 17.0 | 1.35 | 1.24 | 1.14 | -0.07 | 2.41 | 2.08 | 2.07 | -0.10 | 1.370 | 0.798 | 137.42 | 12.4 |
| 17.5 | 0.65 | 0.90 | 0.85 | -0.04 | 2.42 | 2.30 | 2.20 | 0.07 | 1.274 | 0.906 | 160.70 | 15.0 |
| 18.0 | 0.72 | 0.59 | 0.62 | 0.01 | 2.43 | 2.39 | 2.17 | -0.09 | 1.237 | 0.942 | 171.87 | 16.0 |

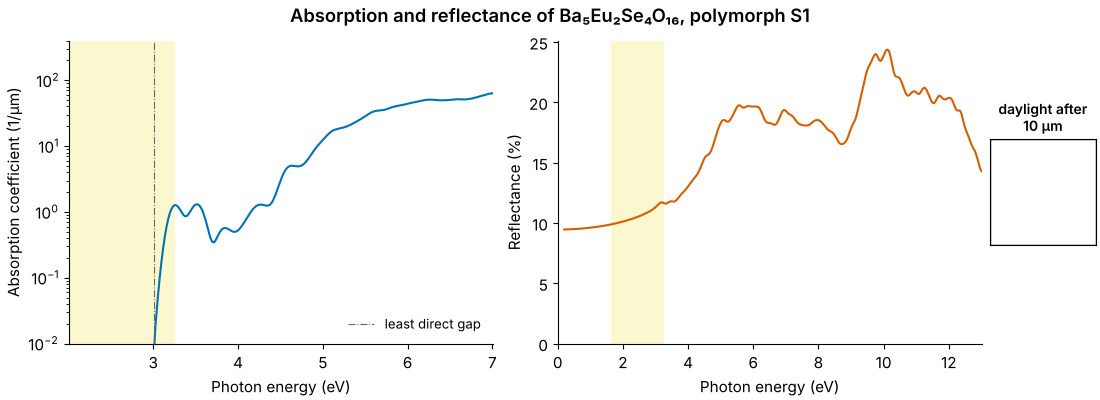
The absorption coefficient of the mean permittivity (left), and the reflectance face on as a mean over polarisations, smoothed by 0.05 eV (middle), moved up by 0.00 eV to HSE06's gap. Yellow marks the visible range. The square is the colour of daylight after 10 µm of the crystal, with no loss to reflection.

Daylight that has passed 10 µm of the crystal has the CIELAB coordinates L* 100, a* 0, b* 0, which is colourless. With no shift it has L* 100, a* 0, b* 0, which is colourless. Daylight and the eye are the CIE's standards, D65 and the observer of 1931. Excitons, which are left out, absorb below the gap, and so could colour it.

These are the most prominent peaks of the mean ε₂ between bands below 13 eV, after smoothing by 0.1 eV. The shares are those of the transitions within 0.25 eV of each, by the shells on which they start and end.

| Energy (eV) | ε₂ | Largest shares |
| --- | --- | --- |
| 7.06 | 3.71 | O p → O p 23%, O p → Ba d 19% and O p → Se p 17% |
| 9.60 | 4.44 | O p → Ba d 18%, O p → O p 16% and O p → Eu f 13% |

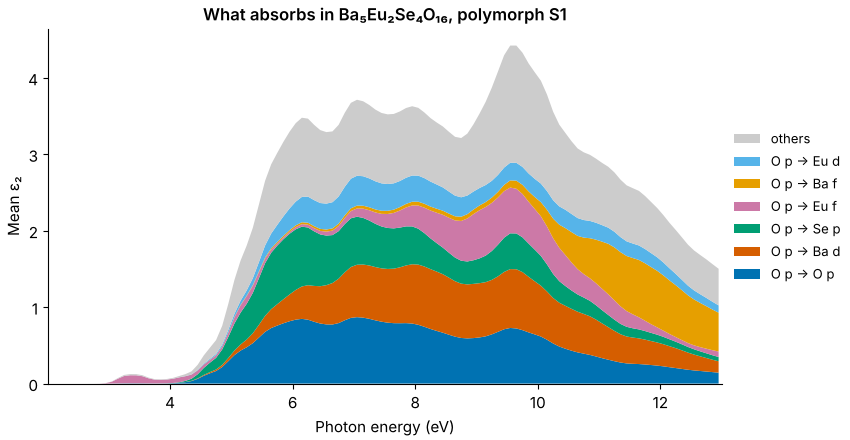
The mean ε₂, moved up by 0.00 eV to HSE06's gap, smoothed by 0.1 eV and split by the shells on which its transitions start and end. The shares are those at the coarser mesh's points, by the states' weights in the atoms' spheres.

#### Energy loss and films

A fast electron loses energy in proportion to −Im(1/ε), which peaks at a plasmon, where ε₁ passes through zero. A peak at which ε₁ stays far from zero comes from transitions between bands, and the main plasmon can lie above the range shown. Local fields, which are left out, move such peaks, and transitions above 30 eV count here only by their static part.

A free-standing film of thickness d passes the share |(1 − r²) e^(iδ) / (1 − r² e^(2iδ))|² of the light, with r = (√ε − 1)/(√ε + 1) and δ = 2π √ε d/λ. The table gives it in %, for the mean permittivity.

| Wavelength (nm) | 50 nm | 200 nm | 1000 nm |
| --- | --- | --- | --- |
| 193 | 6.3 | 0.0 | 0.0 |
| 248 | 44.6 | 5.9 | 0.0 |
| 355 | 60.6 | 55.8 | 20.4 |
| 405 | 62.9 | 98.4 | 92.4 |
| 486 | 67.3 | 68.4 | 95.7 |
| 589 | 72.8 | 73.8 | 67.9 |
| 656 | 76.0 | 88.0 | 93.5 |
| 1064 | 88.1 | 77.6 | 69.1 |
| 1550 | 93.8 | 68.2 | 68.8 |
| 2500 | 97.5 | 76.5 | 68.3 |

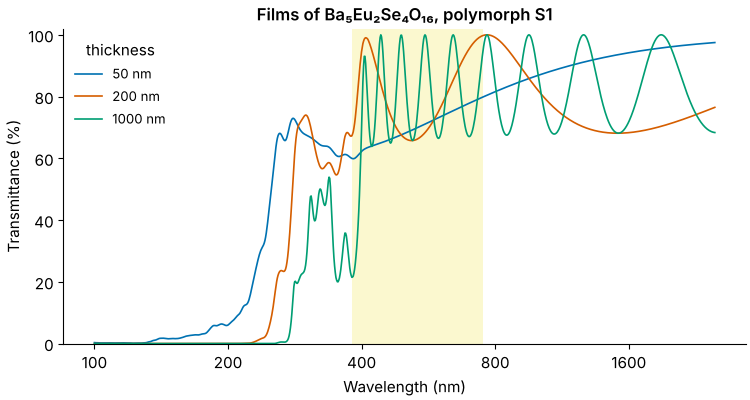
The transmittance of free-standing films of fine grains, with their interference fringes, moved up by 0.00 eV to HSE06's gap. Yellow marks the visible range.

#### Refractive index

Under the gap the principal indices are the roots of the tensor's eigenvalues, and the birefringence is the greatest less the least. The lattice's part, which lowers the index in the infrared, is left out.

| Wavelength (nm) | Least | Middle | Greatest | Mean | Birefringence |
| --- | --- | --- | --- | --- | --- |
| 486 | 1.904 | 1.995 | 2.000 | 1.966 | 0.096 |
| 589 | 1.880 | 1.965 | 1.969 | 1.938 | 0.089 |
| 656 | 1.871 | 1.953 | 1.958 | 1.927 | 0.086 |
| 1064 | 1.849 | 1.927 | 1.930 | 1.902 | 0.081 |
| 1550 | 1.843 | 1.919 | 1.922 | 1.895 | 0.079 |
| 2500 | 1.839 | 1.915 | 1.918 | 1.891 | 0.079 |
| 5000 | 1.838 | 1.913 | 1.916 | 1.889 | 0.078 |

The Abbe number is (n₅₈₉ − 1)/(n₄₈₆ − n₆₅₆) = 0.9380/0.03905 = 24. Infrared phonons and excitons, which are missing, would both lower it.

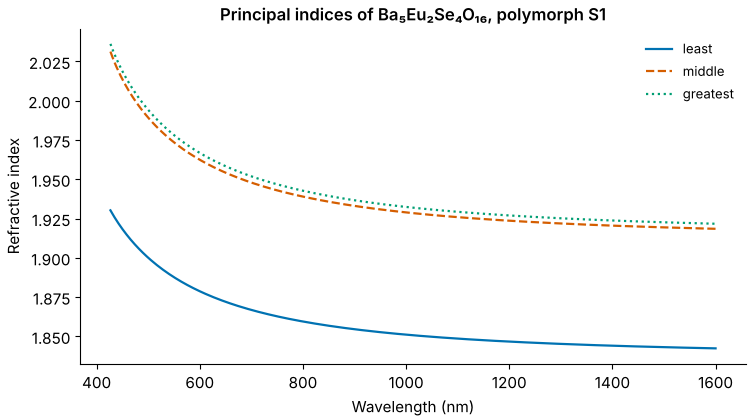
The three principal refractive indices where the crystal doesn't absorb by direct transitions, moved up by 0.00 eV to HSE06's gap. The lattice's part is left out.

Up to 2.25 eV the mean permittivity fits Sellmeier's form n² = 2.1519 + 1.4142 λ²/(λ² − 0.04139), with λ in µm, and misses by 6.4e-05 as a root mean square. From it come the group index, n − λ dn/dλ, and the dispersion of the group velocity, λ³/(2πc²) d²n/dλ². The lattice's part, which turns the dispersion negative in the infrared, is left out.

| Wavelength (nm) | Index | Group index | Dispersion (fs²/mm) |
| --- | --- | --- | --- |
| 589 | 1.938 | 2.051 | 408 |
| 656 | 1.928 | 2.014 | 339 |
| 1064 | 1.903 | 1.932 | 173 |
| 1550 | 1.895 | 1.908 | 112 |
| 2500 | 1.891 | 1.896 | 67 |

#### As a solar absorber

A film of thickness d with a mirror behind it absorbs the share 1 − exp(−2αd) of each energy in the standard spectrum AM1.5G (ASTM G173, 1000 W/m²), which gives its short-circuit current J. Its dark current is taken as the emission of a perfect absorber with its gap of 2.9500 eV, without spin–orbit coupling, at 300 K: J₀ = 2πq (kT)³ (x² + 2x + 2) exp(−x)/(h³c²) = 1.00e-43 mA/cm², with q the electron's charge and x the gap over kT. So a weak edge lowers the current, and isn't allowed to raise the open-circuit voltage, V = kT ln(J/J₀ + 1)/q. The efficiency is the greatest power on the diode's curve, J × V × the fill factor, over the sunlight's. All the sunlight above the gap would give 2.1 mA/cm² and 5.2%, which is Shockley and Queisser's limit. Defects, reflection and transport are left out.

| Thickness (nm) | J (mA/cm²) | Share of the light above the gap (%) | V (V) | Fill factor | Efficiency (%) |
| --- | --- | --- | --- | --- | --- |
| 50 | 0.11 | 5 | 2.503 | 0.943 | 0.3 |
| 100 | 0.21 | 10 | 2.520 | 0.943 | 0.5 |
| 200 | 0.39 | 18 | 2.535 | 0.944 | 0.9 |
| 500 | 0.77 | 36 | 2.553 | 0.944 | 1.8 |
| 1000 | 1.09 | 51 | 2.562 | 0.944 | 2.6 |
| 2000 | 1.34 | 63 | 2.567 | 0.944 | 3.3 |
| 5000 | 1.53 | 72 | 2.571 | 0.944 | 3.7 |

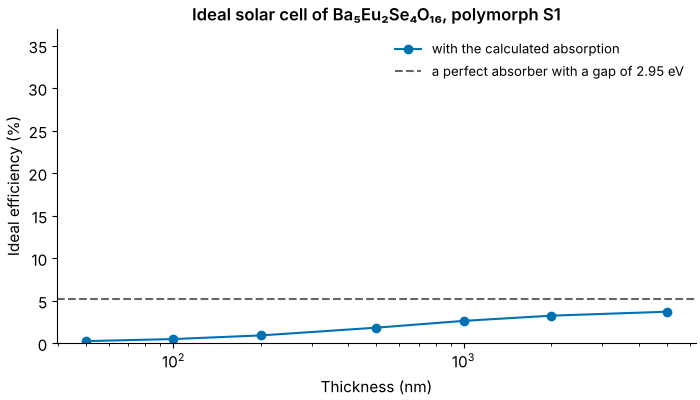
An ideal solar cell's efficiency against the film's thickness, with two passes of the light and a perfect absorber's dark current.

#### Error bars

Each value was found again from the coarser mesh's spectrum, and with the gap raised by its own error bar. Its error bar is the root of the sum of the two changes' squares. That covers the sampling of the Brillouin zone alone. The last column has each value with r²SCAN+rVV10+U's own gap. Neither covers excitons, local fields or the lattice's motion.

|  | Finer mesh | Coarser mesh | Gap raised by its error bar | ± | With no shift |
| --- | --- | --- | --- | --- | --- |
| Mean electronic permittivity after the shift | 3.566 | 3.560 | 3.528 | 0.038 | 3.566 |
| Least principal permittivity | 3.375 | 3.359 | 3.341 | 0.037 | 3.374 |
| Greatest principal permittivity | 3.668 | 3.666 | 3.628 | 0.040 | 3.668 |
| Mean index at 589 nm | 1.9380 | 1.9366 | 1.9251 | 0.0130 | 1.9381 |
| Birefringence at 589 nm without local fields | 0.0885 | 0.0936 | 0.0864 | 0.0056 | 0.0885 |
| Abbe number | 24.0 | 23.8 | 25.6 | 1.6 | 24.0 |
| Energy at which absorption first reaches 1 per µm (eV) | 3.200 | 3.243 | 3.328 | 0.135 | 3.200 |
| Absorption 0.5 eV above the least direct gap (1/µm) | 1.30 | 1.22 | 1.35 | 0.09 | 1.30 |
| Absorption 1 eV above the least direct gap (1/µm) | 0.53 | 0.82 | 0.55 | 0.29 | 0.53 |
| Ideal solar efficiency of a 500 nm film (%) | 1.85 | 2.08 | 1.49 | 0.43 | 1.85 |
| Ideal solar efficiency of a 2 µm film (%) | 3.26 | 3.03 | 2.49 | 0.80 | 3.26 |
| Solar limit of a perfect absorber with the same gap (%) | 5.22 | 5.22 | 3.67 | 1.55 | 5.23 |
| Reflectance at 589 nm (%) | 10.19 | 10.17 | 10.00 | 0.19 | 10.19 |

The error bar of HSE06's gaps is the 0.1320 eV between its two meshes, and covers the mesh alone.

#### Limits

The run with spin–orbit coupling gave no result, because it ran out of time.

The least gap is 0.05 eV under the least direct one, and absorption between the two, which needs a phonon, a turned spin or both, is left out.

The filling of the f shell comes from one start, and other fillings weren't searched here.

The band edges were sought only at the meshes' points, so the gaps are upper limits, which the error bars don't cover.

The shift rests on HSE06. Another hybrid can give another gap, which the error bars don't cover.

Local fields differ between the axes, so they can change the birefringence by far more than its error bar here. A self-consistent response to a field includes them, and this spectrum doesn't.

Gaussians at a few k-points give the absorption just above the edge as separate bumps, and what they spill under the least direct gap is cut from ε₂ but kept in ε₁. So the onset and any thin film's efficiency are rough.

Transitions within an open shell (d–d or f–f), which are weak but can set a crystal's colour, aren't described by independent electrons. Nor are the multiplets and the pull of a hole left in such a shell, so an edge that starts on one is rough.

```

mean index at 589 nm: 1.978, not 1.938 (2% more)
local fields are still left out, and the other values, tables and pictures keep the first bands
```

Further known sources of error: the limited number of empty bands.

